# Simulated properties of K6Rb6Tl6Hg7Au7F32, polymorph F1 (part 1 of 3)

The nominal charges in K6Rb6Tl6Hg7Au7F32 are K +1, Rb +1, Tl +1, Hg +1, Au +1 and F -1. A structure search gave the polymorphs and their orderings their names. “The learned potential” is the interatomic potential of that search. Our DFT code, like VASP, is a plane-wave DFT code. These logs supplement a report on the compound, whose other calculations supply the inputs that aren't derived here.

F1-27, an ordering of polymorph F1, as relaxed in r²SCAN+rVV10 with no U, in fractional coordinates:
P1; a 6.913, b 11.206, c 16.693, α 70.9, β 79.9, γ 85.5
K 0.315 0.498 0.868
Rb 0.402 0.338 0.630
Rb 0.899 0.728 0.728
Rb 0.917 0.762 0.958
K 0.416 0.161 0.923
Rb 0.103 0.081 0.593
K 0.625 0.714 0.408
Rb 0.099 0.854 0.465
K 0.354 0.826 0.039
K 0.890 0.381 0.795
Rb 0.369 0.890 0.809
K 0.611 0.988 0.543
Tl 0.954 0.509 0.557
Tl 0.444 0.655 0.645
Tl 0.785 0.066 0.780
Tl 0.133 0.680 0.270
Tl 0.831 0.398 0.008
Tl 0.778 0.310 0.445
Hg 0.727 0.923 0.161
Hg 0.920 0.087 0.011
Hg 0.302 0.274 0.386
Hg 0.238 0.060 0.184
Hg 0.335 0.498 0.074
Hg 0.768 0.577 0.181
Hg 0.574 0.066 0.311
Au 0.003 0.143 0.300
Au 0.397 0.500 0.248
Au 0.686 0.319 0.279
Au 0.388 0.269 0.206
Au 0.027 0.413 0.288
Au 0.051 0.327 0.136
Au 0.773 0.166 0.147
F 0.459 0.223 0.500
F 0.302 0.656 0.956
F 0.008 0.919 0.783
F 0.503 0.158 0.768
F 0.429 0.028 0.076
F 0.933 0.550 0.889
F 0.754 0.214 0.580
F 0.661 0.774 0.108
F 0.012 0.674 0.405
F 0.652 0.570 0.041
F 0.446 0.895 0.281
F 0.340 0.640 0.535
F 0.937 0.106 0.445
F 0.083 0.341 0.485
F 0.005 0.207 0.713
F 0.795 0.154 0.882
F 0.064 0.658 0.117
F 0.349 0.047 0.433
F 0.135 0.986 0.943
F 0.601 0.370 0.941
F 0.724 0.743 0.574
F 0.277 0.836 0.621
F 0.080 0.285 0.932
F 0.192 0.536 0.719
F 0.120 0.879 0.182
F 0.627 0.932 0.898
F 0.808 0.729 0.259
F 0.500 0.688 0.759
F 0.622 0.483 0.691
F 0.677 0.478 0.488
F 0.712 0.967 0.693
F 0.749 0.929 0.396
K has 6 to 8 F at 2.51–3.07 Å (uncounted ones from 3.09); Rb has 7 to 9 F at 2.58–3.18 Å (uncounted ones from 3.26); Tl has 3 to 6 F at 2.14–2.87 Å (uncounted ones from 2.76); Hg has 2 to 4 F at 2.17–2.63 Å (uncounted ones from 2.66); Au has 0 or 1 F at 2.29 Å.
By those neighbours, the K polyhedra share corners, edges and faces with one another and form isolated groups and sheets; the Rb polyhedra share corners, edges and faces with one another and form sheets; the Tl polyhedra share corners and edges with one another and form isolated groups; the Hg polyhedra share corners and edges with one another and form isolated groups; no two Au share an anion. All the bonds between cations and anions together form isolated groups and a three-dimensional network.

A calculation below may use another cell or other axes, or relax the structure again.

## Elastic constants of K6Rb6Tl6Hg7Au7F32, polymorph F1

The elastic tensor says how hard the crystal is to deform in each way, and so whether it is mechanically stable, how stiff a polycrystal or a film of it would be, and how fast sound travels in it. It is found here by straining the cell a little, relaxing the atoms and reading the stress.

This polymorph has several orderings, and the values are for one of them: F1-27, 64 atoms in P1, standing for 94% of the weight at 300 K.

### The set-up

The calculations are in VASP, with the projector augmented-wave method, plane waves up to 600 eV and r²SCAN+rVV10. The cell has 64 atoms, and its k-mesh is 6×4×3, centred on Γ. Since it is treated as a metal, as this cell has no gap at rest in this functional without spin polarisation, the levels are filled by linear tetrahedra, without Blöchl's correction and ignoring SIGMA, and the strains are twice the usual ones. Both lessen the swing of the shear constants with the mesh. There is no spin polarisation or spin–orbit coupling. Every distorted cell keeps that mesh and the same Fourier grids, of which the finer is 100×162×240, so that the errors of the grids cancel between cells. VASP calculates one fixed geometry at a time, which is called a point, and a quasi-Newton optimiser outside it moves the atoms between points, with a first guess at the curvatures that it corrects as it goes. The first point of a run starts from rough orbitals in PBE.

These settings move the minimum a little, so the cell was relaxed again, from where an earlier relaxation had ended, and then the atoms alone. The points' volumes were 1203.01, 1179.10, 1201.99, 1202.14, 1201.49, 1197.67, 1200.76, 1200.76, 1200.76, 1200.76, 1200.76, 1200.76, 1200.76, 1200.76, 1200.76, 1200.76, 1200.76, 1200.76, 1200.76, 1200.76, 1200.76, 1200.76 and 1200.76 Å³. The second is a deliberate change, which tests the stress against the energy. A soft crystal's stress depends strongly on where its atoms sit, so the limit on forces is 3 meV/Å, or 6 after eight points. A relaxation that never meets its limits ends by calculating its best geometry again. VASP's input for the last of these points was:

```
ENCUT = 600
PREC = Normal
LASPH = True
GGA_COMPAT = False
LMAXMIX = 6
LREAL = False
ISIF = 2
ALGO = Normal
EDIFF = 3.2e-06
NELM = 100
NELMIN = 14
NBANDS = 406
ISMEAR = -4
SIGMA = 0.03
NGXF = 100
NGYF = 162
NGZF = 240
NGX = 48
NGY = 72
NGZ = 108
AMIX = 0.4
AMIX_MAG = 0.6
BMIX_MAG = 0.3
AMIN = 0.1
METAGGA = R2SCAN
LUSE_VDW = True
IVDW_NL = 2
BPARAM = 11.95
CPARAM = 0.0093
```

The run was last resumed at point 18, which starts the electrons afresh. There they settled in these cycles, whose columns are the step, the energy in eV, its change, the change of the band energy, the number of evaluations, and the residuals of the orbitals and of the density:

```
DAV:   1    -0.143980908154E+04   -0.14398E+04   -0.11465E+02 57675   0.137E+02    0.704E+01
DAV:   2    -0.143538553664E+04    0.44235E+01   -0.69616E+02 56940   0.115E+02    0.289E+02
DAV:   3    -0.142988483002E+04    0.55007E+01   -0.19315E+02 57030   0.331E+01    0.156E+02
DAV:   4    -0.139522656644E+04    0.34658E+02   -0.70355E+01 59490   0.510E+01    0.601E+01
DAV:   5    -0.137240998914E+04    0.22817E+02   -0.16906E+02 62085   0.217E+01    0.279E+01
DAV:   6    -0.136536449989E+04    0.70455E+01   -0.12102E+01 57945   0.199E+01    0.273E+01
DAV:   7    -0.136328933200E+04    0.20752E+01   -0.44077E+00 61395   0.127E+01    0.211E+01
DAV:   8    -0.136265751778E+04    0.63181E+00   -0.29673E+00 62115   0.115E+01    0.131E+01
DAV:   9    -0.136275713881E+04   -0.99621E-01   -0.82693E-01 58260   0.434E+00    0.112E+01
DAV:  10    -0.136274092819E+04    0.16211E-01   -0.64468E-02 60720   0.157E+00    0.942E+00
DAV:  11    -0.136271540567E+04    0.25523E-01   -0.23403E-02 59895   0.799E-01    0.827E+00
DAV:  12    -0.136264706649E+04    0.68339E-01   -0.43862E-02 61665   0.234E+00    0.525E+00
DAV:  13    -0.136263457557E+04    0.12491E-01   -0.52827E-02 60345   0.856E-01    0.412E+00
DAV:  14    -0.136262972414E+04    0.48514E-02   -0.43258E-03 61485   0.305E-01    0.365E+00
DAV:  15    -0.136262135226E+04    0.83719E-02   -0.13636E-03 59595   0.284E-01    0.320E+00
DAV:  16    -0.136260230584E+04    0.19046E-01   -0.64805E-03 60525   0.788E-01    0.198E+00
DAV:  17    -0.136259454943E+04    0.77564E-02   -0.13955E-02 59355   0.608E-01    0.133E+00
DAV:  18    -0.136259512742E+04   -0.57799E-03   -0.21483E-03 52020   0.178E-01    0.138E+00
DAV:  19    -0.136259509170E+04    0.35722E-04   -0.14060E-04 62085   0.473E-02    0.137E+00
DAV:  20    -0.136259507053E+04    0.21169E-04   -0.90003E-06 33645   0.259E-02    0.139E+00
DAV:  21    -0.136259489185E+04    0.17868E-03   -0.58907E-06 27465   0.398E-02    0.135E+00
DAV:  22    -0.136259533751E+04   -0.44566E-03   -0.63508E-06 28560   0.352E-02    0.135E+00
DAV:  23    -0.136258899421E+04    0.63433E-02   -0.11532E-03 59700   0.516E-01    0.129E+00
DAV:  24    -0.136258124697E+04    0.77472E-02   -0.11384E-02 58275   0.112E+00    0.118E+00
DAV:  25    -0.136258203750E+04   -0.79053E-03   -0.89506E-03 53280   0.286E-01    0.102E+00
DAV:  26    -0.136258198058E+04    0.56915E-04   -0.82944E-04 57360   0.104E-01    0.100E+00
DAV:  27    -0.136258188420E+04    0.96388E-04   -0.14583E-04 55830   0.970E-02    0.113E+00
DAV:  28    -0.136258205519E+04   -0.17099E-03   -0.19016E-04 54795   0.148E-01    0.118E+00
DAV:  29    -0.136258221422E+04   -0.15903E-03   -0.42121E-04 56970   0.773E-02    0.944E-01
DAV:  30    -0.136258229674E+04   -0.82519E-04   -0.60641E-05 52365   0.616E-02    0.820E-01
DAV:  31    -0.136258223445E+04    0.62289E-04   -0.15860E-05 37245   0.319E-02    0.814E-01
DAV:  32    -0.136258208578E+04    0.14867E-03   -0.51466E-05 45285   0.817E-02    0.778E-01
DAV:  33    -0.136258207859E+04    0.71910E-05   -0.13222E-04 53295   0.423E-02    0.709E-01
DAV:  34    -0.136258205437E+04    0.24224E-04   -0.19419E-05 34665   0.694E-02    0.691E-01
DAV:  35    -0.136258210277E+04   -0.48405E-04   -0.11029E-04 55995   0.496E-02    0.592E-01
DAV:  36    -0.136258210941E+04   -0.66365E-05   -0.11507E-05 33360   0.222E-02    0.569E-01
DAV:  37    -0.136258211937E+04   -0.99634E-05   -0.84081E-06 28140   0.156E-02    0.564E-01
DAV:  38    -0.136258212859E+04   -0.92110E-05   -0.14491E-06 21135   0.877E-03    0.556E-01
DAV:  39    -0.136258215000E+04   -0.21413E-04   -0.30449E-06 25950   0.123E-02    0.546E-01
DAV:  40    -0.136258218101E+04   -0.31010E-04   -0.11340E-05 35610   0.151E-02    0.561E-01
DAV:  41    -0.136258218178E+04   -0.77450E-06   -0.25218E-06 22665   0.103E-02
```

For each point the next listing has VASP's last cycle, its energy in eV and its stress, and then the largest force. The stress is in kbar, in the order xx, yy, zz, xy, yz, zx, and is positive in compression. Below, stresses are multiplied by −0.1, to be in GPa and positive in tension, and are put in the order xx, yy, zz, yz, xz, xy.

```
point 1
DAV:  24    -0.136257466909E+04    0.29752E-05   -0.13002E-05 36495   0.136E-02
   1 F= -.13625747E+04 E0= -.13625747E+04  d E =0.000000E+00
  in kB      -2.08288    -1.84635    -2.68710     0.23445     0.13096    -0.24584
  largest force 69.9 meV/Å
point 2
DAV:  35    -0.136253202926E+04   -0.26771E-05   -0.10933E-05 29055   0.175E-02
   1 F= -.13625320E+04 E0= -.13625320E+04  d E =0.000000E+00
  in kB       4.70594     4.89508     3.86658     0.19580     0.09332    -0.21939
  largest force 72.2 meV/Å
point 3
DAV:  32    -0.136257987936E+04   -0.85466E-05   -0.10501E-04 39255   0.413E-02
   1 F= -.13625799E+04 E0= -.13625799E+04  d E =0.000000E+00
  in kB      -1.98353    -2.18605    -2.10468     0.02920    -0.04548     0.12073
  largest force 51.6 meV/Å
point 4
DAV:  12    -0.136257963850E+04    0.21178E-05   -0.23452E-05 45105   0.330E-02
   1 F= -.13625796E+04 E0= -.13625796E+04  d E =0.000000E+00
  in kB      -2.36304    -2.20761    -2.30972    -0.01916    -0.01421    -0.15913
  largest force 40.2 meV/Å
point 5
DAV:  11    -0.136258195576E+04   -0.47502E-06   -0.12677E-05 34305   0.264E-02
   1 F= -.13625820E+04 E0= -.13625820E+04  d E =0.000000E+00
  in kB      -2.15389    -2.11029    -2.13191    -0.00996     0.00744    -0.00992
  largest force 23.1 meV/Å
point 6
DAV:  20    -0.136253864656E+04    0.28726E-05   -0.29311E-05 37695   0.239E-02
   1 F= -.13625386E+04 E0= -.13625386E+04  d E =0.000000E+00
  in kB      -1.49671    -2.17874    -1.91352     0.07667     0.06641     0.43156
  largest force 185.2 meV/Å
point 7
DAV:  18    -0.136258186662E+04    0.48146E-06   -0.70452E-06 24210   0.130E-02
   1 F= -.13625819E+04 E0= -.13625819E+04  d E =0.000000E+00
  in kB      -2.03650    -2.03744    -2.02513     0.00814    -0.00074     0.04061
  largest force 12.0 meV/Å
point 8
DAV:  41    -0.136258187559E+04   -0.89349E-06   -0.83016E-06 31140   0.126E-02
   1 F= -.13625819E+04 E0= -.13625819E+04  d E =0.000000E+00
  in kB      -1.90577    -1.92656    -1.93558     0.00989    -0.00097     0.04170
  largest force 15.3 meV/Å
point 9
DAV:  10    -0.136258180112E+04    0.15410E-05   -0.67488E-06 28680   0.117E-02
   1 F= -.13625818E+04 E0= -.13625818E+04  d E =0.000000E+00
  in kB      -1.92962    -1.94894    -2.16851    -0.01638    -0.03062    -0.00531
  largest force 14.1 meV/Å
point 10
DAV:   9    -0.136258207904E+04   -0.33979E-06   -0.55807E-06 26580   0.119E-02
   1 F= -.13625821E+04 E0= -.13625821E+04  d E =0.000000E+00
  in kB      -1.85721    -1.88773    -2.03349    -0.01241    -0.00913     0.02867
  largest force 4.3 meV/Å
point 11
DAV:   9    -0.136258209469E+04   -0.51758E-06   -0.40207E-06 23625   0.108E-02
   1 F= -.13625821E+04 E0= -.13625821E+04  d E =0.000000E+00
  in kB      -1.90591    -1.91120    -2.07668    -0.00417    -0.00639     0.01353
  largest force 6.3 meV/Å
point 12
DAV:  15    -0.136257146014E+04   -0.89403E-06   -0.93941E-06 27315   0.207E-02
   1 F= -.13625715E+04 E0= -.13625715E+04  d E =0.000000E+00
  in kB      -2.55522    -2.13152    -2.64000     0.03752    -0.00356    -0.20156
  largest force 50.1 meV/Å
point 13
DAV:  15    -0.136258200474E+04    0.21489E-05   -0.24643E-05 36810   0.199E-02
   1 F= -.13625820E+04 E0= -.13625820E+04  d E =0.000000E+00
  in kB      -2.10694    -2.07494    -2.30193     0.00740    -0.02565    -0.01065
  largest force 31.5 meV/Å
point 14
DAV:  14    -0.136258124918E+04   -0.20125E-07   -0.15300E-06 19380   0.737E-03
   1 F= -.13625812E+04 E0= -.13625812E+04  d E =0.000000E+00
  in kB      -1.94629    -1.85748    -2.19607     0.03775    -0.05010    -0.08077
  largest force 16.0 meV/Å
point 15
DAV:  14    -0.136258198752E+04   -0.17376E-06   -0.26949E-06 21660   0.664E-03
   1 F= -.13625820E+04 E0= -.13625820E+04  d E =0.000000E+00
  in kB      -1.91809    -1.89388    -2.11390     0.01042    -0.03109    -0.01380
  largest force 6.4 meV/Å
point 16
DAV:  14    -0.136258206952E+04   -0.35128E-07   -0.43037E-07 18240   0.359E-03
   1 F= -.13625821E+04 E0= -.13625821E+04  d E =0.000000E+00
  in kB      -1.90500    -1.90088    -2.07505     0.00144    -0.02796    -0.00586
  largest force 8.3 meV/Å
point 17
DAV:  14    -0.136258205196E+04   -0.36292E-07   -0.41497E-07 17700   0.412E-03
   1 F= -.13625821E+04 E0= -.13625821E+04  d E =0.000000E+00
  in kB      -1.88779    -1.89680    -2.08059    -0.00120    -0.02875     0.01372
  largest force 12.2 meV/Å
point 18
DAV:  41    -0.136258218178E+04   -0.77450E-06   -0.25218E-06 22665   0.103E-02
   1 F= -.13625822E+04 E0= -.13625822E+04  d E =0.000000E+00
  in kB      -2.55703    -2.55772    -2.68419     0.00801    -0.01516    -0.00184
  largest force 26.8 meV/Å
point 19
DAV:  17    -0.136258070228E+04   -0.20197E-05   -0.56006E-06 25245   0.146E-02
   1 F= -.13625807E+04 E0= -.13625807E+04  d E =0.000000E+00
  in kB      -2.24211    -2.15340    -2.61362     0.08920     0.05647    -0.00434
  largest force 23.4 meV/Å
point 20
DAV:  14    -0.136258190339E+04    0.18485E-05   -0.47045E-06 23160   0.154E-02
   1 F= -.13625819E+04 E0= -.13625819E+04  d E =0.000000E+00
  in kB      -1.94312    -2.00916    -2.23099     0.03259     0.00136     0.04449
  largest force 24.9 meV/Å
point 21
DAV:  14    -0.136258204972E+04    0.17171E-07   -0.51243E-07 19380   0.417E-03
   1 F= -.13625820E+04 E0= -.13625820E+04  d E =0.000000E+00
  in kB      -1.85699    -1.91423    -2.10285     0.00553    -0.00477     0.03925
  largest force 12.8 meV/Å
point 22
DAV:  14    -0.136258211457E+04   -0.18525E-07   -0.24524E-07 17745   0.359E-03
   1 F= -.13625821E+04 E0= -.13625821E+04  d E =0.000000E+00
  in kB      -1.94211    -1.93937    -2.09773    -0.00631     0.00363     0.02544
  largest force 5.3 meV/Å
point 23
DAV:  14    -0.136258211464E+04   -0.62428E-08   -0.20250E-08 17670   0.810E-04
   1 F= -.13625821E+04 E0= -.13625821E+04  d E =0.000000E+00
  in kB      -1.94197    -1.93794    -2.09635    -0.00643     0.00396     0.02526
  largest force 3.4 meV/Å
```

The last point's cell, and its atoms' positions in Å and forces in eV/Å, follow. The atoms are in the order 32 F, 6 K, 6 Rb, 7 Au, 7 Hg and 6 Tl.

```
  volume of cell :     1200.76
      direct lattice vectors                 reciprocal lattice vectors
     6.906163600  0.003492400 -0.003755900     0.144791440 -0.011537749 -0.023142834
     0.890412900 11.171288000  0.001410700    -0.000061681  0.089523919 -0.030172351
     2.905789600  5.247473100 15.563756500     0.000034947 -0.000010899  0.064248990

 POSITION                                       TOTAL-FORCE (eV/Angst)
 -----------------------------------------------------------------------------------
      4.80877      5.09566      7.80092         0.000473      0.000486     -0.000539
      5.44291     12.33083     14.88593         0.000121     -0.000696      0.000713
      3.14133     14.37818     12.18869         0.000379     -0.001203      0.000580
      5.83519      5.79093     11.95201        -0.000673     -0.000245      0.000694
      3.20758      0.71317      1.16277        -0.000384     -0.000119      0.000454
      9.51786     10.81753     13.84947         0.000169     -0.000074      0.000904
      7.09028      5.45263      9.03754        -0.000604      0.000368     -0.001152
      5.57334      9.21556      1.68233         0.000757      0.000221      0.000573
      1.87249      9.63933      6.30176        -0.000101     -0.000299     -0.000171
      5.12328      6.58532      0.64295         0.000347     -0.000764     -0.000119
      4.67846     11.46567      4.37710         0.000244     -0.000526      0.000184
      4.46944      9.96324      8.32957         0.000003     -0.000289     -0.000560
      7.84723      3.50950      6.92256        -0.000224      0.000398      0.000028
      2.28798      6.35907      7.56366         0.000386      0.000096     -0.000261
      2.28730      6.05385     11.08897         0.000596      0.000999     -0.001232
      8.18328      6.34599     13.71255         0.000040     -0.000235      0.001995
      1.39041      7.97087      1.82007        -0.000131     -0.000527      0.000185
      3.70387      2.80044      6.72357        -0.000010     -0.000393     -0.000134
      4.54834     15.95925     14.66982        -0.000194     -0.000059      0.000504
      7.21737      9.08103     14.65264        -0.000023      0.000380      0.000826
      7.32369     11.31164      8.93266         0.000116      0.000011     -0.000884
      4.45225     12.59421      9.65548         0.000336     -0.000658     -0.000366
      3.51204      8.08424     14.50464         0.000610      0.000423      0.000788
      3.87529      9.76033     11.18640        -0.000615      0.000208     -0.000174
      2.14007     10.78765      2.81511        -0.000258     -0.000203      0.000367
      7.76403     15.12116     13.95977        -0.000495     -0.000421      0.000443
      7.00736      9.50664      4.03445         0.000072      0.000066      0.000255
      6.26215     11.66803     11.81197        -0.000026      0.000895      0.000637
      6.71749      9.02168     10.77588         0.000484      0.000066     -0.000866
      6.50546      7.90892      7.60806         0.000119     -0.000188     -0.000612
      7.78358     14.44496     10.78117        -0.000384     -0.000756     -0.000593
      7.15188     12.45400      6.14045         0.000043     -0.000023     -0.000596
      5.13794     10.10951     13.50323         0.000338      0.000193      0.000283
      5.69236      6.65451     14.35704         0.000178     -0.000031      0.001016
      6.13702     10.11266      6.34191         0.000498      0.000301     -0.000551
      3.30281      9.43279      0.60033        -0.000065     -0.000299      0.000477
      8.79234      8.42968     12.37829         0.000381      0.000238      0.000690
      6.67019     13.87538      8.44467        -0.000090     -0.000346     -0.000369
      4.89230      7.08543      9.79964        -0.001317     -0.000457     -0.000875
      8.96327     11.96162     11.32452         0.000596     -0.000395     -0.000319
      9.79071     13.54439     14.90853        -0.000076     -0.000123      0.000480
      2.50303      4.01353      9.22755         0.000927     -0.000876     -0.000777
      2.79229     11.96487      7.23121        -0.000116     -0.000341     -0.000409
      5.68542     14.18763     12.58154         0.000200     -0.000234      0.000153
      1.07847      3.15810      4.70163         0.000358     -0.002191     -0.000099
      3.91975      6.88620      3.84483        -0.000134      0.003091      0.001415
      5.85293      5.03113      4.37136        -0.000031      0.000516     -0.000545
      3.53708      4.10159      3.20158        -0.001078     -0.000072     -0.000097
      1.40462      6.11831      4.48086         0.000509      0.001989     -0.002045
      1.04167      4.34729      2.13750        -0.001514     -0.001067     -0.002024
      5.88634      2.62131      2.26111         0.001894      0.000798      0.000998
      6.31250     11.15418      2.51107        -0.000129     -0.000707     -0.001215
      6.46187      1.02986      0.16730        -0.001335      0.000444      0.001824
      3.46680      5.11390      6.02148         0.000559      0.001520      0.002322
      2.22290      1.65519      2.84097        -0.000377     -0.001306      0.000406
      2.96350      5.95599      1.16779        -0.000402      0.001968     -0.000980
      6.36958      7.39864      2.82670         0.000226      0.001334     -0.001444
      4.92582      2.36237      4.82482         0.001948     -0.001747      0.001032
      8.65368      8.61605      8.68111         0.000416      0.000688     -0.001090
      5.51918     10.69852     10.04060        -0.001494      0.001561     -0.001969
      7.74227      4.83763     12.12097        -0.001736     -0.001425      0.001295
      2.35079      9.02722      4.19273        -0.000130      0.000178     -0.000208
      6.12172      4.49253      0.12647        -0.000747     -0.000348      0.000180
      6.93543      5.81268      6.92833         0.000571      0.000205      0.000576
 -----------------------------------------------------------------------------------
    total drift:                               -0.000434      0.008152     -0.009462
```

This is the unstrained structure of polymorph F1. Reduced by its symmetry, with the conventional cell in Å and degrees and one atom of each site, it is:

```
P1; a 6.906, b 11.207, c 16.680, α 70.9, β 80.0, γ 85.4
K 0.315 0.497 0.868
Rb 0.400 0.338 0.630
Rb 0.898 0.729 0.728
Rb 0.916 0.762 0.958
K 0.415 0.162 0.923
Rb 0.103 0.081 0.593
K 0.625 0.714 0.408
Rb 0.099 0.853 0.465
K 0.355 0.826 0.039
K 0.889 0.381 0.796
Rb 0.368 0.890 0.808
K 0.610 0.987 0.543
Tl 0.953 0.509 0.558
Tl 0.443 0.654 0.645
Tl 0.785 0.067 0.779
Tl 0.139 0.682 0.269
Tl 0.832 0.398 0.008
Tl 0.777 0.311 0.445
Hg 0.727 0.922 0.161
Hg 0.920 0.087 0.011
Hg 0.304 0.276 0.387
Hg 0.237 0.062 0.183
Hg 0.333 0.498 0.075
Hg 0.771 0.577 0.182
Hg 0.574 0.066 0.310
Au 0.011 0.141 0.302
Au 0.399 0.500 0.247
Au 0.688 0.318 0.281
Au 0.391 0.270 0.206
Au 0.029 0.412 0.288
Au 0.051 0.325 0.137
Au 0.770 0.166 0.145
F 0.457 0.221 0.501
F 0.301 0.654 0.956
F 0.007 0.919 0.783
F 0.501 0.157 0.768
F 0.429 0.029 0.075
F 0.933 0.550 0.890
F 0.755 0.215 0.581
F 0.662 0.774 0.108
F 0.014 0.673 0.405
F 0.651 0.570 0.041
F 0.444 0.894 0.281
F 0.339 0.640 0.535
F 0.936 0.105 0.445
F 0.083 0.341 0.486
F 0.005 0.207 0.712
F 0.794 0.154 0.881
F 0.067 0.659 0.117
F 0.348 0.048 0.432
F 0.135 0.986 0.943
F 0.601 0.370 0.942
F 0.723 0.743 0.574
F 0.276 0.836 0.620
F 0.080 0.286 0.932
F 0.190 0.536 0.719
F 0.120 0.881 0.181
F 0.627 0.932 0.897
F 0.812 0.729 0.259
F 0.499 0.688 0.759
F 0.619 0.482 0.692
F 0.675 0.478 0.489
F 0.711 0.967 0.693
F 0.750 0.929 0.395
Rb has 7 to 9 F at 2.58–3.18 Å; K has 6 to 8 F at 2.50–3.10 Å; Tl has 3 to 6 F at 2.14–2.88 Å; Hg has 3 or 4 F at 2.16–2.64 Å; Au has 0 or 1 F at 2.26 Å.
```

Tensors and directions refer to the frame that has x along a and y in the plane of a and b. In it the conventional cell's vectors, in Å, are:

```
a = 6.9062 0.0035 -0.0038
b = 0.8904 11.1713 0.0014
c = 2.9058 5.2475 15.5638
```

### The strained cells

Hooke's law in Voigt's notation is σ = C ε, where the indices 1 to 6 stand for xx, yy, zz, yz, xz and xy, and a shear is the engineering strain, twice the tensor's entry. The symmetry of this cell leaves 21 independent constants. Each strain gives six stresses, and 6 strains fix them all. Each is taken with both signs, and half the difference of the two stresses is used, which cancels the stress at rest and the term of second order. In each run the first point has the atoms carried along by the strain, and the later ones relax them at a fixed cell.

Strain 1 is ε₄ = 3%.

```
point 1
DAV:  16    -0.136248645299E+04   -0.21607E-05   -0.30420E-06 24750   0.112E-02
   1 F= -.13624865E+04 E0= -.13624865E+04  d E =0.000000E+00
  in kB      -0.45763    -0.11218    -0.61370     0.07875    -8.53016     0.35349
  largest force 272.2 meV/Å
point 2
DAV:  18    -0.136254509517E+04   -0.78107E-06   -0.17116E-05 28575   0.179E-02
   1 F= -.13625451E+04 E0= -.13625451E+04  d E =0.000000E+00
  in kB      -1.73785    -0.68771    -1.39774     0.18165    -3.25675     0.26522
  largest force 27.3 meV/Å
point 3
DAV:  27    -0.136254518582E+04   -0.15496E-05   -0.10035E-05 35670   0.106E-02
   1 F= -.13625452E+04 E0= -.13625452E+04  d E =0.000000E+00
  in kB      -1.74288    -0.69744    -1.39672     0.20004    -3.27309     0.25980
  largest force 31.8 meV/Å
point 4
DAV:  18    -0.136254868582E+04    0.70169E-06   -0.18215E-06 20085   0.858E-03
   1 F= -.13625487E+04 E0= -.13625487E+04  d E =0.000000E+00
  in kB      -1.79021    -1.17310    -1.71968     0.03586    -3.21449     0.28932
  largest force 25.1 meV/Å
point 5
DAV:  17    -0.136251634532E+04   -0.12908E-05   -0.48193E-06 22845   0.115E-02
   1 F= -.13625163E+04 E0= -.13625163E+04  d E =0.000000E+00
  in kB      -2.05704    -2.21696    -2.24000    -0.34103    -2.54860    -0.01135
  largest force 123.4 meV/Å
point 6
DAV:  15    -0.136254869122E+04    0.11376E-05   -0.94432E-06 37140   0.141E-02
   1 F= -.13625487E+04 E0= -.13625487E+04  d E =0.000000E+00
  in kB      -1.72730    -1.09371    -1.64456     0.03545    -3.20513     0.28991
  largest force 26.6 meV/Å
point 7
DAV:  15    -0.136254919322E+04    0.21827E-05   -0.45393E-06 20640   0.104E-02
   1 F= -.13625492E+04 E0= -.13625492E+04  d E =0.000000E+00
  in kB      -1.87042    -1.04309    -1.77478     0.17098    -2.85173     0.15088
  largest force 14.8 meV/Å
point 8
DAV:  14    -0.136254982411E+04    0.58436E-06   -0.29903E-06 19920   0.708E-03
   1 F= -.13625498E+04 E0= -.13625498E+04  d E =0.000000E+00
  in kB      -1.70602    -0.96413    -1.58376     0.10010    -2.81114     0.21193
  largest force 13.3 meV/Å
point 9
DAV:  18    -0.136254958882E+04   -0.26515E-06   -0.27304E-06 19860   0.889E-03
   1 F= -.13625496E+04 E0= -.13625496E+04  d E =0.000000E+00
  in kB      -1.69552    -1.12535    -1.57730     0.00228    -2.91458     0.25328
  largest force 36.0 meV/Å
point 10
DAV:  14    -0.136255013115E+04    0.27173E-06   -0.79516E-06 25020   0.836E-03
   1 F= -.13625501E+04 E0= -.13625501E+04  d E =0.000000E+00
  in kB      -1.71290    -1.01727    -1.58863     0.08293    -2.85538     0.20350
  largest force 17.1 meV/Å
point 11
DAV:  14    -0.136254999507E+04   -0.37835E-08   -0.86058E-07 19320   0.553E-03
   1 F= -.13625500E+04 E0= -.13625500E+04  d E =0.000000E+00
  in kB      -1.65827    -0.94720    -1.54743     0.11953    -2.86256     0.15235
  largest force 12.9 meV/Å
point 12
DAV:  19    -0.136254904476E+04    0.34618E-06   -0.46788E-06 23145   0.949E-03
   1 F= -.13625490E+04 E0= -.13625490E+04  d E =0.000000E+00
  in kB      -2.12224    -1.33014    -1.87550     0.05781    -2.74507     0.20740
  largest force 121.5 meV/Å
point 13
DAV:  15    -0.136255009289E+04    0.24632E-05   -0.10635E-05 30360   0.192E-02
   1 F= -.13625501E+04 E0= -.13625501E+04  d E =0.000000E+00
  in kB      -1.77523    -1.06770    -1.65869     0.10604    -2.84515     0.17571
  largest force 50.7 meV/Å
point 14
DAV:  14    -0.136254999212E+04   -0.42652E-07   -0.44270E-07 18570   0.335E-03
   1 F= -.13625500E+04 E0= -.13625500E+04  d E =0.000000E+00
  in kB      -1.66806    -1.01141    -1.59122     0.10770    -2.84702     0.19611
  largest force 12.5 meV/Å
point 15
DAV:  14    -0.136254984765E+04   -0.11237E-05   -0.12018E-05 28635   0.118E-02
   1 F= -.13625498E+04 E0= -.13625498E+04  d E =0.000000E+00
  in kB      -1.75619    -1.00012    -1.55325     0.07680    -2.80938     0.08654
  largest force 17.7 meV/Å
point 16
DAV:  16    -0.136254999658E+04    0.13697E-05   -0.12741E-05 37260   0.144E-02
   1 F= -.13625500E+04 E0= -.13625500E+04  d E =0.000000E+00
  in kB      -1.53944    -0.87766    -1.46278     0.10774    -2.84251     0.19447
  largest force 16.3 meV/Å
point 17
DAV:  14    -0.136255015959E+04   -0.12967E-06   -0.88628E-07 19380   0.509E-03
   1 F= -.13625502E+04 E0= -.13625502E+04  d E =0.000000E+00
  in kB      -1.73296    -1.08171    -1.64446     0.06012    -2.87540     0.19693
  largest force 9.8 meV/Å
point 18
DAV:  19    -0.136254832209E+04   -0.25348E-05   -0.47852E-06 21660   0.123E-02
   1 F= -.13625483E+04 E0= -.13625483E+04  d E =0.000000E+00
  in kB      -1.72906    -1.14770    -1.69952     0.00983    -2.97432     0.11912
  largest force 31.5 meV/Å
point 19
DAV:  17    -0.136254995411E+04   -0.17393E-05   -0.12423E-05 27345   0.136E-02
   1 F= -.13625500E+04 E0= -.13625500E+04  d E =0.000000E+00
  in kB      -1.71262    -1.08891    -1.66513     0.06735    -2.89214     0.17055
  largest force 38.7 meV/Å
point 20
DAV:  21    -0.136255016331E+04   -0.54702E-06   -0.93137E-06 35775   0.100E-02
   1 F= -.13625502E+04 E0= -.13625502E+04  d E =0.000000E+00
  in kB      -1.69291    -1.03837    -1.58821     0.06271    -2.86903     0.19716
  largest force 5.7 meV/Å
point 21
DAV:  15    -0.136255020658E+04    0.11842E-06   -0.25489E-06 20100   0.765E-03
   1 F= -.13625502E+04 E0= -.13625502E+04  d E =0.000000E+00
  in kB      -1.69808    -1.00385    -1.58884     0.09082    -2.82020     0.14807
  largest force 38.9 meV/Å
point 22
DAV:  20    -0.136255025832E+04    0.38366E-06   -0.29571E-06 20550   0.784E-03
   1 F= -.13625503E+04 E0= -.13625503E+04  d E =0.000000E+00
  in kB      -1.61950    -0.92624    -1.47931     0.09766    -2.83334     0.17509
  largest force 217.5 meV/Å
point 23
DAV:  14    -0.136255015987E+04   -0.29278E-07   -0.74899E-07 19380   0.486E-03
   1 F= -.13625502E+04 E0= -.13625502E+04  d E =0.000000E+00
  in kB      -1.73413    -1.07989    -1.64262     0.06265    -2.87311     0.19517
  largest force 7.9 meV/Å
point 24
DAV:  14    -0.136255015999E+04   -0.13824E-08   -0.53233E-08 17670   0.132E-03
   1 F= -.13625502E+04 E0= -.13625502E+04  d E =0.000000E+00
  in kB      -1.72805    -1.07305    -1.63545     0.06213    -2.87355     0.19493
  largest force 7.0 meV/Å
```

The last point's cell, positions and forces are:

```
  volume of cell :     1200.49
      direct lattice vectors                 reciprocal lattice vectors
     6.906163600  0.003436100 -0.003703500     0.144791440 -0.011193125 -0.022974937
     0.890412900 11.171309200  0.168980000    -0.000061681  0.089996754 -0.031522302
     2.905789600  5.480929400 15.642468600     0.000034947 -0.000974853  0.064263613

 POSITION                                       TOTAL-FORCE (eV/Angst)
 -----------------------------------------------------------------------------------
      4.81470      5.17666      7.87201        -0.000481      0.001940     -0.001632
      5.41584     12.59025     15.06301        -0.000198     -0.000205      0.001278
      3.16076     14.65196     12.37901         0.000737      0.001765      0.000414
      5.78163      5.97268     12.00385        -0.001671      0.002056      0.000025
      3.17131      0.76860      1.16734        -0.000477      0.000494     -0.000334
      9.51882     11.10215     14.01905        -0.000872     -0.001165      0.001821
      7.10608      5.60489      9.10009        -0.000297      0.000539      0.000117
      5.57306      9.25487      1.80203         0.000916      0.003538      0.000397
      1.88895      9.75221      6.44801         0.000482      0.000416     -0.001064
      5.09871      6.61413      0.72912        -0.000151     -0.001191     -0.000807
      4.69917     11.50931      4.56364        -0.001770      0.000529     -0.000153
      4.53810     10.06620      8.52979        -0.000164     -0.001789     -0.001545
      7.90555      3.60176      6.99990        -0.000023      0.000545     -0.001635
      2.30083      6.45844      7.59670         0.001143     -0.000145     -0.001175
      9.13427      6.31780     11.11018        -0.000195      0.000254      0.000733
      8.16610      6.55355     13.77836        -0.000613      0.000748     -0.000966
      1.39184      8.00788      1.92126         0.000426      0.000789      0.001383
      3.74910      2.83667      6.78995         0.000115     -0.001128     -0.001284
      4.52723     16.21988     14.91832         0.000177      0.002499      0.001283
      7.23036      9.30760     14.76343         0.000425     -0.001179      0.001249
      7.36994     11.45547      9.15499         0.000761     -0.000538     -0.000398
      4.49263     12.74218      9.88313         0.000965      0.000987      0.000446
      3.49289      8.33457     14.63651        -0.000066     -0.002171      0.000157
      3.88915      9.97343     11.39239        -0.000110     -0.001467      0.000678
      2.12961     10.82389      3.00632         0.002381      0.001379      0.002624
      7.73441     15.34337     14.15832        -0.000225      0.001054      0.001233
      6.98705      9.51186      4.19455        -0.000187     -0.001527      0.000118
      6.33720     11.79323     12.01262         0.000563     -0.000603      0.000875
      6.70673      9.10313     10.89558         0.001412     -0.002627      0.000023
      6.50872      7.98709      7.64626         0.000028     -0.000373     -0.001177
      7.77544     14.63293     11.01472         0.000243      0.001575     -0.000531
      7.21620     12.55446      6.33067         0.000077     -0.000138     -0.000928
      5.11562     10.34206     13.71982         0.000019     -0.000793      0.001739
      5.66600      6.87235     14.40629        -0.000525      0.000118     -0.000739
      6.15718     10.22637      6.49921         0.000046     -0.000697     -0.000981
      3.29125      9.47950      0.75212        -0.000317      0.000263      0.000562
      8.78888      8.66463     12.51168        -0.000634     -0.002195     -0.000297
      6.70236     13.98455      8.66441        -0.000113      0.001028     -0.000461
      4.87654      7.23648      9.82473        -0.000211     -0.001125     -0.000011
      9.01034     12.19279     11.51705         0.000846     -0.000358      0.000432
      9.78034     13.82212     15.10251         0.000079      0.000645      0.001274
      2.52496      4.16715      9.32084         0.001047      0.002536      0.000430
      2.81103     12.03175      7.48760         0.000833      0.000011     -0.001596
      5.69560     14.32205     12.79636        -0.000004      0.000712      0.000927
      1.08776      3.17750      4.76942         0.000721      0.000199      0.001797
      3.91889      6.93162      3.93504         0.001189      0.002232      0.000522
      5.84736      5.06121      4.43283        -0.002048     -0.000681     -0.000651
      3.51686      4.14270      3.27121         0.000074      0.000928      0.000029
      1.40897      6.13304      4.53535        -0.000920      0.001324     -0.000476
      1.00882      4.36490      2.20741         0.000723      0.000121     -0.002141
      5.84342      2.64150      2.27785         0.001102      0.000322     -0.001364
      6.30482     11.17550      2.68872         0.000712     -0.000210     -0.000323
      6.43444      1.04986      0.17620        -0.002167     -0.000660      0.000047
      3.46299      5.13544      6.09313        -0.001156     -0.002457      0.000577
      2.21092      1.69294      2.87157        -0.001956     -0.000170     -0.002416
      2.93321      6.00683      1.27587        -0.000212      0.001973     -0.000885
      6.37108      7.43471      2.92094        -0.001527     -0.001680     -0.002266
      4.92433      2.40478      4.85939         0.002166      0.000831      0.001825
      8.60106      8.63011      8.82872         0.000135     -0.000822      0.000899
      5.55796     10.84080     10.24412         0.001358      0.001849      0.000785
      7.71132      5.07239     12.15495        -0.001995     -0.006584      0.001366
      2.34504      9.05717      4.37999        -0.001574     -0.001891      0.000610
      6.09540      4.52729      0.19126         0.000551      0.001769     -0.001341
      6.93762      5.88621      6.97693         0.000408     -0.001401      0.000903
 -----------------------------------------------------------------------------------
    total drift:                               -0.006876     -0.010329      0.009126
```

Strain 1 reversed is ε₄ = −3%.

```
point 1
DAV:  18    -0.136248699263E+04    0.16978E-05   -0.28664E-06 24960   0.114E-02
   1 F= -.13624870E+04 E0= -.13624870E+04  d E =0.000000E+00
  in kB      -2.17021    -2.05219    -1.70159    -0.16997     8.47272    -0.35701
  largest force 250.7 meV/Å
point 2
DAV:  17    -0.136254622381E+04    0.57883E-06   -0.17192E-05 34980   0.167E-02
   1 F= -.13625462E+04 E0= -.13625462E+04  d E =0.000000E+00
  in kB      -2.16256    -2.89863    -2.23885    -0.18131     3.16166    -0.28067
  largest force 41.0 meV/Å
point 3
DAV:  33    -0.136254627526E+04   -0.27920E-05   -0.47588E-06 27570   0.112E-02
   1 F= -.13625463E+04 E0= -.13625463E+04  d E =0.000000E+00
  in kB      -1.97609    -2.71410    -2.07272    -0.19295     3.18760    -0.30334
  largest force 63.5 meV/Å
point 4
DAV:  14    -0.136254970811E+04    0.30225E-05   -0.23429E-05 38985   0.321E-02
   1 F= -.13625497E+04 E0= -.13625497E+04  d E =0.000000E+00
  in kB      -1.89084    -2.71135    -1.77124    -0.11030     2.84042    -0.28089
  largest force 48.1 meV/Å
point 5
DAV:  22    -0.136253276570E+04   -0.14169E-05   -0.19793E-05 34005   0.152E-02
   1 F= -.13625328E+04 E0= -.13625328E+04  d E =0.000000E+00
  in kB      -1.41870    -2.55594    -0.59005     0.09244     2.09372    -0.20553
  largest force 109.8 meV/Å
point 6
DAV:  31    -0.136255083209E+04    0.37136E-07   -0.44626E-06 24270   0.110E-02
   1 F= -.13625508E+04 E0= -.13625508E+04  d E =0.000000E+00
  in kB      -2.21419    -3.16212    -1.96682    -0.09345     2.58342    -0.20155
  largest force 86.7 meV/Å
point 7
DAV:  14    -0.136255073826E+04    0.17712E-05   -0.18198E-05 37830   0.223E-02
   1 F= -.13625507E+04 E0= -.13625507E+04  d E =0.000000E+00
  in kB      -2.30341    -3.18966    -1.76033    -0.09750     2.27079    -0.10455
  largest force 37.5 meV/Å
point 8
DAV:  32    -0.136255073990E+04   -0.12982E-05   -0.10997E-06 20835   0.588E-03
   1 F= -.13625507E+04 E0= -.13625507E+04  d E =0.000000E+00
  in kB      -2.03627    -2.92943    -1.50374    -0.08820     2.27575    -0.10802
  largest force 27.2 meV/Å
point 9
DAV:  15    -0.136255218398E+04    0.15909E-05   -0.57275E-06 24045   0.118E-02
   1 F= -.13625522E+04 E0= -.13625522E+04  d E =0.000000E+00
  in kB      -2.23991    -2.83515    -1.85819     0.04847     2.31628    -0.41424
  largest force 40.8 meV/Å
point 10
DAV:  19    -0.136248372894E+04    0.50613E-06   -0.84234E-06 27045   0.192E-02
   1 F= -.13624837E+04 E0= -.13624837E+04  d E =0.000000E+00
  in kB      -1.22768    -1.61947    -1.75622     0.50213     2.50948    -1.46330
  largest force 219.8 meV/Å
point 11
DAV:  26    -0.136255032961E+04   -0.28829E-05   -0.22132E-06 19380   0.110E-02
   1 F= -.13625503E+04 E0= -.13625503E+04  d E =0.000000E+00
  in kB      -2.02178    -2.67218    -1.75999     0.09819     2.31369    -0.57138
  largest force 58.0 meV/Å
point 12
DAV:  20    -0.136255215477E+04   -0.41480E-06   -0.10075E-05 37905   0.107E-02
   1 F= -.13625522E+04 E0= -.13625522E+04  d E =0.000000E+00
  in kB      -1.98582    -2.58161    -1.58961     0.03515     2.30827    -0.40571
  largest force 17.9 meV/Å
```

This run's time ran out, and its restarts did not finish. It ends on the point above, and what came later isn't listed. That point's positions weren't kept.

Strain 2 is ε₅ = 3%.

```
point 1
DAV:  22    -0.136248984856E+04   -0.70174E-06   -0.13179E-06 22485   0.472E-03
   1 F= -.13624898E+04 E0= -.13624898E+04  d E =0.000000E+00
  in kB      -1.77034    -1.13161    -0.81702     0.63721     0.33081    -8.20304
  largest force 186.8 meV/Å
point 2
DAV:  19    -0.136254213289E+04    0.24847E-05   -0.17467E-05 37140   0.166E-02
   1 F= -.13625421E+04 E0= -.13625421E+04  d E =0.000000E+00
  in kB      -1.60865    -2.29952    -0.91317     0.19034     0.31759    -3.12250
  largest force 42.0 meV/Å
point 3
DAV:  15    -0.136254174408E+04    0.43714E-07   -0.41139E-06 21750   0.104E-02
   1 F= -.13625417E+04 E0= -.13625417E+04  d E =0.000000E+00
  in kB      -1.95639    -2.10855    -1.18979     0.15300     0.23953    -2.99948
  largest force 50.5 meV/Å
point 4
DAV:  14    -0.136254522591E+04    0.17441E-05   -0.12574E-05 29580   0.123E-02
   1 F= -.13625452E+04 E0= -.13625452E+04  d E =0.000000E+00
  in kB      -1.80231    -2.12132    -0.99475     0.14314     0.25034    -3.26300
  largest force 27.1 meV/Å
point 5
DAV:  14    -0.136254522456E+04    0.23196E-07   -0.16755E-05 35250   0.160E-02
   1 F= -.13625452E+04 E0= -.13625452E+04  d E =0.000000E+00
  in kB      -1.74702    -2.06188    -0.93313     0.14148     0.25163    -3.25971
  largest force 23.7 meV/Å
point 6
DAV:  15    -0.136254619002E+04    0.30751E-05   -0.28363E-06 21210   0.782E-03
   1 F= -.13625462E+04 E0= -.13625462E+04  d E =0.000000E+00
  in kB      -1.35667    -1.80311    -0.55947     0.18948     0.26199    -3.27346
  largest force 119.3 meV/Å
point 7
DAV:  19    -0.136254569982E+04   -0.12063E-05   -0.27282E-06 21270   0.785E-03
   1 F= -.13625457E+04 E0= -.13625457E+04  d E =0.000000E+00
  in kB      -2.21191    -2.57659    -1.35961     0.18442     0.23625    -3.16109
  largest force 88.5 meV/Å
point 8
DAV:  14    -0.136254608175E+04   -0.93428E-06   -0.62440E-06 23730   0.125E-02
   1 F= -.13625461E+04 E0= -.13625461E+04  d E =0.000000E+00
  in kB      -1.62690    -2.12356    -0.82123     0.20105     0.27381    -3.24933
  largest force 21.9 meV/Å
point 9
DAV:  14    -0.136254614196E+04   -0.56636E-07   -0.51248E-07 19380   0.438E-03
   1 F= -.13625461E+04 E0= -.13625461E+04  d E =0.000000E+00
  in kB      -1.49624    -2.03458    -0.75779     0.19931     0.25533    -3.21116
  largest force 19.2 meV/Å
point 10
DAV:  14    -0.136254629150E+04    0.19325E-06   -0.76987E-07 19005   0.437E-03
   1 F= -.13625463E+04 E0= -.13625463E+04  d E =0.000000E+00
  in kB      -1.54059    -2.03069    -0.72555     0.18935     0.24041    -3.20033
  largest force 6.2 meV/Å
point 11
DAV:  14    -0.136254623700E+04    0.14998E-05   -0.14980E-06 19380   0.727E-03
   1 F= -.13625462E+04 E0= -.13625462E+04  d E =0.000000E+00
  in kB      -1.53689    -2.03938    -0.77092     0.15641     0.25485    -3.16178
  largest force 31.2 meV/Å
point 12
DAV:  30    -0.136254342389E+04    0.12144E-05   -0.17953E-06 18240   0.677E-03
   1 F= -.13625434E+04 E0= -.13625434E+04  d E =0.000000E+00
  in kB      -1.12849    -1.76798    -0.54747     0.01852     0.33522    -3.06886
  largest force 314.4 meV/Å
point 13
DAV:  17    -0.136254631661E+04   -0.90424E-06   -0.90078E-06 38295   0.127E-02
   1 F= -.13625463E+04 E0= -.13625463E+04  d E =0.000000E+00
  in kB      -1.33474    -1.82555    -0.51144     0.19978     0.24784    -3.20582
  largest force 5.0 meV/Å
point 14
DAV:  22    -0.136254636877E+04   -0.15310E-05   -0.46030E-06 22110   0.828E-03
   1 F= -.13625464E+04 E0= -.13625464E+04  d E =0.000000E+00
  in kB      -1.64415    -2.17465    -0.87581     0.19393     0.25304    -3.23909
  largest force 40.2 meV/Å
point 15
DAV:  21    -0.136251493834E+04   -0.17627E-05   -0.20898E-05 39420   0.237E-02
   1 F= -.13625149E+04 E0= -.13625149E+04  d E =0.000000E+00
  in kB      -0.51087    -1.85302    -0.59648     0.21436     0.33492    -3.65945
  largest force 206.3 meV/Å
point 16
DAV:  23    -0.136254571575E+04   -0.17591E-05   -0.17269E-05 33180   0.138E-02
   1 F= -.13625457E+04 E0= -.13625457E+04  d E =0.000000E+00
  in kB      -1.37692    -2.03832    -0.69549     0.20592     0.26099    -3.28694
  largest force 37.5 meV/Å
point 17
DAV:  16    -0.136254627599E+04    0.84801E-06   -0.26096E-06 20265   0.735E-03
   1 F= -.13625463E+04 E0= -.13625463E+04  d E =0.000000E+00
  in kB      -1.47751    -2.02526    -0.74530     0.19945     0.25538    -3.26186
  largest force 20.4 meV/Å
point 18
DAV:  17    -0.136254632113E+04   -0.27624E-06   -0.77267E-06 36345   0.118E-02
   1 F= -.13625463E+04 E0= -.13625463E+04  d E =0.000000E+00
  in kB      -1.32644    -1.81693    -0.50234     0.20061     0.24837    -3.20642
  largest force 5.3 meV/Å
point 19
DAV:  18    -0.136254635109E+04    0.20130E-05   -0.24744E-05 33225   0.237E-02
   1 F= -.13625464E+04 E0= -.13625464E+04  d E =0.000000E+00
  in kB      -1.49763    -2.02965    -0.72183     0.19284     0.25157    -3.23186
  largest force 6.6 meV/Å
point 20
DAV:  14    -0.136254622783E+04   -0.52372E-07   -0.38431E-06 22125   0.949E-03
   1 F= -.13625462E+04 E0= -.13625462E+04  d E =0.000000E+00
  in kB      -1.47211    -2.04457    -0.74171     0.18868     0.25371    -3.27141
  largest force 28.5 meV/Å
point 21
DAV:  18    -0.136251881569E+04    0.20946E-06   -0.20950E-06 20145   0.107E-02
   1 F= -.13625188E+04 E0= -.13625188E+04  d E =0.000000E+00
  in kB      -1.16288    -2.32514    -1.02920     0.04104     0.32051    -3.67014
  largest force 119.9 meV/Å
point 22
DAV:  17    -0.136254631614E+04   -0.96986E-06   -0.91878E-06 38595   0.129E-02
   1 F= -.13625463E+04 E0= -.13625463E+04  d E =0.000000E+00
  in kB      -1.33660    -1.82767    -0.51351     0.19969     0.24778    -3.20577
  largest force 5.0 meV/Å
point 23
DAV:  14    -0.136254629081E+04   -0.23414E-07   -0.22624E-07 19380   0.278E-03
   1 F= -.13625463E+04 E0= -.13625463E+04  d E =0.000000E+00
  in kB      -1.53525    -2.02454    -0.71623     0.18918     0.24093    -3.20178
  largest force 5.4 meV/Å
point 24
DAV:  14    -0.136254629104E+04   -0.71595E-08   -0.75882E-08 17670   0.153E-03
   1 F= -.13625463E+04 E0= -.13625463E+04  d E =0.000000E+00
  in kB      -1.53496    -2.02426    -0.71610     0.18938     0.24080    -3.20174
  largest force 5.1 meV/Å
```

The last point's cell, positions and forces are:

```
  volume of cell :     1200.49
      direct lattice vectors                 reciprocal lattice vectors
     6.906107300  0.003492400  0.099836600     0.145171245 -0.011537750 -0.025320402
     0.890434100 11.171288000  0.014766900     0.000390993  0.089523919 -0.030178216
     3.139245900  5.247473100 15.607343300    -0.000928997 -0.000010899  0.064262926

 POSITION                                       TOTAL-FORCE (eV/Angst)
 -----------------------------------------------------------------------------------
      4.84903      5.16013      7.86077        -0.000103     -0.001045      0.001690
      5.70649     12.30384     14.94828         0.000003      0.000583      0.000021
      3.35242     14.37589     12.21425        -0.000346     -0.000587     -0.000464
      6.05809      5.81546     12.09148        -0.000161     -0.000274     -0.000283
      3.29858      0.68050      1.20158         0.000570      0.001103     -0.000175
      9.75302     10.81842     13.99424        -0.000474      0.000045     -0.000161
      7.12993      5.38186      9.10648         0.000407     -0.000033     -0.000147
      5.62148      9.21069      1.79264        -0.000156     -0.000782      0.000225
      1.96922      9.64618      6.32972         0.000590      0.000454      0.000277
      5.15296      6.58629      0.72594         0.000326      0.000133     -0.000576
      4.72157     11.46298      4.50525        -0.000064     -0.000276      0.000661
      4.57622      9.97612      8.41446        -0.000032     -0.000168     -0.000114
      7.94947      3.52772      7.00349         0.000928     -0.000488      0.000503
      2.32458      6.37557      7.57359        -0.000475      0.000407      0.000373
      2.43356      6.06909     11.07738        -0.000217     -0.000182     -0.000627
      8.41963      6.31532     13.85357        -0.000852     -0.000508     -0.000564
      1.44939      7.97444      1.82628         0.000384     -0.000433     -0.000643
      3.81385      2.81909      6.82523        -0.000727      0.001369     -0.000171
      4.81260     15.94071     14.75877        -0.000289     -0.000585      0.000108
      7.44800      9.09600     14.79160        -0.000631      0.000210     -0.000290
      7.45135     11.33191      9.00456        -0.000155      0.000115     -0.000031
      4.57645     12.59704      9.69894        -0.000337      0.000250     -0.000667
      3.72791      8.07381     14.51964        -0.000210     -0.000094     -0.001129
      4.02870      9.75365     11.25720        -0.000231      0.000372     -0.000294
      2.19173     10.79520      2.84867         0.000662     -0.000052     -0.000280
      7.99338     15.07782     14.09008        -0.000272     -0.000537     -0.000365
      7.07129      9.48632      4.15640         0.000922      0.000519     -0.000248
      6.39333     11.71840     11.86353        -0.000458      0.000351     -0.000579
      6.86156      9.06828     10.92147        -0.000110      0.000508     -0.000567
      6.62095      7.92243      7.74999         0.000393      0.000394     -0.000042
      7.98128     14.44627     10.91429        -0.000344     -0.000133     -0.000291
      7.26246     12.48717      6.20242         0.000918     -0.000165      0.000273
      5.37168     10.09272     13.54712         0.000412      0.000190     -0.000815
      5.92814      6.68118     14.48514         0.002273      0.000262      0.000847
      6.26092     10.13636      6.46694        -0.000913     -0.000438     -0.000086
      3.35887      9.41602      0.65369        -0.000219     -0.000741      0.000037
      8.96691      8.42709     12.51964         0.000164      0.000147      0.000096
      6.78631     13.92649      8.56131        -0.000641      0.000370      0.000385
      5.04065      7.08482      9.94708        -0.000047      0.000023     -0.000553
      9.11648     11.95588     11.46872         0.001803      0.000924     -0.000191
     10.05603     13.53545     15.05665         0.000820      0.000410     -0.000471
      2.58242      4.00295      9.22505         0.001409      0.002105      0.003088
      2.90313     11.96853      7.25079        -0.000952     -0.003532      0.001466
      5.88316     14.21718     12.68945         0.001764      0.000826     -0.000538
      1.09507      3.12117      4.69118        -0.000630      0.001920      0.001479
      3.96639      6.87080      3.87090        -0.001466     -0.000066      0.001610
      5.89231      5.01784      4.43680        -0.001949      0.001194     -0.000372
      3.55630      4.10481      3.26427        -0.001266     -0.002932      0.000629
      1.45294      6.08588      4.47721        -0.001638      0.000847     -0.000180
      1.07375      4.32280      2.13327         0.001051     -0.001599     -0.002093
      5.90741      2.61090      2.34867        -0.000309      0.000800     -0.000537
      6.38675     11.13413      2.64703        -0.002516     -0.000009     -0.001795
      6.45704      1.01472      0.26150         0.004172      0.002649      0.001400
      3.51611      5.12388      6.06847        -0.000081     -0.000499     -0.001205
      2.30409      1.64597      2.85512        -0.002573     -0.001077      0.001636
      2.99395      5.93966      1.19196        -0.000074     -0.000673     -0.000702
      6.43553      7.39195      2.92296         0.002234     -0.000106      0.001237
      4.95405      2.36151      4.90515         0.000888      0.000079     -0.000175
      8.78868      8.61460      8.80694         0.000088      0.000107     -0.000083
      5.65302     10.71401     10.10968        -0.000294      0.000541     -0.000083
      7.94539      4.82269     12.25574         0.001104      0.000262      0.000907
      2.43289      9.02956      4.22177        -0.001352     -0.001471      0.000533
      6.14101      4.48378      0.22247         0.000302     -0.001077      0.000092
      6.98653      5.83226      7.01147        -0.001018      0.000094     -0.000983
 -----------------------------------------------------------------------------------
    total drift:                               -0.000981      0.000719     -0.003904
```

Strain 2 reversed is ε₅ = −3%.

```
point 1
DAV:  30    -0.136248825582E+04    0.11628E-05   -0.52569E-06 27450   0.179E-02
   1 F= -.13624883E+04 E0= -.13624883E+04  d E =0.000000E+00
  in kB      -0.45195    -1.71362    -1.83844    -0.58269    -0.34869     8.32614
  largest force 193.7 meV/Å
point 2
DAV:  20    -0.136253930109E+04   -0.25660E-05   -0.99622E-06 30825   0.107E-02
   1 F= -.13625393E+04 E0= -.13625393E+04  d E =0.000000E+00
  in kB      -2.01146    -1.17888    -3.01338    -0.01758    -0.24142     2.89938
  largest force 51.0 meV/Å
point 3
DAV:  16    -0.136254198775E+04    0.23179E-05   -0.58500E-06 27015   0.169E-02
   1 F= -.13625420E+04 E0= -.13625420E+04  d E =0.000000E+00
  in kB      -2.17817    -1.91373    -3.15473    -0.23348    -0.26888     2.89909
  largest force 51.4 meV/Å
point 4
DAV:  14    -0.136254198416E+04   -0.12912E-05   -0.97810E-06 30510   0.242E-02
   1 F= -.13625420E+04 E0= -.13625420E+04  d E =0.000000E+00
  in kB      -2.16025    -1.91724    -3.15900    -0.22804    -0.26724     2.89953
  largest force 49.5 meV/Å
point 5
DAV:  14    -0.136254187253E+04    0.28292E-05   -0.11063E-05 33105   0.197E-02
   1 F= -.13625419E+04 E0= -.13625419E+04  d E =0.000000E+00
  in kB      -1.95732    -1.16889    -3.14901    -0.16662    -0.19099     2.93432
  largest force 47.8 meV/Å
point 6
DAV:  14    -0.136254607155E+04   -0.16653E-05   -0.33186E-06 22815   0.110E-02
   1 F= -.13625461E+04 E0= -.13625461E+04  d E =0.000000E+00
  in kB      -2.11111    -1.64370    -3.05388    -0.23328    -0.18855     3.21184
  largest force 22.7 meV/Å
point 7
DAV:  14    -0.136254587742E+04   -0.91839E-06   -0.18747E-06 19410   0.107E-02
   1 F= -.13625459E+04 E0= -.13625459E+04  d E =0.000000E+00
  in kB      -2.11443    -1.71495    -3.13735    -0.20250    -0.19994     3.16287
  largest force 16.7 meV/Å
point 8
DAV:  14    -0.136254627834E+04   -0.22867E-06   -0.90417E-07 19380   0.626E-03
   1 F= -.13625463E+04 E0= -.13625463E+04  d E =0.000000E+00
  in kB      -2.06885    -1.59231    -3.05004    -0.20781    -0.20045     3.16034
  largest force 8.2 meV/Å
point 9
DAV:  15    -0.136254627685E+04    0.22817E-05   -0.22060E-05 41040   0.240E-02
   1 F= -.13625463E+04 E0= -.13625463E+04  d E =0.000000E+00
  in kB      -2.06686    -1.58598    -3.04361    -0.20979    -0.19945     3.16095
  largest force 5.3 meV/Å
point 10
DAV:  14    -0.136254626039E+04   -0.24513E-06   -0.10271E-06 19380   0.762E-03
   1 F= -.13625463E+04 E0= -.13625463E+04  d E =0.000000E+00
  in kB      -2.05805    -1.57247    -3.09078    -0.20067    -0.21129     3.15967
  largest force 8.3 meV/Å
point 11
DAV:  14    -0.136254217582E+04    0.56491E-07   -0.12637E-06 19680   0.708E-03
   1 F= -.13625422E+04 E0= -.13625422E+04  d E =0.000000E+00
  in kB      -2.06623    -1.53433    -3.22514    -0.18214    -0.24032     3.08296
  largest force 44.7 meV/Å
point 12
DAV:  14    -0.136254619448E+04    0.15405E-06   -0.13413E-06 20205   0.814E-03
   1 F= -.13625462E+04 E0= -.13625462E+04  d E =0.000000E+00
  in kB      -2.05558    -1.58676    -3.10166    -0.19149    -0.22330     3.13316
  largest force 11.1 meV/Å
point 13
DAV:  15    -0.136254627700E+04   -0.11490E-06   -0.17832E-05 37920   0.151E-02
   1 F= -.13625463E+04 E0= -.13625463E+04  d E =0.000000E+00
  in kB      -2.11005    -1.63304    -3.09156    -0.20899    -0.19881     3.16040
  largest force 5.2 meV/Å
point 14
DAV:  14    -0.136254627309E+04   -0.18690E-06   -0.55599E-07 19380   0.549E-03
   1 F= -.13625463E+04 E0= -.13625463E+04  d E =0.000000E+00
  in kB      -2.07475    -1.58192    -3.08942    -0.20621    -0.20883     3.15871
  largest force 5.6 meV/Å
point 15
DAV:  14    -0.136254627318E+04    0.43656E-10   -0.29516E-08 17670   0.104E-03
   1 F= -.13625463E+04 E0= -.13625463E+04  d E =0.000000E+00
  in kB      -2.08633    -1.59377    -3.10321    -0.20551    -0.20940     3.15883
  largest force 6.7 meV/Å
```

The last point's cell, positions and forces are:

```
  volume of cell :     1200.49
      direct lattice vectors                 reciprocal lattice vectors
     6.906219900  0.003492400 -0.107348400     0.144476805 -0.011537749 -0.020975683
     0.890391700 11.171288000 -0.011945500    -0.000514382  0.089523919 -0.030180067
     2.672333300  5.247473100 15.520169700     0.000998907 -0.000010899  0.064263974

 POSITION                                       TOTAL-FORCE (eV/Angst)
 -----------------------------------------------------------------------------------
      4.76550      5.04222      7.73163         0.000189      0.001409     -0.000921
      5.17298     12.36069     14.82163        -0.000006      0.000280      0.000034
      2.93273     14.38333     12.15694        -0.000032     -0.000304      0.000183
      5.60471      5.76122     11.81025        -0.000319      0.000572      0.000027
      3.12298      0.74262      1.11461         0.001095      0.000076      0.000199
      9.27219     10.81621     13.70817         0.000429      0.000482     -0.000952
      7.04069      5.49382      8.96222        -0.000292     -0.000214     -0.000460
      5.52325      9.22390      1.57763        -0.000306      0.001176      0.000231
      1.78664      9.63246      6.27745        -0.000598      0.000311     -0.000508
      5.08768      6.58536      0.56330        -0.001515     -0.000393      0.000821
      4.63570     11.46577      4.26042         0.001479      0.001819     -0.000641
      4.36897      9.94664      8.24363         0.000149      0.000402      0.001020
      7.77474      3.49616      6.83520         0.001015      0.000522     -0.000081
      2.24659      6.34427      7.55806         0.000522     -0.000217     -0.000121
      2.12856      6.04234     11.11023         0.000336     -0.000008      0.000227
      7.92980      6.37702     13.57388         0.000363      0.000994      0.001049
      1.32937      7.97017      1.81749        -0.000017      0.001568      0.001214
      3.61779      2.77517      6.62411         0.000054     -0.001223     -0.000565
      4.27020     15.97612     14.59130        -0.000265      0.000248      0.000630
      6.97384      9.06549     14.51566         0.001163     -0.000159      0.001792
      7.18839     11.29224      8.84598        -0.000295     -0.000166     -0.000159
      4.32869     12.59211      9.61104         0.000446     -0.000847      0.000078
      3.28376      8.09473     14.48695        -0.000839      0.000049      0.001752
      3.72259      9.76775     11.11430         0.000106      0.000415      0.000516
      2.09203     10.78354      2.78274        -0.000841     -0.001334     -0.000323
      7.53411     15.15687     13.82865        -0.000174      0.000024      0.000694
      6.94829      9.53021      3.91816         0.001094     -0.000034      0.000545
      6.13071     11.61292     11.76248        -0.000101     -0.000657     -0.000102
      6.58088      8.98164     10.62246        -0.000036      0.000551     -0.000444
      6.39860      7.89010      7.46625         0.000292      0.000343      0.000566
      7.57190     14.43584     10.66229         0.000024     -0.000654     -0.000622
      7.07231     12.42745      6.05106        -0.000181     -0.001565      0.001244
      4.89416     10.12899     13.46088         0.000042      0.000384     -0.000180
      5.43645      6.62587     14.22630        -0.000682      0.000863      0.000158
      6.03443     10.09963      6.22680        -0.003840     -0.002121     -0.000689
      3.23987      9.45377      0.55822        -0.000422     -0.000070      0.000519
      8.61127      8.43030     12.23976         0.000292      0.000324     -0.000500
      6.57024     13.82937      8.32342         0.000258     -0.000036      0.000066
      4.75724      7.08781      9.64484        -0.000331      0.001289     -0.000302
      8.80807     11.96777     11.18356         0.000035     -0.001743     -0.000578
      9.51810     13.55024     14.76364         0.000002     -0.001240      0.001021
      2.44086      4.03285      9.24009        -0.000465      0.000319     -0.000099
      2.70070     11.96400      7.20187         0.000334     -0.000108      0.000843
      5.48518     14.14639     12.48432         0.000363     -0.001386     -0.000024
      1.05331      3.18405      4.69941        -0.001366     -0.002495     -0.000413
      3.87417      6.90155      3.82295         0.000724      0.003169     -0.000423
      5.81287      5.04089      4.30234        -0.000439     -0.001961     -0.001409
      3.51321      4.10170      3.13675        -0.002534     -0.002466     -0.001701
      1.35452      6.14817      4.48089         0.000616      0.001589      0.000696
      1.00700      4.37874      2.13731         0.002170     -0.005236     -0.003547
      5.87482      2.63085      2.18072        -0.004989      0.002843     -0.002748
      6.24788     11.17407      2.38205         0.001530      0.000110     -0.001322
      6.44535      1.04665      0.07100        -0.000372      0.000875      0.001980
      3.40969      5.10104      5.97361        -0.000346     -0.000421      0.002014
      2.15400      1.66535      2.81709        -0.000492      0.000906      0.000822
      2.92842      5.97941      1.14426         0.000042     -0.002815     -0.001238
      6.30157      7.40998      2.73651        -0.001535      0.000370     -0.000761
      4.89130      2.36039      4.74015         0.002960      0.001432     -0.001595
      8.52733      8.62394      8.55559         0.000345     -0.000007      0.000046
      5.38531     10.68551      9.97151        -0.000598     -0.001499     -0.000197
      7.53282      4.84922     11.98783         0.000010     -0.000276     -0.000555
      2.27661      9.02881      4.16565         0.004017      0.000620      0.002654
      6.09063      4.49818      0.03222         0.001164      0.003489      0.000951
      6.88826      5.79032      6.84316         0.000568      0.001830     -0.000415
 -----------------------------------------------------------------------------------
    total drift:                               -0.004518      0.000073     -0.007069
```

Strain 3 is ε₆ = 3%.

```
point 1
DAV:  15    -0.136248713087E+04   -0.17093E-05   -0.15178E-05 34320   0.147E-02
   1 F= -.13624871E+04 E0= -.13624871E+04  d E =0.000000E+00
  in kB      -1.17393    -0.80861    -1.24184    -8.46858     0.09262     0.64253
  largest force 217.7 meV/Å
point 2
DAV:  16    -0.136254067116E+04   -0.13055E-05   -0.13489E-05 31290   0.160E-02
   1 F= -.13625407E+04 E0= -.13625407E+04  d E =0.000000E+00
  in kB      -0.40804    -0.90647    -1.08898    -3.40196     0.18046     0.10790
  largest force 37.5 meV/Å
point 3
DAV:  16    -0.136254067201E+04   -0.10118E-05   -0.21227E-05 43005   0.177E-02
   1 F= -.13625407E+04 E0= -.13625407E+04  d E =0.000000E+00
  in kB      -0.46333    -0.96435    -1.14549    -3.39949     0.18244     0.10758
  largest force 35.5 meV/Å
point 4
DAV:  12    -0.136254262740E+04    0.18735E-05   -0.18260E-05 37680   0.259E-02
   1 F= -.13625426E+04 E0= -.13625426E+04  d E =0.000000E+00
  in kB      -0.85401    -1.85111    -1.63667    -3.64168     0.12483     0.32514
  largest force 15.5 meV/Å
point 5
DAV:  10    -0.136254256791E+04    0.42909E-06   -0.37760E-06 24855   0.102E-02
   1 F= -.13625426E+04 E0= -.13625426E+04  d E =0.000000E+00
  in kB      -1.02468    -1.88478    -1.77076    -3.61041     0.15286     0.33239
  largest force 42.9 meV/Å
point 6
DAV:  14    -0.136254296142E+04    0.70762E-06   -0.24262E-06 20115   0.636E-03
   1 F= -.13625430E+04 E0= -.13625430E+04  d E =0.000000E+00
  in kB      -0.88614    -1.55095    -1.59952    -3.46337     0.20664     0.18902
  largest force 17.9 meV/Å
point 7
DAV:  14    -0.136254340150E+04   -0.48371E-07   -0.61246E-07 19380   0.509E-03
   1 F= -.13625434E+04 E0= -.13625434E+04  d E =0.000000E+00
  in kB      -0.80346    -1.54536    -1.58793    -3.44989     0.17492     0.17479
  largest force 7.2 meV/Å
point 8
DAV:  14    -0.136254346633E+04   -0.48181E-07   -0.53026E-07 18855   0.476E-03
   1 F= -.13625435E+04 E0= -.13625435E+04  d E =0.000000E+00
  in kB      -0.86345    -1.60217    -1.64969    -3.45905     0.16421     0.17702
  largest force 11.0 meV/Å
point 9
DAV:  14    -0.136254345399E+04   -0.38286E-07   -0.41217E-07 18210   0.480E-03
   1 F= -.13625435E+04 E0= -.13625435E+04  d E =0.000000E+00
  in kB      -0.83485    -1.59377    -1.62362    -3.46391     0.17523     0.19402
  largest force 5.8 meV/Å
point 10
DAV:  14    -0.136254347134E+04   -0.33950E-07   -0.60322E-07 18705   0.529E-03
   1 F= -.13625435E+04 E0= -.13625435E+04  d E =0.000000E+00
  in kB      -0.87091    -1.58980    -1.62864    -3.45255     0.17393     0.18784
  largest force 7.6 meV/Å
point 11
DAV:  14    -0.136254347275E+04   -0.49971E-07   -0.43063E-07 17940   0.447E-03
   1 F= -.13625435E+04 E0= -.13625435E+04  d E =0.000000E+00
  in kB      -0.84970    -1.59226    -1.62904    -3.46976     0.17450     0.20417
  largest force 8.9 meV/Å
point 12
DAV:  14    -0.136254346819E+04   -0.19587E-07   -0.27632E-07 17895   0.334E-03
   1 F= -.13625435E+04 E0= -.13625435E+04  d E =0.000000E+00
  in kB      -0.87661    -1.60315    -1.64751    -3.46304     0.16877     0.18010
  largest force 4.9 meV/Å
point 13
DAV:  14    -0.136254346832E+04   -0.76252E-08   -0.27332E-08 17670   0.947E-04
   1 F= -.13625435E+04 E0= -.13625435E+04  d E =0.000000E+00
  in kB      -0.87884    -1.60478    -1.64949    -3.46321     0.16863     0.17999
  largest force 4.0 meV/Å
```

The last point's cell, positions and forces are:

```
  volume of cell :     1200.49
      direct lattice vectors                 reciprocal lattice vectors
     6.906216000  0.107084900 -0.003755900     0.144997130 -0.013712706 -0.023142834
     1.057982200 11.184644200  0.001410700    -0.001404856  0.089544992 -0.030172351
     2.984501700  5.291059900 15.563756500     0.000035119 -0.000011426  0.064248990

 POSITION                                       TOTAL-FORCE (eV/Angst)
 -----------------------------------------------------------------------------------
      4.93776      5.14982      7.79462        -0.001148      0.000117      0.001994
      5.60792     12.39620     14.87735        -0.000197      0.000468     -0.000102
      3.33824     14.39992     12.17454        -0.000152     -0.000038      0.000017
      5.88264      5.91388     11.94589         0.000332      0.000156     -0.000172
      3.19220      0.71709      1.16991         0.000515      0.000806      0.000270
      9.66721     10.97954     13.85611        -0.000380      0.000119     -0.000401
      7.20038      5.60961      9.05222         0.000472      0.000131      0.000709
      5.72091      9.34221      1.67901         0.000671      0.000645     -0.000613
      2.01034      9.66396      6.30663         0.000828      0.000472     -0.000074
      5.18616      6.70995      0.65440         0.000293     -0.000099     -0.000781
      4.87817     11.59604      4.37843        -0.000619      0.000609      0.000051
      4.62056      9.99971      8.34742        -0.000243     -0.000510      0.000047
      7.88054      3.59830      6.95164         0.000447     -0.000460      0.000111
      2.39862      6.36955      7.56706        -0.000043      0.000560      0.000077
      2.37205      6.05739     11.09472         0.000397     -0.000629      0.000572
      8.26394      6.46241     13.69531        -0.000948      0.000317     -0.000621
      1.49143      8.00266      1.82854         0.000524     -0.000661     -0.000185
      3.74811      2.86133      6.72449         0.000224     -0.000440     -0.000592
      4.78977     16.00414     14.66228         0.000080      0.000235      0.000145
      7.37416      9.21769     14.68709        -0.000026     -0.000180      0.000298
      7.47329     11.37001      8.93720        -0.000155     -0.000270     -0.000052
      4.61232     12.64163      9.62837        -0.000155     -0.000208     -0.000022
      3.61996      8.12880     14.49742        -0.000158     -0.000629      0.000187
      4.02080      9.81637     11.19674        -0.000176     -0.000064      0.000056
      2.29225     10.84517      2.86175         0.001204     -0.000701      0.000092
      7.97054     15.26622     13.93580        -0.000053      0.000075     -0.000234
      7.12225      9.63053      4.03394        -0.000435      0.000523     -0.000052
      6.41570     11.74986     11.80910        -0.000088      0.000198      0.000087
      6.85210      9.07941     10.78871        -0.000053      0.000065     -0.000095
      6.62685      8.02172      7.58967         0.000863      0.000344      0.000358
      7.97025     14.58109     10.76625         0.000176     -0.000035      0.000045
      7.36606     12.54165      6.15840        -0.000747     -0.000352     -0.000042
      5.28724     10.17608     13.49929        -0.000049     -0.000012      0.000044
      5.78381      6.70471     14.36965        -0.000511      0.000054     -0.000111
      6.28381     10.23406      6.35158         0.000038     -0.000442     -0.000041
      3.44221      9.44008      0.61081         0.000034     -0.000237      0.000138
      8.93224      8.54866     12.38356        -0.000133     -0.000336     -0.000187
      6.88125     13.93301      8.44385         0.000119      0.000380     -0.000702
      4.98609      7.17828      9.76848         0.000311      0.000074      0.000033
      9.12179     12.10160     11.32482         0.000507      0.000340     -0.000124
      9.98267     13.70010     14.90666         0.000436     -0.000099      0.000241
      2.58725      4.04416      9.21596        -0.000729      0.000266     -0.000204
      3.00438     11.98326      7.20543         0.000256      0.000488      0.000108
      5.88981     14.29540     12.58560         0.000160      0.000210     -0.000051
      1.20101      3.19118      4.74392        -0.000744     -0.000991     -0.000307
      4.02223      6.94056      3.83816        -0.000980     -0.001086      0.000438
      5.96417      5.10666      4.34314        -0.001141      0.000089     -0.000680
      3.61951      4.15408      3.19706        -0.000441     -0.000556     -0.000635
      1.50419      6.13904      4.48385        -0.001034     -0.000637      0.000656
      1.12189      4.36485      2.14087         0.000091      0.001399     -0.000187
      5.97662      2.72176      2.26483         0.002683     -0.000976      0.000682
      6.47659     11.27933      2.48299        -0.000306     -0.000028      0.000616
      6.46549      1.13911      0.14511        -0.001645     -0.000288     -0.000286
      3.59695      5.18022      6.01609         0.003107      0.002409      0.000347
      2.25400      1.69520      2.84455        -0.002069      0.000284      0.000177
      3.04274      5.98131      1.16065         0.000778      0.000275     -0.000200
      6.46369      7.51152      2.82996         0.000527     -0.000188      0.000044
      5.01170      2.44908      4.83103         0.001469      0.000353      0.000450
      8.75642      8.73685      8.68346         0.000279     -0.000372     -0.000337
      5.66750     10.75792     10.05107        -0.000168      0.000013     -0.000321
      7.78846      4.96380     12.08922        -0.000126     -0.000336     -0.000424
      2.44356      9.05276      4.19046        -0.000369     -0.000164      0.000434
      6.20241      4.61475      0.13596         0.001001      0.000351      0.000019
      7.04318      5.91667      6.92952        -0.002598     -0.000801     -0.000708
 -----------------------------------------------------------------------------------
    total drift:                               -0.000694      0.004564     -0.002315
```

Strain 3 reversed is ε₆ = −3%.

```
point 1
DAV:  27    -0.136248929308E+04    0.15745E-07   -0.34459E-06 24285   0.124E-02
   1 F= -.13624893E+04 E0= -.13624893E+04  d E =0.000000E+00
  in kB      -1.32344    -1.88587    -2.20705     8.24060    -0.15681    -0.61562
  largest force 184.7 meV/Å
point 2
DAV:  15    -0.136254369702E+04    0.22795E-05   -0.11497E-05 32955   0.161E-02
   1 F= -.13625437E+04 E0= -.13625437E+04  d E =0.000000E+00
  in kB      -2.66708    -2.37945    -2.47702     3.22042    -0.22179    -0.12559
  largest force 43.4 meV/Å
point 3
DAV:  13    -0.136254378990E+04   -0.19175E-05   -0.33520E-06 22185   0.140E-02
   1 F= -.13625438E+04 E0= -.13625438E+04  d E =0.000000E+00
  in kB      -3.09656    -2.06682    -2.29128     3.21475    -0.00608    -0.35871
  largest force 29.4 meV/Å
point 4
DAV:  10    -0.136254619021E+04    0.17235E-05   -0.66775E-06 28515   0.120E-02
   1 F= -.13625462E+04 E0= -.13625462E+04  d E =0.000000E+00
  in kB      -3.25169    -2.56919    -2.60715     3.27784    -0.07028    -0.25355
  largest force 33.6 meV/Å
point 5
DAV:  18    -0.136254617273E+04    0.11988E-05   -0.95419E-06 31755   0.141E-02
   1 F= -.13625462E+04 E0= -.13625462E+04  d E =0.000000E+00
  in kB      -3.01149    -2.32162    -2.36429     3.28032    -0.06998    -0.25159
  largest force 9.3 meV/Å
point 6
DAV:  14    -0.136254645574E+04   -0.61453E-07   -0.60750E-07 19380   0.525E-03
   1 F= -.13625465E+04 E0= -.13625465E+04  d E =0.000000E+00
  in kB      -3.07927    -2.43182    -2.33106     3.10969    -0.05781    -0.17271
  largest force 5.8 meV/Å
point 7
DAV:  14    -0.136254624431E+04   -0.83150E-06   -0.19562E-06 19380   0.747E-03
   1 F= -.13625462E+04 E0= -.13625462E+04  d E =0.000000E+00
  in kB      -3.07260    -2.50064    -2.26781     2.96373    -0.01099    -0.09066
  largest force 17.6 meV/Å
point 8
DAV:  14    -0.136254652466E+04   -0.56665E-07   -0.66807E-07 19380   0.529E-03
   1 F= -.13625465E+04 E0= -.13625465E+04  d E =0.000000E+00
  in kB      -3.08125    -2.44226    -2.28182     3.07381    -0.03176    -0.15933
  largest force 4.6 meV/Å
point 9
DAV:  14    -0.136254653561E+04    0.51950E-08   -0.23010E-07 18990   0.289E-03
   1 F= -.13625465E+04 E0= -.13625465E+04  d E =0.000000E+00
  in kB      -3.08732    -2.39428    -2.25011     3.08997     0.00556    -0.17541
  largest force 6.8 meV/Å
point 10
DAV:  14    -0.136254655682E+04    0.12034E-07   -0.30123E-07 17805   0.367E-03
   1 F= -.13625466E+04 E0= -.13625466E+04  d E =0.000000E+00
  in kB      -3.10586    -2.39393    -2.24183     3.10010     0.02769    -0.19508
  largest force 4.6 meV/Å
point 11
DAV:  14    -0.136254655686E+04   -0.46421E-08   -0.28732E-08 17670   0.103E-03
   1 F= -.13625466E+04 E0= -.13625466E+04  d E =0.000000E+00
  in kB      -3.10169    -2.39030    -2.23731     3.09920     0.02794    -0.19549
  largest force 4.6 meV/Å
```

The last point's cell, positions and forces are:

```
  volume of cell :     1200.49
      direct lattice vectors                 reciprocal lattice vectors
     6.906111200 -0.100100100 -0.003755900     0.144650920 -0.009367986 -0.023142834
     0.722843600 11.157931800  0.001410700     0.001281467  0.089543141 -0.030172352
     2.827077500  5.203886300 15.563756500     0.000034792 -0.000010377  0.064248990

 POSITION                                       TOTAL-FORCE (eV/Angst)
 -----------------------------------------------------------------------------------
      4.69090      5.04072      7.80237         0.000001     -0.000917     -0.000125
      5.26963     12.26351     14.89673         0.000448      0.000074      0.000250
      2.93797     14.35296     12.20234        -0.000024      0.000054     -0.000052
      5.77839      5.66272     11.95295         0.000208     -0.000505      0.000245
      3.21508      0.71959      1.14556         0.000722     -0.000283      0.000538
      9.36371     10.66585     13.84577         0.000215      0.000137      0.000509
      6.99075      5.29671      9.01873         0.000224      0.000301      0.000571
      5.42938      9.09218      1.69446        -0.000188      0.000400      0.000428
      1.74193      9.61174      6.30766         0.000630     -0.000238     -0.000551
      5.04721      6.46248      0.64257        -0.000158      0.000375      0.000001
      4.46634     11.32591      4.39750         0.000399     -0.001000     -0.000298
      4.32086      9.91602      8.31353         0.000151      0.000308     -0.000262
      7.85035      3.42704      6.90069        -0.000391     -0.000483      0.000408
      2.18904      6.35528      7.55729         0.000034      0.000386      0.000333
      2.20047      6.04485     11.09213        -0.000385      0.000456     -0.000225
      8.08489      6.22612     13.73255         0.000506     -0.000345      0.000663
      1.29761      7.94078      1.81495        -0.000015      0.000120     -0.000270
      3.68734      2.72624      6.72570        -0.000327      0.000878      0.000030
      4.29512     15.91204     14.68996        -0.000296      0.000114      0.000431
      7.05634      8.95360     14.60276        -0.000394      0.000222     -0.000257
      7.15852     11.25721      8.91472         0.000027     -0.000072      0.000281
      4.28688     12.54299      9.67939         0.000050     -0.000087      0.000146
      3.39042      8.04183     14.51342        -0.000161     -0.000185      0.000026
      3.72532      9.70498     11.17890        -0.000042      0.000169      0.000249
      1.98737     10.73406      2.77225        -0.000517     -0.000261     -0.001177
      7.55152     14.96419     13.97891        -0.000224      0.000058      0.000129
      6.89901      9.39068      4.04466        -0.000043      0.000336     -0.000059
      6.10706     11.58454     11.81520         0.000366     -0.000201      0.000293
      6.58271      8.96641     10.75997         0.000328      0.000252      0.000270
      6.39315      7.79520      7.61564        -0.000001     -0.000143      0.000179
      7.58822     14.30699     10.79446        -0.000151     -0.000040     -0.000291
      6.97899     12.37648      6.08546        -0.000520      0.001198     -0.002379
      4.98104     10.04553     13.51014         0.000180     -0.000149      0.000510
      5.57803      6.59680     14.33423         0.000089     -0.000114      0.000355
      6.00895     10.00767      6.34594         0.001025      0.000193      0.000316
      3.16957      9.42552      0.59388        -0.000271     -0.000097     -0.000141
      8.64513      8.30421     12.37015        -0.000014      0.000125      0.000165
      6.47412     13.81646      8.43704        -0.000043      0.000353      0.000190
      4.80629      6.99329      9.81959        -0.000354     -0.000492     -0.000267
      8.79800     11.81932     11.32221         0.000049      0.000109      0.000199
      9.59293     13.39034     14.91668         0.000004      0.000050     -0.000193
      2.43286      3.98616      9.24739         0.000154      0.000174     -0.000322
      2.59640     11.94297      7.25178         0.000194     -0.000240     -0.000391
      5.47190     14.07325     12.57606         0.000008     -0.000218     -0.000173
      0.96669      3.11728      4.66528        -0.001679     -0.001135     -0.002917
      3.82769      6.83547      3.85954        -0.000545     -0.000477      0.000121
      5.74662      4.94775      4.39529        -0.000092     -0.000620      0.000618
      3.44036      4.06199      3.21300         0.000105     -0.000294     -0.000429
      1.31301      6.08909      4.46851         0.000315     -0.000216      0.000013
      0.94601      4.31608      2.13020        -0.000078     -0.000209      0.000930
      5.75652      2.52704      2.24162         0.000166      0.000436      0.001020
      6.16439     11.03019      2.55432        -0.000915      0.000416      0.000111
      6.44167      0.92366      0.19012         0.000896      0.000288      0.000425
      3.33986      5.04015      6.02906         0.002882      0.003562     -0.000057
      2.18840      1.61859      2.82972        -0.000560      0.000055      0.000556
      2.86680      5.93696      1.18291         0.000544     -0.001408     -0.000471
      6.28355      7.29302      2.83275         0.000282     -0.000586      0.000300
      4.83173      2.26820      4.80750        -0.001062      0.000479     -0.000083
      8.55644      8.48993      8.67991        -0.000295     -0.000274     -0.000331
      5.36561     10.63904     10.03223         0.000030     -0.000388     -0.000310
      7.68803      4.70725     12.15161        -0.000359      0.000173     -0.000376
      2.27996      9.01381      4.20613        -0.001999     -0.000354     -0.000503
      6.02730      4.37701      0.11306         0.000731     -0.000329      0.000784
      6.84053      5.70852      6.92158         0.000142      0.000107      0.000315
 -----------------------------------------------------------------------------------
    total drift:                                0.005765      0.003018     -0.004127
```

Strain 4 is ε₁ = 2%.

```
point 1
DAV:  14    -0.136243544671E+04    0.28189E-05   -0.91339E-06 29280   0.130E-02
   1 F= -.13624354E+04 E0= -.13624354E+04  d E =0.000000E+00
  in kB     -21.30224   -11.11025   -11.16233     0.06212     0.53463    -0.35949
  largest force 294.8 meV/Å
point 2
DAV:  38    -0.136250901317E+04    0.10634E-05   -0.24825E-06 21915   0.724E-03
   1 F= -.13625090E+04 E0= -.13625090E+04  d E =0.000000E+00
  in kB     -10.83360    -6.25689    -6.70131     0.91832    -0.01055    -0.19061
  largest force 59.6 meV/Å
point 3
DAV:  14    -0.136251171017E+04   -0.13667E-05   -0.13042E-05 36390   0.271E-02
   1 F= -.13625117E+04 E0= -.13625117E+04  d E =0.000000E+00
  in kB     -11.97601    -7.36018    -6.60481     0.67807     0.07611     0.10348
  largest force 67.4 meV/Å
point 4
DAV:  20    -0.136244008362E+04   -0.73382E-06   -0.24256E-05 34515   0.226E-02
   1 F= -.13624401E+04 E0= -.13624401E+04  d E =0.000000E+00
  in kB     -12.74260    -8.37594    -5.48839     0.08845     0.12830     0.92441
  largest force 197.9 meV/Å
point 5
DAV:  23    -0.136251012050E+04    0.92930E-06   -0.37512E-06 20175   0.823E-03
   1 F= -.13625101E+04 E0= -.13625101E+04  d E =0.000000E+00
  in kB     -11.77332    -7.23870    -6.12584     0.51315     0.00542     0.24511
  largest force 55.1 meV/Å
point 6
DAV:  14    -0.136251247346E+04   -0.27767E-06   -0.39117E-06 22320   0.106E-02
   1 F= -.13625125E+04 E0= -.13625125E+04  d E =0.000000E+00
  in kB     -11.55384    -6.99880    -6.11495     0.61974     0.04973     0.14247
  largest force 82.4 meV/Å
point 7
DAV:  15    -0.136251104798E+04    0.17532E-05   -0.11179E-06 19395   0.779E-03
   1 F= -.13625110E+04 E0= -.13625110E+04  d E =0.000000E+00
  in kB     -11.40200    -6.91196    -5.89503     0.57609     0.01824     0.17227
  largest force 66.7 meV/Å
point 8
DAV:  14    -0.136251230517E+04   -0.18842E-06   -0.10848E-06 19380   0.635E-03
   1 F= -.13625123E+04 E0= -.13625123E+04  d E =0.000000E+00
  in kB     -11.56226    -7.00494    -6.15503     0.64068     0.04497     0.13143
  largest force 41.7 meV/Å
point 9
DAV:  14    -0.136251303949E+04    0.26310E-07   -0.13942E-06 17790   0.565E-03
   1 F= -.13625130E+04 E0= -.13625130E+04  d E =0.000000E+00
  in kB     -11.56541    -7.01201    -6.18665     0.64198     0.03145     0.13378
  largest force 36.0 meV/Å
point 10
DAV:  14    -0.136251406141E+04   -0.63078E-06   -0.41772E-06 21015   0.146E-02
   1 F= -.13625141E+04 E0= -.13625141E+04  d E =0.000000E+00
  in kB     -11.38371    -6.76928    -6.07078     0.63121     0.03010     0.11352
  largest force 37.1 meV/Å
point 11
DAV:  16    -0.136251406291E+04    0.13421E-05   -0.64642E-06 30735   0.181E-02
   1 F= -.13625141E+04 E0= -.13625141E+04  d E =0.000000E+00
  in kB     -11.50828    -6.89761    -6.19347     0.62950     0.02842     0.11657
  largest force 36.0 meV/Å
point 12
DAV:  19    -0.136251486308E+04   -0.28532E-05   -0.56657E-06 24240   0.120E-02
   1 F= -.13625149E+04 E0= -.13625149E+04  d E =0.000000E+00
  in kB     -10.85416    -6.52285    -6.25356     0.72288    -0.00519    -0.09118
  largest force 142.7 meV/Å
point 13
DAV:  18    -0.136251503445E+04    0.18781E-06   -0.50597E-06 23775   0.111E-02
   1 F= -.13625150E+04 E0= -.13625150E+04  d E =0.000000E+00
  in kB     -11.13903    -6.72090    -6.33403     0.72171    -0.05682     0.09209
  largest force 210.7 meV/Å
point 14
DAV:  20    -0.136251494847E+04    0.10463E-06   -0.62484E-07 19950   0.411E-03
   1 F= -.13625149E+04 E0= -.13625149E+04  d E =0.000000E+00
  in kB     -11.42253    -6.96825    -6.30746     0.68317    -0.01631     0.08468
  largest force 136.8 meV/Å
point 15
DAV:  28    -0.136251493731E+04   -0.12252E-05   -0.10381E-05 25440   0.882E-03
   1 F= -.13625149E+04 E0= -.13625149E+04  d E =0.000000E+00
  in kB     -11.27001    -6.83010    -6.18171     0.67717     0.00384     0.08149
  largest force 26.9 meV/Å
point 16
DAV:  16    -0.136251548545E+04    0.14014E-05   -0.48871E-06 23655   0.813E-03
   1 F= -.13625155E+04 E0= -.13625155E+04  d E =0.000000E+00
  in kB     -10.69885    -6.34689    -6.01145     0.69952     0.01241    -0.03144
  largest force 38.0 meV/Å
point 17
DAV:  14    -0.136251233302E+04    0.99515E-06   -0.17370E-06 19965   0.781E-03
   1 F= -.13625123E+04 E0= -.13625123E+04  d E =0.000000E+00
  in kB     -10.35367    -5.94632    -5.79260     0.81623     0.05491    -0.08015
  largest force 135.2 meV/Å
point 18
DAV:  42    -0.136251562071E+04    0.31376E-05   -0.59196E-06 26610   0.889E-03
   1 F= -.13625156E+04 E0= -.13625156E+04  d E =0.000000E+00
  in kB     -10.55772    -6.23767    -5.92378     0.68169     0.01314    -0.03207
  largest force 22.2 meV/Å
point 19
DAV:  14    -0.136251539885E+04    0.16034E-05   -0.46449E-06 22215   0.133E-02
   1 F= -.13625154E+04 E0= -.13625154E+04  d E =0.000000E+00
  in kB     -11.08158    -6.64128    -5.91884     0.72859     0.06556     0.03927
  largest force 20.1 meV/Å
point 20
DAV:  14    -0.136251614989E+04    0.48705E-06   -0.24970E-06 19425   0.774E-03
   1 F= -.13625161E+04 E0= -.13625161E+04  d E =0.000000E+00
  in kB     -10.73149    -6.36351    -5.88862     0.70317     0.02907    -0.02198
  largest force 12.5 meV/Å
point 21
DAV:  16    -0.136251617520E+04   -0.34120E-06   -0.20389E-06 19380   0.830E-03
   1 F= -.13625162E+04 E0= -.13625162E+04  d E =0.000000E+00
  in kB     -10.96014    -6.58846    -6.00733     0.71878     0.05531     0.04133
  largest force 48.5 meV/Å
point 22
DAV:  17    -0.136251615002E+04   -0.12753E-06   -0.29121E-06 25230   0.875E-03
   1 F= -.13625162E+04 E0= -.13625162E+04  d E =0.000000E+00
  in kB     -10.72520    -6.35833    -5.88307     0.70029     0.02888    -0.02152
  largest force 9.3 meV/Å
point 23
DAV:  14    -0.136251615014E+04   -0.19339E-07   -0.17746E-07 19380   0.249E-03
   1 F= -.13625162E+04 E0= -.13625162E+04  d E =0.000000E+00
  in kB     -10.73774    -6.37200    -5.89554     0.70078     0.03004    -0.02155
  largest force 9.2 meV/Å
```

The last point's cell, positions and forces are:

```
  volume of cell :     1224.78
      direct lattice vectors                 reciprocal lattice vectors
     7.044286900  0.003492400 -0.003755900     0.141952392 -0.011537750 -0.023142834
     0.908221200 11.171288000  0.001410700    -0.000060471  0.089523919 -0.030172351
     2.963905400  5.247473100 15.563756500     0.000034262 -0.000010899  0.064248990

 POSITION                                       TOTAL-FORCE (eV/Angst)
 -----------------------------------------------------------------------------------
      4.84443      5.16309      7.71997        -0.004296     -0.002062      0.007837
      5.54274     12.34617     14.91226        -0.001421      0.000294     -0.001960
      3.21101     14.39062     12.22581        -0.002147      0.003757     -0.000370
      6.00515      5.82236     11.97484         0.001772     -0.001791      0.000729
      3.30181      0.68345      1.20608         0.000533     -0.000964     -0.001352
      9.74732     10.81497     13.85897         0.000070     -0.000229     -0.003169
      7.14811      5.35045      8.95628         0.000769      0.000254      0.004696
      5.67225      9.23822      1.67944        -0.001214      0.000495      0.000582
      1.89789      9.64334      6.28614         0.000663     -0.000359      0.001677
      5.21326      6.57395      0.63019        -0.000477      0.000722     -0.002366
      4.84554     11.48777      4.35327        -0.001644      0.000100     -0.000483
      4.60731      9.99702      8.33181         0.000353     -0.000537      0.002794
      8.02787      3.50922      6.87630         0.000725     -0.001882      0.003055
      2.23854      6.32680      7.50925        -0.000858      0.001396     -0.001684
      9.29256      6.06252     11.07173        -0.003070     -0.002652      0.000872
      8.36470      6.33028     13.75531        -0.001198     -0.001632     -0.004152
      1.32697      7.92317      1.86933         0.000522      0.001081     -0.000954
      3.77494      2.79463      6.73426         0.000271     -0.000738      0.000393
      4.68659     15.97529     14.71432         0.000511     -0.000166     -0.001861
      7.40097      9.12213     14.66684         0.000302     -0.000951     -0.000883
      7.45277     11.36715      8.94084        -0.001723     -0.001666      0.002022
      4.56159     12.62981      9.68603        -0.000264      0.001205      0.001273
      3.60753      8.06479     14.52044        -0.000295     -0.001460     -0.001592
      4.00385      9.78391     11.19324         0.002525     -0.000410     -0.000522
      2.21962     10.74288      2.84281        -0.002669      0.002853      0.000379
      7.90699     15.09426     13.97725         0.000604      0.000925     -0.001048
      7.13661      9.51722      4.02947         0.000081     -0.000453      0.000147
      6.40676     11.68189     11.83163        -0.000247     -0.001867     -0.002059
      6.88193      9.05630     10.73527         0.000540      0.000997     -0.000126
      6.68349      7.89512      7.58638         0.000571      0.001989      0.003776
      7.95851     14.44376     10.82172         0.000885      0.002535      0.001845
      7.28927     12.49634      6.15072         0.000430      0.000994     -0.001198
      5.24997     10.11751     13.51162         0.000433     -0.000657      0.000678
      5.85110      6.65650     14.40380        -0.000454     -0.000193     -0.000045
      6.29640     10.14266      6.35776         0.000727      0.000010     -0.000367
      3.36446      9.40631      0.63734        -0.000251     -0.000415      0.000106
      8.99020      8.42324     12.38811        -0.000716     -0.001856     -0.000719
      6.80534     13.94388      8.45167         0.000338      0.000959      0.000039
      5.06342      7.10603      9.78609         0.000817      0.000596      0.003121
      9.14032     11.95930     11.33411         0.000115      0.000422     -0.000366
      9.99685     13.55459     14.94113        -0.000419      0.000828     -0.001135
      2.50683      4.03302      9.21055        -0.000784      0.002409      0.001878
      2.83548     11.96946      7.23649        -0.000011     -0.000132      0.001360
      5.78927     14.21372     12.58003        -0.000414      0.000175     -0.000571
      1.02748      3.14878      4.64274         0.003013     -0.000579      0.003413
      3.94649      6.85029      3.83808        -0.000662      0.003654      0.000091
      5.94286      5.03030      4.32115         0.003877     -0.000773     -0.002665
      3.60511      4.06318      3.18740        -0.000413      0.000183     -0.001545
      1.39638      6.08027      4.42324         0.001629      0.002885      0.002314
      1.13148      4.29467      2.07848        -0.004192      0.004290      0.000997
      6.05870      2.64602      2.30139         0.004703     -0.004837     -0.002720
      6.43124     11.17748      2.48383        -0.000078     -0.000078      0.001412
      6.64739      1.05093      0.19473        -0.000765     -0.000865      0.000222
      3.45519      5.06865      5.98176         0.000974      0.000585      0.001722
      2.28724      1.60958      2.88279        -0.003209      0.000686     -0.003833
      3.05570      5.91310      1.14231         0.001366     -0.001621     -0.002376
      6.40541      7.42113      2.85721         0.000744     -0.001535     -0.000029
      5.02064      2.38319      4.84224        -0.001923     -0.003070      0.000283
      8.82600      8.57988      8.64790         0.000873     -0.000800     -0.000363
      5.64936     10.74001     10.04873         0.003526     -0.004582      0.002732
      7.89626      4.82343     12.16874         0.001481      0.002950     -0.002475
      2.30521      8.94974      4.18231         0.002411     -0.000463     -0.001407
      6.26395      4.50890      0.14088         0.002086      0.000721      0.000834
      7.02927      5.79106      6.86200        -0.005426      0.001325     -0.006882
 -----------------------------------------------------------------------------------
    total drift:                                0.000878     -0.001838      0.007218
```

Strain 4 reversed is ε₁ = −2%.

```
point 1
DAV:  34    -0.136241463076E+04    0.55753E-06   -0.29809E-05 25245   0.281E-02
   1 F= -.13624146E+04 E0= -.13624146E+04  d E =0.000000E+00
  in kB      21.34324     9.28535     8.99404     0.04678    -0.72185     0.41312
  largest force 367.3 meV/Å
point 2
DAV:  20    -0.136249464698E+04    0.15129E-05   -0.25470E-05 37080   0.448E-02
   1 F= -.13624946E+04 E0= -.13624946E+04  d E =0.000000E+00
  in kB       9.00199     3.33271     3.30184    -0.72172    -0.27384    -0.16725
  largest force 70.6 meV/Å
point 3
DAV:  16    -0.136249848332E+04   -0.57784E-06   -0.93955E-06 27495   0.152E-02
   1 F= -.13624985E+04 E0= -.13624985E+04  d E =0.000000E+00
  in kB       7.41475     2.84585     1.97168    -0.86101    -0.17686    -0.30336
  largest force 61.3 meV/Å
point 4
DAV:  13    -0.136250660563E+04   -0.24782E-05   -0.52573E-06 26175   0.162E-02
   1 F= -.13625066E+04 E0= -.13625066E+04  d E =0.000000E+00
  in kB       7.99386     3.06919     2.37502    -0.82241    -0.21132    -0.32396
  largest force 14.2 meV/Å
point 5
DAV:  19    -0.136250717229E+04   -0.18044E-05   -0.18956E-06 19200   0.816E-03
   1 F= -.13625072E+04 E0= -.13625072E+04  d E =0.000000E+00
  in kB       8.01656     3.06708     2.20722    -0.88039    -0.21976    -0.29643
  largest force 40.6 meV/Å
point 6
DAV:  16    -0.136247284721E+04   -0.12008E-05   -0.22905E-05 32940   0.181E-02
   1 F= -.13624728E+04 E0= -.13624728E+04  d E =0.000000E+00
  in kB       8.46045     3.28351     1.37858    -1.30088    -0.27582    -0.00769
  largest force 138.5 meV/Å
point 7
DAV:  18    -0.136250713211E+04    0.21575E-06   -0.32079E-06 24240   0.123E-02
   1 F= -.13625071E+04 E0= -.13625071E+04  d E =0.000000E+00
  in kB       8.16963     3.22172     2.37928    -0.88414    -0.22995    -0.31329
  largest force 11.1 meV/Å
point 8
DAV:  14    -0.136250713028E+04    0.46653E-07   -0.12969E-06 19380   0.604E-03
   1 F= -.13625071E+04 E0= -.13625071E+04  d E =0.000000E+00
  in kB       7.80038     2.97674     2.27845    -0.83214    -0.20997    -0.42079
  largest force 8.3 meV/Å
point 9
DAV:  14    -0.136250735657E+04    0.30300E-05   -0.28024E-06 21645   0.205E-02
   1 F= -.13625074E+04 E0= -.13625074E+04  d E =0.000000E+00
  in kB       7.81613     2.96619     2.25507    -0.85620    -0.24819    -0.37775
  largest force 22.5 meV/Å
point 10
DAV:  14    -0.136250722491E+04   -0.17662E-05   -0.15324E-05 27900   0.123E-02
   1 F= -.13625072E+04 E0= -.13625072E+04  d E =0.000000E+00
  in kB       7.67046     2.84870     1.97312    -0.84522    -0.32365    -0.32299
  largest force 29.2 meV/Å
point 11
DAV:  14    -0.136250728574E+04    0.21645E-05   -0.16558E-06 19950   0.108E-02
   1 F= -.13625073E+04 E0= -.13625073E+04  d E =0.000000E+00
  in kB       7.56241     2.79802     1.91416    -0.86426    -0.27850    -0.30332
  largest force 10.8 meV/Å
```

This run's time ran out, and its restarts did not finish. It ends on the point above, and what came later isn't listed. That point's positions weren't kept.

Strain 5 is ε₂ = 2%.

```
point 1
DAV:  42    -0.136243537181E+04    0.48307E-06   -0.16797E-06 23580   0.144E-02
   1 F= -.13624354E+04 E0= -.13624354E+04  d E =0.000000E+00
  in kB     -11.12004   -21.31408   -11.09920     0.30164     0.66046     0.27017
  largest force 214.1 meV/Å
point 2
DAV:  17    -0.136249888600E+04   -0.19952E-05   -0.49247E-06 24495   0.107E-02
   1 F= -.13624989E+04 E0= -.13624989E+04  d E =0.000000E+00
  in kB      -6.85458   -12.32196    -6.61546     0.29868     0.72401    -0.33957
  largest force 53.6 meV/Å
point 3
DAV:  15    -0.136249734815E+04   -0.16516E-05   -0.14832E-05 27300   0.158E-02
   1 F= -.13624973E+04 E0= -.13624973E+04  d E =0.000000E+00
  in kB      -6.08425   -11.72944    -5.55283     0.23536     0.61916    -0.25182
  largest force 72.2 meV/Å
point 4
DAV:  37    -0.136249887765E+04   -0.38458E-06   -0.32937E-06 25515   0.889E-03
   1 F= -.13624989E+04 E0= -.13624989E+04  d E =0.000000E+00
  in kB      -6.78601   -12.25383    -6.54309     0.28531     0.72753    -0.33139
  largest force 54.1 meV/Å
point 5
DAV:  11    -0.136250048563E+04    0.81454E-06   -0.11771E-05 29625   0.123E-02
   1 F= -.13625005E+04 E0= -.13625005E+04  d E =0.000000E+00
  in kB      -7.56192   -13.87324    -7.02636     0.12596     0.60900     0.00518
  largest force 91.1 meV/Å
point 6
DAV:  15    -0.136249577290E+04   -0.13493E-05   -0.11000E-05 25590   0.134E-02
   1 F= -.13624958E+04 E0= -.13624958E+04  d E =0.000000E+00
  in kB      -6.62169   -13.17884    -5.80022     0.05750     0.65064     0.09068
  largest force 68.4 meV/Å
point 7
DAV:  14    -0.136250177541E+04   -0.28939E-06   -0.32744E-06 23520   0.846E-03
   1 F= -.13625018E+04 E0= -.13625018E+04  d E =0.000000E+00
  in kB      -6.83427   -12.82674    -6.11759     0.10566     0.63957    -0.00073
  largest force 32.3 meV/Å
point 8
DAV:  14    -0.136250230842E+04    0.12346E-05   -0.18588E-06 19890   0.958E-03
   1 F= -.13625023E+04 E0= -.13625023E+04  d E =0.000000E+00
  in kB      -6.64233   -12.56725    -6.09919     0.18327     0.61582    -0.16301
  largest force 15.8 meV/Å
point 9
DAV:  14    -0.136250270203E+04    0.29079E-05   -0.55622E-06 23025   0.246E-02
   1 F= -.13625027E+04 E0= -.13625027E+04  d E =0.000000E+00
  in kB      -6.58377   -12.54169    -6.03063     0.18082     0.62763    -0.16706
  largest force 13.1 meV/Å
point 10
DAV:  18    -0.136250229358E+04    0.22046E-05   -0.26479E-06 20820   0.992E-03
   1 F= -.13625023E+04 E0= -.13625023E+04  d E =0.000000E+00
  in kB      -6.65943   -12.74673    -6.12346     0.16331     0.62730    -0.06213
  largest force 26.9 meV/Å
point 11
DAV:  14    -0.136250285490E+04    0.27539E-06   -0.20478E-06 19500   0.690E-03
   1 F= -.13625029E+04 E0= -.13625029E+04  d E =0.000000E+00
  in kB      -6.55465   -12.61253    -6.02061     0.15341     0.60054    -0.11322
  largest force 65.1 meV/Å
point 12
DAV:  14    -0.136250268631E+04    0.25512E-05   -0.16008E-05 32160   0.173E-02
   1 F= -.13625027E+04 E0= -.13625027E+04  d E =0.000000E+00
  in kB      -6.60964   -12.76108    -6.10069     0.15814     0.59891    -0.05600
  largest force 37.9 meV/Å
point 13
DAV:  14    -0.136250214291E+04   -0.37924E-06   -0.10984E-06 19365   0.535E-03
   1 F= -.13625021E+04 E0= -.13625021E+04  d E =0.000000E+00
  in kB      -6.54288   -12.77882    -6.06229     0.15400     0.59112    -0.02663
  largest force 87.0 meV/Å
point 14
DAV:  15    -0.136250275270E+04    0.23890E-05   -0.37869E-06 20055   0.761E-03
   1 F= -.13625028E+04 E0= -.13625028E+04  d E =0.000000E+00
  in kB      -6.63786   -12.73739    -6.12822     0.16899     0.58677    -0.06710
  largest force 103.2 meV/Å
point 15
DAV:  34    -0.136250271500E+04   -0.18608E-06   -0.21451E-06 21900   0.711E-03
   1 F= -.13625027E+04 E0= -.13625027E+04  d E =0.000000E+00
  in kB      -6.61373   -12.57258    -6.07709     0.18584     0.62934    -0.17143
  largest force 11.4 meV/Å
point 16
DAV:  20    -0.136250254334E+04    0.15594E-05   -0.28432E-06 20520   0.859E-03
   1 F= -.13625025E+04 E0= -.13625025E+04  d E =0.000000E+00
  in kB      -6.88378   -12.86305    -6.37884     0.15213     0.61218    -0.09911
  largest force 109.7 meV/Å
point 17
DAV:  24    -0.136250267961E+04   -0.20969E-05   -0.14957E-06 19545   0.717E-03
   1 F= -.13625027E+04 E0= -.13625027E+04  d E =0.000000E+00
  in kB      -6.57560   -12.57152    -6.07968     0.15060     0.63496    -0.15543
  largest force 125.6 meV/Å
point 18
DAV:  34    -0.136250271496E+04   -0.19222E-06   -0.21341E-06 21885   0.709E-03
   1 F= -.13625027E+04 E0= -.13625027E+04  d E =0.000000E+00
  in kB      -6.61366   -12.57252    -6.07703     0.18583     0.62934    -0.17143
  largest force 11.4 meV/Å
point 19
DAV:  20    -0.136250254351E+04    0.13403E-05   -0.27911E-06 20415   0.854E-03
   1 F= -.13625025E+04 E0= -.13625025E+04  d E =0.000000E+00
  in kB      -6.88401   -12.86340    -6.37909     0.15207     0.61225    -0.09902
  largest force 110.2 meV/Å
point 20
DAV:  23    -0.136250267394E+04    0.23174E-05   -0.25342E-05 36525   0.161E-02
   1 F= -.13625027E+04 E0= -.13625027E+04  d E =0.000000E+00
  in kB      -6.63070   -12.62908    -6.15143     0.16658     0.63871    -0.15862
  largest force 49.5 meV/Å
point 21
DAV:  34    -0.136250271498E+04   -0.19038E-06   -0.21452E-06 21900   0.711E-03
   1 F= -.13625027E+04 E0= -.13625027E+04  d E =0.000000E+00
  in kB      -6.61373   -12.57258    -6.07707     0.18584     0.62934    -0.17144
  largest force 11.4 meV/Å
point 22
DAV:  16    -0.136250253584E+04    0.30321E-05   -0.12180E-05 31200   0.136E-02
   1 F= -.13625025E+04 E0= -.13625025E+04  d E =0.000000E+00
  in kB      -6.94714   -12.92906    -6.43941     0.14821     0.60931    -0.09742
  largest force 69.8 meV/Å
point 23
DAV:  18    -0.136250269014E+04   -0.15588E-05   -0.59958E-06 23220   0.106E-02
   1 F= -.13625027E+04 E0= -.13625027E+04  d E =0.000000E+00
  in kB      -6.57503   -12.53915    -6.00594     0.16097     0.62509    -0.16008
  largest force 105.7 meV/Å
point 24
DAV:  14    -0.136250270224E+04   -0.64028E-08   -0.71982E-08 17670   0.147E-03
   1 F= -.13625027E+04 E0= -.13625027E+04  d E =0.000000E+00
  in kB      -6.57387   -12.53315    -6.02282     0.18038     0.62751    -0.16647
  largest force 12.2 meV/Å
```

The last point's cell, positions and forces are:

```
  volume of cell :     1224.78
      direct lattice vectors                 reciprocal lattice vectors
     6.906163600  0.003562200 -0.003755900     0.144791440 -0.011311519 -0.023142834
     0.890412900 11.394713800  0.001410700    -0.000061680  0.087768548 -0.030172351
     2.905789600  5.352422600 15.563756500     0.000034947 -0.000010685  0.064248990

 POSITION                                       TOTAL-FORCE (eV/Angst)
 -----------------------------------------------------------------------------------
      4.79805      5.20093      7.76765        -0.000832     -0.001495      0.003969
      5.43899     12.58757     14.92477        -0.000759     -0.001324     -0.000776
      3.14415     14.65540     12.23151         0.000252      0.000984     -0.000100
      5.86944      5.89146     11.95200        -0.001651     -0.000326      0.000892
      3.18365      0.72150      1.18053         0.001411     -0.000534      0.000620
      9.51377     11.00586     13.86613         0.001055      0.000543     -0.000826
      7.08148      5.55626      9.00390        -0.001675      0.000857     -0.001055
      5.56751      9.41449      1.69121         0.000608     -0.001338      0.001377
      1.89381      9.86154      6.28563         0.000170     -0.000452     -0.001208
      5.12386      6.66054      0.66920        -0.000431      0.001199      0.000686
      4.76739     11.76705      4.35489        -0.001355     -0.002862      0.001382
      4.48540     10.19561      8.32008         0.000287      0.001278     -0.001510
      7.83537      3.59824      6.89409        -0.001086      0.000266     -0.000557
      2.27984      6.48223      7.53267        -0.003139      0.000224     -0.001685
      2.29327      6.12395     11.10249        -0.001026      0.001809     -0.000272
      8.18088      6.46602     13.71633        -0.000510     -0.000767     -0.000140
      1.36536      8.13248      1.84587         0.000707     -0.000472      0.001405
      3.69384      2.88834      6.70891        -0.000640      0.001227     -0.001310
      4.53677     16.27259     14.67872        -0.000270      0.000226      0.001199
      7.22049      9.24083     14.62916         0.000083      0.000865      0.001667
      7.32062     11.58309      8.94610        -0.000119     -0.000402     -0.001038
      4.44574     12.84201      9.64606         0.000339      0.000213      0.000486
      3.49800      8.22318     14.51136        -0.000158      0.000549     -0.000141
      3.88135      9.99206     11.19156         0.000297     -0.000346     -0.000339
      2.19821     10.98390      2.91727        -0.002302      0.000471     -0.003347
      7.76851     15.43055     13.98987         0.000034     -0.000903     -0.000645
      6.99349      9.69846      4.02626         0.001718     -0.002279      0.000517
      6.24648     11.91008     11.82220         0.000420     -0.000401     -0.000754
      6.72827      9.24619     10.72911         0.000388     -0.000232     -0.000397
      6.52405      8.05039      7.53895        -0.001800     -0.001831      0.000126
      7.80435     14.75307     10.79474        -0.000065     -0.000249     -0.000565
      7.13136     12.73088      6.17008        -0.000440      0.000270     -0.003603
      5.13827     10.33671     13.52572        -0.000335     -0.000109     -0.000924
      5.68519      6.77545     14.35897        -0.000061     -0.000313      0.000225
      6.16477     10.34975      6.34498         0.000268      0.000558      0.000482
      3.27574      9.64917      0.63780         0.001030     -0.000255     -0.000989
      8.79473      8.56596     12.36136        -0.000625      0.000467      0.000135
      6.66530     14.17354      8.44660        -0.000039     -0.001324     -0.000039
      4.94873      7.22839      9.78826         0.000005      0.000929      0.001519
      8.96553     12.21298     11.33531         0.000232      0.000222     -0.000287
      9.76447     13.77849     14.93219         0.000244      0.000705      0.000189
      2.48781      4.10188      9.21644        -0.000833     -0.000839     -0.000206
      2.79720     12.22345      7.20538        -0.001044      0.001120      0.000803
      5.70119     14.45559     12.60054         0.000066     -0.000285     -0.000798
      1.07081      3.24575      4.67684        -0.001595      0.000231     -0.000977
      3.89923      7.00106      3.86298         0.000175     -0.000884     -0.000199
      5.83518      5.13472      4.33391        -0.000239      0.000880      0.002158
      3.53646      4.15803      3.19109         0.002141     -0.000859     -0.001538
      1.38140      6.22572      4.45130         0.000222      0.000109      0.000482
      1.04831      4.39733      2.11825         0.000830      0.001205     -0.000739
      5.90709      2.64199      2.25519         0.004503     -0.001277      0.001229
      6.32453     11.37573      2.49243        -0.001683      0.001556      0.003728
      6.46735      1.04486      0.16038        -0.000397      0.001011      0.002213
      3.43417      5.18690      5.99897         0.006653      0.008632      0.005471
      2.22593      1.67435      2.87208         0.001847      0.000552     -0.000285
      2.93810      6.08505      1.20051         0.002689     -0.004329     -0.004286
      6.32833      7.57155      2.84595         0.003558     -0.000007     -0.000367
      4.96256      2.45200      4.83007        -0.008989     -0.004721     -0.003597
      8.66838      8.77377      8.61711        -0.000124     -0.000512     -0.000161
      5.51757     10.94107     10.04005         0.000294      0.000336      0.000361
      7.76349      4.91119     12.15825         0.000051      0.000384      0.000998
      2.30705      9.14473      4.19137         0.001178      0.001023     -0.001427
      6.10453      4.55454      0.12958         0.000093     -0.000314      0.000051
      6.92545      5.92334      6.89942         0.000377      0.001341      0.002717
 -----------------------------------------------------------------------------------
    total drift:                                0.004748     -0.003589     -0.003778
```

Strain 5 reversed is ε₂ = −2%.

```
point 1
DAV:  17    -0.136241353062E+04    0.80094E-07   -0.21943E-05 40965   0.178E-02
   1 F= -.13624135E+04 E0= -.13624135E+04  d E =0.000000E+00
  in kB       8.61870    20.82287     8.26230    -0.33669    -0.71722    -0.21193
  largest force 246.5 meV/Å
point 2
DAV:  18    -0.136249202537E+04    0.89232E-06   -0.21775E-06 23850   0.796E-03
   1 F= -.13624920E+04 E0= -.13624920E+04  d E =0.000000E+00
  in kB       3.53969     9.61240     3.15402    -0.38883    -0.70055     0.39514
  largest force 58.8 meV/Å
point 3
DAV:  14    -0.136249553012E+04   -0.15897E-05   -0.16789E-06 21630   0.852E-03
   1 F= -.13624955E+04 E0= -.13624955E+04  d E =0.000000E+00
  in kB       3.08314     9.46123     2.63166    -0.37600    -0.66214     0.13736
  largest force 66.8 meV/Å
point 4
DAV:  19    -0.136249550778E+04   -0.14494E-07   -0.40252E-06 23985   0.166E-02
   1 F= -.13624955E+04 E0= -.13624955E+04  d E =0.000000E+00
  in kB       3.20578     9.53658     2.73474    -0.38618    -0.65990     0.12501
  largest force 30.1 meV/Å
point 5
DAV:  15    -0.136249511062E+04   -0.18161E-06   -0.18176E-05 36825   0.135E-02
   1 F= -.13624951E+04 E0= -.13624951E+04  d E =0.000000E+00
  in kB       2.66866     8.72254     2.53646    -0.38634    -0.65538     0.30390
  largest force 39.8 meV/Å
point 6
DAV:  10    -0.136249696417E+04    0.19616E-05   -0.24076E-05 40695   0.187E-02
   1 F= -.13624970E+04 E0= -.13624970E+04  d E =0.000000E+00
  in kB       2.70352     8.89672     2.27394    -0.36303    -0.64963     0.18767
  largest force 24.3 meV/Å
point 7
DAV:  16    -0.136249587176E+04   -0.71790E-06   -0.11595E-05 26850   0.132E-02
   1 F= -.13624959E+04 E0= -.13624959E+04  d E =0.000000E+00
  in kB       2.98081     9.01530     2.46697    -0.29586    -0.68734     0.24415
  largest force 191.2 meV/Å
point 8
DAV:  15    -0.136249688099E+04    0.26558E-05   -0.92766E-06 29910   0.155E-02
   1 F= -.13624969E+04 E0= -.13624969E+04  d E =0.000000E+00
  in kB       2.99148     9.16364     2.54933    -0.35808    -0.67810     0.18306
  largest force 106.5 meV/Å
point 9
DAV:  14    -0.136249613076E+04    0.44996E-06   -0.41988E-06 22605   0.846E-03
   1 F= -.13624961E+04 E0= -.13624961E+04  d E =0.000000E+00
  in kB       3.16200     9.27872     2.60357    -0.30273    -0.73826     0.19624
  largest force 42.5 meV/Å
point 10
DAV:  14    -0.136249687386E+04   -0.64028E-09   -0.18621E-06 19200   0.651E-03
   1 F= -.13624969E+04 E0= -.13624969E+04  d E =0.000000E+00
  in kB       3.09335     9.23858     2.63961    -0.34449    -0.67635     0.19719
  largest force 16.0 meV/Å
point 11
DAV:  14    -0.136249694865E+04   -0.53435E-07   -0.46897E-07 17700   0.434E-03
   1 F= -.13624969E+04 E0= -.13624969E+04  d E =0.000000E+00
  in kB       3.01176     9.19420     2.56516    -0.34367    -0.67762     0.19744
  largest force 17.8 meV/Å
point 12
DAV:  21    -0.136249708578E+04    0.14575E-05   -0.18121E-05 40425   0.302E-02
   1 F= -.13624971E+04 E0= -.13624971E+04  d E =0.000000E+00
  in kB       3.49379     9.65980     3.11533    -0.35930    -0.66894     0.23406
  largest force 25.9 meV/Å
point 13
DAV:  14    -0.136249683564E+04   -0.33469E-08   -0.12042E-06 19380   0.853E-03
   1 F= -.13624968E+04 E0= -.13624968E+04  d E =0.000000E+00
  in kB       2.64165     8.82335     2.33179    -0.43087    -0.61875     0.25771
  largest force 27.4 meV/Å
point 14
DAV:  14    -0.136249713701E+04    0.10456E-06   -0.12824E-06 20100   0.775E-03
   1 F= -.13624971E+04 E0= -.13624971E+04  d E =0.000000E+00
  in kB       2.84245     9.05731     2.47109    -0.39666    -0.63830     0.22454
  largest force 15.7 meV/Å
point 15
DAV:  14    -0.136249719585E+04   -0.31447E-07   -0.32466E-07 19095   0.387E-03
   1 F= -.13624972E+04 E0= -.13624972E+04  d E =0.000000E+00
  in kB       2.71095     8.92384     2.43186    -0.44164    -0.62422     0.23255
  largest force 15.3 meV/Å
point 16
DAV:  14    -0.136249728279E+04   -0.28798E-07   -0.27285E-07 18600   0.380E-03
   1 F= -.13624973E+04 E0= -.13624973E+04  d E =0.000000E+00
  in kB       2.70071     8.90842     2.40487    -0.42423    -0.64829     0.21282
  largest force 7.3 meV/Å
point 17
DAV:  19    -0.136249728399E+04   -0.13394E-06   -0.35886E-06 27120   0.103E-02
   1 F= -.13624973E+04 E0= -.13624973E+04  d E =0.000000E+00
  in kB       2.64176     8.85565     2.35113    -0.42439    -0.64835     0.21249
  largest force 5.0 meV/Å
point 18
DAV:  14    -0.136249728271E+04   -0.11292E-07   -0.14665E-07 19380   0.238E-03
   1 F= -.13624973E+04 E0= -.13624973E+04  d E =0.000000E+00
  in kB       2.69717     8.90432     2.40065    -0.42359    -0.64847     0.21309
  largest force 5.4 meV/Å
```

The last point's cell, positions and forces are:

```
  volume of cell :     1176.75
      direct lattice vectors                 reciprocal lattice vectors
     6.906163600  0.003422600 -0.003755900     0.144791440 -0.011773213 -0.023142834
     0.890412900 10.947862200  0.001410700    -0.000061681  0.091350938 -0.030172351
     2.905789600  5.142523600 15.563756500     0.000034947 -0.000011121  0.064248990

 POSITION                                       TOTAL-FORCE (eV/Angst)
 -----------------------------------------------------------------------------------
      4.81739      4.99091      7.81971         0.000622      0.000537     -0.001633
      5.44115     12.07670     14.85250        -0.000011     -0.000367      0.000950
      3.13516     14.09896     12.15432        -0.000789     -0.000309     -0.000043
      5.79816      5.68919     11.95448         0.000504     -0.000918     -0.000169
      3.23845      0.71243      1.14529        -0.000417      0.000412      0.000230
      9.52100     10.63511     13.83596         0.000197      0.000194      0.000081
      7.09670      5.33534      9.05941        -0.000010     -0.000513      0.000284
      5.58106      9.03079      1.67995         0.000708      0.001618     -0.000162
      1.85153      9.39883      6.33085         0.001327      0.000683     -0.000580
      5.11468      6.50685      0.62064         0.000451      0.000131      0.000420
      4.51510     11.14296      4.43927        -0.002811     -0.000828      0.000525
      4.45892      9.72503      8.34078         0.000051     -0.000228     -0.000522
      7.86921      3.42226      6.94674        -0.000846      0.000060      0.000220
      2.29502      6.23042      7.58477         0.000501     -0.000577      0.000003
      2.27479      5.97839     11.07275         0.000529     -0.000696      0.000288
      8.18620      6.22228     13.70953        -0.000121     -0.000242      0.000393
      1.41909      7.80907      1.79838         0.000404     -0.000405      0.000488
      3.72496      2.70199      6.73815        -0.000506     -0.001215      0.000294
      4.56010     15.65657     14.66789        -0.000080      0.000166      0.000741
      7.21460      8.92074     14.66622        -0.000022     -0.000033     -0.000154
      7.32412     11.04919      8.90923        -0.000078      0.000122     -0.000157
      4.46387     12.34288      9.66478        -0.000025     -0.000147     -0.000155
      3.52554      7.95055     14.50004        -0.000093     -0.000005      0.000209
      3.87845      9.53342     11.18699         0.000136     -0.000601      0.000008
      2.08664     10.58174      2.68795         0.001142      0.000523      0.000417
      7.75430     14.81086     13.93187         0.000129      0.000444     -0.000776
      7.03836      9.33612      4.04918        -0.000554      0.000743     -0.000686
      6.28985     11.42352     11.80001         0.000000     -0.000043     -0.000029
      6.71320      8.79395     10.81654        -0.000195     -0.000123     -0.000821
      6.49614      7.76340      7.68001         0.000060     -0.000308     -0.000324
      7.75839     14.13447     10.77149        -0.000214      0.000206      0.000442
      7.18733     12.17999      6.08117        -0.000182     -0.001314      0.000356
      5.14072      9.89067     13.48166        -0.000160      0.000138      0.000128
      5.69899      6.53503     14.35477         0.000099      0.000338     -0.000203
      6.11850      9.87863      6.34436         0.001336      0.000380      0.000656
      3.33065      9.22397      0.56666         0.000134      0.000145      0.000557
      8.79242      8.29314     12.39768        -0.000183     -0.000378      0.000901
      6.68380     13.58151      8.43635        -0.000222     -0.000161      0.000047
      4.84629      6.93411      9.80721         0.001324      0.000234     -0.001700
      8.96826     11.70848     11.30605         0.000814      0.000250     -0.000483
      9.81032     13.31230     14.89332         0.000576      0.000143      0.000105
      2.52116      3.92551      9.23631        -0.001340      0.000283     -0.000038
      2.79456     11.69596      7.25154        -0.000159     -0.001126     -0.000166
      5.66666     13.91133     12.56811        -0.000590      0.000477     -0.000186
      1.08297      3.05964      4.72436        -0.000251      0.000425     -0.001444
      3.94598      6.78402      3.83763         0.000866     -0.000120      0.001182
      5.86731      4.92028      4.39904        -0.000494     -0.000314     -0.000535
      3.52294      4.04620      3.21820        -0.000575      0.000702      0.000313
      1.42782      6.01313      4.50187        -0.000969      0.000780     -0.002413
      1.02515      4.30253      2.15414         0.000537     -0.000182     -0.000224
      5.85539      2.60969      2.26564        -0.001579      0.002301      0.000209
      6.30610     10.94120      2.54334         0.002203     -0.000727      0.001482
      6.45301      1.02431      0.17585         0.001067      0.000582     -0.000566
      3.49104      5.02870      6.03528         0.001835      0.001092     -0.000324
      2.20615      1.63318      2.80194         0.000424      0.001758     -0.000413
      2.98137      5.83042      1.14278        -0.004031     -0.002017      0.002690
      6.41451      7.24523      2.82058         0.002390     -0.000596      0.001926
      4.86599      2.25138      4.80813         0.002280      0.001465     -0.001408
      8.64833      8.43979      8.74809        -0.000233      0.000528     -0.001066
      5.52830     10.45435     10.03986        -0.000597     -0.000270     -0.000450
      7.71684      4.76102     12.08575        -0.003470     -0.002640      0.003238
      2.43226      8.94610      4.20886        -0.001062     -0.000530     -0.001771
      6.13153      4.43440      0.12098        -0.000219     -0.000078      0.000820
      6.94382      5.70144      6.94542         0.000442      0.000153     -0.001003
 -----------------------------------------------------------------------------------
    total drift:                               -0.010602     -0.001436      0.002952
```

Strain 6 is ε₃ = 2%.

```
point 1
DAV:  17    -0.136242919416E+04    0.15325E-06   -0.78928E-06 32805   0.144E-02
   1 F= -.13624292E+04 E0= -.13624292E+04  d E =0.000000E+00
  in kB     -11.01359   -10.92505   -21.93834     0.26715     0.38867     0.38391
  largest force 319.3 meV/Å
point 2
DAV:  25    -0.136251813025E+04   -0.95111E-06   -0.16287E-06 23355   0.621E-03
   1 F= -.13625181E+04 E0= -.13625181E+04  d E =0.000000E+00
  in kB      -6.42873    -6.01927   -10.26974     0.43976     0.27287     0.43356
  largest force 39.2 meV/Å
point 3
DAV:  15    -0.136252276590E+04    0.52190E-06   -0.90449E-06 28080   0.120E-02
   1 F= -.13625228E+04 E0= -.13625228E+04  d E =0.000000E+00
  in kB      -6.08747    -6.22787   -10.22569     0.34593     0.08407     0.60819
  largest force 25.7 meV/Å
point 4
DAV:  12    -0.136252350975E+04   -0.30000E-05   -0.13153E-05 34365   0.291E-02
   1 F= -.13625235E+04 E0= -.13625235E+04  d E =0.000000E+00
  in kB      -6.09506    -6.33159    -9.93960     0.23949     0.04292     0.72277
  largest force 32.3 meV/Å
point 5
DAV:  20    -0.136249420156E+04    0.21704E-05   -0.12596E-05 30570   0.269E-02
   1 F= -.13624942E+04 E0= -.13624942E+04  d E =0.000000E+00
  in kB      -5.47466    -5.98061    -8.14734    -0.21004    -0.12197     1.08098
  largest force 132.0 meV/Å
point 6
DAV:  42    -0.136252349968E+04   -0.11551E-05   -0.34570E-06 24435   0.935E-03
   1 F= -.13625235E+04 E0= -.13625235E+04  d E =0.000000E+00
  in kB      -6.27294    -6.51799   -10.11607     0.23713     0.04217     0.72413
  largest force 18.4 meV/Å
point 7
DAV:  14    -0.136252377079E+04    0.18788E-05   -0.53533E-06 24120   0.120E-02
   1 F= -.13625238E+04 E0= -.13625238E+04  d E =0.000000E+00
  in kB      -6.09001    -5.99939    -9.86004     0.33641     0.05022     0.63644
  largest force 5.3 meV/Å
```

This run's time ran out, and its restarts did not finish. It ends on the point above, and what came later isn't listed. That point's positions weren't kept.

Strain 6 reversed is ε₃ = −2%.

```
point 1
DAV:  16    -0.136241229590E+04   -0.85776E-06   -0.96482E-06 34320   0.127E-02
   1 F= -.13624123E+04 E0= -.13624123E+04  d E =0.000000E+00
  in kB       8.54891     8.44274    21.18557    -0.31634    -0.43191    -0.40654
  largest force 403.5 meV/Å
point 2
DAV:  33    -0.136251135762E+04   -0.71402E-05   -0.55716E-05 31890   0.406E-02
   1 F= -.13625114E+04 E0= -.13625114E+04  d E =0.000000E+00
  in kB       3.70179     3.10621     8.24321    -0.42807    -0.24555    -0.55062
  largest force 65.7 meV/Å
point 3
DAV:  16    -0.136251966311E+04    0.27676E-05   -0.18282E-05 35970   0.256E-02
   1 F= -.13625197E+04 E0= -.13625197E+04  d E =0.000000E+00
  in kB       2.92073     2.75908     6.94941    -0.27370    -0.24562    -0.79093
  largest force 35.6 meV/Å
point 4
DAV:  16    -0.136252158177E+04   -0.51026E-06   -0.86839E-06 25485   0.127E-02
   1 F= -.13625216E+04 E0= -.13625216E+04  d E =0.000000E+00
  in kB       2.23153     2.35818     6.14444    -0.20840    -0.09629    -0.85728
  largest force 23.7 meV/Å
point 5
DAV:  23    -0.136251997782E+04   -0.27948E-05   -0.72341E-06 25740   0.920E-03
   1 F= -.13625200E+04 E0= -.13625200E+04  d E =0.000000E+00
  in kB       1.61725     1.91964     5.29933    -0.21567    -0.07228    -0.79996
  largest force 203.7 meV/Å
point 6
DAV:  46    -0.136252159197E+04   -0.14680E-05   -0.11514E-05 26475   0.118E-02
   1 F= -.13625216E+04 E0= -.13625216E+04  d E =0.000000E+00
  in kB       2.06966     2.19722     5.98738    -0.21083    -0.10411    -0.85646
  largest force 21.6 meV/Å
point 7
DAV:  16    -0.136252117176E+04   -0.43980E-06   -0.13689E-05 39495   0.180E-02
   1 F= -.13625212E+04 E0= -.13625212E+04  d E =0.000000E+00
  in kB       2.54597     2.63728     6.02507    -0.16586    -0.23302    -0.93523
  largest force 33.0 meV/Å
point 8
DAV:  14    -0.136252066455E+04   -0.89820E-06   -0.17918E-06 20520   0.831E-03
   1 F= -.13625207E+04 E0= -.13625207E+04  d E =0.000000E+00
  in kB       1.87999     2.29520     5.72008    -0.14093    -0.09879    -0.93141
  largest force 38.2 meV/Å
point 9
DAV:  14    -0.136252316034E+04   -0.59264E-06   -0.13199E-06 20055   0.661E-03
   1 F= -.13625232E+04 E0= -.13625232E+04  d E =0.000000E+00
  in kB       2.34334     2.56827     6.02618    -0.12681    -0.17127    -0.91325
  largest force 11.9 meV/Å
point 10
DAV:  14    -0.136252310010E+04   -0.10015E-05   -0.56836E-06 24060   0.116E-02
   1 F= -.13625231E+04 E0= -.13625231E+04  d E =0.000000E+00
  in kB       2.22175     2.54216     5.90906    -0.12968    -0.21727    -0.90965
  largest force 26.8 meV/Å
point 11
DAV:  58    -0.136252315531E+04   -0.18200E-05   -0.10096E-05 27495   0.130E-02
   1 F= -.13625232E+04 E0= -.13625232E+04  d E =0.000000E+00
  in kB       2.07220     2.29546     5.77270    -0.12259    -0.18727    -0.91912
  largest force 6.8 meV/Å
point 12
DAV:  14    -0.136252310091E+04   -0.23609E-06   -0.16850E-06 19980   0.714E-03
   1 F= -.13625231E+04 E0= -.13625231E+04  d E =0.000000E+00
  in kB       2.05137     2.42980     5.77573    -0.13693    -0.18734    -0.90403
  largest force 10.7 meV/Å
point 13
DAV:  14    -0.136252335362E+04   -0.60536E-07   -0.52109E-07 19365   0.495E-03
   1 F= -.13625234E+04 E0= -.13625234E+04  d E =0.000000E+00
  in kB       2.14164     2.43027     5.82035    -0.14057    -0.19906    -0.88000
  largest force 3.4 meV/Å
point 14
DAV:  14    -0.136252335384E+04   -0.40745E-08   -0.27432E-08 17670   0.104E-03
   1 F= -.13625234E+04 E0= -.13625234E+04  d E =0.000000E+00
  in kB       2.13581     2.42472     5.81413    -0.14102    -0.19893    -0.87993
  largest force 3.4 meV/Å
```

The last point's cell, positions and forces are:

```
  volume of cell :     1176.75
      direct lattice vectors                 reciprocal lattice vectors
     6.906163600  0.003492400 -0.003680800     0.144791440 -0.011537749 -0.023615137
     0.890412900 11.171288000  0.001382500    -0.000061681  0.089523919 -0.030788113
     2.905789600  5.247473100 15.252481400     0.000034947 -0.000010899  0.065560194

 POSITION                                       TOTAL-FORCE (eV/Angst)
 -----------------------------------------------------------------------------------
      4.94722      5.00297      7.71705         0.000235      0.000890     -0.002016
      5.44030     12.36006     14.54438         0.000761      0.000091      0.000493
      3.11177     14.42587     11.85111         0.000424      0.002269      0.000882
      5.73503      5.73354     11.66539         0.000619      0.000881      0.000065
      3.23596      0.73646      1.11151        -0.000495      0.000511      0.001111
      9.51211     10.85612     13.55602        -0.000644     -0.000392      0.001813
      7.20165      5.58290      9.04079         0.000867      0.000860      0.000419
      5.57784      9.23166      1.65527         0.000453      0.000277      0.001217
      1.86165      9.57809      6.20984         0.000215     -0.000739     -0.000738
      5.12794      6.62893      0.61525        -0.000448     -0.001040      0.000652
      4.63458     11.45127      4.33498        -0.000168      0.000735     -0.001240
      4.41393      9.88686      8.13758         0.001123      0.000798      0.001164
      7.82478      3.46937      6.87987        -0.000532      0.001056     -0.000917
      2.42114      6.34228      7.53297        -0.000445      0.001122     -0.001467
      2.35439      6.07523     10.89244        -0.001432     -0.001597      0.000939
      8.10846      6.36112     13.39621         0.000365     -0.001045     -0.000285
      1.42687      8.01122      1.77550        -0.000266      0.000396      0.001336
      3.67781      2.79935      6.61444        -0.000052      0.000257     -0.001949
      4.53573     15.97438     14.33612        -0.000248      0.000172     -0.000273
      7.20019      9.11479     14.37537         0.000799      0.000733      0.001877
      7.28454     11.19121      8.71234        -0.002964     -0.001619      0.000711
      4.41980     12.53251      9.42582         0.000050     -0.001969     -0.001317
      3.48400      8.11287     14.18768        -0.000279     -0.000090      0.001703
      3.79417      9.75951     10.96078         0.001183      0.000313     -0.002018
      2.15179     10.81794      2.72976        -0.000106      0.001276      0.000453
      7.76104     15.12332     13.60108         0.000770     -0.000377      0.001552
      7.05403      9.52096      3.95009         0.000822      0.000193     -0.001062
      6.24594     11.67095     11.55047        -0.000471     -0.000577     -0.001040
      6.60359      8.96894     10.67101        -0.001584      0.001445     -0.001320
      6.47576      7.88890      7.47719         0.000831     -0.000606     -0.000803
      7.73596     14.41122     10.49350         0.000061      0.000708      0.000008
      7.17127     12.41297      5.98121        -0.000587      0.000405     -0.001142
      5.11921     10.10371     13.22734         0.000104     -0.000048     -0.000214
      5.64082      6.67618     14.01611        -0.000448      0.000113      0.000115
      6.13848     10.08173      6.21989        -0.000204     -0.000131     -0.000133
      3.32927      9.46030      0.53766         0.000220      0.000287      0.000130
      8.75036      8.45067     12.13213         0.000053     -0.000086      0.000416
      6.64862     13.73591      8.26225        -0.000436     -0.000692     -0.000925
      4.78549      7.08407      9.58410        -0.000452      0.000271     -0.000468
      8.93165     11.98262     11.08833         0.000020     -0.000095      0.000109
      9.78942     13.59180     14.56568        -0.000070     -0.000166      0.000528
      2.58486      3.96241      9.07426        -0.000111      0.000609     -0.000767
      2.80293     11.91694      7.04833        -0.000130      0.000374     -0.000133
      5.65032     14.19500     12.28875        -0.000264      0.000467      0.000264
      1.10508      3.16089      4.65766        -0.000694      0.001401     -0.001045
      3.96821      6.91125      3.79851         0.000108      0.000122     -0.000043
      5.90059      5.03172      4.28108         0.000490     -0.001534      0.000468
      3.55873      4.12850      3.13651         0.001270     -0.000534      0.000130
      1.45218      6.12464      4.45547         0.000504      0.000249      0.000819
      1.06158      4.38286      2.10391        -0.000266      0.000528      0.001678
      5.93214      2.62937      2.22247        -0.001132      0.000429      0.000667
      6.32362     11.17010      2.46741         0.000306     -0.000029     -0.000001
      6.42359      1.04482      0.11338         0.000904     -0.000213      0.001040
      3.57084      5.15332      5.95480        -0.001330     -0.002626     -0.000840
      2.23216      1.68411      2.76942         0.000756     -0.001565      0.000694
      2.97237      5.99450      1.13211        -0.000601      0.001617      0.000449
      6.41701      7.41769      2.78765         0.000847      0.001092     -0.000379
      4.90564      2.35768      4.73587         0.000675     -0.001572     -0.000700
      8.61186      8.61407      8.57985         0.000944     -0.000362     -0.000349
      5.47068     10.63704      9.83609        -0.000675     -0.000589     -0.001442
      7.68777      4.88109     11.74348        -0.000137     -0.000892      0.000076
      2.40901      9.05625      4.09121         0.000139     -0.000719      0.000023
      6.11174      4.53278      0.13448         0.000656     -0.000771     -0.000064
      7.03113      5.79438      6.89501         0.000096     -0.000272      0.001088
 -----------------------------------------------------------------------------------
    total drift:                                0.002755      0.003499     -0.002889
```

### From the stresses to their changes

With a finite basis, VASP's normal stresses carry an offset, which its energies don't, and which falls as one over the volume. It can be read from any strain that changes the volume, provided that both its cells settled and stayed in the same state. Between the two signs, Simpson's rule gives the work per volume as (σ₊ + 4σ₀ + σ₋)·ε/3, and the excess of that over the rise in energy per volume, divided by the change in relative volume, is the offset.

| strain | work (MPa) | rise in energy (MPa) | change in relative volume | offset (GPa) |
| --- | --- | --- | --- | --- |
| 4 | 7.30 | -1.18 | 0.040 | 0.212 |
| 5 | 7.59 | -0.72 | 0.040 | 0.208 |
| 6 | 8.29 | -0.06 | 0.040 | 0.209 |

Their median, 0.209 GPa, times the unstrained volume over the cell's own, is taken off every normal stress from here on. The values span 0.004 GPa. That leaves the unstrained cell with a stress of -0.014 -0.015 0.001 0.000 -0.003 0.001 GPa.

Strain 1. Less the offset, the relaxed stress is -0.036 -0.101 -0.045 0.287 -0.019 -0.006 GPa, and the opposite strain's -0.010 0.050 -0.050 -0.231 0.041 -0.004. Half their difference is -0.013 -0.075 0.002 0.259 -0.030 -0.001 GPa. From the first points, with the atoms clamped, it is -0.086 -0.097 -0.054 0.850 -0.036 -0.012 GPa. The atoms relaxed away from where the strain put them. Taking the sign whose positions were kept, the root mean square and the largest shift of each element are, in mÅ: K 50.5 and 74.9; Rb 69.5 and 89.4; Tl 74.5 and 128.8; Hg 38.0 and 69.1; Au 43.9 and 64.5; F 62.5 and 129.3.

Strain 2. Less the offset, the relaxed stress is -0.055 -0.006 -0.137 -0.024 0.320 -0.019 GPa, and the opposite strain's 0.000 -0.049 0.102 0.021 -0.316 0.021. Half their difference is -0.028 0.022 -0.119 -0.023 0.318 -0.020 GPa. From the first points, with the atoms clamped, it is 0.066 -0.029 -0.051 -0.034 0.826 -0.061 GPa. The atoms relaxed away from where the strain put them. Taking half the difference between the two signs, the root mean square and the largest shift of each element are, in mÅ: K 48.3 and 60.3; Rb 53.8 and 82.6; Tl 33.0 and 61.9; Hg 36.8 and 53.3; Au 39.3 and 62.2; F 53.6 and 112.1.

Strain 3. Less the offset, the relaxed stress is -0.121 -0.048 -0.044 -0.017 -0.018 0.346 GPa, and the opposite strain's 0.102 0.030 0.015 -0.003 0.020 -0.310. Half their difference is -0.111 -0.039 -0.029 -0.007 -0.019 0.328 GPa. From the first points, with the atoms clamped, it is -0.007 -0.054 -0.048 -0.012 -0.063 0.835 GPa. The atoms relaxed away from where the strain put them. Taking half the difference between the two signs, the root mean square and the largest shift of each element are, in mÅ: K 32.2 and 43.4; Rb 28.1 and 40.1; Tl 36.3 and 56.4; Hg 39.2 and 58.2; Au 47.4 and 82.7; F 40.3 and 73.8.

Strain 4. Less the offset, the relaxed stress is 0.869 0.433 0.385 -0.003 0.002 -0.070 GPa, and the opposite strain's -0.969 -0.493 -0.404 0.028 0.030 0.086. Half their difference is 0.919 0.463 0.395 -0.015 -0.014 -0.078 GPa. From the first points, with the atoms clamped, it is 2.136 1.024 1.012 -0.063 0.039 -0.001 GPa. The atoms relaxed away from where the strain put them. Taking the sign whose positions were kept, the root mean square and the largest shift of each element are, in mÅ: K 48.9 and 68.9; Rb 43.1 and 77.3; Tl 70.1 and 121.2; Hg 69.9 and 100.9; Au 75.7 and 104.9; F 65.4 and 155.2.

Strain 5. Less the offset, the relaxed stress is 0.453 1.049 0.398 -0.063 0.017 -0.018 GPa, and the opposite strain's -0.483 -1.103 -0.453 0.065 -0.021 0.042. Half their difference is 0.468 1.076 0.425 -0.064 0.019 -0.030 GPa. From the first points, with the atoms clamped, it is 0.991 2.111 0.972 -0.069 -0.024 -0.032 GPa. The atoms relaxed away from where the strain put them. Taking half the difference between the two signs, the root mean square and the largest shift of each element are, in mÅ: K 34.6 and 50.9; Rb 35.9 and 52.4; Tl 57.7 and 102.9; Hg 43.1 and 72.6; Au 39.3 and 44.9; F 52.1 and 156.6.

Strain 6. Less the offset, the relaxed stress is 0.405 0.395 0.782 -0.005 -0.064 -0.034 GPa, and the opposite strain's -0.426 -0.455 -0.794 0.020 0.088 0.014. Half their difference is 0.415 0.425 0.788 -0.012 -0.076 -0.024 GPa. From the first points, with the atoms clamped, it is 0.982 0.973 2.160 -0.041 -0.040 -0.029 GPa. The atoms relaxed away from where the strain put them. Taking the sign whose positions were kept, the root mean square and the largest shift of each element are, in mÅ: K 75.0 and 141.8; Rb 76.1 and 108.6; Tl 102.6 and 152.0; Hg 61.2 and 123.6; Au 54.8 and 80.2; F 97.3 and 251.5.

### Checks

The energies give a second estimate of each strain's stiffness, ε·Cε/|ε|², which owes nothing to the stresses. It can be much noisier, since the number of plane waves changes in steps with the cell, and so is only a check against gross errors. The sag is the work done on a cell, by the trapezoid rule, less its rise in energy, as a mean over the two signs. It is near zero if the response is linear, and large if the atoms or electrons fell into another state.

| strain | stiffness from the stresses (GPa) | from the energies (GPa) | mean sag (meV/atom) | largest shift of an atom (mÅ) | largest stress that the fit misses (GPa) |
| --- | --- | --- | --- | --- | --- |
| 1 | 8.6 | 9.2 | -0.029 | 129.3 | 0.006 |
| 2 | 10.6 | 10.6 | -0.001 | 124.9 | 0.004 |
| 3 | 10.9 | 11.0 | -0.003 | 92.8 | 0.003 |
| 4 | 46.0 | 47.0 | -0.024 | 155.2 | 0.010 |
| 5 | 53.8 | 54.8 | -0.023 | 198.2 | 0.009 |
| 6 | 39.4 | 39.1 | 0.008 | 251.5 | 0.010 |

To test the strain's size, strain 3 was repeated at half of it.

For ε₆ = 1.5%, the points were:

```
point 1
DAV:  19    -0.136255865106E+04   -0.31419E-05   -0.22104E-05 37005   0.164E-02
   1 F= -.13625587E+04 E0= -.13625587E+04  d E =0.000000E+00
  in kB      -1.72824    -1.52436    -1.73813    -4.22232     0.05463     0.35130
  largest force 107.1 meV/Å
point 2
DAV:  15    -0.136257212190E+04    0.16696E-05   -0.65932E-06 25605   0.111E-02
   1 F= -.13625721E+04 E0= -.13625721E+04  d E =0.000000E+00
  in kB      -1.30296    -1.51968    -1.71369    -1.72304     0.09599     0.06191
  largest force 16.2 meV/Å
point 3
DAV:  10    -0.136257223114E+04    0.27775E-05   -0.64774E-06 26235   0.124E-02
   1 F= -.13625722E+04 E0= -.13625722E+04  d E =0.000000E+00
  in kB      -1.49185    -1.99546    -1.95147    -1.70100     0.04126     0.18792
  largest force 10.1 meV/Å
point 4
DAV:   9    -0.136257260844E+04   -0.14071E-05   -0.31030E-05 40845   0.270E-02
   1 F= -.13625726E+04 E0= -.13625726E+04  d E =0.000000E+00
  in kB      -1.47772    -1.89190    -1.90900    -1.75355     0.07764     0.14877
  largest force 24.9 meV/Å
point 5
DAV:  17    -0.136254526532E+04   -0.16711E-06   -0.98916E-06 26220   0.124E-02
   1 F= -.13625453E+04 E0= -.13625453E+04  d E =0.000000E+00
  in kB      -2.02664    -1.62871    -2.29678    -2.32918     0.36883    -0.26344
  largest force 90.0 meV/Å
point 6
DAV:  30    -0.136257262773E+04   -0.78617E-06   -0.97689E-06 34815   0.131E-02
   1 F= -.13625726E+04 E0= -.13625726E+04  d E =0.000000E+00
  in kB      -1.40227    -1.80869    -1.81618    -1.75088     0.08981     0.14052
  largest force 8.0 meV/Å
point 7
DAV:  14    -0.136257258065E+04   -0.75321E-07   -0.85592E-07 19380   0.570E-03
   1 F= -.13625726E+04 E0= -.13625726E+04  d E =0.000000E+00
  in kB      -1.47702    -1.81212    -1.99834    -1.67640     0.11950     0.10281
  largest force 16.0 meV/Å
point 8
DAV:  14    -0.136257263822E+04   -0.39319E-07   -0.57302E-07 19365   0.494E-03
   1 F= -.13625726E+04 E0= -.13625726E+04  d E =0.000000E+00
  in kB      -1.40833    -1.81510    -1.94361    -1.71051     0.10765     0.13082
  largest force 5.1 meV/Å
point 9
DAV:  14    -0.136257271217E+04   -0.48123E-07   -0.47301E-07 19380   0.453E-03
   1 F= -.13625727E+04 E0= -.13625727E+04  d E =0.000000E+00
  in kB      -1.40405    -1.76794    -1.86171    -1.73477     0.08916     0.11970
  largest force 6.4 meV/Å
point 10
DAV:  17    -0.136257263793E+04   -0.30889E-06   -0.37603E-06 26130   0.874E-03
   1 F= -.13625726E+04 E0= -.13625726E+04  d E =0.000000E+00
  in kB      -1.40631    -1.81514    -1.94258    -1.71161     0.10714     0.13162
  largest force 5.1 meV/Å
point 11
DAV:  14    -0.136257262570E+04   -0.45053E-07   -0.45795E-07 19380   0.458E-03
   1 F= -.13625726E+04 E0= -.13625726E+04  d E =0.000000E+00
  in kB      -1.42639    -1.74773    -1.90674    -1.70225     0.09018     0.09580
  largest force 13.4 meV/Å
point 12
DAV:  14    -0.136257273834E+04    0.42128E-07   -0.30657E-07 19260   0.426E-03
   1 F= -.13625727E+04 E0= -.13625727E+04  d E =0.000000E+00
  in kB      -1.37740    -1.75518    -1.85997    -1.70646     0.08630     0.11716
  largest force 4.1 meV/Å
point 13
DAV:  14    -0.136257273844E+04   -0.69995E-08   -0.28425E-08 17670   0.927E-04
   1 F= -.13625727E+04 E0= -.13625727E+04  d E =0.000000E+00
  in kB      -1.38181    -1.75982    -1.86430    -1.70766     0.08650     0.11706
  largest force 1.5 meV/Å
```

For ε₆ = −1.5%, the points were:

```
point 1
DAV:  17    -0.136255890749E+04    0.31252E-05   -0.72108E-06 33450   0.120E-02
   1 F= -.13625589E+04 E0= -.13625589E+04  d E =0.000000E+00
  in kB      -1.75256    -2.00362    -2.18509     4.14576    -0.06298    -0.29325
  largest force 91.9 meV/Å
point 2
DAV:  25    -0.136257261382E+04   -0.97216E-06   -0.70760E-06 32820   0.108E-02
   1 F= -.13625726E+04 E0= -.13625726E+04  d E =0.000000E+00
  in kB      -2.48122    -2.28999    -2.42069     1.66331    -0.10636    -0.04405
  largest force 16.2 meV/Å
point 3
DAV:  13    -0.136257279807E+04    0.16989E-05   -0.86659E-06 26055   0.180E-02
   1 F= -.13625728E+04 E0= -.13625728E+04  d E =0.000000E+00
  in kB      -2.57409    -2.14924    -2.33576     1.70388    -0.02312    -0.10825
  largest force 13.3 meV/Å
point 4
DAV:  10    -0.136257207573E+04    0.17921E-05   -0.12181E-05 32880   0.135E-02
   1 F= -.13625721E+04 E0= -.13625721E+04  d E =0.000000E+00
  in kB      -2.75726    -2.31197    -2.36314     1.62507     0.03756    -0.11918
  largest force 52.1 meV/Å
point 5
DAV:  10    -0.136257285897E+04    0.94208E-06   -0.48321E-06 26700   0.934E-03
   1 F= -.13625729E+04 E0= -.13625729E+04  d E =0.000000E+00
  in kB      -2.60685    -2.20711    -2.33785     1.65335    -0.02475    -0.09467
  largest force 26.8 meV/Å
point 6
DAV:  14    -0.136257265143E+04    0.18215E-05   -0.16875E-06 19245   0.123E-02
   1 F= -.13625727E+04 E0= -.13625727E+04  d E =0.000000E+00
  in kB      -2.48107    -2.10968    -2.17136     1.59114    -0.02017    -0.09904
  largest force 17.7 meV/Å
point 7
DAV:  14    -0.136257285920E+04    0.24811E-07   -0.66513E-07 18720   0.466E-03
   1 F= -.13625729E+04 E0= -.13625729E+04  d E =0.000000E+00
  in kB      -2.50536    -2.10804    -2.22118     1.65783    -0.02567    -0.11017
  largest force 19.4 meV/Å
point 8
DAV:  14    -0.136257292602E+04   -0.28798E-07   -0.28142E-07 17670   0.334E-03
   1 F= -.13625729E+04 E0= -.13625729E+04  d E =0.000000E+00
  in kB      -2.47412    -2.10466    -2.20501     1.64219    -0.04026    -0.11370
  largest force 12.6 meV/Å
point 9
DAV:  14    -0.136257293113E+04   -0.22541E-07   -0.24130E-07 17700   0.311E-03
   1 F= -.13625729E+04 E0= -.13625729E+04  d E =0.000000E+00
  in kB      -2.51771    -2.13613    -2.19114     1.62271    -0.03197    -0.10926
  largest force 13.5 meV/Å
point 10
DAV:  14    -0.136257296653E+04   -0.29904E-07   -0.34603E-07 18075   0.353E-03
   1 F= -.13625730E+04 E0= -.13625730E+04  d E =0.000000E+00
  in kB      -2.49651    -2.14223    -2.19491     1.63416    -0.04405    -0.11596
  largest force 10.9 meV/Å
point 11
DAV:  14    -0.136257298687E+04   -0.24636E-07   -0.27855E-07 17835   0.340E-03
   1 F= -.13625730E+04 E0= -.13625730E+04  d E =0.000000E+00
  in kB      -2.47919    -2.10610    -2.20499     1.63410    -0.02812    -0.10127
  largest force 8.2 meV/Å
point 12
DAV:  14    -0.136257301373E+04   -0.40120E-07   -0.44074E-07 17850   0.421E-03
   1 F= -.13625730E+04 E0= -.13625730E+04  d E =0.000000E+00
  in kB      -2.47832    -2.13339    -2.19051     1.64091    -0.04940    -0.11565
  largest force 9.8 meV/Å
point 13
DAV:  14    -0.136257298759E+04    0.37116E-06   -0.11394E-05 34980   0.191E-02
   1 F= -.13625730E+04 E0= -.13625730E+04  d E =0.000000E+00
  in kB      -2.48346    -2.10800    -2.21123     1.63336    -0.02660    -0.10065
  largest force 8.0 meV/Å
point 14
DAV:  15    -0.136257305969E+04   -0.54628E-06   -0.15194E-05 30255   0.125E-02
   1 F= -.13625731E+04 E0= -.13625731E+04  d E =0.000000E+00
  in kB      -2.52636    -2.24191    -2.26531     1.58437    -0.06160    -0.03722
  largest force 20.2 meV/Å
point 15
DAV:  14    -0.136257295365E+04    0.41211E-07   -0.30897E-07 19260   0.294E-03
   1 F= -.13625730E+04 E0= -.13625730E+04  d E =0.000000E+00
  in kB      -2.47986    -2.19140    -2.24940     1.61330    -0.06829    -0.06430
  largest force 7.0 meV/Å
point 16
DAV:  14    -0.136257293044E+04   -0.27228E-06   -0.30741E-06 20535   0.978E-03
   1 F= -.13625729E+04 E0= -.13625729E+04  d E =0.000000E+00
  in kB      -2.44558    -2.07700    -2.21497     1.65867    -0.03375    -0.11653
  largest force 9.6 meV/Å
point 17
DAV:  14    -0.136257300451E+04   -0.28827E-07   -0.46228E-07 18735   0.441E-03
   1 F= -.13625730E+04 E0= -.13625730E+04  d E =0.000000E+00
  in kB      -2.45152    -2.11127    -2.19438     1.63260    -0.03767    -0.09606
  largest force 11.5 meV/Å
point 18
DAV:  15    -0.136257295299E+04    0.23174E-05   -0.30529E-05 48945   0.253E-02
   1 F= -.13625730E+04 E0= -.13625730E+04  d E =0.000000E+00
  in kB      -2.50295    -2.20801    -2.25903     1.61434    -0.06524    -0.06255
  largest force 7.3 meV/Å
point 19
DAV:  14    -0.136257301454E+04   -0.14344E-06   -0.10835E-06 19380   0.659E-03
   1 F= -.13625730E+04 E0= -.13625730E+04  d E =0.000000E+00
  in kB      -2.39727    -2.08361    -2.13292     1.62061    -0.03320    -0.07228
  largest force 15.8 meV/Å
point 20
DAV:  14    -0.136257305624E+04   -0.79759E-07   -0.67650E-07 19365   0.531E-03
   1 F= -.13625731E+04 E0= -.13625731E+04  d E =0.000000E+00
  in kB      -2.47292    -2.12484    -2.18294     1.62158    -0.05681    -0.07503
  largest force 10.4 meV/Å
point 21
DAV:  22    -0.136257299922E+04    0.19022E-05   -0.59248E-06 30870   0.238E-02
   1 F= -.13625730E+04 E0= -.13625730E+04  d E =0.000000E+00
  in kB      -2.50865    -2.21919    -2.28365     1.60167    -0.06290    -0.05695
  largest force 14.2 meV/Å
point 22
DAV:  14    -0.136257288963E+04   -0.63053E-07   -0.63884E-07 19380   0.481E-03
   1 F= -.13625729E+04 E0= -.13625729E+04  d E =0.000000E+00
  in kB      -2.47696    -2.11471    -2.28571     1.62822    -0.00724    -0.07024
  largest force 16.6 meV/Å
point 23
DAV:  14    -0.136257302781E+04   -0.32567E-07   -0.31912E-07 19290   0.342E-03
   1 F= -.13625730E+04 E0= -.13625730E+04  d E =0.000000E+00
  in kB      -2.50515    -2.12931    -2.27137     1.63247    -0.03716    -0.08124
  largest force 6.9 meV/Å
point 24
DAV:  14    -0.136257302802E+04   -0.65193E-08   -0.22606E-08 17670   0.850E-04
   1 F= -.13625730E+04 E0= -.13625730E+04  d E =0.000000E+00
  in kB      -2.52064    -2.14536    -2.28819     1.63357    -0.03690    -0.08107
  largest force 7.7 meV/Å
```

Less the offset, the relaxed stress is -0.070 -0.033 -0.022 -0.009 -0.012 0.171 GPa, and the opposite strain's 0.043 0.006 0.020 0.004 0.008 -0.163. Half their difference is -0.057 -0.019 -0.021 -0.006 -0.010 0.167 GPa. Doubled, that is -0.114 -0.039 -0.042 -0.012 -0.020 0.334 GPa, against the whole strain's -0.111 -0.039 -0.029 -0.007 -0.019 0.328. The difference has a part of 0.0050 GPa that is common to the three normal stresses, and at most 0.0080 GPa besides. The first is read as noise in the pressure, which any strain would have, and over a normal strain of 2% it is 0.25 GPa in a constant. The second holds noise as well as any curvature, and over the whole strain's smallest component, 3%, it is 0.27 GPa.

### The tensor

A least-squares fit of a tensor with the crystal's symmetry to all these stresses has 15 to spare. It leaves at most 0.52 GPa unexplained in a constant, and a standard deviation of 0.30 GPa. With the atoms relaxed it is, in GPa:

```
    46.0     23.3     20.3     -0.5     -0.9     -3.8
    23.3     53.8     21.3     -2.7      0.8     -1.4
    20.3     21.3     39.4     -0.1     -3.9     -1.0
    -0.5     -2.7     -0.1      8.6     -0.9     -0.1
    -0.9      0.8     -3.9     -0.9     10.6     -0.6
    -3.8     -1.4     -1.0     -0.1     -0.6     10.9
```

With the atoms clamped it is:

```
   106.8     50.4     49.9     -2.9      2.1     -0.2
    50.4    105.6     48.6     -3.3     -1.0     -1.7
    49.9     48.6    108.0     -1.9     -1.8     -1.6
    -2.9     -3.3     -1.9     28.3     -1.2     -0.4
     2.1     -1.0     -1.8     -1.2     27.5     -2.1
    -0.2     -1.7     -1.6     -0.4     -2.1     27.8
```

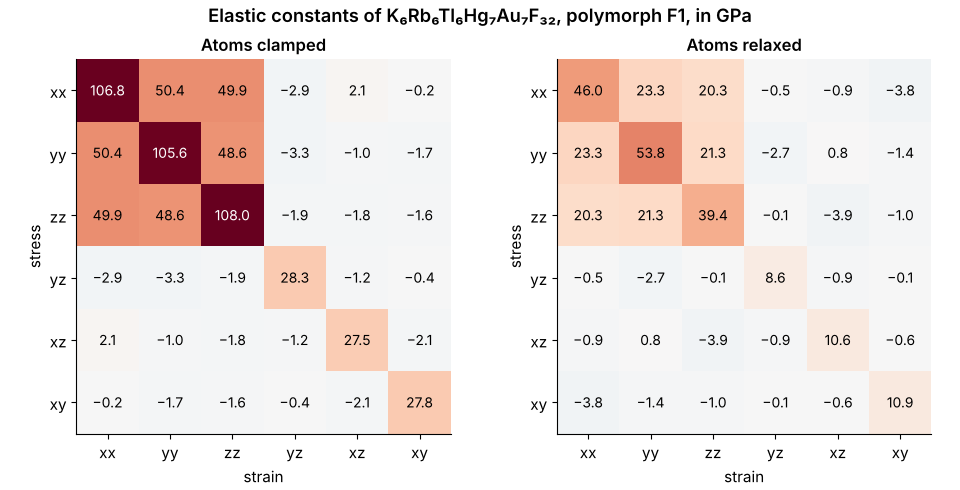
The elastic constants of polymorph F1 in GPa, with the atoms carried along by the strain (left) and after they relax (right). The atoms' own relaxation lowers the six diagonal constants by 49 to 70%.

The error bar of a constant is taken as the root of the summed squares of the fit's scatter and the change with the size of the strain, which is √(0.30² + 0.27²) = 0.40 GPa. A constant with an index of 1, 2 or 3 also has the noise in the pressure, which makes √(0.40² + 0.25²) = 0.48 GPa. It covers those alone, as far as the runs here test them. It leaves out the k-mesh, which wasn't tested, the cutoff, the Fourier grids, the limit on forces, the stress left in the unstrained cell, the functional's error and the effect of temperature.

A crystal is mechanically stable if every strain costs energy, which needs all six eigenvalues to be positive in Kelvin's form, where each shear's row and column is multiplied by √2. They are 16.1, 17.1, 19.4, 26.4, 29.5 and 90.9 GPa. It is mechanically stable, since the tensor's least eigenvalue is 16.1 GPa, for a strain in the proportions ε₁ = −0.06, ε₃ = 0.14, ε₄ = 1, ε₅ = 0.57, ε₆ = 0.16. This tests uniform strains only. The atoms relax within each strained cell's own size and symmetry, so an unstable vibration need not show.

In 6 of the 15 cells the relaxation stopped above the limit on forces, at up to 18 meV/Å.

In 3 of the strained cells the time ran out before the last geometry could be calculated again, so their stresses may be less settled than the others'. The largest shift of an atom leaves them out.

### A polycrystal's moduli

The compliance is the tensor's inverse. In 1/TPa it is:

```
   32.13    -9.22   -11.36    -1.01    -0.48     8.79
   -9.22    27.17   -10.54     7.18    -6.13    -1.05
  -11.36   -10.54    38.26    -2.02    13.81    -0.79
   -1.01     7.18    -2.02   118.87     8.60     2.38
   -0.48    -6.13    13.81     8.60   100.95     6.42
    8.79    -1.05    -0.79     2.38     6.42    94.66
```

Voigt's bound gives every grain the same strain. With A = C₁₁ + C₂₂ + C₃₃ = 139.2, B = C₁₂ + C₁₃ + C₂₃ = 64.8 and D = C₄₄ + C₅₅ + C₆₆ = 30.2 GPa, the bulk modulus is (A + 2B)/9 = 29.9 GPa and the shear modulus (A − B + 3D)/15 = 11.0 GPa. Reuss's bound gives every grain the same stress. The same sums of the compliance are A′ = 97.56, B′ = -31.12 and D′ = 314.48 per TPa, so the bulk modulus is 1/(A′ + 2B′) = 28.3 GPa and the shear modulus 15/(4A′ − 4B′ + 3D′) = 10.3 GPa.

Hill's means of the two bounds are K = 29.1 GPa and G = 10.6 GPa. Young's modulus is then 9KG/(3K + G) = 28.5 GPa, and Poisson's ratio (3K − 2G)/(6K + 2G) = 0.337. The universal index of anisotropy comes from the ratios of the bounds, as 5 × 10.993/10.287 + 29.858/28.313 − 6 = 0.40, where an isotropic solid has 0.

Pugh's ratio K/G is 2.73. The larger it is, the more easily the crystal shears for its resistance to compression.

### How it depends on direction

Written with four indices, C_ijkl is the entry of Voigt's matrix, and S_ijkl is that of the compliance above, halved for each of its two pairs of indices that is a shear. Along a unit vector n, Young's modulus is 1/(S_ijkl n_i n_j n_k n_l), and the linear compressibility, by which a pressure shortens that direction, is S_ijkk n_i n_j. The shear modulus and Poisson's ratio also depend on a second direction at right angles, so the table has their ranges. The squares of the three sound speeds are the eigenvalues of C_ijkl n_j n_l over the density. The directions are those of the conventional cell.

| direction | Young's modulus (GPa) | linear compressibility (1/TPa) | shear modulus (GPa) | Poisson's ratio | sound speeds (km/s) |
| --- | --- | --- | --- | --- | --- |
| [1 0 0] | 31.1 | 11.55 | 9.5 to 11.0 | 0.28 to 0.36 | 1.15, 1.23, 2.50 |
| [0 1 0] | 36.8 | 7.98 | 8.3 to 10.3 | 0.23 to 0.47 | 1.06, 1.19, 2.69 |
| [0 0 1] | 22.7 | 18.10 | 8.5 to 10.5 | 0.24 to 0.35 | 1.08, 1.20, 2.22 |
| [1 1 0] | 28.9 | 12.02 | 8.3 to 11.6 | 0.26 to 0.39 | 1.06, 1.25, 2.48 |
| [1 −1 0] | 33.0 | 5.44 | 9.1 to 13.9 | 0.31 to 0.51 | 1.13, 1.37, 2.69 |
| [1 0 1] | 20.5 | 19.33 | 8.9 to 11.5 | 0.28 to 0.32 | 1.11, 1.26, 2.13 |
| [1 0 −1] | 29.8 | 14.34 | 8.8 to 9.0 | 0.24 to 0.33 | 1.10, 1.12, 2.41 |
| [0 1 1] | 22.2 | 15.29 | 9.0 to 12.0 | 0.23 to 0.43 | 1.10, 1.30, 2.29 |
| [0 1 −1] | 23.3 | 14.32 | 8.9 to 13.3 | 0.28 to 0.39 | 1.12, 1.36, 2.30 |
| [1 1 1] | 21.5 | 17.18 | 9.8 to 10.4 | 0.25 to 0.38 | 1.16, 1.20, 2.23 |
| [1 1 −1] | 27.5 | 12.52 | 8.8 to 12.0 | 0.22 to 0.44 | 1.09, 1.32, 2.40 |
| [1 −1 1] | 22.7 | 15.11 | 9.0 to 13.0 | 0.29 to 0.37 | 1.13, 1.32, 2.30 |
| [1 −1 −1] | 23.9 | 12.33 | 9.1 to 13.3 | 0.25 to 0.46 | 1.12, 1.37, 2.37 |

Over all directions, given as Cartesian unit vectors, Young's modulus runs from 20.4 GPa along (0.50, 0.39, 0.78) to 38.4 GPa along (0.01, 0.99, -0.15), and the linear compressibility runs from 5.43 per TPa along (-0.49, 0.87, 0.00) to 19.33 per TPa along (0.50, 0.29, 0.81). The shear modulus runs from 8.2 to 14.8 GPa, and Poisson's ratio from 0.19 to 0.56.

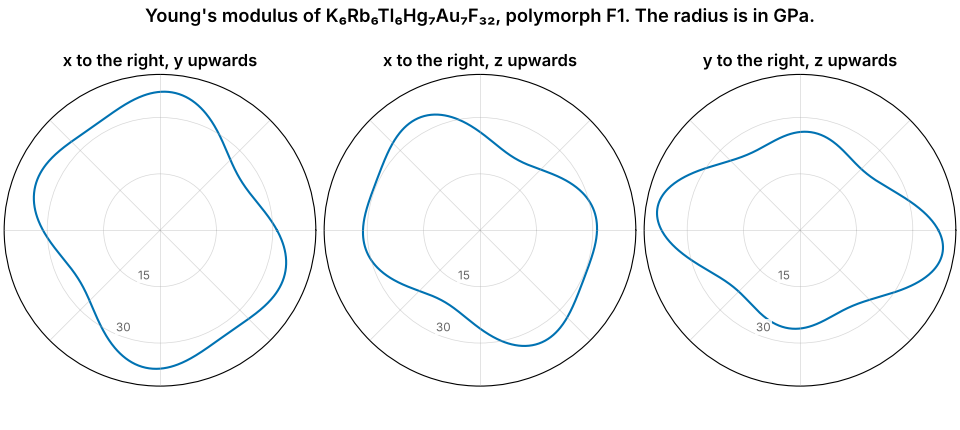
Young's modulus of polymorph F1 along each direction in the three Cartesian planes. An isotropic solid would give three equal circles. Over all directions, in these planes or not, it runs from 20.4 to 38.4 GPa.

### Sound and the Debye temperature

With the standard atomic masses, the cell's 5364.54 u in 1200.76 Å³ make a density ρ of 7.419 g/cm³. In a polycrystal the longitudinal speed is √((K + 4G/3)/ρ) = 2.415 km/s and the transverse √(G/ρ) = 1.198 km/s. With these as v_l and v_t, Debye's mean speed is v = [(2/v_t³ + 1/v_l³)/3]^(−1/3) = 1.344 km/s. Averaging the single crystal's own 1/v³ over directions gives 1.334 km/s instead. With 64 atoms in the cell, Debye's wave number is k_D = (6π² N/V)^(1/3) = 1.4669 per Å, and the Debye temperature is ħ k_D v/k_B = 151 K. It governs the lattice's heat capacity at low temperatures, and ignores the optical branches.

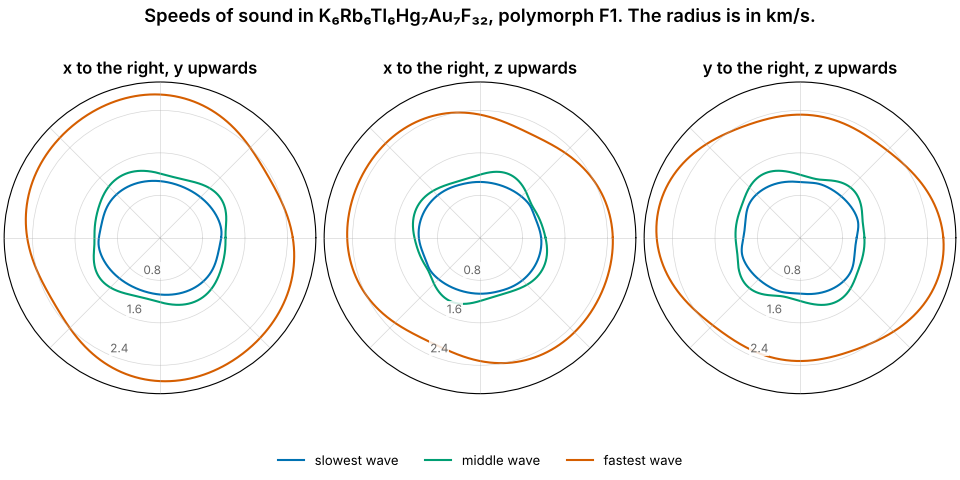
The phase speeds of the three sound waves of polymorph F1 along each direction in the three Cartesian planes. In these planes the slowest falls to 1.05 km/s, and the fastest reaches 2.72 km/s.

For error bars, the working above was repeated on 1,000 tensors. In each, every independent constant was shifted by a Gaussian draw with a standard deviation of 0.40 GPa. The noise in the pressure, 0.25 GPa, was drawn once for all the constants whose indices are both at most 3, and separately for each that has one such index. Half the range that holds the middle 68% of the results gives K = 29.1 ± 0.3 GPa, G = 10.6 ± 0.2 GPa, a Young's modulus of 28.5 ± 0.4 GPa, a Poisson's ratio of 0.337 ± 0.003, a longitudinal speed of 2.42 ± 0.01 km/s, a transverse speed of 1.20 ± 0.01 km/s and a Debye temperature of 151 ± 1 K. These leave out the uncertainty of Hill's mean itself, which the bounds put within ±0.8 GPa for K and ±0.4 GPa for G.

### Films

A film that is held to a substrate has an equal strain e in its plane and no stress on its faces. Its energy per volume is M e², where M is the plane's biaxial modulus, and its strain along the normal is proportional to e. The tensor gives these for the low-index planes:

| plane | biaxial modulus (GPa) | normal strain over e | energy at a misfit of 2% (meV/atom) |
| --- | --- | --- | --- |
| (1 0 0) | 46.0 | -0.93 | 2.2 |
| (0 1 0) | 43.6 | -0.84 | 2.0 |
| (0 0 1) | 50.0 | -1.09 | 2.3 |
| (1 1 0) | 40.9 | -1.10 | 1.9 |
| (1 0 1) | 49.3 | -0.93 | 2.3 |
| (1 0 −1) | 46.1 | -0.93 | 2.2 |
| (1 −1 0) | 40.9 | -0.87 | 1.9 |
| (0 1 1) | 39.5 | -1.01 | 1.8 |
| (0 1 −1) | 38.9 | -1.07 | 1.8 |
| (1 1 1) | 43.1 | -1.12 | 2.0 |
| (1 1 −1) | 42.1 | -1.06 | 2.0 |
| (1 −1 1) | 43.9 | -0.88 | 2.1 |
| (1 −1 −1) | 38.3 | -0.96 | 1.8 |

### How far to trust it

These are the constants of a perfect crystal at 0 K without vibrations. Warming usually softens a crystal, and pores soften a polycrystal much more. No error bar here covers the functional's own error.

## Vibrations at the zone centre, in DFT: polymorph F1 of K6Rb6Tl6Hg7Au7F32

Polymorph F1 of K6Rb6Tl6Hg7Au7F32 has several orderings, and each that is calculated stands for those nearest to it. At 300 K, ordering F1-27 (P1) stands for 94% of the polymorph. Orderings that stand for the other 6% weren't taken further.

### The relaxed cell

Frequencies are curvatures of the energy at its minimum, and a low one moves a lot with a small error in the structure. So the cell and the atoms were relaxed again with the settings that give the forces: r²SCAN+rVV10 in our DFT code, with projector-augmented waves up to 500 eV and a mesh of 5×4×3 k-points through Γ. All the runs here are without spin polarisation or spin–orbit coupling, so what follows holds for the unpolarised crystal only. Our DFT code's steps follow, between which the energy can also shift slightly as the basis follows the cell. The aim was forces under 0.004 eV/Å and stresses under 0.01 GPa.

| Step | Energy above the lowest (meV/atom) | Largest force component (eV/Å) | Pressure (GPa) |
| --- | --- | --- | --- |
| 1 | 0.171 | 0.0479 | -0.188 |
| 2 | 0.036 | 0.0419 | 0.005 |
| 3 | 0.011 | 0.0360 | -0.007 |
| 4 | 0.004 | 0.0149 | -0.003 |
| 5 | 0.001 | 0.0051 | 0.002 |
| 6 | 0.000 | 0.0010 | 0.000 |

The volume went from 18.797 to 18.723 Å³ per atom. The total energy at rest is -4882.3467 eV per atom, which compares only with runs of the same build and settings. The space group is P1 and the point group 1. The primitive cell that it returned, averaged over that symmetry, has these vectors, as rows in Å. They fix the Cartesian axes x, y and z of every tensor below:

```
 6.9001   0.0033  -0.0016
 0.8894  11.1643  -0.0014
 2.9080   5.2398  15.5540
```

| Atom | Fractional coordinates in the primitive cell |
| --- | --- |
| K1 | 0.31503 0.49770 0.86740 |
| K2 | 0.41549 0.16255 0.92269 |
| K3 | 0.62475 0.71354 0.40776 |
| K4 | 0.35595 0.82594 0.03862 |
| K5 | 0.88938 0.38056 0.79530 |
| K6 | 0.61054 0.98745 0.54268 |
| Rb1 | 0.40031 0.33802 0.63010 |
| Rb2 | 0.89747 0.72842 0.72758 |
| Rb3 | 0.91690 0.76183 0.95816 |
| Rb4 | 0.10221 0.08070 0.59269 |
| Rb5 | 0.09932 0.85313 0.46399 |
| Rb6 | 0.36851 0.89060 0.80856 |
| Tl1 | 0.95332 0.50926 0.55771 |
| Tl2 | 0.44288 0.65481 0.64490 |
| Tl3 | 0.78548 0.06614 0.77939 |
| Tl4 | 0.13887 0.68132 0.26935 |
| Tl5 | 0.83180 0.39787 0.00822 |
| Tl6 | 0.77590 0.31117 0.44515 |
| Hg1 | 0.72669 0.92265 0.16192 |
| Hg2 | 0.92032 0.08690 0.01120 |
| Hg3 | 0.30266 0.27579 0.38694 |
| Hg4 | 0.23710 0.06212 0.18257 |
| Hg5 | 0.33358 0.49806 0.07533 |
| Hg6 | 0.77130 0.57689 0.18172 |
| Hg7 | 0.57392 0.06524 0.30997 |
| Au1 | 0.01051 0.14116 0.30176 |
| Au2 | 0.39881 0.50026 0.24712 |
| Au3 | 0.68751 0.31806 0.28145 |
| Au4 | 0.39048 0.27026 0.20586 |
| Au5 | 0.02872 0.41272 0.28752 |
| Au6 | 0.05112 0.32495 0.13726 |
| Au7 | 0.77003 0.16634 0.14560 |
| F1 | 0.45565 0.22115 0.50139 |
| F2 | 0.30178 0.65433 0.95653 |
| F3 | 0.00712 0.91832 0.78326 |
| F4 | 0.50252 0.15712 0.76821 |
| F5 | 0.42969 0.02820 0.07484 |
| F6 | 0.93211 0.54995 0.89011 |
| F7 | 0.75395 0.21427 0.58036 |
| F8 | 0.66255 0.77433 0.10822 |
| F9 | 0.01438 0.67239 0.40474 |
| F10 | 0.65162 0.56980 0.04156 |
| F11 | 0.44216 0.89312 0.28196 |
| F12 | 0.33848 0.64019 0.53519 |
| F13 | 0.93631 0.10529 0.44463 |
| F14 | 0.08139 0.34128 0.48571 |
| F15 | 0.00532 0.20644 0.71255 |
| F16 | 0.79499 0.15340 0.88139 |
| F17 | 0.06734 0.65869 0.11683 |
| F18 | 0.34877 0.04769 0.43215 |
| F19 | 0.13485 0.98579 0.94264 |
| F20 | 0.60098 0.37042 0.94181 |
| F21 | 0.72266 0.74283 0.57363 |
| F22 | 0.27536 0.83600 0.61983 |
| F23 | 0.07985 0.28646 0.93162 |
| F24 | 0.18953 0.53621 0.71856 |
| F25 | 0.12082 0.87998 0.18110 |
| F26 | 0.62729 0.93158 0.89727 |
| F27 | 0.81193 0.72886 0.25954 |
| F28 | 0.49814 0.68887 0.75847 |
| F29 | 0.61874 0.48274 0.69257 |
| F30 | 0.67474 0.47773 0.48931 |
| F31 | 0.71137 0.96718 0.69306 |
| F32 | 0.75053 0.92950 0.39428 |

On the 5×4×3 k-mesh, r²SCAN+rVV10 gives this structure no gap. The levels are filled as a metal's, with a Gaussian smearing of 0.1 eV, and the frequencies can depend on both that width and the mesh. The response to an electric field wasn't calculated, as that is done here only for gaps above 0.3 eV.

### Displaced cells and force constants

Each atom that symmetry doesn't relate to an earlier one was moved by 0.015 Å, in as many directions as its site's symmetry needs, and in both senses unless symmetry turns one into the other. That takes 384 cells, where there would be 384 without symmetry. Our DFT code returned these energies in eV (at zero smearing) and forces along x, y and z in eV/Å, with the shifts in Å:

```
at rest; energy -312470.190452
K1 -0.00006 0.00001 0.00017
K2 0.00007 -0.00011 0.00005
K3 0.00019 0.00002 0.00018
K4 0.00009 0.00003 -0.00027
K5 0.00013 0.00007 0.00021
K6 -0.00014 -0.00019 -0.00005
Rb1 -0.00035 0.00015 -0.00001
Rb2 0.00029 0.00002 -0.00011
Rb3 0.00014 0.00021 -0.00007
Rb4 0.00022 -0.00027 0.00010
Rb5 -0.00003 0.00003 -0.00032
Rb6 0.00013 0.00004 -0.00003
Tl1 0.00013 0.00024 -0.00018
Tl2 -0.00031 0.00015 -0.00095
Tl3 -0.00031 0.00022 0.00001
Tl4 -0.00018 0.00031 -0.00002
Tl5 0.00021 -0.00062 -0.00023
Tl6 -0.00054 0.00024 -0.00008
Hg1 -0.00018 0.00041 -0.00030
Hg2 0.00032 -0.00011 0.00025
Hg3 -0.00016 -0.00041 -0.00024
Hg4 0.00007 0.00008 0.00005
Hg5 -0.00003 -0.00056 0.00043
Hg6 0.00016 0.00013 0.00029
Hg7 -0.00006 0.00008 -0.00011
Au1 -0.00017 -0.00004 -0.00004
Au2 -0.00008 0.00043 0.00029
Au3 -0.00001 0.00005 0.00026
Au4 0.00040 -0.00026 -0.00001
Au5 0.00015 0.00011 0.00036
Au6 0.00010 0.00007 -0.00007
Au7 -0.00033 -0.00001 0.00002
F1 0.00012 0.00026 0.00005
F2 -0.00014 0.00035 -0.00010
F3 -0.00001 -0.00001 0.00016
F4 0.00007 0.00006 -0.00011
F5 -0.00014 0.00005 0.00022
F6 0.00005 0.00003 -0.00023
F7 0.00017 0.00027 -0.00001
F8 0.00004 -0.00003 0.00012
F9 0.00005 -0.00013 0.00014
F10 -0.00020 0.00031 0.00002
F11 -0.00011 -0.00033 -0.00016
F12 -0.00010 -0.00041 -0.00013
F13 0.00019 -0.00017 0.00033
F14 0.00032 -0.00037 -0.00007
F15 -0.00038 -0.00018 0.00017
F16 -0.00027 -0.00013 -0.00067
F17 -0.00016 0.00010 -0.00025
F18 0.00000 0.00008 0.00031
F19 0.00017 -0.00016 -0.00015
F20 0.00005 -0.00012 -0.00004
F21 0.00026 0.00011 -0.00045
F22 -0.00020 0.00044 0.00011
F23 -0.00006 0.00020 0.00003
F24 0.00001 0.00001 0.00044
F25 0.00005 -0.00008 -0.00002
F26 0.00001 0.00007 -0.00039
F27 0.00013 -0.00050 -0.00004
F28 -0.00009 -0.00003 0.00044
F29 0.00017 -0.00037 0.00029
F30 -0.00003 -0.00019 0.00024
F31 -0.00007 0.00022 0.00008
F32 0.00022 0.00019 0.00012

K1 moved by 0.01500 0.00001 0.00000; energy -312470.190093
K1 -0.04747 -0.00043 -0.00441
K2 -0.00162 -0.00146 0.00035
K3 0.00015 0.00001 0.00005
K4 0.00007 0.00026 -0.00012
K5 0.00715 0.00104 0.00079
K6 -0.00012 -0.00005 -0.00021
Rb1 -0.00083 0.00024 0.00009
Rb2 0.00381 -0.00093 0.00097
Rb3 0.00078 -0.00121 -0.00073
Rb4 0.00020 -0.00025 0.00012
Rb5 0.00003 0.00004 -0.00036
Rb6 -0.00066 0.00096 -0.00006
Tl1 0.00065 0.00017 -0.00040
Tl2 -0.00688 -0.00110 -0.00406
Tl3 0.00034 -0.00002 -0.00002
Tl4 -0.00029 0.00038 -0.00012
Tl5 0.01366 0.00182 -0.00575
Tl6 -0.00055 0.00021 -0.00020
Hg1 -0.00006 0.00061 -0.00042
Hg2 0.00139 0.00115 -0.00031
Hg3 -0.00017 -0.00044 -0.00031
Hg4 -0.00002 0.00006 0.00015
Hg5 -0.00158 0.00017 0.00412
Hg6 0.00011 0.00026 0.00034
Hg7 -0.00006 -0.00003 -0.00026
Au1 -0.00020 -0.00017 0.00003
Au2 0.00005 0.00052 0.00043
Au3 0.00010 0.00005 0.00024
Au4 0.00030 -0.00031 -0.00001
Au5 0.00011 0.00013 0.00042
Au6 0.00013 -0.00016 0.00029
Au7 -0.00026 0.00053 -0.00037
F1 0.00008 0.00023 0.00006
F2 0.00235 0.00153 -0.00038
F3 -0.00008 0.00050 -0.00002
F4 0.00015 0.00029 0.00000
F5 -0.00021 0.00016 -0.00006
F6 0.00822 -0.00494 0.00204
F7 0.00017 0.00027 0.00007
F8 -0.00009 -0.00017 0.00017
F9 0.00008 -0.00016 0.00017
F10 -0.00120 0.00047 -0.00041
F11 -0.00019 -0.00036 -0.00004
F12 -0.00004 -0.00046 -0.00070
F13 0.00018 -0.00016 0.00043
F14 0.00036 -0.00029 0.00001
F15 -0.00058 -0.00034 0.00009
F16 -0.00101 0.00013 -0.00079
F17 0.00016 -0.00009 -0.00026
F18 0.00000 0.00009 0.00037
F19 0.00045 -0.00039 -0.00022
F20 0.00891 -0.00714 0.00395
F21 -0.00058 -0.00014 0.00030
F22 0.00052 0.00037 0.00021
F23 0.00116 0.00096 0.00153
F24 0.00617 0.00165 0.00259
F25 0.00016 -0.00018 0.00002
F26 -0.00029 0.00002 -0.00047
F27 0.00025 -0.00063 0.00009
F28 0.00616 0.00645 -0.00323
F29 0.00069 0.00020 0.00355
F30 -0.00010 -0.00012 0.00032
F31 -0.00037 0.00015 0.00008
F32 0.00024 0.00015 0.00027

K1 moved by -0.01500 -0.00001 0.00000; energy -312470.190094
K1 0.04801 0.00068 0.00434
K2 0.00175 0.00128 -0.00026
K3 0.00022 0.00003 0.00031
K4 0.00011 -0.00021 -0.00043
K5 -0.00691 -0.00097 -0.00043
K6 -0.00016 -0.00034 0.00011
Rb1 0.00014 0.00006 -0.00011
Rb2 -0.00324 0.00101 -0.00124
Rb3 -0.00048 0.00164 0.00060
Rb4 0.00025 -0.00029 0.00009
Rb5 -0.00008 0.00001 -0.00029
Rb6 0.00091 -0.00090 -0.00001
Tl1 -0.00038 0.00032 0.00005
Tl2 0.00622 0.00140 0.00227
Tl3 -0.00097 0.00046 0.00004
Tl4 -0.00007 0.00023 0.00008
Tl5 -0.01328 -0.00311 0.00548
Tl6 -0.00053 0.00027 0.00004
Hg1 -0.00030 0.00022 -0.00019
Hg2 -0.00075 -0.00137 0.00082
Hg3 -0.00015 -0.00037 -0.00016
Hg4 0.00015 0.00011 -0.00006
Hg5 0.00147 -0.00127 -0.00333
Hg6 0.00021 0.00001 0.00024
Hg7 -0.00006 0.00019 0.00005
Au1 -0.00014 0.00010 -0.00011
Au2 -0.00022 0.00034 0.00014
Au3 -0.00012 0.00006 0.00028
Au4 0.00050 -0.00020 -0.00001
Au5 0.00019 0.00008 0.00031
Au6 0.00009 0.00029 -0.00044
Au7 -0.00041 -0.00056 0.00042
F1 0.00016 0.00029 0.00003
F2 -0.00263 -0.00087 0.00021
F3 0.00005 -0.00051 0.00034
F4 0.00001 -0.00018 -0.00021
F5 -0.00006 -0.00006 0.00049
F6 -0.00933 0.00536 -0.00238
F7 0.00017 0.00027 -0.00010
F8 0.00017 0.00011 0.00008
F9 0.00002 -0.00011 0.00010
F10 0.00081 0.00015 0.00044
F11 -0.00002 -0.00030 -0.00029
F12 -0.00016 -0.00036 0.00043
F13 0.00021 -0.00018 0.00023
F14 0.00029 -0.00046 -0.00014
F15 -0.00018 -0.00001 0.00025
F16 0.00048 -0.00037 -0.00056
F17 -0.00050 0.00029 -0.00025
F18 0.00000 0.00007 0.00024
F19 -0.00012 0.00008 -0.00009
F20 -0.00796 0.00645 -0.00349
F21 0.00110 0.00037 -0.00121
F22 -0.00094 0.00051 0.00000
F23 -0.00142 -0.00073 -0.00138
F24 -0.00627 -0.00166 -0.00196
F25 -0.00006 0.00002 -0.00007
F26 0.00032 0.00012 -0.00032
F27 0.00001 -0.00036 -0.00016
F28 -0.00628 -0.00631 0.00388
F29 -0.00030 -0.00095 -0.00297
F30 0.00004 -0.00027 0.00016
F31 0.00023 0.00028 0.00008
F32 0.00019 0.00022 -0.00002

K1 moved by 0.00119 0.01495 0.00000; energy -312470.190134
K1 -0.00456 -0.04191 0.00794
K2 -0.00165 0.00675 -0.00215
K3 0.00019 -0.00011 0.00004
K4 0.00034 0.00147 0.00036
K5 0.00184 -0.00018 0.00199
K6 -0.00006 0.00020 -0.00056
Rb1 -0.00035 0.00078 0.00151
Rb2 0.00010 -0.00023 -0.00158
Rb3 -0.00142 0.00238 0.00125
Rb4 0.00012 0.00036 -0.00013
Rb5 -0.00006 -0.00005 -0.00065
Rb6 0.00068 0.00492 -0.00079
Tl1 0.00009 -0.00002 0.00023
Tl2 -0.00171 -0.00742 -0.00615
Tl3 -0.00109 0.00475 0.00056
Tl4 -0.00024 0.00049 0.00014
Tl5 0.00117 -0.00700 -0.00241
Tl6 -0.00057 0.00052 0.00001
Hg1 -0.00004 0.00108 -0.00073
Hg2 0.00131 0.00261 -0.00176
Hg3 -0.00013 -0.00024 -0.00025
Hg4 0.00030 0.00004 -0.00070
Hg5 0.00153 -0.00395 0.00829
Hg6 -0.00023 0.00008 0.00106
Hg7 -0.00008 0.00010 -0.00040
Au1 -0.00011 0.00005 -0.00025
Au2 0.00006 0.00052 0.00041
Au3 0.00011 -0.00003 0.00027
Au4 0.00033 -0.00057 0.00028
Au5 0.00013 0.00012 0.00050
Au6 -0.00009 0.00018 -0.00043
Au7 -0.00025 0.00008 0.00031
F1 0.00006 -0.00001 -0.00003
F2 0.00066 0.01469 0.00135
F3 0.00104 -0.00191 0.00049
F4 0.00090 -0.00236 -0.00091
F5 -0.00020 -0.00036 0.00156
F6 -0.00243 0.00504 -0.00128
F7 0.00029 -0.00004 -0.00017
F8 -0.00006 -0.00053 -0.00045
F9 0.00011 -0.00001 -0.00008
F10 -0.00120 0.00144 -0.00110
F11 -0.00011 -0.00034 0.00006
F12 -0.00017 -0.00001 -0.00049
F13 0.00019 -0.00036 0.00054
F14 0.00033 -0.00048 -0.00009
F15 -0.00067 -0.00127 -0.00019
F16 0.00014 -0.00180 -0.00084
F17 0.00027 -0.00002 -0.00146
F18 -0.00006 0.00000 0.00060
F19 0.00006 -0.00209 -0.00022
F20 -0.00278 0.00507 -0.00116
F21 -0.00034 0.00058 0.00054
F22 0.00030 0.00010 0.00135
F23 -0.00165 0.00344 0.00267
F24 0.00202 0.00438 0.00062
F25 0.00015 -0.00036 0.00007
F26 -0.00022 -0.00178 -0.00025
F27 0.00023 -0.00066 0.00004
F28 0.00739 0.01223 -0.00562
F29 0.00029 0.00273 -0.00238
F30 0.00000 -0.00018 0.00005
F31 -0.00046 -0.00099 0.00020
F32 0.00027 0.00014 0.00035

K1 moved by -0.00119 -0.01495 0.00000; energy -312470.190144
K1 0.00410 0.04106 -0.00793
K2 0.00183 -0.00706 0.00229
K3 0.00018 0.00015 0.00032
K4 -0.00016 -0.00141 -0.00090
K5 -0.00160 0.00037 -0.00159
K6 -0.00022 -0.00059 0.00045
Rb1 -0.00035 -0.00048 -0.00155
Rb2 0.00049 0.00025 0.00136
Rb3 0.00169 -0.00197 -0.00137
Rb4 0.00032 -0.00090 0.00033
Rb5 0.00001 0.00010 0.00001
Rb6 -0.00041 -0.00479 0.00070
Tl1 0.00018 0.00052 -0.00058
Tl2 0.00106 0.00765 0.00434
Tl3 0.00048 -0.00431 -0.00055
Tl4 -0.00012 0.00012 -0.00017
Tl5 -0.00074 0.00580 0.00189
Tl6 -0.00051 -0.00005 -0.00017
Hg1 -0.00032 -0.00025 0.00013
Hg2 -0.00068 -0.00282 0.00228
Hg3 -0.00019 -0.00058 -0.00022
Hg4 -0.00017 0.00013 0.00081
Hg5 -0.00158 0.00279 -0.00741
Hg6 0.00054 0.00018 -0.00047
Hg7 -0.00003 0.00006 0.00018
Au1 -0.00024 -0.00013 0.00017
Au2 -0.00022 0.00035 0.00016
Au3 -0.00013 0.00014 0.00026
Au4 0.00048 0.00006 -0.00030
Au5 0.00017 0.00009 0.00022
Au6 0.00029 -0.00005 0.00027
Au7 -0.00042 -0.00010 -0.00028
F1 0.00018 0.00053 0.00013
F2 -0.00081 -0.01310 -0.00097
F3 -0.00105 0.00189 -0.00016
F4 -0.00077 0.00248 0.00071
F5 -0.00007 0.00046 -0.00115
F6 0.00252 -0.00501 0.00086
F7 0.00005 0.00058 0.00015
F8 0.00013 0.00046 0.00069
F9 -0.00001 -0.00026 0.00034
F10 0.00080 -0.00081 0.00114
F11 -0.00010 -0.00031 -0.00039
F12 -0.00004 -0.00081 0.00022
F13 0.00020 0.00002 0.00012
F14 0.00032 -0.00027 -0.00004
F15 -0.00009 0.00091 0.00053
F16 -0.00070 0.00154 -0.00051
F17 -0.00060 0.00021 0.00094
F18 0.00006 0.00016 0.00001
F19 0.00030 0.00177 -0.00010
F20 0.00299 -0.00527 0.00115
F21 0.00086 -0.00036 -0.00145
F22 -0.00071 0.00079 -0.00113
F23 0.00127 -0.00338 -0.00243
F24 -0.00199 -0.00433 0.00022
F25 -0.00005 0.00020 -0.00013
F26 0.00023 0.00192 -0.00054
F27 0.00004 -0.00034 -0.00012
F28 -0.00720 -0.01191 0.00596
F29 0.00006 -0.00349 0.00294
F30 -0.00007 -0.00021 0.00043
F31 0.00032 0.00144 -0.00002
F32 0.00017 0.00023 -0.00011

K1 moved by 0.00262 0.00472 0.01400; energy -312470.190069
K1 -0.01262 -0.00582 -0.04921
K2 -0.00038 -0.00008 -0.00273
K3 -0.00009 -0.00002 0.00169
K4 0.00031 0.00100 -0.00042
K5 0.00247 0.00209 -0.00185
K6 -0.00029 -0.00106 0.00110
Rb1 -0.00042 0.00248 0.00211
Rb2 0.00148 -0.00222 -0.00057
Rb3 -0.00090 0.00168 -0.00096
Rb4 0.00040 -0.00067 0.00093
Rb5 0.00029 -0.00062 0.00108
Rb6 0.00023 -0.00004 -0.00203
Tl1 0.00026 0.00169 0.00278
Tl2 -0.00426 -0.00649 0.01560
Tl3 -0.00061 0.00111 -0.00199
Tl4 -0.00058 0.00087 0.00152
Tl5 0.00090 -0.00193 -0.00049
Tl6 -0.00061 0.00138 0.00293
Hg1 -0.00018 0.00055 -0.00020
Hg2 0.00031 -0.00009 -0.00133
Hg3 -0.00010 -0.00036 0.00136
Hg4 0.00011 -0.00020 0.00002
Hg5 0.00182 0.00061 0.01229
Hg6 -0.00002 0.00047 0.00092
Hg7 -0.00010 -0.00039 0.00100
Au1 -0.00040 0.00016 0.00043
Au2 0.00017 0.00088 0.00080
Au3 0.00037 0.00001 0.00031
Au4 0.00043 -0.00074 0.00016
Au5 -0.00006 0.00025 0.00067
Au6 0.00052 -0.00001 -0.00034
Au7 -0.00034 -0.00001 0.00021
F1 0.00021 0.00021 -0.00155
F2 0.00110 0.01155 0.00464
F3 0.00005 0.00037 0.00103
F4 0.00083 -0.00134 0.00045
F5 -0.00015 0.00010 0.00065
F6 -0.00133 0.00089 0.00407
F7 0.00020 0.00005 -0.00176
F8 -0.00001 -0.00021 -0.00001
F9 0.00041 -0.00036 -0.00255
F10 -0.00142 0.00053 -0.00059
F11 -0.00014 -0.00010 -0.00071
F12 -0.00100 -0.00075 -0.00326
F13 0.00013 0.00025 -0.00085
F14 0.00025 -0.00189 -0.00190
F15 -0.00084 -0.00115 0.00028
F16 0.00009 -0.00027 0.00124
F17 0.00049 -0.00031 -0.00096
F18 0.00012 0.00066 -0.00091
F19 -0.00003 -0.00035 0.00071
F20 0.00604 -0.00287 0.00524
F21 0.00152 0.00087 -0.00212
F22 -0.00080 0.00278 -0.00128
F23 -0.00039 0.00058 0.00362
F24 0.00625 0.00294 0.00870
F25 0.00014 -0.00027 0.00001
F26 -0.00009 -0.00061 0.00103
F27 0.00030 -0.00072 -0.00055
F28 -0.00272 -0.00343 0.00761
F29 0.00315 -0.00129 -0.00348
F30 -0.00027 -0.00203 -0.00163
F31 -0.00009 0.00089 0.00015
F32 -0.00010 0.00092 -0.00113

K1 moved by -0.00262 -0.00472 -0.01400; energy -312470.190081
K1 0.01257 0.00502 0.05011
K2 0.00051 -0.00008 0.00282
K3 0.00047 0.00006 -0.00134
K4 -0.00013 -0.00094 -0.00014
K5 -0.00224 -0.00194 0.00231
K6 0.00001 0.00068 -0.00120
Rb1 -0.00028 -0.00221 -0.00215
Rb2 -0.00091 0.00228 0.00037
Rb3 0.00118 -0.00127 0.00082
Rb4 0.00005 0.00013 -0.00072
Rb5 -0.00035 0.00068 -0.00173
Rb6 0.00004 0.00010 0.00197
Tl1 0.00001 -0.00121 -0.00314
Tl2 0.00371 0.00694 -0.01770
Tl3 -0.00001 -0.00067 0.00203
Tl4 0.00022 -0.00026 -0.00157
Tl5 -0.00046 0.00067 -0.00008
Tl6 -0.00047 -0.00092 -0.00310
Hg1 -0.00018 0.00028 -0.00042
Hg2 0.00034 -0.00011 0.00182
Hg3 -0.00022 -0.00046 -0.00184
Hg4 0.00003 0.00037 0.00007
Hg5 -0.00182 -0.00162 -0.01116
Hg6 0.00033 -0.00020 -0.00034
Hg7 -0.00002 0.00056 -0.00123
Au1 0.00006 -0.00023 -0.00051
Au2 -0.00033 -0.00002 -0.00021
Au3 -0.00039 0.00010 0.00022
Au4 0.00037 0.00022 -0.00018
Au5 0.00036 -0.00003 0.00005
Au6 -0.00032 0.00014 0.00019
Au7 -0.00032 -0.00001 -0.00017
F1 0.00003 0.00031 0.00165
F2 -0.00128 -0.01006 -0.00444
F3 -0.00007 -0.00039 -0.00072
F4 -0.00069 0.00147 -0.00068
F5 -0.00012 0.00000 -0.00020
F6 0.00147 -0.00086 -0.00452
F7 0.00014 0.00050 0.00173
F8 0.00008 0.00015 0.00026
F9 -0.00030 0.00009 0.00283
F10 0.00101 0.00009 0.00064
F11 -0.00007 -0.00055 0.00039
F12 0.00081 -0.00006 0.00302
F13 0.00025 -0.00059 0.00151
F14 0.00040 0.00115 0.00177
F15 0.00009 0.00080 0.00005
F16 -0.00063 0.00001 -0.00259
F17 -0.00081 0.00051 0.00045
F18 -0.00012 -0.00051 0.00153
F19 0.00037 0.00004 -0.00102
F20 -0.00567 0.00250 -0.00525
F21 -0.00101 -0.00065 0.00121
F22 0.00039 -0.00193 0.00149
F23 0.00025 -0.00018 -0.00353
F24 -0.00683 -0.00305 -0.00882
F25 -0.00003 0.00011 -0.00006
F26 0.00011 0.00076 -0.00182
F27 -0.00003 -0.00028 0.00048
F28 0.00260 0.00348 -0.00678
F29 -0.00283 0.00054 0.00404
F30 0.00021 0.00165 0.00212
F31 -0.00005 -0.00045 0.00001
F32 0.00053 -0.00055 0.00138

K2 moved by 0.01500 0.00001 0.00000; energy -312470.190058
K1 -0.00174 -0.00161 0.00055
K2 -0.05260 0.01234 0.01003
K3 0.00018 0.00002 0.00011
K4 -0.00165 0.00080 -0.00067
K5 0.00392 0.00119 -0.00062
K6 -0.00019 -0.00021 -0.00021
Rb1 -0.00064 0.00023 0.00034
Rb2 0.00039 -0.00017 -0.00015
Rb3 0.00098 0.00012 0.00024
Rb4 0.00034 -0.00030 -0.00016
Rb5 -0.00002 0.00003 -0.00040
Rb6 -0.00071 0.00104 0.00060
Tl1 0.00018 0.00024 -0.00038
Tl2 -0.00072 0.00016 -0.00088
Tl3 0.00340 -0.00634 -0.00959
Tl4 -0.00019 0.00030 -0.00016
Tl5 0.00514 -0.00145 -0.00023
Tl6 -0.00058 0.00028 -0.00046
Hg1 0.00034 0.00047 -0.00034
Hg2 0.01764 -0.00012 -0.00189
Hg3 -0.00017 -0.00042 -0.00037
Hg4 -0.00062 0.00022 0.00018
Hg5 -0.00034 -0.00039 0.00061
Hg6 0.00015 0.00008 0.00038
Hg7 -0.00007 0.00013 -0.00012
Au1 -0.00029 -0.00005 -0.00013
Au2 -0.00001 0.00044 0.00031
Au3 0.00004 0.00000 0.00024
Au4 0.00030 -0.00024 -0.00004
Au5 0.00016 0.00012 0.00038
Au6 0.00019 0.00004 0.00012
Au7 -0.00054 0.00022 -0.00001
F1 0.00008 0.00021 0.00017
F2 -0.00002 0.00034 -0.00008
F3 -0.00109 0.00084 0.00015
F4 0.00272 -0.00080 -0.00115
F5 0.00086 -0.00184 0.00471
F6 -0.00060 0.00040 -0.00034
F7 0.00024 0.00021 0.00039
F8 -0.00007 -0.00003 -0.00013
F9 0.00004 -0.00013 0.00028
F10 -0.00029 0.00036 -0.00019
F11 -0.00010 -0.00036 -0.00010
F12 -0.00007 -0.00040 -0.00009
F13 0.00023 -0.00022 0.00043
F14 0.00034 -0.00031 0.00011
F15 -0.00208 -0.00072 0.00091
F16 0.01598 -0.00110 -0.00662
F17 -0.00020 -0.00001 -0.00020
F18 -0.00004 0.00007 0.00044
F19 0.00054 0.00231 0.00145
F20 -0.00007 -0.00156 -0.00145
F21 0.00024 0.00010 -0.00037
F22 -0.00025 0.00054 0.00013
F23 0.00885 -0.00710 0.00188
F24 -0.00008 0.00039 0.00001
F25 0.00016 0.00011 0.00004
F26 0.00129 0.00230 0.00024
F27 0.00012 -0.00043 -0.00003
F28 0.00011 -0.00005 0.00029
F29 0.00051 -0.00076 0.00076
F30 0.00000 -0.00009 0.00035
F31 0.00014 0.00054 0.00049
F32 0.00024 0.00016 0.00020

K2 moved by -0.01500 -0.00001 0.00000; energy -312470.190058
K1 0.00163 0.00161 -0.00021
K2 0.05242 -0.01282 -0.00968
K3 0.00019 0.00003 0.00025
K4 0.00185 -0.00070 0.00010
K5 -0.00366 -0.00101 0.00100
K6 -0.00009 -0.00018 0.00011
Rb1 -0.00005 0.00006 -0.00035
Rb2 0.00019 0.00023 -0.00006
Rb3 -0.00069 0.00029 -0.00037
Rb4 0.00010 -0.00024 0.00037
Rb5 -0.00003 0.00002 -0.00025
Rb6 0.00099 -0.00095 -0.00067
Tl1 0.00010 0.00024 0.00003
Tl2 0.00009 0.00014 -0.00102
Tl3 -0.00411 0.00669 0.00951
Tl4 -0.00016 0.00031 0.00012
Tl5 -0.00473 0.00025 -0.00023
Tl6 -0.00050 0.00019 0.00030
Hg1 -0.00073 0.00035 -0.00026
Hg2 -0.01712 -0.00015 0.00256
Hg3 -0.00015 -0.00040 -0.00010
Hg4 0.00078 -0.00007 -0.00014
Hg5 0.00028 -0.00072 0.00024
Hg6 0.00016 0.00019 0.00020
Hg7 -0.00005 0.00003 -0.00009
Au1 -0.00005 -0.00003 0.00005
Au2 -0.00015 0.00042 0.00026
Au3 -0.00006 0.00011 0.00028
Au4 0.00050 -0.00028 0.00002
Au5 0.00014 0.00009 0.00035
Au6 0.00002 0.00009 -0.00027
Au7 -0.00012 -0.00023 0.00005
F1 0.00015 0.00030 -0.00008
F2 -0.00025 0.00036 -0.00012
F3 0.00107 -0.00084 0.00016
F4 -0.00255 0.00094 0.00103
F5 -0.00121 0.00197 -0.00430
F6 0.00069 -0.00034 -0.00011
F7 0.00011 0.00034 -0.00043
F8 0.00015 -0.00002 0.00038
F9 0.00006 -0.00013 -0.00001
F10 -0.00011 0.00026 0.00023
F11 -0.00010 -0.00029 -0.00023
F12 -0.00013 -0.00041 -0.00017
F13 0.00016 -0.00011 0.00022
F14 0.00031 -0.00044 -0.00024
F15 0.00133 0.00037 -0.00056
F16 -0.01496 0.00065 0.00485
F17 -0.00014 0.00021 -0.00030
F18 0.00004 0.00008 0.00017
F19 -0.00052 -0.00289 -0.00171
F20 0.00028 0.00143 0.00138
F21 0.00027 0.00012 -0.00054
F22 -0.00016 0.00033 0.00008
F23 -0.00986 0.00819 -0.00176
F24 0.00008 -0.00037 0.00086
F25 -0.00007 -0.00027 -0.00009
F26 -0.00120 -0.00219 -0.00105
F27 0.00014 -0.00056 -0.00005
F28 -0.00029 -0.00002 0.00059
F29 -0.00016 0.00003 -0.00018
F30 -0.00006 -0.00029 0.00013
F31 -0.00028 -0.00011 -0.00033
F32 0.00019 0.00022 0.00005

K2 moved by 0.00119 0.01495 0.00000; energy -312470.190227
K1 -0.00158 0.00696 -0.00193
K2 0.00864 -0.03054 0.00098
K3 0.00020 0.00005 0.00011
K4 0.00071 0.00500 -0.00462
K5 0.00122 -0.00060 -0.00161
K6 -0.00007 0.00003 0.00049
Rb1 -0.00037 -0.00091 0.00014
Rb2 0.00020 0.00138 -0.00014
Rb3 -0.00021 0.00217 -0.00083
Rb4 0.00015 -0.00024 0.00096
Rb5 -0.00002 0.00015 -0.00026
Rb6 0.00111 0.00392 0.00205
Tl1 0.00018 0.00000 -0.00041
Tl2 -0.00028 0.00183 -0.00217
Tl3 -0.00705 -0.00051 0.00811
Tl4 -0.00030 0.00072 -0.00072
Tl5 0.00313 0.00295 0.00352
Tl6 -0.00060 -0.00002 0.00072
Hg1 -0.00080 0.00013 -0.00110
Hg2 0.00283 -0.00729 -0.00192
Hg3 -0.00010 -0.00050 0.00013
Hg4 0.00047 -0.00146 -0.00104
Hg5 -0.00051 0.00077 0.00056
Hg6 0.00040 0.00096 -0.00029
Hg7 -0.00015 0.00000 0.00012
Au1 -0.00031 0.00000 0.00003
Au2 -0.00010 0.00057 0.00046
Au3 0.00009 0.00005 0.00019
Au4 0.00045 -0.00022 -0.00011
Au5 0.00002 0.00022 0.00037
Au6 0.00060 0.00014 0.00034
Au7 -0.00047 -0.00052 -0.00024
F1 0.00009 0.00039 -0.00038
F2 -0.00013 -0.00181 -0.00005
F3 0.00023 -0.00091 -0.00061
F4 0.00014 0.00486 0.00706
F5 -0.00185 0.00429 -0.00718
F6 0.00012 -0.00138 -0.00038
F7 0.00010 0.00057 -0.00097
F8 0.00087 -0.00033 0.00143
F9 0.00007 -0.00020 0.00021
F10 -0.00028 -0.00072 -0.00004
F11 -0.00022 -0.00009 0.00007
F12 -0.00001 -0.00044 0.00015
F13 0.00019 -0.00014 -0.00001
F14 0.00030 -0.00021 -0.00029
F15 0.00003 0.00110 -0.00055
F16 -0.00076 0.00357 0.00063
F17 -0.00036 -0.00072 0.00050
F18 -0.00003 0.00008 0.00010
F19 -0.00059 0.00605 0.00202
F20 -0.00334 -0.00009 -0.00255
F21 0.00009 -0.00021 -0.00036
F22 -0.00007 -0.00029 -0.00002
F23 -0.00521 0.00733 -0.00157
F24 0.00016 -0.00068 0.00171
F25 -0.00010 -0.00006 0.00087
F26 0.00303 -0.00097 -0.00297
F27 0.00020 -0.00070 0.00012
F28 -0.00038 -0.00173 0.00075
F29 0.00012 -0.00084 0.00183
F30 0.00006 -0.00008 0.00021
F31 -0.00012 -0.00096 -0.00156
F32 0.00017 0.00024 -0.00005

K2 moved by -0.00119 -0.01495 0.00000; energy -312470.190233
K1 0.00142 -0.00682 0.00222
K2 -0.00811 0.03019 -0.00084
K3 0.00017 -0.00001 0.00025
K4 -0.00054 -0.00500 0.00413
K5 -0.00095 0.00072 0.00202
K6 -0.00021 -0.00041 -0.00059
Rb1 -0.00033 0.00119 -0.00014
Rb2 0.00038 -0.00132 -0.00008
Rb3 0.00049 -0.00176 0.00070
Rb4 0.00029 -0.00029 -0.00075
Rb5 -0.00003 -0.00009 -0.00039
Rb6 -0.00086 -0.00387 -0.00215
Tl1 0.00009 0.00048 0.00005
Tl2 -0.00035 -0.00153 0.00024
Tl3 0.00645 0.00106 -0.00812
Tl4 -0.00006 -0.00010 0.00068
Tl5 -0.00267 -0.00419 -0.00396
Tl6 -0.00048 0.00049 -0.00087
Hg1 0.00043 0.00072 0.00048
Hg2 -0.00219 0.00710 0.00238
Hg3 -0.00022 -0.00032 -0.00060
Hg4 -0.00031 0.00161 0.00109
Hg5 0.00045 -0.00189 0.00031
Hg6 -0.00009 -0.00069 0.00087
Hg7 0.00003 0.00016 -0.00034
Au1 -0.00003 -0.00008 -0.00011
Au2 -0.00006 0.00029 0.00012
Au3 -0.00011 0.00006 0.00033
Au4 0.00036 -0.00030 0.00009
Au5 0.00028 0.00000 0.00036
Au6 -0.00039 0.00000 -0.00049
Au7 -0.00020 0.00050 0.00028
F1 0.00015 0.00013 0.00047
F2 -0.00014 0.00251 -0.00016
F3 -0.00024 0.00089 0.00093
F4 0.00005 -0.00472 -0.00743
F5 0.00159 -0.00408 0.00770
F6 -0.00002 0.00144 -0.00009
F7 0.00024 -0.00003 0.00094
F8 -0.00081 0.00026 -0.00119
F9 0.00003 -0.00007 0.00006
F10 -0.00012 0.00135 0.00008
F11 0.00001 -0.00056 -0.00039
F12 -0.00019 -0.00037 -0.00041
F13 0.00019 -0.00019 0.00067
F14 0.00035 -0.00054 0.00016
F15 -0.00078 -0.00147 0.00088
F16 0.00014 -0.00382 -0.00194
F17 0.00004 0.00092 -0.00101
F18 0.00003 0.00008 0.00051
F19 0.00061 -0.00666 -0.00228
F20 0.00363 0.00016 0.00250
F21 0.00042 0.00043 -0.00054
F22 -0.00034 0.00116 0.00024
F23 0.00479 -0.00681 0.00167
F24 -0.00014 0.00071 -0.00083
F25 0.00021 -0.00011 -0.00092
F26 -0.00296 0.00088 0.00218
F27 0.00007 -0.00030 -0.00019
F28 0.00019 0.00166 0.00015
F29 0.00022 0.00010 -0.00123
F30 -0.00012 -0.00031 0.00027
F31 -0.00003 0.00138 0.00172
F32 0.00026 0.00013 0.00029

K2 moved by 0.00262 0.00472 0.01400; energy -312470.190005
K1 -0.00050 -0.00018 -0.00255
K2 0.00375 -0.00698 -0.06158
K3 0.00011 -0.00010 0.00107
K4 -0.00041 -0.00205 -0.00231
K5 0.00003 -0.00205 -0.00083
K6 -0.00005 -0.00012 0.00139
Rb1 -0.00002 -0.00065 0.00388
Rb2 0.00016 0.00072 -0.00020
Rb3 -0.00003 0.00108 -0.00170
Rb4 0.00019 0.00002 0.00193
Rb5 0.00007 -0.00016 0.00060
Rb6 0.00103 0.00387 0.00012
Tl1 0.00015 0.00036 0.00147
Tl2 -0.00012 -0.00071 0.00067
Tl3 -0.01232 0.00774 0.00337
Tl4 -0.00036 -0.00009 0.00121
Tl5 0.00223 0.00102 -0.00129
Tl6 -0.00057 0.00059 0.00336
Hg1 0.00140 -0.00049 0.00099
Hg2 0.00061 -0.00299 -0.00518
Hg3 -0.00008 -0.00037 0.00137
Hg4 -0.00227 0.00111 0.00671
Hg5 -0.00024 0.00037 -0.00053
Hg6 0.00031 0.00017 0.00004
Hg7 0.00013 0.00004 0.00094
Au1 -0.00057 0.00031 0.00076
Au2 -0.00007 0.00055 0.00024
Au3 0.00019 0.00008 0.00037
Au4 0.00043 -0.00020 -0.00019
Au5 0.00002 0.00014 0.00048
Au6 0.00026 0.00008 -0.00008
Au7 -0.00021 -0.00003 0.00004
F1 0.00015 0.00027 -0.00183
F2 0.00013 -0.00059 0.00156
F3 0.00014 -0.00095 0.00034
F4 0.00314 0.00568 0.02053
F5 0.00446 -0.00840 0.02195
F6 -0.00038 -0.00081 0.00160
F7 0.00017 0.00039 -0.00316
F8 -0.00014 0.00076 0.00058
F9 0.00023 -0.00015 -0.00148
F10 -0.00026 -0.00028 0.00045
F11 -0.00057 -0.00017 -0.00091
F12 -0.00033 -0.00030 -0.00113
F13 0.00020 0.00000 -0.00104
F14 0.00026 -0.00104 -0.00162
F15 -0.00011 0.00019 -0.00124
F16 -0.00078 0.00201 0.00521
F17 -0.00010 -0.00003 0.00023
F18 0.00011 0.00021 -0.00083
F19 -0.00016 0.00233 0.00465
F20 -0.00076 -0.00019 0.00225
F21 0.00057 0.00023 -0.00122
F22 -0.00023 0.00025 -0.00052
F23 -0.00119 0.00203 0.00314
F24 -0.00013 0.00089 0.00017
F25 0.00058 0.00081 -0.00070
F26 0.00129 -0.00169 0.00323
F27 0.00015 -0.00034 -0.00044
F28 -0.00010 -0.00060 0.00062
F29 0.00050 0.00111 -0.00102
F30 0.00005 -0.00103 -0.00118
F31 -0.00016 -0.00206 -0.00205
F32 0.00007 0.00050 -0.00073

K2 moved by -0.00262 -0.00472 -0.01400; energy -312470.190009
K1 0.00038 0.00015 0.00289
K2 -0.00420 0.00818 0.06197
K3 0.00026 0.00014 -0.00072
K4 0.00059 0.00213 0.00174
K5 0.00022 0.00220 0.00127
K6 -0.00023 -0.00027 -0.00149
Rb1 -0.00069 0.00096 -0.00394
Rb2 0.00042 -0.00068 -0.00002
Rb3 0.00031 -0.00066 0.00157
Rb4 0.00026 -0.00056 -0.00173
Rb5 -0.00012 0.00021 -0.00124
Rb6 -0.00078 -0.00383 -0.00018
Tl1 0.00012 0.00013 -0.00183
Tl2 -0.00051 0.00101 -0.00256
Tl3 0.01186 -0.00736 -0.00332
Tl4 0.00000 0.00070 -0.00126
Tl5 -0.00180 -0.00229 0.00078
Tl6 -0.00051 -0.00012 -0.00353
Hg1 -0.00174 0.00132 -0.00160
Hg2 0.00009 0.00277 0.00560
Hg3 -0.00024 -0.00045 -0.00185
Hg4 0.00239 -0.00095 -0.00655
Hg5 0.00019 -0.00147 0.00137
Hg6 0.00001 0.00010 0.00053
Hg7 -0.00024 0.00012 -0.00116
Au1 0.00022 -0.00039 -0.00084
Au2 -0.00009 0.00031 0.00034
Au3 -0.00021 0.00003 0.00016
Au4 0.00037 -0.00031 0.00017
Au5 0.00028 0.00008 0.00025
Au6 -0.00006 0.00006 -0.00007
Au7 -0.00045 0.00001 0.00000
F1 0.00008 0.00025 0.00193
F2 -0.00040 0.00129 -0.00175
F3 -0.00016 0.00094 -0.00003
F4 -0.00286 -0.00622 -0.02253
F5 -0.00448 0.00787 -0.02002
F6 0.00047 0.00088 -0.00205
F7 0.00017 0.00015 0.00315
F8 0.00021 -0.00083 -0.00033
F9 -0.00013 -0.00012 0.00175
F10 -0.00014 0.00090 -0.00040
F11 0.00036 -0.00048 0.00059
F12 0.00013 -0.00051 0.00087
F13 0.00019 -0.00033 0.00170
F14 0.00039 0.00029 0.00149
F15 -0.00063 -0.00055 0.00157
F16 0.00016 -0.00228 -0.00654
F17 -0.00023 0.00023 -0.00074
F18 -0.00011 -0.00006 0.00144
F19 0.00047 -0.00266 -0.00494
F20 0.00096 0.00007 -0.00229
F21 -0.00005 -0.00001 0.00031
F22 -0.00018 0.00062 0.00073
F23 0.00109 -0.00166 -0.00306
F24 0.00014 -0.00086 0.00070
F25 -0.00047 -0.00096 0.00065
F26 -0.00126 0.00180 -0.00407
F27 0.00012 -0.00066 0.00037
F28 -0.00008 0.00054 0.00026
F29 -0.00016 -0.00186 0.00160
F30 -0.00011 0.00065 0.00167
F31 0.00002 0.00251 0.00222
F32 0.00037 -0.00013 0.00098

K3 moved by 0.01500 0.00001 0.00000; energy -312470.190145
K1 -0.00009 0.00002 -0.00013
K2 0.00007 -0.00009 -0.00004
K3 -0.04106 0.00279 0.01784
K4 0.00012 0.00005 -0.00037
K5 0.00017 0.00018 0.00020
K6 -0.00062 -0.00013 0.00026
Rb1 -0.00040 0.00082 -0.00045
Rb2 0.00053 -0.00004 -0.00020
Rb3 0.00014 0.00021 -0.00020
Rb4 0.00036 -0.00054 0.00015
Rb5 0.00710 -0.00041 0.00025
Rb6 0.00011 -0.00006 -0.00018
Tl1 0.00370 -0.00215 0.00455
Tl2 -0.00469 -0.00144 -0.00586
Tl3 -0.00038 0.00010 -0.00008
Tl4 0.00714 -0.00208 -0.00539
Tl5 0.00019 -0.00063 -0.00054
Tl6 -0.00097 -0.00018 0.00029
Hg1 -0.00238 0.00143 -0.00052
Hg2 0.00037 -0.00015 0.00013
Hg3 0.00001 -0.00058 0.00001
Hg4 0.00089 -0.00030 0.00060
Hg5 -0.00001 -0.00044 0.00030
Hg6 -0.00028 -0.00062 -0.00025
Hg7 -0.00308 -0.00099 -0.00055
Au1 0.00000 0.00022 -0.00009
Au2 -0.00007 -0.00005 0.00031
Au3 -0.00008 -0.00010 0.00023
Au4 0.00042 -0.00011 -0.00005
Au5 0.00023 0.00022 0.00036
Au6 0.00010 -0.00002 -0.00003
Au7 -0.00025 0.00006 0.00012
F1 0.00024 0.00023 -0.00018
F2 -0.00012 0.00032 0.00008
F3 -0.00007 0.00010 0.00025
F4 0.00017 -0.00001 -0.00002
F5 -0.00012 0.00006 0.00017
F6 0.00000 -0.00002 0.00003
F7 0.00021 0.00030 -0.00017
F8 0.00028 -0.00005 0.00035
F9 0.00740 -0.00080 0.00101
F10 -0.00024 0.00030 0.00009
F11 0.00323 0.00049 -0.00047
F12 0.00882 0.00104 -0.00665
F13 -0.00002 -0.00011 0.00012
F14 0.00014 -0.00004 0.00004
F15 -0.00040 -0.00003 0.00008
F16 -0.00022 -0.00011 -0.00054
F17 -0.00022 0.00017 -0.00024
F18 0.00026 0.00104 -0.00021
F19 0.00016 -0.00015 -0.00008
F20 0.00012 -0.00009 0.00011
F21 0.00285 0.00019 -0.00230
F22 -0.00036 0.00159 0.00065
F23 -0.00013 0.00017 0.00019
F24 -0.00089 -0.00052 0.00143
F25 -0.00047 -0.00022 0.00034
F26 0.00002 0.00007 -0.00029
F27 0.00316 -0.00227 -0.00730
F28 0.00008 -0.00007 0.00040
F29 0.00110 -0.00083 0.00056
F30 0.00177 -0.00391 0.00177
F31 -0.00007 0.00028 0.00007
F32 0.00606 0.00799 0.00004

K3 moved by -0.01500 -0.00001 0.00000; energy -312470.190146
K1 -0.00003 0.00001 0.00046
K2 0.00007 -0.00012 0.00014
K3 0.04067 -0.00285 -0.01773
K4 0.00006 0.00000 -0.00018
K5 0.00009 -0.00004 0.00022
K6 0.00034 -0.00027 -0.00036
Rb1 -0.00029 -0.00053 0.00042
Rb2 0.00005 0.00009 -0.00002
Rb3 0.00014 0.00021 0.00007
Rb4 0.00009 0.00001 0.00006
Rb5 -0.00715 0.00056 -0.00086
Rb6 0.00016 0.00013 0.00011
Tl1 -0.00345 0.00258 -0.00482
Tl2 0.00410 0.00174 0.00392
Tl3 -0.00024 0.00034 0.00011
Tl4 -0.00747 0.00264 0.00519
Tl5 0.00024 -0.00061 0.00007
Tl6 -0.00012 0.00069 -0.00044
Hg1 0.00202 -0.00062 -0.00005
Hg2 0.00026 -0.00006 0.00038
Hg3 -0.00032 -0.00024 -0.00048
Hg4 -0.00075 0.00047 -0.00051
Hg5 -0.00005 -0.00067 0.00055
Hg6 0.00059 0.00091 0.00084
Hg7 0.00298 0.00111 0.00035
Au1 -0.00034 -0.00030 0.00000
Au2 -0.00009 0.00091 0.00027
Au3 0.00006 0.00021 0.00030
Au4 0.00039 -0.00041 0.00003
Au5 0.00007 -0.00001 0.00037
Au6 0.00011 0.00015 -0.00012
Au7 -0.00042 -0.00008 -0.00008
F1 -0.00001 0.00028 0.00027
F2 -0.00016 0.00038 -0.00028
F3 0.00005 -0.00012 0.00007
F4 -0.00003 0.00012 -0.00020
F5 -0.00015 0.00003 0.00026
F6 0.00009 0.00008 -0.00049
F7 0.00013 0.00024 0.00015
F8 -0.00021 -0.00001 -0.00011
F9 -0.00615 0.00035 -0.00075
F10 -0.00016 0.00032 -0.00004
F11 -0.00355 -0.00102 -0.00001
F12 -0.00935 -0.00189 0.00696
F13 0.00042 -0.00023 0.00055
F14 0.00051 -0.00070 -0.00017
F15 -0.00035 -0.00033 0.00025
F16 -0.00032 -0.00014 -0.00080
F17 -0.00010 0.00003 -0.00027
F18 -0.00028 -0.00089 0.00083
F19 0.00018 -0.00016 -0.00023
F20 -0.00002 -0.00014 -0.00019
F21 -0.00230 0.00005 0.00144
F22 -0.00005 -0.00072 -0.00045
F23 0.00002 0.00023 -0.00012
F24 0.00090 0.00054 -0.00056
F25 0.00058 0.00007 -0.00039
F26 0.00000 0.00008 -0.00050
F27 -0.00291 0.00122 0.00707
F28 -0.00026 0.00000 0.00049
F29 -0.00075 0.00009 0.00003
F30 -0.00186 0.00355 -0.00131
F31 -0.00007 0.00016 0.00010
F32 -0.00563 -0.00736 0.00018

K3 moved by 0.00119 0.01495 0.00000; energy -312470.190055
K1 -0.00007 -0.00012 0.00015
K2 0.00007 -0.00007 -0.00010
K3 -0.00073 -0.05228 0.01095
K4 0.00006 -0.00009 -0.00021
K5 0.00015 0.00000 -0.00012
K6 0.00022 0.00251 0.00174
Rb1 0.00001 0.00102 -0.00149
Rb2 0.00043 -0.00018 0.00025
Rb3 0.00015 0.00019 0.00005
Rb4 0.00007 0.00061 0.00033
Rb5 0.00037 -0.00008 0.00081
Rb6 0.00013 0.00020 0.00011
Tl1 -0.00362 -0.00108 -0.00350
Tl2 -0.00235 -0.00422 0.00076
Tl3 -0.00030 0.00096 -0.00016
Tl4 -0.00160 -0.00143 0.00207
Tl5 0.00007 -0.00075 -0.00029
Tl6 -0.00214 0.00867 0.00119
Hg1 0.00080 -0.00091 -0.00186
Hg2 0.00045 0.00009 -0.00010
Hg3 -0.00032 0.00170 -0.00010
Hg4 -0.00071 0.00056 -0.00067
Hg5 0.00001 -0.00062 0.00059
Hg6 0.00046 0.00069 0.00149
Hg7 -0.00306 0.00896 -0.00699
Au1 0.00048 0.00100 -0.00116
Au2 -0.00034 0.00071 0.00021
Au3 0.00033 0.00032 0.00060
Au4 0.00036 0.00001 -0.00027
Au5 0.00004 0.00010 0.00031
Au6 0.00025 0.00007 -0.00030
Au7 -0.00046 -0.00023 -0.00001
F1 -0.00002 -0.00089 -0.00016
F2 -0.00013 0.00037 -0.00014
F3 0.00003 -0.00020 0.00007
F4 0.00028 -0.00026 0.00017
F5 -0.00015 0.00012 0.00044
F6 0.00002 0.00004 -0.00009
F7 0.00039 -0.00089 0.00032
F8 -0.00002 0.00022 -0.00001
F9 -0.00050 0.00314 -0.00059
F10 -0.00018 0.00015 -0.00017
F11 -0.00108 0.00089 0.00075
F12 0.00181 0.00239 -0.00085
F13 -0.00002 -0.00159 0.00084
F14 0.00032 -0.00134 -0.00046
F15 -0.00057 -0.00062 0.00042
F16 -0.00023 -0.00015 -0.00046
F17 -0.00003 0.00005 -0.00059
F18 0.00099 -0.00309 0.00100
F19 0.00011 -0.00013 -0.00008
F20 0.00010 -0.00008 0.00001
F21 0.00066 0.00241 -0.00330
F22 -0.00001 0.00096 -0.00096
F23 -0.00006 0.00027 0.00013
F24 0.00011 0.00048 0.00082
F25 0.00026 0.00049 -0.00005
F26 -0.00001 0.00001 -0.00040
F27 -0.00221 0.00180 0.00502
F28 -0.00005 0.00006 -0.00006
F29 -0.00003 0.00058 0.00070
F30 0.00018 0.01135 -0.00830
F31 -0.00027 -0.00030 -0.00035
F32 0.01115 0.01755 0.00206

K3 moved by -0.00119 -0.01495 0.00000; energy -312470.190072
K1 -0.00005 0.00014 0.00018
K2 0.00008 -0.00014 0.00019
K3 0.00010 0.05156 -0.01101
K4 0.00011 0.00014 -0.00034
K5 0.00011 0.00015 0.00054
K6 -0.00050 -0.00287 -0.00181
Rb1 -0.00072 -0.00072 0.00148
Rb2 0.00015 0.00023 -0.00047
Rb3 0.00014 0.00022 -0.00018
Rb4 0.00038 -0.00114 -0.00012
Rb5 -0.00040 0.00009 -0.00145
Rb6 0.00013 -0.00012 -0.00018
Tl1 0.00392 0.00162 0.00315
Tl2 0.00171 0.00449 -0.00274
Tl3 -0.00031 -0.00051 0.00018
Tl4 0.00119 0.00208 -0.00207
Tl5 0.00036 -0.00048 -0.00018
Tl6 0.00108 -0.00826 -0.00134
Hg1 -0.00115 0.00170 0.00129
Hg2 0.00019 -0.00031 0.00061
Hg3 0.00000 -0.00251 -0.00037
Hg4 0.00085 -0.00041 0.00077
Hg5 -0.00007 -0.00048 0.00026
Hg6 -0.00014 -0.00039 -0.00091
Hg7 0.00290 -0.00868 0.00667
Au1 -0.00082 -0.00108 0.00107
Au2 0.00017 0.00016 0.00037
Au3 -0.00035 -0.00021 -0.00008
Au4 0.00044 -0.00052 0.00025
Au5 0.00026 0.00012 0.00041
Au6 -0.00004 0.00006 0.00015
Au7 -0.00020 0.00021 0.00004
F1 0.00026 0.00140 0.00025
F2 -0.00014 0.00033 -0.00005
F3 -0.00005 0.00018 0.00025
F4 -0.00013 0.00037 -0.00039
F5 -0.00012 -0.00002 -0.00001
F6 0.00008 0.00002 -0.00036
F7 -0.00005 0.00143 -0.00035
F8 0.00010 -0.00029 0.00025
F9 0.00057 -0.00340 0.00085
F10 -0.00022 0.00047 0.00021
F11 0.00080 -0.00145 -0.00119
F12 -0.00195 -0.00317 0.00056
F13 0.00041 0.00125 -0.00018
F14 0.00033 0.00059 0.00033
F15 -0.00018 0.00026 -0.00008
F16 -0.00030 -0.00011 -0.00088
F17 -0.00030 0.00014 0.00008
F18 -0.00098 0.00322 -0.00038
F19 0.00023 -0.00018 -0.00023
F20 0.00001 -0.00015 -0.00008
F21 -0.00012 -0.00214 0.00242
F22 -0.00040 -0.00007 0.00117
F23 -0.00005 0.00014 -0.00006
F24 -0.00011 -0.00046 0.00007
F25 -0.00014 -0.00065 0.00000
F26 0.00002 0.00013 -0.00039
F27 0.00251 -0.00272 -0.00511
F28 -0.00013 -0.00012 0.00095
F29 0.00038 -0.00133 -0.00011
F30 -0.00002 -0.01281 0.00951
F31 0.00013 0.00074 0.00051
F32 -0.00993 -0.01565 -0.00195

K3 moved by 0.00262 0.00472 0.01400; energy -312470.190100
K1 -0.00019 -0.00015 0.00170
K2 0.00001 -0.00016 0.00092
K3 0.01044 -0.00688 -0.05001
K4 0.00013 0.00011 0.00054
K5 0.00025 -0.00039 0.00154
K6 0.00018 0.00293 -0.00033
Rb1 -0.00041 -0.00144 0.00021
Rb2 0.00057 0.00058 0.00128
Rb3 0.00016 0.00026 0.00096
Rb4 0.00002 0.00046 -0.00037
Rb5 0.00034 0.00174 -0.00276
Rb6 0.00005 0.00061 0.00093
Tl1 0.00304 -0.00422 -0.00042
Tl2 -0.00340 0.00092 0.01231
Tl3 -0.00029 0.00072 0.00181
Tl4 -0.00493 0.00143 -0.00084
Tl5 0.00043 -0.00063 0.00162
Tl6 -0.00073 -0.00113 -0.00386
Hg1 0.00016 -0.00303 0.00571
Hg2 -0.00002 -0.00032 0.00204
Hg3 -0.00011 -0.00004 -0.00219
Hg4 0.00046 -0.00120 0.00074
Hg5 -0.00005 -0.00066 0.00129
Hg6 0.00085 0.00312 0.00245
Hg7 -0.00156 -0.00140 -0.00341
Au1 -0.00002 0.00022 -0.00112
Au2 -0.00063 0.00067 0.00051
Au3 -0.00024 0.00008 0.00002
Au4 0.00051 -0.00016 -0.00011
Au5 0.00022 0.00037 0.00018
Au6 0.00018 0.00020 -0.00003
Au7 -0.00028 -0.00002 -0.00009
F1 -0.00006 -0.00005 0.00159
F2 -0.00021 0.00051 -0.00124
F3 0.00003 -0.00042 -0.00048
F4 -0.00012 0.00023 -0.00070
F5 -0.00025 0.00025 -0.00032
F6 0.00022 0.00052 -0.00206
F7 0.00024 0.00046 0.00143
F8 -0.00020 -0.00095 -0.00081
F9 0.00146 0.00070 0.00504
F10 -0.00040 0.00040 -0.00046
F11 0.00178 0.00152 0.00245
F12 -0.00708 -0.00099 0.00850
F13 0.00026 -0.00135 0.00175
F14 0.00029 0.00155 0.00215
F15 -0.00012 0.00023 -0.00033
F16 -0.00063 -0.00029 -0.00210
F17 0.00023 -0.00032 -0.00099
F18 0.00004 -0.00167 0.00238
F19 0.00049 -0.00051 -0.00102
F20 -0.00046 -0.00022 -0.00107
F21 -0.00072 -0.00064 -0.00386
F22 0.00096 -0.00167 -0.00067
F23 0.00032 0.00032 -0.00110
F24 0.00097 0.00068 -0.00123
F25 0.00067 0.00048 -0.00048
F26 0.00005 0.00011 -0.00138
F27 -0.00630 0.00418 0.01894
F28 -0.00028 -0.00074 -0.00169
F29 -0.00072 0.00118 -0.00130
F30 0.00049 -0.00099 0.00519
F31 -0.00026 -0.00065 -0.00049
F32 0.00419 0.00566 0.00311

K3 moved by -0.00262 -0.00472 -0.01400; energy -312470.190088
K1 0.00006 0.00018 -0.00136
K2 0.00014 -0.00005 -0.00082
K3 -0.01026 0.00712 0.05150
K4 0.00005 -0.00006 -0.00109
K5 0.00001 0.00054 -0.00112
K6 -0.00046 -0.00330 0.00022
Rb1 -0.00028 0.00173 -0.00024
Rb2 0.00001 -0.00053 -0.00149
Rb3 0.00013 0.00016 -0.00110
Rb4 0.00042 -0.00099 0.00058
Rb5 -0.00037 -0.00171 0.00208
Rb6 0.00021 -0.00053 -0.00100
Tl1 -0.00275 0.00467 0.00003
Tl2 0.00269 -0.00063 -0.01407
Tl3 -0.00033 -0.00027 -0.00179
Tl4 0.00460 -0.00082 0.00086
Tl5 0.00000 -0.00060 -0.00209
Tl6 -0.00036 0.00165 0.00371
Hg1 -0.00052 0.00391 -0.00640
Hg2 0.00067 0.00011 -0.00154
Hg3 -0.00020 -0.00078 0.00173
Hg4 -0.00032 0.00138 -0.00064
Hg5 -0.00002 -0.00045 -0.00043
Hg6 -0.00054 -0.00288 -0.00190
Hg7 0.00147 0.00152 0.00324
Au1 -0.00033 -0.00030 0.00104
Au2 0.00047 0.00019 0.00006
Au3 0.00022 0.00002 0.00051
Au4 0.00030 -0.00036 0.00009
Au5 0.00008 -0.00015 0.00055
Au6 0.00003 -0.00007 -0.00012
Au7 -0.00038 0.00000 0.00013
F1 0.00030 0.00057 -0.00150
F2 -0.00006 0.00019 0.00103
F3 -0.00005 0.00040 0.00080
F4 0.00026 -0.00012 0.00049
F5 -0.00002 -0.00015 0.00075
F6 -0.00012 -0.00046 0.00161
F7 0.00010 0.00008 -0.00145
F8 0.00028 0.00090 0.00106
F9 -0.00137 -0.00099 -0.00482
F10 0.00001 0.00023 0.00051
F11 -0.00212 -0.00205 -0.00296
F12 0.00647 0.00011 -0.00836
F13 0.00012 0.00102 -0.00109
F14 0.00036 -0.00230 -0.00227
F15 -0.00064 -0.00059 0.00066
F16 0.00009 0.00003 0.00076
F17 -0.00056 0.00052 0.00049
F18 -0.00005 0.00184 -0.00177
F19 -0.00015 0.00020 0.00071
F20 0.00057 -0.00001 0.00099
F21 0.00130 0.00094 0.00309
F22 -0.00135 0.00254 0.00088
F23 -0.00043 0.00008 0.00117
F24 -0.00095 -0.00065 0.00210
F25 -0.00057 -0.00064 0.00043
F26 -0.00003 0.00004 0.00059
F27 0.00724 -0.00550 -0.02039
F28 0.00009 0.00067 0.00257
F29 0.00105 -0.00191 0.00188
F30 -0.00054 0.00055 -0.00476
F31 0.00012 0.00108 0.00066
F32 -0.00376 -0.00522 -0.00297

K4 moved by 0.01500 0.00001 0.00000; energy -312470.190031
K1 -0.00008 0.00027 0.00032
K2 -0.00168 0.00065 -0.00041
K3 0.00022 0.00000 0.00023
K4 -0.05653 -0.00302 -0.01592
K5 0.00021 0.00012 0.00024
K6 -0.00017 -0.00021 -0.00013
Rb1 -0.00038 0.00020 -0.00010
Rb2 0.00038 -0.00013 -0.00017
Rb3 0.01020 0.00049 0.00066
Rb4 0.00028 -0.00027 0.00001
Rb5 -0.00005 -0.00001 -0.00038
Rb6 -0.00168 0.00026 0.00137
Tl1 0.00014 0.00026 -0.00027
Tl2 -0.00033 0.00016 -0.00090
Tl3 0.00150 0.00146 -0.00278
Tl4 -0.00083 0.00109 -0.00417
Tl5 0.00076 -0.00151 -0.00055
Tl6 -0.00054 0.00029 -0.00041
Hg1 0.00560 0.00450 0.00315
Hg2 0.00503 -0.00444 -0.00044
Hg3 -0.00020 -0.00042 -0.00031
Hg4 -0.00173 -0.00066 0.00136
Hg5 -0.00338 0.00167 -0.00022
Hg6 0.00483 -0.00250 0.00171
Hg7 -0.00006 0.00030 0.00002
Au1 -0.00029 0.00011 -0.00008
Au2 0.00020 0.00063 0.00022
Au3 -0.00007 -0.00012 0.00040
Au4 0.00020 -0.00030 -0.00023
Au5 0.00051 0.00019 0.00062
Au6 0.00006 -0.00016 -0.00002
Au7 -0.00047 0.00000 -0.00012
F1 0.00010 0.00025 0.00011
F2 0.00196 0.00004 0.00092
F3 -0.00100 0.00049 0.00004
F4 0.00085 -0.00043 0.00025
F5 0.00281 0.00280 -0.00045
F6 -0.00023 -0.00003 -0.00016
F7 0.00017 0.00023 0.00011
F8 0.02121 -0.00147 0.00901
F9 -0.00010 -0.00009 0.00040
F10 -0.00047 0.00326 -0.00039
F11 -0.00001 -0.00069 -0.00036
F12 -0.00009 -0.00040 -0.00010
F13 0.00022 -0.00020 0.00040
F14 0.00032 -0.00039 0.00001
F15 -0.00047 -0.00020 0.00020
F16 -0.00147 -0.00091 -0.00155
F17 0.00340 0.00157 -0.00090
F18 -0.00003 0.00007 0.00037
F19 0.00717 -0.00391 0.00810
F20 0.00014 -0.00016 -0.00005
F21 0.00027 0.00014 -0.00044
F22 -0.00023 0.00046 0.00010
F23 -0.00006 0.00057 0.00014
F24 -0.00003 0.00001 0.00040
F25 0.00196 0.00017 0.00040
F26 0.00234 0.00017 -0.00048
F27 -0.00086 -0.00022 -0.00046
F28 0.00002 -0.00009 0.00033
F29 0.00018 -0.00042 0.00031
F30 -0.00003 -0.00018 0.00031
F31 0.00016 0.00059 0.00058
F32 0.00018 0.00018 0.00013

K4 moved by -0.01500 -0.00001 0.00000; energy -312470.190031
K1 -0.00004 -0.00024 0.00001
K2 0.00181 -0.00090 0.00053
K3 0.00016 0.00005 0.00013
K4 0.05571 0.00303 0.01486
K5 0.00005 0.00003 0.00018
K6 -0.00011 -0.00017 0.00003
Rb1 -0.00032 0.00009 0.00008
Rb2 0.00020 0.00018 -0.00006
Rb3 -0.00993 -0.00015 -0.00088
Rb4 0.00016 -0.00026 0.00021
Rb5 -0.00001 0.00006 -0.00027
Rb6 0.00197 -0.00018 -0.00140
Tl1 0.00013 0.00023 -0.00008
Tl2 -0.00030 0.00014 -0.00100
Tl3 -0.00213 -0.00102 0.00280
Tl4 0.00051 -0.00046 0.00411
Tl5 -0.00033 0.00027 0.00008
Tl6 -0.00054 0.00018 0.00025
Hg1 -0.00593 -0.00360 -0.00369
Hg2 -0.00439 0.00426 0.00091
Hg3 -0.00012 -0.00040 -0.00015
Hg4 0.00188 0.00079 -0.00129
Hg5 0.00333 -0.00272 0.00104
Hg6 -0.00449 0.00271 -0.00109
Hg7 -0.00006 -0.00014 -0.00024
Au1 -0.00006 -0.00019 0.00000
Au2 -0.00036 0.00023 0.00036
Au3 0.00005 0.00023 0.00013
Au4 0.00060 -0.00022 0.00020
Au5 -0.00021 0.00002 0.00011
Au6 0.00015 0.00029 -0.00013
Au7 -0.00019 -0.00001 0.00016
F1 0.00014 0.00027 -0.00002
F2 -0.00225 0.00059 -0.00112
F3 0.00098 -0.00052 0.00029
F4 -0.00070 0.00055 -0.00047
F5 -0.00309 -0.00262 0.00092
F6 0.00033 0.00010 -0.00029
F7 0.00017 0.00031 -0.00014
F8 -0.01959 0.00124 -0.00791
F9 0.00020 -0.00018 -0.00012
F10 0.00011 -0.00263 0.00043
F11 -0.00019 0.00003 0.00002
F12 -0.00011 -0.00041 -0.00016
F13 0.00017 -0.00014 0.00025
F14 0.00032 -0.00036 -0.00014
F15 -0.00028 -0.00016 0.00013
F16 0.00093 0.00066 0.00022
F17 -0.00410 -0.00168 0.00065
F18 0.00003 0.00009 0.00024
F19 -0.00724 0.00401 -0.00888
F20 -0.00003 -0.00007 -0.00002
F21 0.00024 0.00008 -0.00047
F22 -0.00018 0.00041 0.00011
F23 -0.00007 -0.00016 -0.00006
F24 0.00004 0.00002 0.00047
F25 -0.00189 -0.00028 -0.00035
F26 -0.00215 0.00003 -0.00055
F27 0.00112 -0.00077 0.00038
F28 -0.00020 0.00002 0.00055
F29 0.00017 -0.00032 0.00027
F30 -0.00003 -0.00021 0.00017
F31 -0.00030 -0.00015 -0.00042
F32 0.00025 0.00019 0.00012

K4 moved by 0.00119 0.01495 0.00000; energy -312470.190107
K1 0.00017 0.00146 0.00068
K2 0.00068 0.00492 -0.00407
K3 0.00022 -0.00010 0.00031
K4 -0.00713 -0.04590 0.00513
K5 0.00015 0.00071 -0.00004
K6 -0.00016 -0.00024 -0.00007
Rb1 -0.00036 0.00029 -0.00034
Rb2 0.00026 -0.00005 0.00023
Rb3 0.00174 -0.00177 0.00161
Rb4 0.00027 -0.00037 -0.00005
Rb5 -0.00006 -0.00001 -0.00020
Rb6 0.00020 -0.00219 0.00136
Tl1 0.00016 0.00031 -0.00030
Tl2 -0.00026 0.00051 -0.00053
Tl3 0.00041 -0.00102 -0.00215
Tl4 0.00004 -0.00312 -0.00066
Tl5 -0.00085 0.00261 0.00015
Tl6 -0.00049 0.00018 -0.00040
Hg1 0.00251 -0.00075 0.00210
Hg2 -0.00230 0.00306 0.00055
Hg3 -0.00038 -0.00034 -0.00047
Hg4 -0.00193 0.00580 0.00659
Hg5 0.00056 0.01194 -0.00482
Hg6 0.00142 0.00009 -0.00212
Hg7 0.00019 0.00053 0.00013
Au1 -0.00037 0.00013 0.00022
Au2 -0.00006 0.00038 -0.00002
Au3 -0.00026 0.00027 0.00024
Au4 0.00053 0.00022 -0.00045
Au5 0.00031 0.00010 0.00003
Au6 0.00031 0.00011 -0.00032
Au7 -0.00022 0.00029 0.00003
F1 0.00012 0.00028 0.00017
F2 0.00091 0.00161 0.00386
F3 -0.00047 0.00091 0.00006
F4 -0.00003 0.00032 0.00089
F5 0.00438 0.01168 -0.00155
F6 -0.00008 -0.00099 -0.00007
F7 0.00018 0.00026 0.00034
F8 -0.00040 0.00134 0.00038
F9 -0.00019 0.00014 0.00068
F10 0.00195 -0.00373 0.00126
F11 -0.00049 -0.00069 -0.00106
F12 -0.00009 -0.00043 -0.00014
F13 0.00026 -0.00025 0.00030
F14 0.00034 -0.00033 0.00006
F15 -0.00049 -0.00021 0.00060
F16 -0.00065 -0.00023 0.00026
F17 0.00271 0.00297 -0.00049
F18 0.00012 -0.00015 0.00021
F19 -0.00450 0.00594 -0.00674
F20 -0.00015 -0.00141 -0.00028
F21 0.00030 0.00010 -0.00055
F22 -0.00026 0.00054 0.00000
F23 0.00066 -0.00127 -0.00010
F24 -0.00010 -0.00023 0.00036
F25 -0.00012 0.00244 -0.00085
F26 0.00035 0.00330 -0.00076
F27 0.00003 0.00047 -0.00011
F28 -0.00015 -0.00023 -0.00027
F29 0.00025 -0.00068 0.00039
F30 -0.00005 -0.00018 0.00030
F31 0.00012 0.00071 0.00035
F32 0.00026 0.00005 0.00014

K4 moved by -0.00119 -0.01495 0.00000; energy -312470.190105
K1 -0.00029 -0.00143 -0.00036
K2 -0.00053 -0.00508 0.00408
K3 0.00016 0.00014 0.00005
K4 0.00778 0.04538 -0.00573
K5 0.00011 -0.00056 0.00045
K6 -0.00012 -0.00015 -0.00003
Rb1 -0.00034 0.00000 0.00031
Rb2 0.00032 0.00011 -0.00045
Rb3 -0.00148 0.00223 -0.00174
Rb4 0.00018 -0.00017 0.00027
Rb5 0.00000 0.00006 -0.00045
Rb6 0.00007 0.00229 -0.00140
Tl1 0.00011 0.00018 -0.00006
Tl2 -0.00037 -0.00020 -0.00138
Tl3 -0.00104 0.00143 0.00221
Tl4 -0.00040 0.00375 0.00057
Tl5 0.00129 -0.00384 -0.00062
Tl6 -0.00059 0.00029 0.00025
Hg1 -0.00285 0.00153 -0.00271
Hg2 0.00293 -0.00330 -0.00007
Hg3 0.00006 -0.00048 0.00001
Hg4 0.00204 -0.00558 -0.00642
Hg5 -0.00065 -0.01332 0.00574
Hg6 -0.00110 0.00022 0.00268
Hg7 -0.00030 -0.00037 -0.00035
Au1 0.00002 -0.00020 -0.00030
Au2 -0.00011 0.00048 0.00061
Au3 0.00024 -0.00016 0.00029
Au4 0.00028 -0.00074 0.00043
Au5 -0.00001 0.00012 0.00069
Au6 -0.00010 0.00002 0.00017
Au7 -0.00044 -0.00031 0.00001
F1 0.00012 0.00024 -0.00008
F2 -0.00135 -0.00139 -0.00434
F3 0.00045 -0.00094 0.00025
F4 0.00016 -0.00019 -0.00110
F5 -0.00424 -0.01039 0.00228
F6 0.00017 0.00105 -0.00037
F7 0.00016 0.00028 -0.00037
F8 0.00036 -0.00140 -0.00016
F9 0.00029 -0.00041 -0.00041
F10 -0.00237 0.00434 -0.00122
F11 0.00027 0.00004 0.00073
F12 -0.00011 -0.00038 -0.00012
F13 0.00013 -0.00009 0.00036
F14 0.00031 -0.00042 -0.00020
F15 -0.00026 -0.00014 -0.00027
F16 0.00011 0.00000 -0.00158
F17 -0.00332 -0.00293 0.00015
F18 -0.00012 0.00031 0.00040
F19 0.00458 -0.00615 0.00623
F20 0.00026 0.00118 0.00021
F21 0.00021 0.00012 -0.00036
F22 -0.00014 0.00033 0.00021
F23 -0.00076 0.00168 0.00016
F24 0.00011 0.00026 0.00051
F25 0.00018 -0.00254 0.00090
F26 -0.00029 -0.00314 -0.00009
F27 0.00024 -0.00147 0.00005
F28 -0.00003 0.00016 0.00116
F29 0.00009 -0.00006 0.00020
F30 -0.00001 -0.00021 0.00018
F31 -0.00026 -0.00028 -0.00020
F32 0.00017 0.00033 0.00011

K4 moved by 0.00262 0.00472 0.01400; energy -312470.190111
K1 0.00015 0.00108 -0.00001
K2 -0.00036 -0.00249 -0.00188
K3 0.00011 0.00005 0.00104
K4 -0.02515 -0.00878 -0.04095
K5 0.00008 -0.00019 0.00013
K6 -0.00011 -0.00027 0.00111
Rb1 -0.00038 -0.00007 0.00092
Rb2 0.00014 0.00087 0.00060
Rb3 0.00257 0.00166 -0.00187
Rb4 0.00026 -0.00050 0.00144
Rb5 0.00006 0.00010 0.00049
Rb6 0.00143 0.00110 0.00720
Tl1 0.00015 0.00040 0.00098
Tl2 -0.00015 0.00121 0.00110
Tl3 -0.00192 -0.00322 0.00410
Tl4 -0.00201 -0.00241 0.00849
Tl5 -0.00021 0.00049 -0.00257
Tl6 -0.00042 0.00030 0.00168
Hg1 0.00336 0.00382 0.00141
Hg2 0.00235 -0.00319 -0.00436
Hg3 -0.00014 -0.00045 0.00079
Hg4 -0.00025 0.00596 0.00291
Hg5 -0.00027 0.00383 -0.00595
Hg6 0.00108 -0.00241 0.00033
Hg7 0.00022 0.00059 0.00051
Au1 -0.00022 -0.00014 0.00055
Au2 0.00052 -0.00001 -0.00017
Au3 -0.00008 -0.00009 0.00035
Au4 0.00040 0.00024 -0.00009
Au5 0.00013 -0.00053 0.00057
Au6 -0.00024 -0.00002 -0.00014
Au7 -0.00032 0.00005 -0.00017
F1 0.00019 0.00040 -0.00098
F2 0.00135 -0.00058 0.00706
F3 -0.00054 0.00006 -0.00091
F4 -0.00006 0.00140 -0.00096
F5 0.00225 0.00614 0.00228
F6 -0.00029 -0.00148 0.00120
F7 0.00004 0.00057 -0.00160
F8 0.01290 -0.00054 0.00653
F9 0.00021 -0.00048 -0.00174
F10 0.00056 -0.00121 0.00221
F11 -0.00096 -0.00137 -0.00092
F12 -0.00028 -0.00056 -0.00092
F13 0.00016 0.00010 -0.00048
F14 0.00033 -0.00066 -0.00088
F15 -0.00017 0.00050 -0.00061
F16 0.00040 0.00168 0.00105
F17 -0.00189 -0.00015 0.00291
F18 -0.00001 0.00031 -0.00040
F19 0.00464 -0.00154 0.00929
F20 0.00074 -0.00008 0.00104
F21 0.00052 -0.00004 -0.00123
F22 -0.00028 0.00017 -0.00074
F23 -0.00063 0.00066 0.00124
F24 -0.00008 -0.00026 0.00011
F25 -0.00052 0.00129 0.00081
F26 -0.00031 0.00151 0.00212
F27 0.00045 -0.00024 -0.00044
F28 -0.00024 -0.00143 -0.00082
F29 0.00039 -0.00058 -0.00015
F30 -0.00010 -0.00056 -0.00050
F31 0.00028 -0.00006 -0.00172
F32 0.00017 0.00013 -0.00041

K4 moved by -0.00262 -0.00472 -0.01400; energy -312470.190116
K1 -0.00028 -0.00106 0.00034
K2 0.00050 0.00226 0.00201
K3 0.00026 -0.00001 -0.00068
K4 0.02505 0.00844 0.04057
K5 0.00018 0.00034 0.00029
K6 -0.00017 -0.00012 -0.00121
Rb1 -0.00032 0.00037 -0.00094
Rb2 0.00044 -0.00083 -0.00082
Rb3 -0.00233 -0.00124 0.00178
Rb4 0.00019 -0.00003 -0.00124
Rb5 -0.00012 -0.00005 -0.00114
Rb6 -0.00119 -0.00104 -0.00741
Tl1 0.00012 0.00008 -0.00134
Tl2 -0.00048 -0.00091 -0.00301
Tl3 0.00131 0.00369 -0.00406
Tl4 0.00160 0.00299 -0.00842
Tl5 0.00063 -0.00172 0.00211
Tl6 -0.00066 0.00017 -0.00185
Hg1 -0.00367 -0.00298 -0.00203
Hg2 -0.00169 0.00295 0.00486
Hg3 -0.00018 -0.00036 -0.00126
Hg4 0.00038 -0.00572 -0.00282
Hg5 0.00022 -0.00488 0.00682
Hg6 -0.00074 0.00269 0.00022
Hg7 -0.00033 -0.00042 -0.00073
Au1 -0.00013 0.00007 -0.00064
Au2 -0.00068 0.00087 0.00075
Au3 0.00005 0.00020 0.00017
Au4 0.00040 -0.00075 0.00007
Au5 0.00017 0.00074 0.00016
Au6 0.00045 0.00015 -0.00002
Au7 -0.00034 -0.00008 0.00021
F1 0.00005 0.00012 0.00108
F2 -0.00174 0.00090 -0.00746
F3 0.00054 -0.00009 0.00122
F4 0.00019 -0.00130 0.00074
F5 -0.00241 -0.00568 -0.00181
F6 0.00039 0.00154 -0.00166
F7 0.00031 -0.00002 0.00158
F8 -0.01230 0.00037 -0.00618
F9 -0.00011 0.00020 0.00201
F10 -0.00095 0.00180 -0.00217
F11 0.00074 0.00070 0.00059
F12 0.00007 -0.00025 0.00066
F13 0.00023 -0.00044 0.00114
F14 0.00032 -0.00008 0.00076
F15 -0.00058 -0.00087 0.00095
F16 -0.00094 -0.00193 -0.00240
F17 0.00155 0.00033 -0.00342
F18 0.00001 -0.00015 0.00101
F19 -0.00456 0.00148 -0.00973
F20 -0.00064 -0.00015 -0.00112
F21 -0.00001 0.00026 0.00033
F22 -0.00013 0.00070 0.00096
F23 0.00051 -0.00025 -0.00117
F24 0.00009 0.00029 0.00076
F25 0.00046 -0.00126 -0.00057
F26 0.00053 -0.00129 -0.00319
F27 -0.00018 -0.00076 0.00038
F28 0.00006 0.00138 0.00172
F29 -0.00005 -0.00015 0.00074
F30 0.00004 0.00018 0.00099
F31 -0.00043 0.00049 0.00189
F32 0.00026 0.00025 0.00066

K5 moved by 0.01500 0.00001 0.00000; energy -312470.190220
K1 0.00698 0.00122 0.00101
K2 0.00387 0.00066 -0.00100
K3 0.00022 0.00004 0.00029
K4 0.00017 0.00004 -0.00035
K5 -0.03116 -0.00827 -0.00118
K6 -0.00008 -0.00029 0.00003
Rb1 0.00259 -0.00042 -0.00109
Rb2 -0.00159 0.00053 -0.00027
Rb3 0.00004 0.00040 -0.00007
Rb4 0.00013 -0.00033 0.00007
Rb5 -0.00012 -0.00001 -0.00034
Rb6 0.00041 -0.00002 -0.00008
Tl1 -0.00174 0.00028 0.00099
Tl2 0.00721 -0.00124 -0.00080
Tl3 -0.00241 0.00435 0.00137
Tl4 -0.00016 0.00032 0.00009
Tl5 -0.00559 -0.00026 0.00124
Tl6 -0.00045 0.00024 0.00014
Hg1 -0.00029 0.00036 -0.00013
Hg2 -0.00193 -0.00182 0.00090
Hg3 -0.00019 -0.00038 -0.00022
Hg4 0.00013 0.00008 -0.00002
Hg5 0.00023 -0.00074 0.00023
Hg6 0.00020 0.00012 0.00026
Hg7 -0.00003 0.00008 -0.00007
Au1 -0.00014 0.00001 -0.00004
Au2 -0.00014 0.00042 0.00026
Au3 -0.00004 0.00006 0.00028
Au4 0.00044 -0.00027 0.00001
Au5 0.00015 0.00010 0.00034
Au6 0.00004 0.00010 -0.00027
Au7 -0.00026 -0.00025 0.00005
F1 0.00011 0.00035 0.00014
F2 -0.00034 0.00026 -0.00010
F3 0.00017 -0.00009 0.00008
F4 -0.00162 -0.00151 -0.00033
F5 -0.00012 -0.00001 0.00049
F6 0.00235 -0.00014 -0.00139
F7 0.00008 0.00017 -0.00037
F8 0.00010 0.00006 0.00016
F9 0.00001 -0.00010 -0.00006
F10 0.00005 0.00025 0.00009
F11 -0.00009 -0.00031 -0.00020
F12 -0.00046 -0.00033 0.00028
F13 0.00021 -0.00016 0.00028
F14 0.00034 -0.00057 -0.00016
F15 0.00280 -0.00062 -0.00079
F16 0.00259 0.00338 -0.00309
F17 -0.00021 0.00013 -0.00026
F18 0.00000 0.00009 0.00029
F19 0.00021 0.00017 -0.00039
F20 0.00355 0.00108 0.00189
F21 0.00092 0.00071 -0.00123
F22 -0.00034 -0.00015 0.00027
F23 0.00594 -0.00015 0.00138
F24 0.00396 0.00185 -0.00085
F25 0.00000 -0.00007 -0.00003
F26 -0.00012 -0.00035 -0.00005
F27 0.00010 -0.00048 -0.00010
F28 -0.00145 0.00103 0.00022
F29 0.00436 0.00046 0.00200
F30 0.00011 -0.00025 0.00021
F31 0.00008 0.00009 -0.00002
F32 0.00019 0.00023 0.00002

K5 moved by -0.01500 -0.00001 0.00000; energy -312470.190216
K1 -0.00709 -0.00112 -0.00062
K2 -0.00372 -0.00091 0.00115
K3 0.00015 0.00000 0.00006
K4 0.00001 0.00001 -0.00020
K5 0.03128 0.00788 0.00183
K6 -0.00020 -0.00010 -0.00013
Rb1 -0.00330 0.00068 0.00102
Rb2 0.00216 -0.00049 0.00006
Rb3 0.00024 0.00002 -0.00006
Rb4 0.00032 -0.00021 0.00014
Rb5 0.00007 0.00006 -0.00031
Rb6 -0.00015 0.00010 0.00001
Tl1 0.00202 0.00020 -0.00132
Tl2 -0.00785 0.00160 -0.00117
Tl3 0.00189 -0.00385 -0.00134
Tl4 -0.00020 0.00030 -0.00013
Tl5 0.00601 -0.00099 -0.00177
Tl6 -0.00063 0.00023 -0.00030
Hg1 -0.00007 0.00048 -0.00048
Hg2 0.00253 0.00161 -0.00043
Hg3 -0.00013 -0.00044 -0.00025
Hg4 0.00000 0.00009 0.00012
Hg5 -0.00029 -0.00037 0.00063
Hg6 0.00011 0.00015 0.00031
Hg7 -0.00009 0.00008 -0.00015
Au1 -0.00020 -0.00008 -0.00004
Au2 -0.00003 0.00045 0.00032
Au3 0.00002 0.00005 0.00024
Au4 0.00036 -0.00025 -0.00003
Au5 0.00015 0.00011 0.00039
Au6 0.00017 0.00003 0.00012
Au7 -0.00041 0.00023 -0.00001
F1 0.00013 0.00017 -0.00004
F2 0.00007 0.00044 -0.00011
F3 -0.00018 0.00005 0.00024
F4 0.00173 0.00168 0.00012
F5 -0.00016 0.00011 -0.00006
F6 -0.00223 0.00022 0.00096
F7 0.00026 0.00038 0.00034
F8 -0.00003 -0.00012 0.00009
F9 0.00009 -0.00017 0.00032
F10 -0.00046 0.00037 -0.00004
F11 -0.00012 -0.00034 -0.00012
F12 0.00026 -0.00049 -0.00054
F13 0.00018 -0.00018 0.00038
F14 0.00031 -0.00017 0.00003
F15 -0.00358 0.00023 0.00112
F16 -0.00308 -0.00366 0.00177
F17 -0.00011 0.00007 -0.00025
F18 0.00000 0.00007 0.00033
F19 0.00015 -0.00048 0.00007
F20 -0.00357 -0.00126 -0.00182
F21 -0.00042 -0.00050 0.00033
F22 -0.00006 0.00101 -0.00005
F23 -0.00583 0.00051 -0.00098
F24 -0.00349 -0.00148 0.00142
F25 0.00011 -0.00009 -0.00002
F26 0.00013 0.00049 -0.00074
F27 0.00017 -0.00052 0.00003
F28 0.00127 -0.00111 0.00069
F29 -0.00451 -0.00104 -0.00182
F30 -0.00018 -0.00013 0.00028
F31 -0.00022 0.00035 0.00019
F32 0.00024 0.00014 0.00022

K5 moved by 0.00119 0.01495 0.00000; energy -312470.190099
K1 0.00151 -0.00027 0.00232
K2 0.00146 -0.00078 -0.00225
K3 0.00030 -0.00006 -0.00030
K4 0.00014 0.00066 -0.00078
K5 -0.01040 -0.04604 0.01123
K6 -0.00005 0.00070 0.00000
Rb1 -0.00094 -0.00174 0.00183
Rb2 0.00028 0.00812 -0.00262
Rb3 0.00009 0.00207 -0.00004
Rb4 -0.00003 0.00126 0.00139
Rb5 -0.00011 0.00038 -0.00088
Rb6 0.00005 0.00247 0.00015
Tl1 -0.00014 -0.00213 -0.00110
Tl2 0.00098 0.00170 -0.00548
Tl3 0.00545 0.01714 0.00161
Tl4 -0.00019 0.00041 -0.00049
Tl5 0.00035 -0.00370 0.00917
Tl6 -0.00054 -0.00031 0.00110
Hg1 0.00003 0.00080 -0.00096
Hg2 -0.00196 -0.00003 -0.00636
Hg3 -0.00006 -0.00036 0.00013
Hg4 0.00018 -0.00027 -0.00061
Hg5 -0.00028 -0.00068 0.00125
Hg6 0.00019 0.00040 0.00039
Hg7 -0.00020 0.00028 -0.00021
Au1 -0.00017 0.00016 -0.00013
Au2 -0.00005 0.00047 0.00033
Au3 0.00006 0.00000 0.00024
Au4 0.00044 -0.00029 0.00001
Au5 0.00007 0.00011 0.00044
Au6 0.00034 0.00020 0.00005
Au7 -0.00036 -0.00058 0.00048
F1 0.00004 0.00018 -0.00054
F2 -0.00028 -0.00040 -0.00099
F3 0.00093 -0.00405 0.00008
F4 -0.00157 -0.00133 -0.00067
F5 -0.00023 0.00023 0.00131
F6 0.00021 0.00223 -0.00541
F7 -0.00019 0.00020 -0.00200
F8 0.00014 -0.00034 0.00031
F9 0.00006 -0.00006 0.00045
F10 0.00003 0.00012 -0.00086
F11 -0.00017 -0.00030 0.00014
F12 0.00032 0.00005 0.00138
F13 0.00016 -0.00045 0.00007
F14 0.00020 0.00049 -0.00016
F15 -0.00211 0.00374 0.00153
F16 0.00482 0.01538 -0.00810
F17 -0.00014 -0.00010 -0.00026
F18 -0.00006 -0.00019 0.00039
F19 0.00034 -0.00096 0.00134
F20 -0.00019 0.00309 -0.00111
F21 0.00024 0.00000 0.00065
F22 -0.00016 -0.00139 0.00092
F23 -0.00052 0.00414 -0.00014
F24 0.00226 0.00383 -0.00021
F25 0.00015 -0.00020 0.00030
F26 -0.00080 -0.00207 0.00086
F27 0.00016 -0.00064 0.00018
F28 0.00108 -0.00193 0.00105
F29 -0.00132 0.00307 0.00004
F30 0.00044 0.00055 0.00037
F31 -0.00057 -0.00290 -0.00118
F32 0.00029 -0.00002 0.00034

K5 moved by -0.00119 -0.01495 0.00000; energy -312470.190092
K1 -0.00161 0.00026 -0.00199
K2 -0.00133 0.00060 0.00236
K3 0.00007 0.00010 0.00066
K4 0.00004 -0.00061 0.00024
K5 0.01062 0.04760 -0.01129
K6 -0.00023 -0.00110 -0.00011
Rb1 0.00025 0.00206 -0.00185
Rb2 0.00030 -0.00796 0.00234
Rb3 0.00019 -0.00166 -0.00008
Rb4 0.00048 -0.00181 -0.00120
Rb5 0.00005 -0.00033 0.00023
Rb6 0.00022 -0.00240 -0.00022
Tl1 0.00040 0.00262 0.00080
Tl2 -0.00159 -0.00147 0.00358
Tl3 -0.00617 -0.01692 -0.00162
Tl4 -0.00016 0.00020 0.00046
Tl5 0.00006 0.00239 -0.00964
Tl6 -0.00054 0.00079 -0.00127
Hg1 -0.00039 0.00003 0.00035
Hg2 0.00262 -0.00016 0.00691
Hg3 -0.00026 -0.00045 -0.00060
Hg4 -0.00005 0.00044 0.00071
Hg5 0.00022 -0.00044 -0.00039
Hg6 0.00012 -0.00013 0.00019
Hg7 0.00009 -0.00012 0.00000
Au1 -0.00017 -0.00024 0.00005
Au2 -0.00012 0.00040 0.00025
Au3 -0.00009 0.00011 0.00029
Au4 0.00036 -0.00023 -0.00003
Au5 0.00023 0.00011 0.00028
Au6 -0.00013 -0.00007 -0.00020
Au7 -0.00030 0.00056 -0.00043
F1 0.00020 0.00033 0.00063
F2 0.00001 0.00111 0.00078
F3 -0.00096 0.00404 0.00024
F4 0.00174 0.00144 0.00046
F5 -0.00004 -0.00014 -0.00088
F6 -0.00003 -0.00188 0.00509
F7 0.00054 0.00034 0.00199
F8 -0.00007 0.00027 -0.00007
F9 0.00005 -0.00020 -0.00020
F10 -0.00042 0.00051 0.00090
F11 -0.00005 -0.00035 -0.00046
F12 -0.00053 -0.00086 -0.00165
F13 0.00023 0.00012 0.00060
F14 0.00045 -0.00125 0.00003
F15 0.00147 -0.00471 -0.00151
F16 -0.00569 -0.01671 0.00757
F17 -0.00019 0.00030 -0.00025
F18 0.00006 0.00035 0.00022
F19 0.00000 0.00064 -0.00167
F20 0.00030 -0.00331 0.00108
F21 0.00029 0.00023 -0.00155
F22 -0.00026 0.00228 -0.00070
F23 0.00037 -0.00374 0.00019
F24 -0.00198 -0.00365 0.00092
F25 -0.00005 0.00004 -0.00035
F26 0.00082 0.00222 -0.00167
F27 0.00011 -0.00036 -0.00026
F28 -0.00124 0.00189 -0.00013
F29 0.00165 -0.00381 0.00052
F30 -0.00051 -0.00095 0.00010
F31 0.00044 0.00333 0.00136
F32 0.00014 0.00039 -0.00009

K5 moved by 0.00262 0.00472 0.01400; energy -312470.190149
K1 0.00206 0.00173 -0.00178
K2 0.00033 -0.00184 -0.00121
K3 0.00022 -0.00031 0.00148
K4 0.00015 0.00000 -0.00045
K5 -0.00934 -0.00525 -0.03964
K6 -0.00013 -0.00044 0.00072
Rb1 -0.00112 0.00140 0.00171
Rb2 -0.00009 -0.00009 -0.00256
Rb3 0.00015 0.00106 -0.00050
Rb4 0.00015 0.00057 0.00120
Rb5 -0.00002 -0.00077 0.00060
Rb6 0.00019 0.00041 -0.00105
Tl1 0.00042 0.00050 0.00915
Tl2 0.00179 -0.00462 -0.00069
Tl3 0.00248 0.00674 -0.00675
Tl4 -0.00037 0.00059 0.00210
Tl5 0.00109 0.00547 0.01607
Tl6 -0.00035 0.00177 0.00380
Hg1 -0.00040 -0.00016 0.00045
Hg2 -0.00044 -0.00414 0.00280
Hg3 -0.00026 0.00001 0.00157
Hg4 -0.00005 -0.00001 0.00048
Hg5 -0.00071 -0.00042 0.00109
Hg6 0.00039 0.00029 0.00073
Hg7 -0.00010 -0.00016 0.00093
Au1 -0.00046 0.00020 0.00040
Au2 -0.00020 0.00070 0.00034
Au3 0.00022 0.00015 0.00047
Au4 0.00053 -0.00033 -0.00011
Au5 -0.00001 0.00012 0.00045
Au6 0.00094 0.00011 0.00040
Au7 -0.00065 -0.00055 0.00024
F1 0.00029 0.00007 -0.00158
F2 -0.00023 -0.00012 -0.00019
F3 0.00043 -0.00126 0.00118
F4 -0.00042 -0.00125 0.00164
F5 0.00010 0.00011 -0.00012
F6 0.00028 -0.00003 -0.00060
F7 -0.00012 -0.00049 -0.00268
F8 0.00012 0.00031 0.00005
F9 0.00053 0.00036 -0.00411
F10 0.00030 -0.00037 -0.00080
F11 -0.00003 -0.00012 -0.00092
F12 -0.00011 0.00016 -0.00123
F13 0.00011 0.00007 -0.00089
F14 0.00021 -0.00257 -0.00246
F15 -0.00265 0.00077 0.00510
F16 -0.00070 -0.00176 0.00549
F17 -0.00012 0.00006 -0.00050
F18 0.00021 0.00028 -0.00076
F19 -0.00010 0.00071 0.00053
F20 -0.00143 -0.00033 -0.00004
F21 0.00046 0.00152 -0.00112
F22 -0.00036 0.00091 0.00004
F23 0.00604 0.00048 0.00440
F24 -0.00120 0.00049 0.00371
F25 -0.00009 0.00007 -0.00029
F26 -0.00001 -0.00002 0.00084
F27 -0.00006 -0.00039 -0.00081
F28 0.00023 0.00092 0.00304
F29 0.00352 0.00101 0.00373
F30 -0.00105 -0.00245 -0.00210
F31 -0.00048 -0.00059 -0.00008
F32 -0.00009 0.00082 -0.00090

K5 moved by -0.00262 -0.00472 -0.01400; energy -312470.190151
K1 -0.00216 -0.00171 0.00208
K2 -0.00017 0.00163 0.00128
K3 0.00015 0.00035 -0.00112
K4 0.00003 0.00006 -0.00010
K5 0.00946 0.00539 0.03942
K6 -0.00015 0.00004 -0.00081
Rb1 0.00042 -0.00110 -0.00172
Rb2 0.00067 0.00010 0.00235
Rb3 0.00014 -0.00064 0.00036
Rb4 0.00029 -0.00112 -0.00099
Rb5 -0.00003 0.00083 -0.00124
Rb6 0.00008 -0.00034 0.00098
Tl1 -0.00015 0.00002 -0.00970
Tl2 -0.00245 0.00491 -0.00116
Tl3 -0.00308 -0.00628 0.00683
Tl4 0.00001 0.00003 -0.00214
Tl5 -0.00067 -0.00657 -0.01626
Tl6 -0.00074 -0.00130 -0.00396
Hg1 0.00005 0.00099 -0.00106
Hg2 0.00106 0.00389 -0.00231
Hg3 -0.00005 -0.00083 -0.00204
Hg4 0.00019 0.00017 -0.00039
Hg5 0.00065 -0.00069 -0.00025
Hg6 -0.00008 -0.00002 -0.00015
Hg7 -0.00002 0.00032 -0.00114
Au1 0.00012 -0.00028 -0.00048
Au2 0.00003 0.00017 0.00024
Au3 -0.00024 -0.00004 0.00005
Au4 0.00028 -0.00018 0.00009
Au5 0.00031 0.00009 0.00028
Au6 -0.00073 0.00002 -0.00055
Au7 -0.00002 0.00052 -0.00020
F1 -0.00005 0.00045 0.00167
F2 -0.00004 0.00082 0.00000
F3 -0.00045 0.00124 -0.00086
F4 0.00057 0.00135 -0.00187
F5 -0.00037 -0.00001 0.00056
F6 -0.00011 0.00031 0.00031
F7 0.00047 0.00104 0.00265
F8 -0.00004 -0.00037 0.00020
F9 -0.00043 -0.00063 0.00440
F10 -0.00070 0.00098 0.00085
F11 -0.00019 -0.00053 0.00059
F12 -0.00010 -0.00098 0.00095
F13 0.00027 -0.00041 0.00155
F14 0.00043 0.00183 0.00234
F15 0.00198 -0.00152 -0.00496
F16 0.00017 0.00151 -0.00689
F17 -0.00020 0.00014 -0.00001
F18 -0.00021 -0.00012 0.00136
F19 0.00043 -0.00102 -0.00083
F20 0.00138 0.00017 0.00022
F21 0.00006 -0.00131 0.00021
F22 -0.00005 -0.00003 0.00017
F23 -0.00570 -0.00019 -0.00379
F24 0.00121 -0.00045 -0.00284
F25 0.00019 -0.00023 0.00024
F26 0.00003 0.00016 -0.00162
F27 0.00033 -0.00061 0.00074
F28 -0.00042 -0.00097 -0.00215
F29 -0.00349 -0.00163 -0.00336
F30 0.00099 0.00207 0.00258
F31 0.00034 0.00103 0.00024
F32 0.00052 -0.00045 0.00114

K6 moved by 0.01500 0.00001 0.00000; energy -312470.190154
K1 -0.00004 0.00009 -0.00003
K2 0.00003 -0.00003 0.00012
K3 -0.00029 0.00043 0.00048
K4 0.00006 0.00001 -0.00024
K5 0.00019 0.00016 0.00018
K6 -0.03977 0.00449 -0.00327
Rb1 -0.00073 -0.00004 -0.00030
Rb2 0.00167 -0.00130 0.00129
Rb3 0.00022 0.00016 0.00004
Rb4 0.01094 -0.00215 -0.00062
Rb5 0.00551 -0.00179 -0.00110
Rb6 -0.00050 -0.00028 -0.00086
Tl1 0.00042 0.00016 -0.00017
Tl2 -0.00373 0.00574 -0.00262
Tl3 0.00105 0.00199 0.00204
Tl4 -0.00014 0.00026 -0.00010
Tl5 0.00016 -0.00067 -0.00020
Tl6 -0.00286 0.00515 -0.00275
Hg1 -0.00022 0.00042 -0.00021
Hg2 0.00037 -0.00008 0.00037
Hg3 0.00193 -0.00346 0.00238
Hg4 0.00026 -0.00010 0.00016
Hg5 -0.00007 -0.00058 0.00037
Hg6 0.00010 0.00014 0.00039
Hg7 -0.00244 0.00106 0.00355
Au1 0.00019 -0.00003 -0.00313
Au2 -0.00008 0.00030 0.00043
Au3 0.00013 -0.00009 0.00000
Au4 0.00040 -0.00017 -0.00014
Au5 0.00040 0.00001 0.00039
Au6 0.00012 0.00019 -0.00010
Au7 -0.00042 -0.00002 0.00026
F1 0.00333 -0.00291 -0.00018
F2 -0.00014 0.00038 -0.00003
F3 -0.00107 0.00039 0.00017
F4 0.00079 -0.00041 -0.00019
F5 -0.00014 0.00006 0.00015
F6 -0.00001 0.00012 -0.00031
F7 0.00074 -0.00199 0.00091
F8 0.00002 -0.00001 0.00005
F9 0.00008 0.00013 0.00029
F10 -0.00021 0.00029 0.00000
F11 -0.00013 -0.00043 -0.00042
F12 -0.00044 -0.00123 -0.00057
F13 0.00682 0.00068 -0.00130
F14 -0.00038 -0.00026 0.00007
F15 -0.00096 -0.00033 0.00042
F16 -0.00035 -0.00021 -0.00078
F17 -0.00013 0.00010 -0.00029
F18 0.00624 0.00113 0.00121
F19 0.00017 -0.00017 -0.00019
F20 0.00010 -0.00014 -0.00002
F21 0.00404 -0.00149 -0.00048
F22 0.00181 -0.00148 0.00058
F23 -0.00008 0.00019 0.00005
F24 -0.00065 -0.00049 0.00097
F25 0.00004 -0.00002 -0.00005
F26 0.00021 0.00017 -0.00085
F27 0.00018 -0.00046 -0.00006
F28 0.00084 -0.00008 0.00110
F29 0.00035 -0.00033 0.00019
F30 0.00019 -0.00055 0.00023
F31 0.00283 0.00010 0.00315
F32 0.00309 -0.00067 -0.00039

K6 moved by -0.01500 -0.00001 0.00000; energy -312470.190153
K1 -0.00008 -0.00006 0.00036
K2 0.00012 -0.00018 -0.00003
K3 0.00067 -0.00037 -0.00011
K4 0.00012 0.00005 -0.00032
K5 0.00007 -0.00001 0.00024
K6 0.03976 -0.00517 0.00368
Rb1 0.00004 0.00033 0.00027
Rb2 -0.00111 0.00134 -0.00149
Rb3 0.00006 0.00025 -0.00017
Rb4 -0.01057 0.00173 0.00090
Rb5 -0.00556 0.00177 0.00042
Rb6 0.00078 0.00036 0.00078
Tl1 -0.00016 0.00034 -0.00018
Tl2 0.00318 -0.00543 0.00071
Tl3 -0.00171 -0.00157 -0.00202
Tl4 -0.00022 0.00035 0.00006
Tl5 0.00026 -0.00056 -0.00027
Tl6 0.00173 -0.00468 0.00260
Hg1 -0.00014 0.00041 -0.00040
Hg2 0.00027 -0.00014 0.00013
Hg3 -0.00225 0.00268 -0.00287
Hg4 -0.00012 0.00027 -0.00006
Hg5 0.00001 -0.00053 0.00048
Hg6 0.00021 0.00013 0.00019
Hg7 0.00238 -0.00091 -0.00376
Au1 -0.00053 -0.00005 0.00303
Au2 -0.00008 0.00056 0.00015
Au3 -0.00015 0.00020 0.00052
Au4 0.00041 -0.00035 0.00012
Au5 -0.00010 0.00020 0.00034
Au6 0.00009 -0.00006 -0.00005
Au7 -0.00024 0.00000 -0.00022
F1 -0.00309 0.00352 0.00023
F2 -0.00013 0.00032 -0.00016
F3 0.00107 -0.00041 0.00014
F4 -0.00065 0.00053 -0.00002
F5 -0.00013 0.00004 0.00028
F6 0.00011 -0.00006 -0.00014
F7 -0.00035 0.00257 -0.00094
F8 0.00005 -0.00006 0.00020
F9 0.00003 -0.00039 -0.00002
F10 -0.00019 0.00033 0.00005
F11 -0.00009 -0.00023 0.00010
F12 0.00022 0.00043 0.00031
F13 -0.00594 -0.00081 0.00156
F14 0.00103 -0.00050 -0.00020
F15 0.00022 -0.00004 -0.00010
F16 -0.00018 -0.00004 -0.00056
F17 -0.00019 0.00010 -0.00021
F18 -0.00671 -0.00097 -0.00100
F19 0.00017 -0.00014 -0.00011
F20 0.00001 -0.00009 -0.00005
F21 -0.00355 0.00165 -0.00040
F22 -0.00255 0.00220 -0.00023
F23 -0.00004 0.00021 0.00002
F24 0.00066 0.00052 -0.00010
F25 0.00007 -0.00014 0.00000
F26 -0.00019 -0.00002 0.00006
F27 0.00009 -0.00054 -0.00001
F28 -0.00103 0.00001 -0.00020
F29 -0.00001 -0.00042 0.00040
F30 -0.00025 0.00016 0.00025
F31 -0.00291 0.00042 -0.00277
F32 -0.00268 0.00105 0.00060

K6 moved by 0.00119 0.01495 0.00000; energy -312470.190139
K1 0.00008 0.00040 -0.00093
K2 0.00005 0.00012 0.00006
K3 0.00022 0.00272 0.00260
K4 0.00007 -0.00002 -0.00034
K5 0.00004 0.00099 -0.00034
K6 0.00158 -0.04282 0.00686
Rb1 -0.00083 0.00351 0.00085
Rb2 -0.00073 -0.00061 -0.00241
Rb3 0.00016 -0.00002 -0.00034
Rb4 0.00019 -0.00232 0.00126
Rb5 -0.00149 -0.00008 0.00200
Rb6 -0.00007 -0.00161 -0.00013
Tl1 0.00016 0.00382 0.00090
Tl2 0.00536 0.01137 -0.00899
Tl3 0.00093 0.00021 0.00271
Tl4 -0.00060 0.00108 0.00139
Tl5 0.00027 -0.00030 -0.00124
Tl6 0.00400 0.01106 -0.00894
Hg1 -0.00023 0.00037 0.00022
Hg2 0.00033 -0.00012 0.00019
Hg3 -0.00302 -0.00062 -0.00431
Hg4 0.00037 -0.00027 0.00022
Hg5 -0.00005 -0.00038 -0.00009
Hg6 0.00027 0.00050 0.00019
Hg7 0.00173 -0.00304 0.00346
Au1 -0.00040 -0.00102 -0.00087
Au2 -0.00029 0.00054 0.00039
Au3 -0.00030 -0.00005 0.00023
Au4 0.00044 -0.00045 0.00000
Au5 0.00037 0.00036 -0.00029
Au6 -0.00009 0.00015 -0.00004
Au7 -0.00022 0.00009 -0.00013
F1 -0.00390 0.00988 0.00164
F2 -0.00009 0.00035 0.00059
F3 -0.00048 0.00123 0.00001
F4 -0.00007 -0.00042 -0.00098
F5 -0.00017 0.00010 0.00025
F6 -0.00003 -0.00035 0.00093
F7 -0.00169 -0.00370 0.00202
F8 0.00006 -0.00034 0.00023
F9 0.00044 -0.00141 -0.00148
F10 -0.00026 0.00033 0.00036
F11 -0.00021 0.00004 -0.00141
F12 -0.00161 -0.00272 -0.00085
F13 0.00299 0.00247 0.00001
F14 0.00053 -0.00238 -0.00030
F15 -0.00038 -0.00081 -0.00039
F16 -0.00035 -0.00043 -0.00082
F17 -0.00030 0.00002 -0.00014
F18 0.00002 0.00407 -0.00012
F19 0.00014 -0.00003 -0.00012
F20 0.00032 -0.00023 0.00051
F21 -0.00284 0.00684 -0.00018
F22 -0.00044 0.00291 0.00080
F23 -0.00020 -0.00010 0.00046
F24 -0.00084 -0.00130 0.00138
F25 0.00015 -0.00008 -0.00005
F26 0.00011 0.00035 -0.00066
F27 0.00035 -0.00088 -0.00075
F28 -0.00010 0.00015 0.00340
F29 0.00092 -0.00297 0.00121
F30 -0.00032 -0.00273 -0.00004
F31 0.00101 0.00329 0.00202
F32 -0.00104 0.00532 -0.00168

K6 moved by -0.00119 -0.01495 0.00000; energy -312470.190129
K1 -0.00021 -0.00038 0.00127
K2 0.00009 -0.00034 0.00003
K3 0.00015 -0.00270 -0.00227
K4 0.00011 0.00008 -0.00022
K5 0.00022 -0.00084 0.00076
K6 -0.00180 0.04255 -0.00674
Rb1 0.00012 -0.00320 -0.00086
Rb2 0.00131 0.00069 0.00220
Rb3 0.00012 0.00044 0.00020
Rb4 0.00028 0.00172 -0.00105
Rb5 0.00145 0.00018 -0.00265
Rb6 0.00034 0.00168 0.00005
Tl1 0.00011 -0.00334 -0.00126
Tl2 -0.00608 -0.01116 0.00721
Tl3 -0.00155 0.00018 -0.00270
Tl4 0.00025 -0.00047 -0.00144
Tl5 0.00015 -0.00094 0.00078
Tl6 -0.00499 -0.01046 0.00862
Hg1 -0.00013 0.00046 -0.00083
Hg2 0.00031 -0.00010 0.00031
Hg3 0.00268 -0.00023 0.00382
Hg4 -0.00023 0.00044 -0.00013
Hg5 -0.00001 -0.00073 0.00095
Hg6 0.00004 -0.00023 0.00038
Hg7 -0.00184 0.00321 -0.00361
Au1 0.00006 0.00094 0.00082
Au2 0.00012 0.00032 0.00019
Au3 0.00027 0.00016 0.00029
Au4 0.00036 -0.00007 -0.00002
Au5 -0.00007 -0.00015 0.00101
Au6 0.00030 -0.00001 -0.00011
Au7 -0.00045 -0.00011 0.00017
F1 0.00376 -0.00856 -0.00177
F2 -0.00018 0.00035 -0.00079
F3 0.00047 -0.00124 0.00032
F4 0.00020 0.00054 0.00075
F5 -0.00010 0.00000 0.00019
F6 0.00013 0.00040 -0.00138
F7 0.00205 0.00436 -0.00200
F8 0.00002 0.00028 0.00003
F9 -0.00035 0.00114 0.00176
F10 -0.00014 0.00029 -0.00032
F11 0.00000 -0.00069 0.00108
F12 0.00142 0.00192 0.00059
F13 -0.00252 -0.00279 0.00055
F14 0.00011 0.00163 0.00018
F15 -0.00037 0.00046 0.00072
F16 -0.00019 0.00018 -0.00052
F17 -0.00003 0.00018 -0.00036
F18 0.00002 -0.00390 0.00072
F19 0.00020 -0.00028 -0.00019
F20 -0.00021 0.00000 -0.00059
F21 0.00364 -0.00762 -0.00055
F22 -0.00009 -0.00215 -0.00052
F23 0.00009 0.00051 -0.00040
F24 0.00086 0.00132 -0.00052
F25 -0.00004 -0.00008 0.00000
F26 -0.00009 -0.00020 -0.00012
F27 -0.00009 -0.00012 0.00069
F28 -0.00009 -0.00023 -0.00252
F29 -0.00058 0.00223 -0.00063
F30 0.00025 0.00235 0.00053
F31 -0.00113 -0.00284 -0.00181
F32 0.00150 -0.00504 0.00175

K6 moved by 0.00262 0.00472 0.01400; energy -312470.190164
K1 -0.00016 -0.00032 0.00112
K2 -0.00009 0.00050 0.00136
K3 0.00041 0.00256 0.00012
K4 0.00000 0.00000 0.00089
K5 0.00019 0.00043 0.00076
K6 -0.00896 -0.00628 -0.03768
Rb1 -0.00068 0.00198 -0.00102
Rb2 0.00198 -0.00296 0.00118
Rb3 0.00028 -0.00028 0.00149
Rb4 0.00137 0.00053 -0.00355
Rb5 -0.00097 0.00155 -0.00187
Rb6 -0.00129 -0.00015 0.00391
Tl1 0.00020 0.00071 -0.00169
Tl2 -0.00078 -0.00313 -0.00556
Tl3 0.00314 0.00636 0.00682
Tl4 -0.00016 0.00052 0.00018
Tl5 0.00032 -0.00080 0.00183
Tl6 -0.00103 -0.00103 -0.00683
Hg1 -0.00025 0.00054 0.00063
Hg2 0.00022 0.00051 0.00251
Hg3 0.00056 -0.00432 -0.00098
Hg4 0.00013 0.00042 0.00079
Hg5 -0.00016 -0.00127 0.00171
Hg6 0.00013 -0.00005 0.00087
Hg7 0.00273 -0.00099 0.01052
Au1 -0.00115 -0.00083 0.00174
Au2 -0.00004 0.00027 0.00057
Au3 -0.00014 0.00002 -0.00017
Au4 0.00058 -0.00062 0.00008
Au5 0.00027 0.00015 0.00028
Au6 0.00018 0.00010 0.00017
Au7 -0.00047 0.00006 0.00039
F1 0.00075 0.00054 0.00363
F2 -0.00033 0.00147 -0.00203
F3 -0.00096 0.00045 -0.00133
F4 0.00061 -0.00202 -0.00137
F5 0.00000 -0.00035 -0.00082
F6 0.00018 0.00091 -0.00208
F7 -0.00036 -0.00312 0.00555
F8 -0.00014 -0.00007 -0.00059
F9 0.00019 -0.00097 0.00095
F10 -0.00010 0.00073 -0.00063
F11 -0.00047 -0.00084 -0.00139
F12 0.00004 -0.00083 0.00177
F13 -0.00212 0.00069 0.00392
F14 0.00010 -0.00018 0.00168
F15 -0.00101 -0.00175 0.00030
F16 -0.00099 -0.00112 -0.00280
F17 -0.00004 0.00035 -0.00092
F18 0.00486 0.00272 0.00350
F19 0.00085 -0.00118 -0.00175
F20 -0.00050 -0.00040 -0.00108
F21 0.00001 0.00181 0.00281
F22 -0.00024 0.00254 0.00337
F23 0.00038 -0.00009 -0.00108
F24 -0.00002 0.00048 0.00055
F25 -0.00001 -0.00007 -0.00040
F26 0.00005 0.00008 -0.00293
F27 0.00019 -0.00058 -0.00042
F28 0.00070 0.00228 0.00016
F29 -0.00005 -0.00044 0.00081
F30 0.00005 -0.00025 0.00166
F31 0.00315 0.00059 0.00896
F32 -0.00107 0.00453 0.00147

K6 moved by -0.00262 -0.00472 -0.01400; energy -312470.190161
K1 0.00003 0.00034 -0.00079
K2 0.00024 -0.00071 -0.00126
K3 -0.00004 -0.00254 0.00025
K4 0.00018 0.00006 -0.00144
K5 0.00007 -0.00027 -0.00035
K6 0.00839 0.00595 0.03754
Rb1 -0.00002 -0.00168 0.00098
Rb2 -0.00138 0.00298 -0.00141
Rb3 0.00001 0.00069 -0.00162
Rb4 -0.00087 -0.00109 0.00371
Rb5 0.00091 -0.00149 0.00126
Rb6 0.00153 0.00022 -0.00393
Tl1 0.00007 -0.00022 0.00134
Tl2 0.00017 0.00351 0.00359
Tl3 -0.00371 -0.00587 -0.00675
Tl4 -0.00020 0.00009 -0.00021
Tl5 0.00011 -0.00043 -0.00230
Tl6 -0.00008 0.00143 0.00671
Hg1 -0.00010 0.00029 -0.00123
Hg2 0.00042 -0.00072 -0.00200
Hg3 -0.00087 0.00351 0.00055
Hg4 0.00000 -0.00025 -0.00069
Hg5 0.00010 0.00016 -0.00086
Hg6 0.00018 0.00032 -0.00029
Hg7 -0.00290 0.00116 -0.01090
Au1 0.00082 0.00077 -0.00181
Au2 -0.00012 0.00059 0.00001
Au3 0.00012 0.00009 0.00070
Au4 0.00022 0.00011 -0.00010
Au5 0.00003 0.00007 0.00045
Au6 0.00003 0.00003 -0.00032
Au7 -0.00019 -0.00008 -0.00035
F1 -0.00048 -0.00006 -0.00355
F2 0.00006 -0.00076 0.00183
F3 0.00095 -0.00046 0.00165
F4 -0.00047 0.00211 0.00114
F5 -0.00027 0.00044 0.00125
F6 -0.00008 -0.00085 0.00163
F7 0.00071 0.00370 -0.00552
F8 0.00022 0.00001 0.00084
F9 -0.00009 0.00070 -0.00069
F10 -0.00030 -0.00011 0.00067
F11 0.00027 0.00019 0.00107
F12 -0.00025 0.00001 -0.00204
F13 0.00257 -0.00098 -0.00331
F14 0.00054 -0.00057 -0.00181
F15 0.00025 0.00138 0.00005
F16 0.00045 0.00086 0.00146
F17 -0.00028 -0.00015 0.00041
F18 -0.00532 -0.00253 -0.00324
F19 -0.00050 0.00086 0.00143
F20 0.00061 0.00017 0.00101
F21 0.00049 -0.00158 -0.00370
F22 -0.00018 -0.00169 -0.00313
F23 -0.00049 0.00049 0.00115
F24 0.00003 -0.00046 0.00033
F25 0.00011 -0.00009 0.00034
F26 -0.00003 0.00007 0.00213
F27 0.00008 -0.00041 0.00034
F28 -0.00087 -0.00232 0.00075
F29 0.00039 -0.00032 -0.00022
F30 -0.00012 -0.00014 -0.00118
F31 -0.00276 0.00011 -0.00775
F32 0.00164 -0.00455 -0.00181

Rb1 moved by 0.01500 0.00001 0.00000; energy -312470.190195
K1 -0.00055 0.00005 0.00016
K2 -0.00022 -0.00010 0.00045
K3 0.00013 0.00039 -0.00001
K4 0.00006 0.00002 -0.00030
K5 0.00307 -0.00075 -0.00086
K6 -0.00053 -0.00063 -0.00018
Rb1 -0.03428 0.00227 -0.00087
Rb2 0.00070 -0.00004 -0.00013
Rb3 0.00018 0.00023 -0.00020
Rb4 0.00251 0.00250 0.00105
Rb5 0.00008 -0.00005 -0.00016
Rb6 -0.00035 0.00010 -0.00014
Tl1 0.01234 -0.00177 0.00157
Tl2 -0.00501 0.00328 -0.00151
Tl3 0.00657 -0.00038 0.00091
Tl4 -0.00014 0.00035 0.00025
Tl5 0.00036 -0.00066 -0.00055
Tl6 0.00206 -0.00277 -0.00852
Hg1 -0.00016 0.00044 -0.00035
Hg2 0.00034 -0.00010 -0.00015
Hg3 -0.00033 0.00044 0.00147
Hg4 0.00008 0.00005 0.00001
Hg5 -0.00004 -0.00057 0.00033
Hg6 0.00017 0.00014 0.00028
Hg7 -0.00015 0.00011 0.00008
Au1 -0.00014 -0.00008 -0.00002
Au2 -0.00011 0.00041 0.00032
Au3 -0.00019 0.00004 0.00013
Au4 0.00035 -0.00022 0.00004
Au5 0.00029 0.00020 0.00012
Au6 0.00007 0.00008 -0.00004
Au7 -0.00026 0.00001 0.00001
F1 0.00185 0.00011 -0.00062
F2 -0.00010 0.00032 -0.00003
F3 -0.00007 -0.00081 0.00054
F4 0.00291 -0.00335 0.00628
F5 -0.00014 0.00006 0.00019
F6 -0.00001 0.00006 0.00006
F7 0.00545 -0.00307 0.00141
F8 0.00005 -0.00008 0.00017
F9 0.00004 -0.00008 -0.00050
F10 -0.00023 0.00031 0.00010
F11 -0.00006 -0.00029 -0.00017
F12 0.00112 0.00033 -0.00020
F13 -0.00021 0.00020 0.00037
F14 -0.00259 -0.00127 -0.00245
F15 -0.00400 -0.00182 0.00143
F16 -0.00079 0.00010 0.00001
F17 -0.00017 0.00008 -0.00023
F18 0.00011 0.00000 0.00002
F19 0.00022 -0.00014 0.00009
F20 -0.00006 -0.00013 -0.00003
F21 -0.00038 0.00007 -0.00001
F22 0.00003 0.00042 0.00010
F23 -0.00009 0.00027 0.00060
F24 0.00203 0.00199 0.00034
F25 0.00007 -0.00007 -0.00001
F26 -0.00010 0.00026 -0.00068
F27 0.00009 -0.00052 0.00000
F28 0.00008 -0.00053 0.00014
F29 0.00628 0.00240 0.00397
F30 0.00238 0.00143 -0.00386
F31 -0.00074 0.00069 -0.00030
F32 0.00019 0.00018 0.00010

Rb1 moved by -0.01500 -0.00001 0.00000; energy -312470.190203
K1 0.00042 -0.00003 0.00016
K2 0.00036 -0.00011 -0.00037
K3 0.00023 -0.00035 0.00037
K4 0.00012 0.00003 -0.00025
K5 -0.00282 0.00092 0.00132
K6 0.00024 0.00025 0.00008
Rb1 0.03318 -0.00200 0.00097
Rb2 -0.00013 0.00009 -0.00009
Rb3 0.00011 0.00018 0.00006
Rb4 -0.00205 -0.00309 -0.00085
Rb5 -0.00013 0.00010 -0.00049
Rb6 0.00062 -0.00002 0.00007
Tl1 -0.01223 0.00243 -0.00206
Tl2 0.00434 -0.00305 -0.00039
Tl3 -0.00727 0.00077 -0.00083
Tl4 -0.00022 0.00026 -0.00030
Tl5 0.00007 -0.00057 0.00008
Tl6 -0.00319 0.00322 0.00829
Hg1 -0.00020 0.00039 -0.00026
Hg2 0.00031 -0.00011 0.00066
Hg3 0.00004 -0.00127 -0.00193
Hg4 0.00005 0.00012 0.00008
Hg5 -0.00002 -0.00054 0.00052
Hg6 0.00015 0.00013 0.00029
Hg7 0.00004 0.00005 -0.00029
Au1 -0.00021 0.00001 -0.00006
Au2 -0.00005 0.00045 0.00026
Au3 0.00017 0.00007 0.00039
Au4 0.00045 -0.00030 -0.00006
Au5 0.00001 0.00001 0.00060
Au6 0.00014 0.00005 -0.00011
Au7 -0.00041 -0.00004 0.00003
F1 -0.00161 0.00044 0.00071
F2 -0.00017 0.00038 -0.00016
F3 0.00005 0.00081 -0.00022
F4 -0.00274 0.00335 -0.00633
F5 -0.00013 0.00003 0.00025
F6 0.00011 0.00000 -0.00051
F7 -0.00467 0.00326 -0.00159
F8 0.00003 0.00002 0.00008
F9 0.00006 -0.00020 0.00080
F10 -0.00017 0.00031 -0.00005
F11 -0.00015 -0.00036 -0.00016
F12 -0.00134 -0.00113 -0.00006
F13 0.00060 -0.00053 0.00029
F14 0.00322 0.00054 0.00235
F15 0.00307 0.00142 -0.00104
F16 0.00026 -0.00035 -0.00136
F17 -0.00016 0.00011 -0.00027
F18 -0.00011 0.00016 0.00059
F19 0.00011 -0.00017 -0.00040
F20 0.00017 -0.00010 -0.00005
F21 0.00091 0.00015 -0.00090
F22 -0.00044 0.00046 0.00011
F23 -0.00003 0.00014 -0.00053
F24 -0.00204 -0.00193 0.00054
F25 0.00004 -0.00009 -0.00003
F26 0.00012 -0.00012 -0.00010
F27 0.00018 -0.00048 -0.00007
F28 -0.00026 0.00047 0.00075
F29 -0.00568 -0.00280 -0.00321
F30 -0.00226 -0.00172 0.00406
F31 0.00061 -0.00026 0.00046
F32 0.00025 0.00019 0.00014

Rb1 moved by 0.00119 0.01495 0.00000; energy -312470.190148
K1 -0.00001 0.00064 0.00246
K2 0.00013 -0.00116 -0.00044
K3 0.00085 0.00087 -0.00194
K4 0.00014 0.00017 -0.00057
K5 -0.00018 -0.00186 0.00218
K6 -0.00035 0.00313 0.00078
Rb1 -0.00120 -0.04037 -0.00106
Rb2 0.00010 0.00232 0.00039
Rb3 0.00007 0.00073 -0.00023
Rb4 0.00278 0.00342 0.00136
Rb5 -0.00039 0.00164 -0.00112
Rb6 0.00022 0.00242 -0.00088
Tl1 -0.00139 -0.00176 -0.00391
Tl2 0.00304 0.01877 -0.00002
Tl3 -0.00326 0.00208 -0.00414
Tl4 0.00011 -0.00007 -0.00161
Tl5 0.00025 -0.00076 0.00102
Tl6 -0.00322 -0.00511 0.00591
Hg1 -0.00020 0.00054 -0.00067
Hg2 0.00018 -0.00066 -0.00028
Hg3 0.00160 -0.00016 0.00310
Hg4 0.00002 0.00019 -0.00015
Hg5 -0.00005 -0.00051 0.00075
Hg6 0.00006 -0.00001 0.00021
Hg7 -0.00031 0.00076 -0.00014
Au1 -0.00014 0.00018 0.00023
Au2 0.00008 0.00027 0.00025
Au3 0.00009 0.00014 0.00019
Au4 0.00039 -0.00021 0.00007
Au5 0.00006 -0.00004 0.00074
Au6 0.00020 0.00008 -0.00001
Au7 -0.00040 -0.00012 0.00010
F1 0.00022 0.00722 0.00168
F2 -0.00017 -0.00014 -0.00049
F3 0.00006 -0.00139 0.00067
F4 -0.00215 0.00585 -0.00720
F5 -0.00011 0.00008 0.00041
F6 0.00032 -0.00004 -0.00154
F7 -0.00242 0.00501 -0.00249
F8 0.00007 0.00010 0.00023
F9 -0.00023 -0.00018 0.00252
F10 -0.00021 0.00018 -0.00018
F11 -0.00014 -0.00069 0.00036
F12 0.00033 -0.00298 0.00115
F13 0.00023 -0.00079 -0.00080
F14 -0.00050 0.00253 -0.00049
F15 -0.00081 0.00215 0.00052
F16 0.00025 0.00124 0.00067
F17 -0.00006 0.00008 -0.00017
F18 -0.00011 -0.00107 -0.00027
F19 -0.00006 0.00003 0.00047
F20 -0.00037 0.00006 -0.00095
F21 -0.00134 -0.00194 0.00052
F22 0.00072 -0.00351 0.00050
F23 0.00017 0.00091 -0.00082
F24 0.00102 -0.00147 -0.00066
F25 0.00000 -0.00012 0.00009
F26 -0.00003 -0.00051 0.00069
F27 0.00007 -0.00037 0.00059
F28 -0.00078 -0.00250 -0.00139
F29 0.00430 0.00435 0.00299
F30 0.00150 0.00542 -0.00018
F31 0.00057 -0.00220 0.00037
F32 0.00040 -0.00073 0.00059

Rb1 moved by -0.00119 -0.01495 0.00000; energy -312470.190151
K1 -0.00011 -0.00061 -0.00211
K2 0.00001 0.00095 0.00052
K3 -0.00048 -0.00083 0.00228
K4 0.00003 -0.00011 0.00002
K5 0.00044 0.00198 -0.00176
K6 0.00008 -0.00353 -0.00091
Rb1 -0.00013 0.04039 0.00104
Rb2 0.00048 -0.00227 -0.00060
Rb3 0.00021 -0.00032 0.00010
Rb4 -0.00239 -0.00398 -0.00116
Rb5 0.00033 -0.00158 0.00046
Rb6 0.00005 -0.00234 0.00083
Tl1 0.00166 0.00219 0.00353
Tl2 -0.00359 -0.01817 -0.00185
Tl3 0.00265 -0.00156 0.00417
Tl4 -0.00046 0.00067 0.00157
Tl5 0.00018 -0.00048 -0.00148
Tl6 0.00214 0.00563 -0.00605
Hg1 -0.00015 0.00029 0.00006
Hg2 0.00046 0.00045 0.00078
Hg3 -0.00192 -0.00065 -0.00357
Hg4 0.00012 -0.00002 0.00024
Hg5 -0.00001 -0.00060 0.00011
Hg6 0.00025 0.00028 0.00037
Hg7 0.00019 -0.00059 -0.00009
Au1 -0.00021 -0.00026 -0.00032
Au2 -0.00024 0.00059 0.00032
Au3 -0.00011 -0.00003 0.00034
Au4 0.00042 -0.00031 -0.00009
Au5 0.00024 0.00025 -0.00002
Au6 0.00001 0.00005 -0.00014
Au7 -0.00026 0.00010 -0.00006
F1 0.00002 -0.00704 -0.00199
F2 -0.00010 0.00084 0.00028
F3 -0.00007 0.00136 -0.00036
F4 0.00245 -0.00581 0.00727
F5 -0.00016 0.00001 0.00002
F6 -0.00022 0.00010 0.00108
F7 0.00295 -0.00460 0.00238
F8 0.00000 -0.00016 0.00002
F9 0.00034 -0.00009 -0.00225
F10 -0.00019 0.00044 0.00022
F11 -0.00008 0.00003 -0.00068
F12 -0.00053 0.00227 -0.00144
F13 0.00016 0.00045 0.00146
F14 0.00113 -0.00329 0.00034
F15 -0.00002 -0.00256 -0.00015
F16 -0.00078 -0.00148 -0.00200
F17 -0.00027 0.00012 -0.00034
F18 0.00011 0.00123 0.00089
F19 0.00040 -0.00034 -0.00078
F20 0.00048 -0.00028 0.00087
F21 0.00183 0.00216 -0.00142
F22 -0.00113 0.00437 -0.00028
F23 -0.00028 -0.00050 0.00089
F24 -0.00103 0.00164 0.00158
F25 0.00011 -0.00004 -0.00014
F26 0.00005 0.00064 -0.00147
F27 0.00019 -0.00062 -0.00066
F28 0.00059 0.00243 0.00227
F29 -0.00360 -0.00474 -0.00220
F30 -0.00152 -0.00581 0.00060
F31 -0.00074 0.00263 -0.00022
F32 0.00003 0.00110 -0.00033

Rb1 moved by 0.00262 0.00472 0.01400; energy -312470.190122
K1 -0.00002 0.00165 0.00253
K2 0.00037 -0.00034 0.00378
K3 -0.00002 -0.00101 0.00025
K4 0.00002 -0.00023 0.00067
K5 -0.00051 0.00115 0.00195
K6 -0.00053 0.00161 -0.00103
Rb1 -0.00683 -0.01283 -0.04063
Rb2 0.00032 0.00063 -0.00043
Rb3 0.00025 -0.00012 0.00092
Rb4 0.00195 0.00208 -0.00201
Rb5 -0.00005 0.00026 -0.00092
Rb6 -0.00022 -0.00091 0.00023
Tl1 0.00256 -0.00377 -0.00427
Tl2 -0.00048 0.00869 -0.00836
Tl3 0.00481 -0.00503 0.00079
Tl4 0.00000 -0.00019 0.00035
Tl5 0.00031 -0.00007 0.00273
Tl6 -0.00733 0.00434 0.00790
Hg1 -0.00021 0.00013 0.00036
Hg2 0.00030 0.00002 0.00319
Hg3 0.00181 0.00162 0.00464
Hg4 -0.00025 0.00052 0.00083
Hg5 -0.00019 -0.00118 0.00176
Hg6 0.00011 -0.00030 0.00102
Hg7 -0.00024 0.00049 0.00004
Au1 -0.00034 0.00034 -0.00008
Au2 0.00001 0.00044 0.00025
Au3 0.00032 0.00013 0.00042
Au4 0.00045 -0.00032 0.00005
Au5 0.00004 -0.00013 0.00072
Au6 0.00053 0.00004 -0.00002
Au7 -0.00063 -0.00008 0.00014
F1 0.00084 0.00696 0.00405
F2 -0.00034 0.00085 -0.00174
F3 -0.00014 0.00035 0.00029
F4 0.00252 -0.00449 0.01176
F5 -0.00001 -0.00021 -0.00123
F6 0.00037 0.00014 -0.00206
F7 -0.00064 0.00145 0.00280
F8 -0.00012 0.00038 -0.00054
F9 0.00010 0.00001 0.00083
F10 -0.00003 0.00045 -0.00076
F11 -0.00010 -0.00045 -0.00043
F12 0.00095 0.00139 0.00329
F13 0.00021 -0.00059 0.00021
F14 -0.00259 -0.00021 -0.00165
F15 -0.00047 0.00107 0.00251
F16 -0.00149 -0.00030 -0.00350
F17 0.00006 0.00035 -0.00094
F18 -0.00005 -0.00103 0.00003
F19 0.00085 -0.00034 -0.00166
F20 -0.00108 -0.00087 -0.00207
F21 -0.00071 -0.00034 0.00117
F22 0.00007 -0.00070 0.00125
F23 0.00125 -0.00020 -0.00286
F24 0.00054 -0.00244 0.00254
F25 -0.00008 0.00004 -0.00044
F26 -0.00002 0.00113 -0.00203
F27 0.00002 -0.00017 -0.00033
F28 -0.00041 -0.00120 -0.00006
F29 0.00404 0.00173 0.00655
F30 -0.00029 -0.00181 0.00457
F31 0.00010 0.00148 0.00232
F32 0.00034 0.00005 0.00034

Rb1 moved by -0.00262 -0.00472 -0.01400; energy -312470.190134
K1 -0.00010 -0.00160 -0.00219
K2 -0.00022 0.00012 -0.00366
K3 0.00039 0.00106 0.00012
K4 0.00016 0.00028 -0.00123
K5 0.00077 -0.00100 -0.00155
K6 0.00025 -0.00201 0.00094
Rb1 0.00533 0.01382 0.04078
Rb2 0.00026 -0.00058 0.00021
Rb3 0.00003 0.00054 -0.00106
Rb4 -0.00152 -0.00262 0.00226
Rb5 0.00000 -0.00022 0.00028
Rb6 0.00048 0.00099 -0.00031
Tl1 -0.00228 0.00427 0.00397
Tl2 -0.00017 -0.00842 0.00639
Tl3 -0.00539 0.00547 -0.00082
Tl4 -0.00037 0.00081 -0.00038
Tl5 0.00012 -0.00116 -0.00320
Tl6 0.00637 -0.00389 -0.00810
Hg1 -0.00015 0.00070 -0.00096
Hg2 0.00034 -0.00024 -0.00268
Hg3 -0.00216 -0.00247 -0.00517
Hg4 0.00038 -0.00035 -0.00074
Hg5 0.00013 0.00007 -0.00091
Hg6 0.00020 0.00057 -0.00045
Hg7 0.00013 -0.00033 -0.00025
Au1 0.00000 -0.00042 0.00000
Au2 -0.00017 0.00042 0.00033
Au3 -0.00034 -0.00002 0.00011
Au4 0.00036 -0.00019 -0.00007
Au5 0.00026 0.00035 0.00000
Au6 -0.00032 0.00009 -0.00013
Au7 -0.00003 0.00006 -0.00010
F1 -0.00062 -0.00707 -0.00451
F2 0.00007 -0.00016 0.00155
F3 0.00013 -0.00037 0.00004
F4 -0.00211 0.00416 -0.01147
F5 -0.00026 0.00031 0.00166
F6 -0.00027 -0.00008 0.00161
F7 0.00102 -0.00094 -0.00287
F8 0.00020 -0.00045 0.00079
F9 0.00001 -0.00028 -0.00059
F10 -0.00037 0.00017 0.00080
F11 -0.00012 -0.00020 0.00010
F12 -0.00115 -0.00217 -0.00356
F13 0.00018 0.00026 0.00043
F14 0.00325 -0.00056 0.00150
F15 -0.00033 -0.00145 -0.00214
F16 0.00095 0.00006 0.00218
F17 -0.00038 -0.00015 0.00044
F18 0.00005 0.00120 0.00057
F19 -0.00051 0.00003 0.00135
F20 0.00119 0.00064 0.00199
F21 0.00122 0.00057 -0.00208
F22 -0.00049 0.00157 -0.00104
F23 -0.00135 0.00061 0.00291
F24 -0.00055 0.00256 -0.00159
F25 0.00018 -0.00020 0.00040
F26 0.00004 -0.00098 0.00125
F27 0.00025 -0.00083 0.00025
F28 0.00023 0.00114 0.00096
F29 -0.00341 -0.00217 -0.00584
F30 0.00038 0.00149 -0.00427
F31 -0.00024 -0.00106 -0.00216
F32 0.00009 0.00033 -0.00010

Rb2 moved by 0.01500 0.00001 0.00000; energy -312470.190136
K1 0.00346 -0.00048 0.00097
K2 0.00017 -0.00020 -0.00008
K3 0.00043 0.00014 0.00039
K4 0.00018 -0.00001 -0.00044
K5 -0.00174 0.00024 0.00010
K6 0.00126 -0.00132 0.00186
Rb1 0.00006 -0.00008 0.00002
Rb2 -0.04217 0.00428 -0.00270
Rb3 -0.00063 0.00074 0.00110
Rb4 -0.00037 0.00138 -0.00079
Rb5 -0.00104 -0.00005 -0.00114
Rb6 0.00535 -0.00117 -0.00063
Tl1 -0.00093 0.00083 0.00024
Tl2 0.02142 0.00089 0.00120
Tl3 -0.00412 -0.00047 -0.00157
Tl4 -0.00019 0.00031 0.00004
Tl5 -0.00064 -0.00115 0.00058
Tl6 -0.00057 0.00018 0.00023
Hg1 -0.00018 0.00041 -0.00029
Hg2 0.00026 -0.00015 0.00026
Hg3 -0.00012 -0.00033 -0.00022
Hg4 0.00008 0.00008 0.00002
Hg5 0.00006 -0.00053 0.00029
Hg6 0.00014 0.00010 0.00035
Hg7 0.00009 0.00003 -0.00001
Au1 -0.00020 -0.00001 -0.00002
Au2 -0.00009 0.00044 0.00028
Au3 -0.00001 0.00006 0.00028
Au4 0.00042 -0.00026 0.00000
Au5 0.00014 0.00010 0.00037
Au6 0.00013 0.00010 -0.00011
Au7 -0.00036 -0.00010 0.00009
F1 -0.00006 0.00036 -0.00003
F2 -0.00099 0.00025 0.00003
F3 0.00436 0.00195 0.00158
F4 -0.00050 0.00060 0.00002
F5 -0.00013 0.00006 0.00028
F6 0.00217 0.00017 -0.00033
F7 0.00032 0.00050 -0.00045
F8 0.00011 -0.00005 0.00004
F9 0.00017 -0.00009 -0.00001
F10 0.00002 0.00024 0.00009
F11 -0.00013 -0.00033 -0.00017
F12 -0.00068 0.00031 0.00094
F13 0.00042 -0.00014 0.00024
F14 0.00037 -0.00066 -0.00015
F15 -0.00013 -0.00045 0.00023
F16 -0.00010 -0.00026 -0.00076
F17 -0.00023 0.00013 -0.00033
F18 -0.00023 -0.00004 0.00050
F19 -0.00004 -0.00019 -0.00012
F20 0.00028 -0.00025 0.00044
F21 0.00091 -0.00074 0.00025
F22 -0.00134 0.00308 -0.00078
F23 -0.00005 0.00043 -0.00014
F24 0.00183 -0.00465 0.00155
F25 0.00004 -0.00007 -0.00002
F26 0.00050 0.00071 -0.00010
F27 0.00013 -0.00049 -0.00009
F28 0.00936 -0.00055 -0.00493
F29 -0.00121 -0.00257 -0.00053
F30 0.00004 -0.00021 0.00020
F31 0.00430 -0.00125 0.00216
F32 0.00019 0.00029 -0.00028

Rb2 moved by -0.01500 -0.00001 0.00000; energy -312470.190123
K1 -0.00360 0.00047 -0.00059
K2 -0.00003 -0.00001 0.00018
K3 -0.00005 -0.00010 -0.00004
K4 0.00000 0.00007 -0.00011
K5 0.00201 -0.00006 0.00031
K6 -0.00152 0.00095 -0.00198
Rb1 -0.00077 0.00037 -0.00004
Rb2 0.04374 -0.00404 0.00266
Rb3 0.00090 -0.00034 -0.00126
Rb4 0.00080 -0.00191 0.00101
Rb5 0.00098 0.00011 0.00049
Rb6 -0.00510 0.00132 0.00060
Tl1 0.00121 -0.00034 -0.00059
Tl2 -0.02210 -0.00077 -0.00331
Tl3 0.00353 0.00085 0.00158
Tl4 -0.00017 0.00030 -0.00009
Tl5 0.00108 -0.00006 -0.00108
Tl6 -0.00051 0.00029 -0.00040
Hg1 -0.00017 0.00042 -0.00032
Hg2 0.00037 -0.00006 0.00024
Hg3 -0.00020 -0.00048 -0.00025
Hg4 0.00006 0.00009 0.00007
Hg5 -0.00011 -0.00059 0.00058
Hg6 0.00017 0.00017 0.00023
Hg7 -0.00021 0.00013 -0.00021
Au1 -0.00015 -0.00006 -0.00006
Au2 -0.00007 0.00043 0.00030
Au3 -0.00001 0.00005 0.00025
Au4 0.00038 -0.00025 -0.00002
Au5 0.00016 0.00011 0.00035
Au6 0.00008 0.00004 -0.00004
Au7 -0.00031 0.00008 -0.00006
F1 0.00029 0.00015 0.00013
F2 0.00072 0.00045 -0.00025
F3 -0.00435 -0.00179 -0.00121
F4 0.00063 -0.00048 -0.00024
F5 -0.00014 0.00004 0.00015
F6 -0.00208 -0.00014 -0.00007
F7 0.00002 0.00005 0.00042
F8 -0.00004 -0.00001 0.00021
F9 -0.00007 -0.00018 0.00029
F10 -0.00043 0.00038 -0.00004
F11 -0.00008 -0.00033 -0.00015
F12 0.00049 -0.00111 -0.00118
F13 -0.00003 -0.00020 0.00042
F14 0.00028 -0.00009 0.00002
F15 -0.00062 0.00010 0.00010
F16 -0.00044 0.00001 -0.00057
F17 -0.00010 0.00007 -0.00017
F18 0.00024 0.00019 0.00012
F19 0.00038 -0.00013 -0.00019
F20 -0.00019 0.00002 -0.00052
F21 -0.00052 0.00091 -0.00127
F22 0.00125 -0.00215 0.00081
F23 -0.00006 -0.00003 0.00021
F24 -0.00157 0.00436 -0.00072
F25 0.00007 -0.00009 -0.00002
F26 -0.00050 -0.00056 -0.00068
F27 0.00014 -0.00051 0.00002
F28 -0.01086 0.00037 0.00610
F29 0.00153 0.00187 0.00112
F30 -0.00011 -0.00017 0.00028
F31 -0.00450 0.00184 -0.00203
F32 0.00024 0.00008 0.00054

Rb2 moved by 0.00119 0.01495 0.00000; energy -312470.190110
K1 -0.00075 -0.00017 -0.00195
K2 -0.00012 0.00126 0.00037
K3 0.00014 -0.00017 0.00087
K4 -0.00006 -0.00005 0.00068
K5 0.00048 0.00803 -0.00266
K6 -0.00135 -0.00085 -0.00264
Rb1 -0.00038 0.00243 -0.00013
Rb2 0.00085 -0.04606 0.00189
Rb3 0.00069 -0.00106 0.00318
Rb4 0.00161 0.00280 -0.00361
Rb5 -0.00012 -0.00151 -0.00027
Rb6 -0.00016 -0.00015 0.00165
Tl1 0.00062 0.00312 0.00303
Tl2 0.00056 -0.00640 0.00405
Tl3 -0.00173 0.01579 0.00369
Tl4 -0.00027 0.00040 0.00093
Tl5 0.00036 0.00022 -0.00394
Tl6 -0.00051 0.00210 -0.00103
Hg1 -0.00008 0.00056 0.00008
Hg2 0.00034 0.00133 0.00109
Hg3 -0.00037 0.00006 -0.00075
Hg4 0.00003 0.00024 0.00033
Hg5 0.00014 -0.00107 0.00051
Hg6 0.00005 -0.00015 0.00070
Hg7 0.00008 -0.00012 -0.00043
Au1 -0.00016 -0.00014 -0.00044
Au2 -0.00013 0.00049 0.00024
Au3 -0.00001 0.00003 0.00033
Au4 0.00036 -0.00029 0.00001
Au5 0.00020 0.00012 0.00030
Au6 -0.00003 0.00001 -0.00019
Au7 -0.00027 0.00030 -0.00013
F1 0.00002 -0.00043 0.00089
F2 -0.00032 0.00183 -0.00051
F3 0.00497 0.00905 0.00273
F4 0.00126 -0.00253 -0.00013
F5 -0.00013 -0.00024 -0.00020
F6 -0.00054 0.00236 -0.00002
F7 0.00062 -0.00138 0.00172
F8 -0.00005 -0.00009 -0.00055
F9 0.00025 0.00016 -0.00136
F10 -0.00022 0.00097 0.00017
F11 -0.00009 -0.00026 -0.00033
F12 -0.00001 -0.00010 -0.00175
F13 0.00027 -0.00032 0.00168
F14 0.00052 -0.00248 -0.00054
F15 -0.00171 -0.00405 0.00103
F16 -0.00083 -0.00273 -0.00176
F17 -0.00025 0.00036 -0.00082
F18 -0.00001 0.00021 0.00110
F19 0.00050 -0.00145 -0.00144
F20 0.00019 -0.00067 0.00157
F21 0.00050 0.00274 -0.00031
F22 -0.00087 0.00592 -0.00039
F23 -0.00003 -0.00098 0.00121
F24 -0.00164 0.00638 -0.00089
F25 0.00008 -0.00011 -0.00024
F26 0.00090 -0.00120 -0.00312
F27 0.00011 -0.00051 -0.00033
F28 0.00249 0.00395 0.00026
F29 -0.00169 -0.00253 -0.00113
F30 -0.00087 -0.00163 -0.00066
F31 -0.00358 0.00817 -0.00185
F32 0.00018 0.00061 0.00020

Rb2 moved by -0.00119 -0.01495 0.00000; energy -312470.190115
K1 0.00062 0.00023 0.00227
K2 0.00026 -0.00146 -0.00027
K3 0.00023 0.00022 -0.00050
K4 0.00024 0.00010 -0.00122
K5 -0.00023 -0.00799 0.00313
K6 0.00106 0.00043 0.00253
Rb1 -0.00032 -0.00213 0.00010
Rb2 -0.00068 0.04485 -0.00238
Rb3 -0.00040 0.00144 -0.00331
Rb4 -0.00114 -0.00332 0.00377
Rb5 0.00006 0.00156 -0.00035
Rb6 0.00043 0.00019 -0.00171
Tl1 -0.00036 -0.00263 -0.00341
Tl2 -0.00117 0.00683 -0.00593
Tl3 0.00107 -0.01516 -0.00361
Tl4 -0.00009 0.00021 -0.00097
Tl5 0.00008 -0.00143 0.00345
Tl6 -0.00057 -0.00162 0.00085
Hg1 -0.00028 0.00027 -0.00069
Hg2 0.00030 -0.00154 -0.00057
Hg3 0.00005 -0.00088 0.00027
Hg4 0.00011 -0.00007 -0.00023
Hg5 -0.00020 -0.00004 0.00034
Hg6 0.00026 0.00041 -0.00012
Hg7 -0.00019 0.00028 0.00021
Au1 -0.00018 0.00006 0.00036
Au2 -0.00004 0.00037 0.00033
Au3 -0.00001 0.00008 0.00020
Au4 0.00044 -0.00023 -0.00003
Au5 0.00010 0.00010 0.00043
Au6 0.00024 0.00012 0.00004
Au7 -0.00040 -0.00032 0.00017
F1 0.00021 0.00095 -0.00079
F2 0.00004 -0.00112 0.00032
F3 -0.00461 -0.00823 -0.00211
F4 -0.00110 0.00263 -0.00009
F5 -0.00014 0.00034 0.00063
F6 0.00067 -0.00235 -0.00027
F7 -0.00027 0.00191 -0.00173
F8 0.00012 0.00002 0.00080
F9 -0.00015 -0.00044 0.00163
F10 -0.00018 -0.00034 -0.00012
F11 -0.00013 -0.00039 0.00000
F12 -0.00020 -0.00073 0.00148
F13 0.00012 -0.00001 -0.00101
F14 0.00013 0.00173 0.00042
F15 0.00095 0.00368 -0.00069
F16 0.00029 0.00247 0.00040
F17 -0.00008 -0.00016 0.00031
F18 0.00001 -0.00004 -0.00049
F19 -0.00016 0.00113 0.00112
F20 -0.00008 0.00043 -0.00165
F21 -0.00003 -0.00254 -0.00065
F22 0.00049 -0.00502 0.00058
F23 -0.00008 0.00138 -0.00115
F24 0.00199 -0.00673 0.00175
F25 0.00003 -0.00005 0.00019
F26 -0.00086 0.00135 0.00230
F27 0.00016 -0.00049 0.00025
F28 -0.00269 -0.00400 0.00061
F29 0.00207 0.00176 0.00174
F30 0.00081 0.00124 0.00115
F31 0.00310 -0.00700 0.00187
F32 0.00025 -0.00023 0.00003

Rb2 moved by 0.00262 0.00472 0.01400; energy -312470.190228
K1 0.00129 -0.00158 -0.00057
K2 -0.00002 0.00028 0.00005
K3 0.00013 0.00032 0.00171
K4 0.00000 0.00032 0.00061
K5 -0.00019 0.00033 -0.00238
K6 0.00098 -0.00282 0.00124
Rb1 -0.00032 0.00130 -0.00051
Rb2 -0.00846 -0.01153 -0.02616
Rb3 0.00126 0.00216 0.00497
Rb4 0.00010 -0.00172 -0.00091
Rb5 -0.00063 -0.00073 0.00352
Rb6 0.00060 0.00091 -0.00106
Tl1 0.00048 0.00400 0.00239
Tl2 0.00431 0.00249 -0.00534
Tl3 -0.00247 0.00707 -0.00312
Tl4 -0.00029 0.00064 0.00189
Tl5 -0.00031 -0.00362 0.00437
Tl6 -0.00038 0.00109 0.00135
Hg1 -0.00016 0.00048 0.00045
Hg2 0.00009 0.00049 0.00118
Hg3 -0.00024 -0.00050 0.00078
Hg4 -0.00002 0.00022 0.00052
Hg5 -0.00039 -0.00166 0.00205
Hg6 0.00011 -0.00009 0.00142
Hg7 0.00005 -0.00042 0.00126
Au1 -0.00039 0.00004 0.00058
Au2 -0.00014 0.00058 0.00033
Au3 0.00012 0.00008 0.00037
Au4 0.00047 -0.00043 0.00001
Au5 0.00010 0.00012 0.00045
Au6 0.00041 0.00008 -0.00002
Au7 -0.00049 -0.00021 0.00040
F1 0.00026 0.00055 -0.00056
F2 -0.00073 0.00144 -0.00203
F3 0.00460 0.00527 0.00461
F4 0.00025 -0.00078 0.00065
F5 0.00001 -0.00030 -0.00032
F6 0.00189 0.00000 0.00458
F7 0.00013 0.00008 -0.00006
F8 0.00003 -0.00011 -0.00097
F9 0.00027 -0.00079 -0.00213
F10 0.00034 0.00102 -0.00163
F11 0.00006 -0.00017 -0.00112
F12 -0.00007 -0.00154 -0.00133
F13 0.00018 0.00077 -0.00090
F14 0.00040 -0.00225 -0.00159
F15 -0.00110 -0.00166 0.00158
F16 -0.00047 -0.00109 -0.00104
F17 -0.00023 0.00038 -0.00143
F18 0.00025 0.00098 -0.00089
F19 0.00027 -0.00133 -0.00085
F20 0.00026 0.00049 -0.00052
F21 -0.00029 -0.00050 0.00317
F22 -0.00081 0.00146 0.00269
F23 -0.00004 0.00062 -0.00016
F24 -0.00124 0.00154 0.00292
F25 0.00000 -0.00008 -0.00038
F26 0.00072 -0.00200 -0.00077
F27 0.00005 -0.00048 -0.00080
F28 0.00030 0.00177 0.00473
F29 -0.00066 -0.00235 0.00154
F30 -0.00070 -0.00190 -0.00095
F31 0.00089 0.00225 0.00367
F32 -0.00039 0.00109 -0.00157

Rb2 moved by -0.00262 -0.00472 -0.01400; energy -312470.190235
K1 -0.00140 0.00161 0.00088
K2 0.00016 -0.00049 0.00004
K3 0.00024 -0.00028 -0.00136
K4 0.00017 -0.00026 -0.00116
K5 0.00045 -0.00015 0.00278
K6 -0.00127 0.00245 -0.00133
Rb1 -0.00038 -0.00101 0.00050
Rb2 0.00892 0.01148 0.02575
Rb3 -0.00095 -0.00171 -0.00504
Rb4 0.00034 0.00116 0.00115
Rb5 0.00060 0.00079 -0.00420
Rb6 -0.00031 -0.00084 0.00096
Tl1 -0.00021 -0.00356 -0.00277
Tl2 -0.00504 -0.00215 0.00355
Tl3 0.00185 -0.00665 0.00308
Tl4 -0.00007 -0.00003 -0.00193
Tl5 0.00074 0.00237 -0.00484
Tl6 -0.00070 -0.00062 -0.00151
Hg1 -0.00019 0.00036 -0.00106
Hg2 0.00055 -0.00070 -0.00068
Hg3 -0.00008 -0.00032 -0.00125
Hg4 0.00015 -0.00005 -0.00042
Hg5 0.00033 0.00054 -0.00119
Hg6 0.00020 0.00035 -0.00084
Hg7 -0.00017 0.00059 -0.00148
Au1 0.00004 -0.00012 -0.00066
Au2 -0.00003 0.00028 0.00025
Au3 -0.00014 0.00003 0.00016
Au4 0.00033 -0.00008 -0.00003
Au5 0.00020 0.00009 0.00027
Au6 -0.00020 0.00005 -0.00013
Au7 -0.00018 0.00019 -0.00036
F1 -0.00002 -0.00003 0.00065
F2 0.00045 -0.00073 0.00183
F3 -0.00443 -0.00485 -0.00421
F4 -0.00011 0.00090 -0.00086
F5 -0.00028 0.00039 0.00076
F6 -0.00169 -0.00022 -0.00453
F7 0.00021 0.00047 0.00001
F8 0.00004 0.00005 0.00121
F9 -0.00017 0.00052 0.00240
F10 -0.00074 -0.00039 0.00167
F11 -0.00027 -0.00048 0.00079
F12 -0.00014 0.00073 0.00106
F13 0.00021 -0.00111 0.00156
F14 0.00025 0.00151 0.00146
F15 0.00035 0.00131 -0.00125
F16 -0.00007 0.00084 -0.00029
F17 -0.00010 -0.00018 0.00091
F18 -0.00026 -0.00083 0.00149
F19 0.00006 0.00102 0.00055
F20 -0.00015 -0.00072 0.00046
F21 0.00054 0.00062 -0.00449
F22 0.00046 -0.00058 -0.00251
F23 -0.00007 -0.00022 0.00024
F24 0.00125 -0.00150 -0.00203
F25 0.00011 -0.00009 0.00033
F26 -0.00069 0.00212 0.00000
F27 0.00022 -0.00052 0.00072
F28 -0.00042 -0.00184 -0.00387
F29 0.00101 0.00160 -0.00098
F30 0.00065 0.00152 0.00143
F31 -0.00100 -0.00183 -0.00348
F32 0.00083 -0.00072 0.00182

Rb3 moved by 0.01500 0.00001 0.00000; energy -312470.190095
K1 0.00056 -0.00161 -0.00053
K2 0.00091 -0.00052 -0.00015
K3 0.00018 0.00003 0.00019
K4 0.01016 0.00088 0.00024
K5 0.00003 0.00003 0.00025
K6 -0.00006 -0.00018 0.00007
Rb1 -0.00032 0.00007 0.00013
Rb2 -0.00046 0.00064 0.00103
Rb3 -0.04751 0.00559 0.00235
Rb4 0.00009 -0.00024 0.00024
Rb5 -0.00003 0.00003 -0.00024
Rb6 0.00636 0.00126 -0.00347
Tl1 0.00013 0.00025 -0.00006
Tl2 -0.00022 0.00005 -0.00116
Tl3 -0.00239 -0.00292 0.00545
Tl4 -0.00014 0.00056 0.00090
Tl5 -0.00148 0.00266 -0.00047
Tl6 -0.00055 0.00023 0.00028
Hg1 -0.00123 -0.00107 -0.00137
Hg2 -0.00209 0.00191 0.00067
Hg3 -0.00011 -0.00039 -0.00015
Hg4 0.00026 0.00014 -0.00016
Hg5 0.00531 -0.00349 0.00324
Hg6 -0.00327 0.00096 -0.00195
Hg7 -0.00001 -0.00005 -0.00015
Au1 -0.00019 0.00000 0.00000
Au2 -0.00022 0.00041 0.00053
Au3 0.00007 0.00013 0.00019
Au4 0.00048 -0.00047 0.00030
Au5 -0.00012 0.00016 0.00026
Au6 0.00020 0.00026 -0.00030
Au7 -0.00017 0.00007 0.00001
F1 0.00011 0.00027 -0.00007
F2 0.00645 -0.00209 -0.00258
F3 0.00249 -0.00065 -0.00070
F4 -0.00108 0.00062 -0.00053
F5 -0.00057 0.00032 0.00056
F6 0.00231 0.00031 0.00018
F7 0.00016 0.00033 -0.00027
F8 0.00376 -0.00145 -0.00202
F9 0.00015 -0.00018 -0.00008
F10 0.00501 0.00388 -0.00285
F11 -0.00020 -0.00022 -0.00007
F12 -0.00011 -0.00040 -0.00017
F13 0.00019 -0.00018 0.00021
F14 0.00034 -0.00040 -0.00019
F15 -0.00021 -0.00019 0.00003
F16 0.00076 0.00099 0.00014
F17 0.00368 0.00056 0.00140
F18 0.00002 0.00009 0.00019
F19 0.00319 -0.00012 -0.00128
F20 -0.00018 -0.00021 0.00006
F21 0.00015 0.00005 -0.00052
F22 -0.00010 0.00047 0.00017
F23 0.00011 0.00001 -0.00001
F24 0.00019 0.00003 0.00057
F25 -0.00002 -0.00037 -0.00031
F26 0.00976 -0.00581 0.00121
F27 0.00060 -0.00073 0.00020
F28 -0.00088 0.00012 0.00069
F29 0.00011 -0.00029 0.00027
F30 -0.00003 -0.00022 0.00015
F31 -0.00058 -0.00005 -0.00061
F32 0.00021 0.00023 0.00007

Rb3 moved by -0.01500 -0.00001 0.00000; energy -312470.190096
K1 -0.00070 0.00161 0.00085
K2 -0.00076 0.00032 0.00024
K3 0.00019 0.00002 0.00016
K4 -0.00996 -0.00074 -0.00070
K5 0.00023 0.00012 0.00017
K6 -0.00022 -0.00021 -0.00018
Rb1 -0.00038 0.00022 -0.00015
Rb2 0.00106 -0.00058 -0.00122
Rb3 0.04757 -0.00525 -0.00277
Rb4 0.00035 -0.00030 -0.00002
Rb5 -0.00002 0.00002 -0.00040
Rb6 -0.00607 -0.00115 0.00329
Tl1 0.00014 0.00024 -0.00030
Tl2 -0.00042 0.00025 -0.00075
Tl3 0.00184 0.00333 -0.00543
Tl4 -0.00023 0.00005 -0.00093
Tl5 0.00194 -0.00386 -0.00003
Tl6 -0.00053 0.00024 -0.00043
Hg1 0.00088 0.00189 0.00076
Hg2 0.00272 -0.00214 -0.00017
Hg3 -0.00021 -0.00043 -0.00032
Hg4 -0.00012 0.00004 0.00026
Hg5 -0.00535 0.00230 -0.00231
Hg6 0.00360 -0.00068 0.00248
Hg7 -0.00010 0.00021 -0.00007
Au1 -0.00016 -0.00008 -0.00008
Au2 0.00006 0.00046 0.00005
Au3 -0.00009 -0.00002 0.00034
Au4 0.00032 -0.00005 -0.00032
Au5 0.00042 0.00006 0.00047
Au6 0.00001 -0.00013 0.00015
Au7 -0.00050 -0.00009 0.00002
F1 0.00013 0.00025 0.00016
F2 -0.00596 0.00244 0.00235
F3 -0.00252 0.00066 0.00101
F4 0.00122 -0.00051 0.00032
F5 0.00030 -0.00024 -0.00013
F6 -0.00222 -0.00028 -0.00061
F7 0.00018 0.00022 0.00024
F8 -0.00375 0.00145 0.00244
F9 -0.00005 -0.00009 0.00035
F10 -0.00568 -0.00359 0.00316
F11 -0.00002 -0.00044 -0.00025
F12 -0.00009 -0.00041 -0.00009
F13 0.00019 -0.00016 0.00045
F14 0.00031 -0.00035 0.00006
F15 -0.00054 -0.00016 0.00029
F16 -0.00130 -0.00124 -0.00148
F17 -0.00392 -0.00039 -0.00173
F18 -0.00002 0.00007 0.00042
F19 -0.00273 -0.00002 0.00096
F20 0.00028 -0.00002 -0.00014
F21 0.00036 0.00016 -0.00039
F22 -0.00031 0.00040 0.00004
F23 -0.00022 0.00039 0.00008
F24 -0.00017 -0.00001 0.00030
F25 0.00013 0.00020 0.00026
F26 -0.01030 0.00647 -0.00229
F27 -0.00033 -0.00027 -0.00027
F28 0.00070 -0.00018 0.00022
F29 0.00023 -0.00045 0.00032
F30 -0.00003 -0.00016 0.00033
F31 0.00042 0.00048 0.00078
F32 0.00022 0.00015 0.00017

Rb3 moved by 0.00119 0.01495 0.00000; energy -312470.190166
K1 -0.00142 0.00217 0.00118
K2 0.00005 0.00183 0.00031
K3 0.00019 0.00000 0.00024
K4 0.00121 -0.00196 0.00193
K5 0.00031 0.00192 0.00046
K6 -0.00018 -0.00042 -0.00048
Rb1 -0.00032 0.00066 -0.00054
Rb2 0.00077 -0.00120 0.00237
Rb3 0.00199 -0.03890 0.01088
Rb4 0.00030 -0.00039 -0.00081
Rb5 -0.00006 -0.00003 -0.00034
Rb6 0.00160 -0.00284 -0.00161
Tl1 0.00015 0.00046 -0.00027
Tl2 -0.00044 0.00007 -0.00006
Tl3 -0.00251 0.00448 -0.00852
Tl4 0.00009 -0.00045 0.00039
Tl5 0.00121 0.01053 -0.00467
Tl6 -0.00049 0.00027 -0.00096
Hg1 -0.00022 0.00152 0.00215
Hg2 -0.00062 0.00778 0.00380
Hg3 -0.00025 -0.00036 -0.00074
Hg4 -0.00022 0.00109 0.00119
Hg5 0.00063 0.00141 -0.00251
Hg6 0.00045 -0.00265 -0.00302
Hg7 0.00009 0.00016 -0.00027
Au1 -0.00012 -0.00034 0.00009
Au2 0.00001 0.00028 0.00020
Au3 -0.00023 0.00025 0.00032
Au4 0.00041 -0.00006 -0.00008
Au5 0.00025 0.00002 0.00022
Au6 -0.00014 -0.00030 -0.00019
Au7 -0.00013 0.00114 -0.00026
F1 0.00012 0.00020 0.00053
F2 -0.00289 0.00308 0.00121
F3 0.00023 0.00256 -0.00128
F4 0.00073 -0.00087 0.00069
F5 0.00010 -0.00100 -0.00131
F6 -0.00016 0.00165 0.00369
F7 0.00026 0.00008 0.00095
F8 -0.00221 0.00253 0.00116
F9 -0.00005 -0.00008 0.00031
F10 0.00551 0.00480 -0.00227
F11 0.00018 -0.00065 -0.00062
F12 -0.00011 -0.00045 -0.00022
F13 0.00021 -0.00011 0.00071
F14 0.00036 -0.00040 0.00026
F15 -0.00076 -0.00111 0.00117
F16 -0.00020 -0.00267 -0.00085
F17 -0.00026 0.00170 -0.00008
F18 0.00013 0.00000 0.00040
F19 0.00374 0.00103 -0.00294
F20 -0.00059 -0.00165 -0.00008
F21 0.00021 0.00015 -0.00062
F22 -0.00022 0.00108 0.00007
F23 0.00011 -0.00241 0.00028
F24 0.00021 -0.00039 -0.00029
F25 -0.00016 -0.00011 -0.00099
F26 -0.00714 0.00580 -0.00202
F27 -0.00014 0.00008 -0.00039
F28 -0.00027 0.00056 -0.00041
F29 0.00025 -0.00084 0.00018
F30 -0.00009 -0.00019 0.00040
F31 0.00030 0.00152 0.00160
F32 0.00023 0.00006 0.00034

Rb3 moved by -0.00119 -0.01495 0.00000; energy -312470.190152
K1 0.00132 -0.00215 -0.00086
K2 0.00009 -0.00204 -0.00022
K3 0.00019 0.00004 0.00012
K4 -0.00103 0.00196 -0.00249
K5 -0.00005 -0.00178 -0.00005
K6 -0.00010 0.00003 0.00038
Rb1 -0.00038 -0.00037 0.00051
Rb2 -0.00019 0.00128 -0.00260
Rb3 -0.00128 0.03974 -0.01086
Rb4 0.00015 -0.00015 0.00102
Rb5 0.00001 0.00008 -0.00030
Rb6 -0.00135 0.00289 0.00156
Tl1 0.00012 0.00002 -0.00009
Tl2 -0.00018 0.00025 -0.00184
Tl3 0.00186 -0.00408 0.00848
Tl4 -0.00045 0.00105 -0.00045
Tl5 -0.00082 -0.01192 0.00427
Tl6 -0.00059 0.00020 0.00080
Hg1 -0.00015 -0.00072 -0.00276
Hg2 0.00127 -0.00791 -0.00327
Hg3 -0.00007 -0.00046 0.00028
Hg4 0.00035 -0.00092 -0.00110
Hg5 -0.00070 -0.00249 0.00335
Hg6 -0.00011 0.00298 0.00355
Hg7 -0.00020 0.00001 0.00006
Au1 -0.00023 0.00026 -0.00017
Au2 -0.00017 0.00059 0.00038
Au3 0.00021 -0.00014 0.00021
Au4 0.00039 -0.00046 0.00006
Au5 0.00005 0.00019 0.00050
Au6 0.00035 0.00043 0.00004
Au7 -0.00054 -0.00116 0.00031
F1 0.00011 0.00032 -0.00044
F2 0.00272 -0.00242 -0.00139
F3 -0.00026 -0.00256 0.00153
F4 -0.00058 0.00099 -0.00091
F5 -0.00037 0.00110 0.00174
F6 0.00020 -0.00213 -0.00439
F7 0.00008 0.00047 -0.00098
F8 0.00225 -0.00260 -0.00082
F9 0.00015 -0.00019 -0.00004
F10 -0.00629 -0.00445 0.00258
F11 -0.00039 0.00000 0.00029
F12 -0.00009 -0.00036 -0.00004
F13 0.00017 -0.00023 -0.00005
F14 0.00028 -0.00035 -0.00039
F15 0.00001 0.00076 -0.00083
F16 -0.00033 0.00241 -0.00047
F17 -0.00009 -0.00153 -0.00041
F18 -0.00013 0.00016 0.00021
F19 -0.00311 -0.00092 0.00258
F20 0.00070 0.00142 0.00000
F21 0.00031 0.00007 -0.00029
F22 -0.00018 -0.00021 0.00014
F23 -0.00023 0.00281 -0.00022
F24 -0.00020 0.00041 0.00117
F25 0.00026 -0.00005 0.00094
F26 0.00686 -0.00552 0.00109
F27 0.00041 -0.00108 0.00032
F28 0.00009 -0.00063 0.00130
F29 0.00009 0.00010 0.00041
F30 0.00003 -0.00020 0.00008
F31 -0.00045 -0.00108 -0.00145
F32 0.00020 0.00032 -0.00010

Rb3 moved by 0.00262 0.00472 0.01400; energy -312470.190118
K1 -0.00102 0.00173 -0.00081
K2 0.00048 -0.00030 -0.00134
K3 0.00006 0.00014 0.00121
K4 0.00268 0.00104 -0.00200
K5 0.00017 0.00067 -0.00014
K6 -0.00004 -0.00052 0.00146
Rb1 -0.00046 0.00015 0.00091
Rb2 0.00142 0.00266 0.00461
Rb3 -0.00407 -0.00147 -0.04665
Rb4 0.00016 -0.00089 0.00204
Rb5 0.00009 -0.00002 0.00078
Rb6 -0.00214 -0.00158 0.00047
Tl1 0.00024 0.00079 0.00130
Tl2 -0.00039 0.00182 0.00180
Tl3 0.00262 -0.00945 0.00269
Tl4 0.00051 0.00066 0.00272
Tl5 0.00093 0.00193 -0.00685
Tl6 -0.00037 0.00037 0.00238
Hg1 0.00000 0.00442 0.00220
Hg2 -0.00007 0.00231 -0.00232
Hg3 0.00004 -0.00050 0.00117
Hg4 0.00018 0.00072 0.00017
Hg5 0.00139 -0.00193 -0.00161
Hg6 -0.00285 -0.00525 0.00971
Hg7 -0.00003 -0.00002 0.00071
Au1 -0.00015 -0.00018 0.00061
Au2 -0.00021 0.00028 0.00013
Au3 0.00012 -0.00019 0.00060
Au4 0.00029 -0.00030 0.00009
Au5 0.00022 -0.00015 0.00082
Au6 -0.00020 -0.00015 -0.00015
Au7 -0.00024 0.00067 -0.00011
F1 0.00029 0.00051 -0.00130
F2 -0.00005 0.00021 0.00402
F3 -0.00149 0.00116 0.00677
F4 -0.00022 0.00111 -0.00007
F5 -0.00001 -0.00063 0.00068
F6 -0.00008 -0.00009 0.00625
F7 -0.00007 0.00070 -0.00206
F8 -0.00478 0.00291 0.00603
F9 0.00024 -0.00036 -0.00161
F10 -0.00154 -0.00038 0.00253
F11 0.00005 -0.00070 -0.00082
F12 -0.00035 -0.00073 -0.00123
F13 0.00009 0.00027 -0.00082
F14 0.00034 -0.00101 -0.00139
F15 0.00020 0.00123 -0.00071
F16 0.00062 0.00131 0.00206
F17 0.00425 0.00169 0.00577
F18 0.00011 0.00051 -0.00083
F19 0.00128 0.00147 0.00238
F20 0.00043 -0.00034 0.00155
F21 0.00030 -0.00022 -0.00170
F22 0.00017 0.00026 -0.00121
F23 -0.00060 -0.00069 0.00178
F24 0.00034 -0.00089 -0.00014
F25 -0.00020 -0.00073 -0.00069
F26 0.00286 -0.00117 0.00372
F27 -0.00018 -0.00068 -0.00110
F28 -0.00072 -0.00124 -0.00074
F29 0.00044 -0.00096 -0.00019
F30 -0.00019 -0.00099 -0.00081
F31 -0.00087 0.00070 -0.00199
F32 0.00003 0.00042 -0.00071

Rb3 moved by -0.00262 -0.00472 -0.01400; energy -312470.190119
K1 0.00090 -0.00170 0.00116
K2 -0.00033 0.00008 0.00143
K3 0.00031 -0.00009 -0.00086
K4 -0.00246 -0.00099 0.00140
K5 0.00009 -0.00053 0.00056
K6 -0.00024 0.00014 -0.00156
Rb1 -0.00024 0.00014 -0.00093
Rb2 -0.00086 -0.00264 -0.00490
Rb3 0.00435 0.00174 0.04597
Rb4 0.00028 0.00036 -0.00183
Rb5 -0.00014 0.00008 -0.00143
Rb6 0.00241 0.00168 -0.00050
Tl1 0.00003 -0.00031 -0.00165
Tl2 -0.00024 -0.00153 -0.00370
Tl3 -0.00325 0.00994 -0.00262
Tl4 -0.00085 -0.00005 -0.00274
Tl5 -0.00051 -0.00311 0.00639
Tl6 -0.00071 0.00010 -0.00254
Hg1 -0.00037 -0.00355 -0.00279
Hg2 0.00072 -0.00254 0.00278
Hg3 -0.00035 -0.00032 -0.00164
Hg4 -0.00004 -0.00055 -0.00008
Hg5 -0.00142 0.00083 0.00241
Hg6 0.00311 0.00542 -0.00899
Hg7 -0.00008 0.00018 -0.00093
Au1 -0.00019 0.00010 -0.00069
Au2 0.00005 0.00059 0.00045
Au3 -0.00014 0.00030 -0.00007
Au4 0.00051 -0.00022 -0.00011
Au5 0.00009 0.00036 -0.00009
Au6 0.00041 0.00028 0.00000
Au7 -0.00043 -0.00069 0.00015
F1 -0.00005 0.00000 0.00140
F2 -0.00026 0.00049 -0.00418
F3 0.00154 -0.00097 -0.00701
F4 0.00036 -0.00099 -0.00015
F5 -0.00026 0.00073 -0.00024
F6 0.00015 -0.00014 -0.00678
F7 0.00041 -0.00016 0.00204
F8 0.00452 -0.00278 -0.00527
F9 -0.00013 0.00009 0.00188
F10 0.00116 0.00100 -0.00251
F11 -0.00026 0.00004 0.00050
F12 0.00015 -0.00008 0.00097
F13 0.00030 -0.00061 0.00148
F14 0.00031 0.00026 0.00126
F15 -0.00095 -0.00159 0.00104
F16 -0.00116 -0.00155 -0.00341
F17 -0.00423 -0.00159 -0.00569
F18 -0.00012 -0.00035 0.00145
F19 -0.00092 -0.00172 -0.00269
F20 -0.00032 0.00011 -0.00163
F21 0.00022 0.00044 0.00080
F22 -0.00059 0.00061 0.00143
F23 0.00048 0.00110 -0.00171
F24 -0.00033 0.00093 0.00101
F25 0.00030 0.00056 0.00063
F26 -0.00287 0.00139 -0.00450
F27 0.00044 -0.00032 0.00102
F28 0.00055 0.00118 0.00163
F29 -0.00010 0.00023 0.00077
F30 0.00012 0.00061 0.00129
F31 0.00074 -0.00028 0.00215
F32 0.00040 -0.00005 0.00096

Rb4 moved by 0.01500 0.00001 0.00000; energy -312470.190150
K1 -0.00009 -0.00008 0.00039
K2 0.00019 -0.00019 0.00001
K3 0.00032 -0.00014 -0.00001
K4 0.00015 0.00007 -0.00026
K5 0.00004 -0.00017 0.00023
K6 0.01064 -0.00116 -0.00059
Rb1 0.00192 0.00259 0.00062
Rb2 -0.00028 0.00145 -0.00061
Rb3 0.00002 0.00029 -0.00014
Rb4 -0.04010 0.01026 0.00361
Rb5 -0.00127 0.00061 -0.00031
Rb6 0.00152 -0.00025 0.00177
Tl1 -0.00030 -0.00066 -0.00020
Tl2 0.00128 -0.00239 -0.00045
Tl3 0.00098 -0.00319 -0.01072
Tl4 -0.00020 0.00027 -0.00010
Tl5 0.00023 -0.00064 -0.00020
Tl6 0.00585 -0.00426 0.00729
Hg1 -0.00017 0.00043 -0.00040
Hg2 0.00018 -0.00008 0.00011
Hg3 -0.00259 0.00182 -0.00590
Hg4 -0.00004 0.00020 -0.00004
Hg5 0.00002 -0.00056 0.00056
Hg6 0.00016 0.00014 0.00018
Hg7 0.00080 -0.00025 -0.00148
Au1 -0.00017 0.00017 0.00165
Au2 -0.00007 0.00055 0.00015
Au3 0.00000 0.00017 0.00070
Au4 0.00044 -0.00030 -0.00003
Au5 -0.00016 0.00022 0.00040
Au6 0.00012 -0.00003 -0.00009
Au7 -0.00030 -0.00001 -0.00005
F1 0.00244 0.00089 0.00077
F2 -0.00013 0.00042 -0.00031
F3 0.00233 -0.00064 -0.00017
F4 -0.00190 0.00053 -0.00034
F5 -0.00015 0.00005 0.00027
F6 0.00011 0.00001 -0.00024
F7 0.01054 -0.00571 -0.00265
F8 0.00004 -0.00001 0.00016
F9 0.00005 -0.00007 0.00011
F10 -0.00020 0.00032 0.00000
F11 -0.00012 -0.00031 0.00003
F12 0.00017 0.00005 0.00038
F13 0.00427 0.00106 0.00322
F14 0.00238 -0.00057 -0.00041
F15 0.00160 -0.00084 -0.00038
F16 -0.00015 0.00012 -0.00037
F17 -0.00017 0.00010 -0.00023
F18 0.00081 -0.00023 0.00218
F19 0.00027 -0.00025 -0.00025
F20 -0.00001 -0.00007 -0.00008
F21 -0.00081 0.00003 -0.00031
F22 0.00121 -0.00035 0.00023
F23 0.00000 0.00025 -0.00002
F24 0.00049 0.00026 0.00005
F25 0.00006 -0.00013 0.00001
F26 -0.00047 -0.00023 0.00019
F27 0.00012 -0.00052 0.00001
F28 -0.00071 0.00003 -0.00011
F29 -0.00021 -0.00029 0.00019
F30 -0.00042 0.00066 0.00025
F31 -0.00021 0.00056 0.00140
F32 -0.00030 0.00011 0.00032

Rb4 moved by -0.01500 -0.00001 0.00000; energy -312470.190143
K1 -0.00004 0.00011 -0.00006
K2 -0.00005 -0.00002 0.00008
K3 0.00005 0.00019 0.00036
K4 0.00003 -0.00001 -0.00029
K5 0.00023 0.00032 0.00018
K6 -0.01087 0.00065 0.00042
Rb1 -0.00264 -0.00225 -0.00063
Rb2 0.00088 -0.00140 0.00039
Rb3 0.00027 0.00012 0.00000
Rb4 0.04135 -0.01129 -0.00287
Rb5 0.00124 -0.00054 -0.00032
Rb6 -0.00127 0.00032 -0.00182
Tl1 0.00058 0.00114 -0.00016
Tl2 -0.00193 0.00272 -0.00145
Tl3 -0.00145 0.00366 0.01082
Tl4 -0.00016 0.00035 0.00006
Tl5 0.00019 -0.00059 -0.00028
Tl6 -0.00693 0.00482 -0.00758
Hg1 -0.00019 0.00040 -0.00021
Hg2 0.00046 -0.00014 0.00039
Hg3 0.00221 -0.00264 0.00544
Hg4 0.00018 -0.00003 0.00014
Hg5 -0.00008 -0.00055 0.00029
Hg6 0.00016 0.00013 0.00039
Hg7 -0.00092 0.00041 0.00126
Au1 -0.00018 -0.00025 -0.00173
Au2 -0.00009 0.00032 0.00043
Au3 -0.00002 -0.00006 -0.00017
Au4 0.00036 -0.00022 0.00001
Au5 0.00046 0.00000 0.00032
Au6 0.00009 0.00016 -0.00006
Au7 -0.00036 -0.00001 0.00009
F1 -0.00185 -0.00021 -0.00089
F2 -0.00014 0.00028 0.00012
F3 -0.00238 0.00063 0.00052
F4 0.00204 -0.00043 0.00010
F5 -0.00012 0.00005 0.00016
F6 -0.00002 0.00005 -0.00020
F7 -0.01105 0.00684 0.00259
F8 0.00003 -0.00005 0.00009
F9 0.00005 -0.00020 0.00016
F10 -0.00020 0.00030 0.00004
F11 -0.00009 -0.00034 -0.00036
F12 -0.00038 -0.00087 -0.00065
F13 -0.00401 -0.00144 -0.00284
F14 -0.00175 -0.00022 0.00029
F15 -0.00237 0.00044 0.00069
F16 -0.00039 -0.00036 -0.00096
F17 -0.00016 0.00010 -0.00028
F18 -0.00077 0.00037 -0.00162
F19 0.00007 -0.00006 -0.00006
F20 0.00012 -0.00016 0.00001
F21 0.00132 0.00021 -0.00060
F22 -0.00158 0.00109 0.00000
F23 -0.00012 0.00015 0.00009
F24 -0.00047 -0.00024 0.00082
F25 0.00004 -0.00003 -0.00006
F26 0.00049 0.00038 -0.00098
F27 0.00015 -0.00048 -0.00009
F28 0.00054 -0.00009 0.00101
F29 0.00055 -0.00045 0.00040
F30 0.00035 -0.00106 0.00024
F31 -0.00021 -0.00018 -0.00113
F32 0.00073 0.00027 -0.00006

Rb4 moved by 0.00119 0.01495 0.00000; energy -312470.190134
K1 -0.00005 0.00064 -0.00045
K2 0.00005 -0.00009 0.00036
K3 -0.00008 0.00091 0.00068
K4 0.00009 -0.00007 -0.00049
K5 0.00006 0.00159 0.00061
K6 -0.00122 -0.00210 0.00176
Rb1 0.00264 0.00382 0.00086
Rb2 0.00187 0.00306 -0.00296
Rb3 0.00016 0.00009 -0.00070
Rb4 0.00773 -0.04349 -0.00188
Rb5 0.00163 0.00478 0.00366
Rb6 -0.00049 -0.00145 -0.00157
Tl1 -0.00025 0.00474 -0.00004
Tl2 -0.00288 0.00857 -0.00225
Tl3 -0.00468 -0.00947 0.00531
Tl4 -0.00026 0.00080 0.00026
Tl5 0.00030 -0.00007 -0.00088
Tl6 -0.00447 -0.00009 -0.00704
Hg1 -0.00028 0.00040 -0.00013
Hg2 0.00054 -0.00032 0.00062
Hg3 0.00120 -0.00432 -0.00663
Hg4 0.00014 0.00001 0.00012
Hg5 -0.00004 -0.00020 -0.00007
Hg6 0.00024 0.00039 0.00001
Hg7 -0.00054 -0.00033 0.00223
Au1 -0.00011 -0.00037 0.00170
Au2 -0.00015 0.00038 0.00045
Au3 -0.00013 -0.00001 -0.00025
Au4 0.00044 -0.00032 -0.00021
Au5 0.00033 0.00022 0.00026
Au6 -0.00005 -0.00001 0.00003
Au7 -0.00021 0.00007 0.00011
F1 0.00264 0.00367 0.00016
F2 -0.00006 0.00006 0.00064
F3 -0.00106 0.00390 0.00137
F4 -0.00016 0.00101 -0.00102
F5 -0.00012 0.00009 0.00018
F6 0.00001 -0.00067 0.00089
F7 -0.00506 0.00552 0.00203
F8 0.00006 -0.00020 0.00032
F9 -0.00025 -0.00157 0.00019
F10 -0.00026 0.00022 0.00034
F11 0.00003 -0.00026 -0.00087
F12 -0.00061 -0.00278 -0.00099
F13 0.00100 0.00302 0.00010
F14 0.00089 0.00497 -0.00015
F15 0.00089 0.01121 0.00538
F16 -0.00032 -0.00044 -0.00208
F17 -0.00027 0.00001 -0.00001
F18 0.00092 0.00298 -0.00280
F19 0.00006 0.00032 -0.00009
F20 0.00015 -0.00035 0.00013
F21 0.00053 -0.00207 -0.00088
F22 -0.00119 0.00500 -0.00050
F23 -0.00011 -0.00010 -0.00002
F24 -0.00052 -0.00214 0.00100
F25 0.00006 -0.00007 -0.00002
F26 0.00013 0.00078 0.00002
F27 0.00022 -0.00067 -0.00020
F28 0.00018 -0.00068 0.00178
F29 0.00064 -0.00238 0.00022
F30 -0.00011 -0.00096 0.00094
F31 0.00042 0.00453 0.00189
F32 -0.00025 0.00044 -0.00142

Rb4 moved by -0.00119 -0.01495 0.00000; energy -312470.190134
K1 -0.00007 -0.00061 0.00080
K2 0.00009 -0.00013 -0.00026
K3 0.00045 -0.00086 -0.00034
K4 0.00009 0.00012 -0.00006
K5 0.00020 -0.00145 -0.00018
K6 0.00094 0.00178 -0.00187
Rb1 -0.00328 -0.00351 -0.00087
Rb2 -0.00132 -0.00303 0.00278
Rb3 0.00013 0.00033 0.00057
Rb4 -0.00733 0.04280 0.00194
Rb5 -0.00170 -0.00478 -0.00439
Rb6 0.00075 0.00155 0.00150
Tl1 0.00050 -0.00423 -0.00033
Tl2 0.00228 -0.00830 0.00037
Tl3 0.00409 0.00981 -0.00536
Tl4 -0.00010 -0.00019 -0.00031
Tl5 0.00013 -0.00116 0.00043
Tl6 0.00336 0.00049 0.00688
Hg1 -0.00007 0.00043 -0.00049
Hg2 0.00009 0.00010 -0.00012
Hg3 -0.00151 0.00344 0.00618
Hg4 0.00000 0.00016 -0.00003
Hg5 -0.00002 -0.00091 0.00092
Hg6 0.00007 -0.00012 0.00056
Hg7 0.00042 0.00050 -0.00245
Au1 -0.00024 0.00030 -0.00175
Au2 -0.00002 0.00048 0.00013
Au3 0.00010 0.00012 0.00077
Au4 0.00036 -0.00019 0.00019
Au5 -0.00003 0.00000 0.00047
Au6 0.00026 0.00015 -0.00018
Au7 -0.00046 -0.00009 -0.00007
F1 -0.00229 -0.00311 -0.00017
F2 -0.00021 0.00064 -0.00084
F3 0.00104 -0.00393 -0.00101
F4 0.00030 -0.00088 0.00080
F5 -0.00015 0.00001 0.00025
F6 0.00009 0.00073 -0.00136
F7 0.00517 -0.00486 -0.00209
F8 0.00002 0.00014 -0.00007
F9 0.00035 0.00131 0.00011
F10 -0.00014 0.00040 -0.00030
F11 -0.00024 -0.00040 0.00055
F12 0.00040 0.00197 0.00073
F13 -0.00063 -0.00334 0.00050
F14 -0.00030 -0.00528 -0.00027
F15 -0.00171 -0.01109 -0.00453
F16 -0.00022 0.00019 0.00074
F17 -0.00006 0.00018 -0.00050
F18 -0.00089 -0.00286 0.00335
F19 0.00028 -0.00063 -0.00022
F20 -0.00005 0.00012 -0.00021
F21 0.00000 0.00229 -0.00003
F22 0.00110 -0.00482 0.00083
F23 0.00000 0.00051 0.00008
F24 0.00053 0.00217 -0.00013
F25 0.00004 -0.00009 -0.00003
F26 -0.00011 -0.00064 -0.00080
F27 0.00005 -0.00032 0.00013
F28 -0.00036 0.00061 -0.00090
F29 -0.00030 0.00164 0.00036
F30 0.00005 0.00059 -0.00045
F31 -0.00060 -0.00411 -0.00168
F32 0.00069 -0.00008 0.00167

Rb4 moved by 0.00262 0.00472 0.01400; energy -312470.190079
K1 -0.00005 -0.00002 0.00090
K2 -0.00016 0.00071 0.00174
K3 0.00016 0.00048 -0.00024
K4 0.00000 -0.00014 0.00106
K5 0.00006 0.00174 0.00103
K6 0.00040 0.00021 -0.00341
Rb1 0.00182 0.00278 -0.00234
Rb2 -0.00013 -0.00218 -0.00084
Rb3 0.00025 -0.00069 0.00193
Rb4 -0.00015 -0.01460 -0.04832
Rb5 0.00089 0.00510 0.00068
Rb6 0.00204 -0.00195 0.00252
Tl1 0.00010 0.00047 -0.00245
Tl2 -0.00046 0.00079 -0.00375
Tl3 -0.01348 0.00361 0.01521
Tl4 0.00012 0.00008 0.00013
Tl5 0.00030 -0.00057 0.00196
Tl6 0.00342 -0.00558 -0.00037
Hg1 -0.00027 0.00037 0.00042
Hg2 0.00050 0.00081 0.00348
Hg3 -0.00329 -0.00584 0.00736
Hg4 -0.00024 0.00073 0.00074
Hg5 -0.00015 -0.00132 0.00180
Hg6 0.00005 -0.00041 0.00104
Hg7 -0.00113 0.00068 0.00235
Au1 -0.00008 0.00035 0.00347
Au2 -0.00001 0.00017 0.00067
Au3 -0.00013 0.00025 0.00024
Au4 0.00048 -0.00035 0.00002
Au5 0.00016 0.00020 0.00032
Au6 0.00033 -0.00006 0.00016
Au7 -0.00044 0.00006 0.00037
F1 -0.00008 0.00093 0.00237
F2 -0.00041 0.00162 -0.00201
F3 0.00118 0.00113 -0.00031
F4 0.00014 -0.00107 -0.00090
F5 0.00009 -0.00046 -0.00108
F6 0.00020 0.00075 -0.00176
F7 0.00142 0.00026 0.00455
F8 -0.00014 0.00021 -0.00076
F9 -0.00029 -0.00094 0.00107
F10 -0.00003 0.00075 -0.00078
F11 0.00004 -0.00063 -0.00082
F12 0.00024 -0.00098 0.00103
F13 0.00440 0.00352 0.00518
F14 0.00028 -0.00079 0.00262
F15 0.00060 0.00917 0.00872
F16 -0.00108 -0.00216 -0.00489
F17 0.00003 0.00046 -0.00111
F18 0.00126 0.00142 -0.00075
F19 0.00075 -0.00122 -0.00235
F20 -0.00052 -0.00067 -0.00125
F21 -0.00034 -0.00062 0.00082
F22 -0.00043 0.00177 0.00250
F23 0.00041 -0.00042 -0.00144
F24 -0.00026 -0.00035 0.00082
F25 -0.00011 -0.00001 -0.00050
F26 0.00062 0.00055 -0.00295
F27 0.00000 -0.00026 -0.00020
F28 0.00017 0.00100 0.00108
F29 0.00008 -0.00116 0.00093
F30 -0.00003 0.00049 0.00155
F31 0.00102 0.00230 0.00309
F32 -0.00009 -0.00033 -0.00038

Rb4 moved by -0.00262 -0.00472 -0.01400; energy -312470.190079
K1 -0.00007 0.00005 -0.00057
K2 0.00031 -0.00092 -0.00164
K3 0.00021 -0.00044 0.00060
K4 0.00017 0.00019 -0.00161
K5 0.00020 -0.00158 -0.00061
K6 -0.00072 -0.00057 0.00335
Rb1 -0.00250 -0.00248 0.00228
Rb2 0.00072 0.00225 0.00059
Rb3 0.00003 0.00109 -0.00206
Rb4 0.00126 0.01345 0.04853
Rb5 -0.00095 -0.00513 -0.00133
Rb6 -0.00175 0.00200 -0.00258
Tl1 0.00017 0.00000 0.00209
Tl2 -0.00018 -0.00044 0.00184
Tl3 0.01261 -0.00315 -0.01501
Tl4 -0.00048 0.00053 -0.00016
Tl5 0.00013 -0.00066 -0.00243
Tl6 -0.00453 0.00611 0.00027
Hg1 -0.00009 0.00046 -0.00102
Hg2 0.00014 -0.00102 -0.00296
Hg3 0.00305 0.00514 -0.00791
Hg4 0.00038 -0.00056 -0.00064
Hg5 0.00009 0.00021 -0.00095
Hg6 0.00026 0.00068 -0.00047
Hg7 0.00102 -0.00053 -0.00258
Au1 -0.00028 -0.00043 -0.00358
Au2 -0.00016 0.00069 -0.00009
Au3 0.00011 -0.00014 0.00029
Au4 0.00033 -0.00017 -0.00004
Au5 0.00014 0.00002 0.00041
Au6 -0.00011 0.00020 -0.00031
Au7 -0.00023 -0.00008 -0.00034
F1 0.00033 -0.00041 -0.00232
F2 0.00014 -0.00091 0.00182
F3 -0.00122 -0.00118 0.00086
F4 -0.00001 0.00119 0.00069
F5 -0.00036 0.00056 0.00151
F6 -0.00010 -0.00069 0.00132
F7 -0.00101 0.00026 -0.00458
F8 0.00021 -0.00027 0.00101
F9 0.00039 0.00067 -0.00080
F10 -0.00037 -0.00013 0.00082
F11 -0.00025 -0.00002 0.00049
F12 -0.00045 0.00016 -0.00130
F13 -0.00450 -0.00402 -0.00522
F14 0.00037 0.00009 -0.00279
F15 -0.00146 -0.00878 -0.00778
F16 0.00054 0.00189 0.00353
F17 -0.00035 -0.00026 0.00060
F18 -0.00116 -0.00139 0.00111
F19 -0.00041 0.00091 0.00203
F20 0.00063 0.00043 0.00118
F21 0.00086 0.00084 -0.00173
F22 0.00003 -0.00090 -0.00228
F23 -0.00052 0.00082 0.00151
F24 0.00027 0.00037 0.00006
F25 0.00022 -0.00015 0.00045
F26 -0.00060 -0.00039 0.00216
F27 0.00027 -0.00074 0.00013
F28 -0.00035 -0.00106 -0.00018
F29 0.00026 0.00042 -0.00034
F30 -0.00003 -0.00087 -0.00107
F31 -0.00117 -0.00184 -0.00286
F32 0.00053 0.00071 0.00062

Rb5 moved by 0.01500 0.00001 0.00000; energy -312470.190161
K1 -0.00001 -0.00002 0.00051
K2 0.00008 -0.00010 0.00015
K3 0.00730 -0.00020 -0.00073
K4 0.00007 0.00000 -0.00017
K5 0.00003 0.00000 0.00026
K6 0.00539 -0.00207 -0.00142
Rb1 -0.00025 -0.00022 0.00006
Rb2 -0.00072 0.00001 -0.00059
Rb3 0.00014 0.00017 0.00007
Rb4 -0.00104 0.00149 0.00073
Rb5 -0.03883 -0.00780 -0.00993
Rb6 0.00031 0.00021 0.00025
Tl1 -0.00078 0.00285 -0.00180
Tl2 0.00849 -0.00188 0.00341
Tl3 -0.00055 0.00028 0.00006
Tl4 -0.00124 0.00128 0.00225
Tl5 0.00025 -0.00057 0.00010
Tl6 -0.00007 -0.00055 -0.00037
Hg1 0.00061 0.00019 -0.00054
Hg2 0.00030 -0.00005 0.00039
Hg3 -0.00039 0.00187 -0.00101
Hg4 -0.00053 0.00048 -0.00031
Hg5 -0.00006 -0.00070 0.00062
Hg6 0.00026 0.00013 0.00039
Hg7 0.00648 -0.00029 -0.00152
Au1 -0.00111 -0.00202 0.00240
Au2 -0.00014 0.00065 0.00015
Au3 -0.00010 0.00023 0.00033
Au4 0.00040 -0.00057 0.00027
Au5 0.00004 0.00009 0.00032
Au6 0.00008 0.00003 0.00003
Au7 -0.00033 -0.00001 -0.00028
F1 -0.00041 -0.00006 0.00015
F2 -0.00016 0.00044 -0.00035
F3 0.00025 -0.00019 -0.00006
F4 -0.00004 0.00011 -0.00015
F5 -0.00010 -0.00004 0.00014
F6 0.00012 0.00009 -0.00051
F7 0.00022 0.00035 0.00023
F8 0.00001 0.00003 0.00010
F9 0.00377 0.00555 0.00233
F10 -0.00013 0.00037 -0.00004
F11 -0.00129 -0.00104 0.00258
F12 0.00266 -0.00403 0.00039
F13 0.00253 -0.00175 0.00014
F14 0.00052 -0.00083 -0.00016
F15 -0.00027 -0.00040 0.00010
F16 -0.00029 -0.00016 -0.00081
F17 -0.00022 0.00014 -0.00034
F18 0.00642 0.00684 0.00129
F19 0.00018 -0.00018 -0.00024
F20 -0.00003 -0.00015 -0.00021
F21 -0.00188 -0.00085 0.00093
F22 -0.00017 0.00142 -0.00087
F23 0.00001 0.00017 -0.00013
F24 0.00086 0.00079 -0.00068
F25 0.00025 -0.00011 -0.00027
F26 -0.00001 0.00007 -0.00049
F27 -0.00032 -0.00063 -0.00036
F28 -0.00072 0.00012 0.00037
F29 -0.00047 -0.00038 0.00036
F30 -0.00048 0.00013 0.00049
F31 0.00001 0.00052 0.00056
F32 0.00512 0.00087 0.00144

Rb5 moved by -0.01500 -0.00001 0.00000; energy -312470.190158
K1 -0.00012 0.00005 -0.00018
K2 0.00007 -0.00011 -0.00005
K3 -0.00694 0.00016 0.00105
K4 0.00011 0.00006 -0.00038
K5 0.00023 0.00015 0.00016
K6 -0.00568 0.00177 0.00137
Rb1 -0.00046 0.00051 -0.00008
Rb2 0.00131 0.00004 0.00036
Rb3 0.00015 0.00024 -0.00021
Rb4 0.00147 -0.00205 -0.00053
Rb5 0.03918 0.00756 0.00940
Rb6 -0.00005 -0.00013 -0.00032
Tl1 0.00109 -0.00235 0.00143
Tl2 -0.00915 0.00214 -0.00524
Tl3 -0.00007 0.00017 -0.00004
Tl4 0.00090 -0.00066 -0.00225
Tl5 0.00018 -0.00066 -0.00057
Tl6 -0.00100 0.00101 0.00020
Hg1 -0.00097 0.00064 -0.00008
Hg2 0.00034 -0.00016 0.00012
Hg3 0.00007 -0.00268 0.00054
Hg4 0.00066 -0.00031 0.00041
Hg5 0.00000 -0.00041 0.00023
Hg6 0.00005 0.00014 0.00019
Hg7 -0.00663 0.00050 0.00122
Au1 0.00080 0.00194 -0.00247
Au2 -0.00002 0.00022 0.00043
Au3 0.00008 -0.00012 0.00020
Au4 0.00040 0.00006 -0.00029
Au5 0.00026 0.00013 0.00040
Au6 0.00013 0.00010 -0.00018
Au7 -0.00033 -0.00001 0.00032
F1 0.00066 0.00057 -0.00005
F2 -0.00011 0.00026 0.00015
F3 -0.00027 0.00018 0.00038
F4 0.00019 0.00001 -0.00006
F5 -0.00017 0.00014 0.00029
F6 -0.00002 -0.00003 0.00006
F7 0.00011 0.00019 -0.00026
F8 0.00006 -0.00009 0.00015
F9 -0.00366 -0.00596 -0.00213
F10 -0.00027 0.00025 0.00009
F11 0.00112 0.00039 -0.00292
F12 -0.00267 0.00296 -0.00048
F13 -0.00216 0.00149 0.00049
F14 0.00012 0.00007 0.00003
F15 -0.00048 0.00004 0.00023
F16 -0.00024 -0.00009 -0.00053
F17 -0.00011 0.00005 -0.00017
F18 -0.00610 -0.00620 -0.00078
F19 0.00016 -0.00013 -0.00007
F20 0.00014 -0.00008 0.00013
F21 0.00215 0.00102 -0.00170
F22 -0.00014 -0.00051 0.00120
F23 -0.00012 0.00024 0.00020
F24 -0.00084 -0.00076 0.00155
F25 -0.00015 -0.00005 0.00022
F26 0.00003 0.00008 -0.00030
F27 0.00058 -0.00036 0.00029
F28 0.00054 -0.00018 0.00051
F29 0.00081 -0.00035 0.00023
F30 0.00041 -0.00051 -0.00001
F31 -0.00016 -0.00009 -0.00040
F32 -0.00544 -0.00038 -0.00150

Rb5 moved by 0.00119 0.01495 0.00000; energy -312470.189984
K1 -0.00004 -0.00006 -0.00048
K2 0.00007 0.00001 -0.00018
K3 0.00026 -0.00002 0.00206
K4 0.00005 -0.00001 -0.00017
K5 0.00008 0.00043 -0.00075
K6 -0.00147 -0.00036 0.00180
Rb1 -0.00041 0.00173 -0.00028
Rb2 0.00013 -0.00151 -0.00045
Rb3 0.00015 0.00015 -0.00010
Rb4 0.00070 0.00463 0.00395
Rb5 -0.01076 -0.06171 -0.00003
Rb6 0.00021 -0.00020 0.00013
Tl1 0.00356 0.00855 -0.00392
Tl2 -0.00129 -0.00433 -0.00620
Tl3 -0.00042 0.00132 0.00063
Tl4 -0.00107 0.00366 0.00895
Tl5 0.00014 -0.00054 -0.00089
Tl6 -0.00116 0.00574 0.00053
Hg1 -0.00003 -0.00022 0.00048
Hg2 0.00029 -0.00015 0.00001
Hg3 -0.00001 0.00380 -0.00118
Hg4 0.00019 -0.00113 0.00035
Hg5 -0.00003 -0.00069 0.00022
Hg6 0.00046 0.00079 0.00051
Hg7 0.00245 -0.00116 -0.00386
Au1 -0.00156 0.00269 -0.00768
Au2 -0.00069 0.00136 -0.00007
Au3 0.00001 0.00001 0.00062
Au4 0.00035 -0.00030 -0.00003
Au5 0.00020 0.00043 0.00027
Au6 0.00029 0.00037 -0.00069
Au7 -0.00033 0.00000 -0.00044
F1 -0.00034 -0.00114 0.00016
F2 -0.00009 0.00034 0.00026
F3 0.00005 0.00013 -0.00025
F4 0.00030 -0.00045 0.00005
F5 -0.00032 0.00039 0.00047
F6 -0.00004 -0.00006 0.00043
F7 0.00054 -0.00135 -0.00038
F8 0.00008 -0.00017 0.00005
F9 0.00840 0.01641 0.00360
F10 -0.00016 0.00023 0.00014
F11 0.00053 0.00172 -0.00110
F12 -0.00237 0.00621 0.00031
F13 -0.00086 0.00394 0.00338
F14 0.00053 -0.00344 -0.00139
F15 -0.00043 -0.00156 0.00009
F16 -0.00021 -0.00030 -0.00038
F17 -0.00043 -0.00015 -0.00055
F18 0.00743 0.00878 0.00164
F19 0.00009 -0.00008 -0.00007
F20 0.00032 -0.00009 0.00041
F21 0.00014 0.00268 0.00028
F22 -0.00121 0.00553 -0.00056
F23 -0.00019 0.00014 0.00051
F24 -0.00018 0.00011 0.00189
F25 0.00027 -0.00011 -0.00034
F26 0.00004 0.00006 -0.00047
F27 -0.00028 -0.00079 -0.00172
F28 -0.00017 0.00067 0.00096
F29 0.00014 -0.00083 0.00164
F30 -0.00078 -0.00330 -0.00097
F31 0.00011 -0.00008 -0.00112
F32 -0.00124 0.00331 -0.00005

Rb5 moved by -0.00119 -0.01495 0.00000; energy -312470.189980
K1 -0.00008 0.00009 0.00081
K2 0.00007 -0.00022 0.00028
K3 0.00009 0.00011 -0.00170
K4 0.00012 0.00006 -0.00038
K5 0.00017 -0.00027 0.00117
K6 0.00119 -0.00008 -0.00189
Rb1 -0.00028 -0.00144 0.00026
Rb2 0.00045 0.00156 0.00019
Rb3 0.00014 0.00026 -0.00004
Rb4 -0.00024 -0.00512 -0.00367
Rb5 0.01070 0.06219 0.00005
Rb6 0.00005 0.00026 -0.00020
Tl1 -0.00337 -0.00819 0.00367
Tl2 0.00066 0.00471 0.00425
Tl3 -0.00021 -0.00090 -0.00060
Tl4 0.00071 -0.00307 -0.00906
Tl5 0.00029 -0.00069 0.00042
Tl6 0.00007 -0.00526 -0.00070
Hg1 -0.00034 0.00105 -0.00108
Hg2 0.00035 -0.00007 0.00049
Hg3 -0.00030 -0.00459 0.00069
Hg4 -0.00005 0.00129 -0.00024
Hg5 -0.00003 -0.00042 0.00062
Hg6 -0.00015 -0.00052 0.00006
Hg7 -0.00253 0.00128 0.00365
Au1 0.00117 -0.00273 0.00749
Au2 0.00053 -0.00050 0.00064
Au3 -0.00003 0.00010 -0.00010
Au4 0.00045 -0.00022 0.00002
Au5 0.00010 -0.00022 0.00045
Au6 -0.00008 -0.00023 0.00053
Au7 -0.00034 -0.00002 0.00047
F1 0.00057 0.00166 -0.00006
F2 -0.00018 0.00036 -0.00045
F3 -0.00007 -0.00014 0.00057
F4 -0.00016 0.00056 -0.00026
F5 0.00005 -0.00029 -0.00004
F6 0.00014 0.00011 -0.00087
F7 -0.00020 0.00190 0.00035
F8 0.00000 0.00011 0.00020
F9 -0.00888 -0.01797 -0.00393
F10 -0.00024 0.00039 -0.00010
F11 -0.00072 -0.00237 0.00073
F12 0.00245 -0.00733 -0.00039
F13 0.00103 -0.00369 -0.00277
F14 0.00012 0.00270 0.00127
F15 -0.00032 0.00120 0.00023
F16 -0.00033 0.00004 -0.00096
F17 0.00011 0.00034 0.00005
F18 -0.00684 -0.00804 -0.00119
F19 0.00025 -0.00023 -0.00024
F20 -0.00021 -0.00014 -0.00048
F21 0.00031 -0.00250 -0.00114
F22 0.00085 -0.00465 0.00082
F23 0.00008 0.00026 -0.00044
F24 0.00019 -0.00010 -0.00101
F25 -0.00016 -0.00005 0.00029
F26 -0.00002 0.00009 -0.00031
F27 0.00056 -0.00021 0.00165
F28 -0.00002 -0.00073 -0.00005
F29 0.00022 0.00006 -0.00105
F30 0.00072 0.00292 0.00146
F31 -0.00024 0.00053 0.00128
F32 0.00166 -0.00291 0.00026

Rb5 moved by 0.00262 0.00472 0.01400; energy -312470.190211
K1 -0.00008 -0.00033 0.00153
K2 0.00000 0.00000 0.00090
K3 0.00177 0.00100 -0.00221
K4 0.00002 0.00013 0.00056
K5 0.00009 -0.00034 0.00101
K6 -0.00044 0.00170 -0.00188
Rb1 -0.00020 -0.00016 -0.00046
Rb2 -0.00068 -0.00037 0.00371
Rb3 0.00022 0.00015 0.00104
Rb4 0.00019 0.00534 0.00114
Rb5 -0.01812 -0.01965 -0.02459
Rb6 0.00020 0.00066 0.00128
Tl1 -0.00024 -0.00052 -0.00454
Tl2 0.00426 -0.00649 0.00272
Tl3 -0.00053 0.00217 0.00225
Tl4 -0.00034 0.00464 0.00534
Tl5 0.00032 -0.00080 0.00174
Tl6 -0.00077 0.00111 -0.00305
Hg1 -0.00048 0.00026 0.00110
Hg2 0.00018 -0.00004 0.00183
Hg3 -0.00012 0.00072 -0.00252
Hg4 0.00002 -0.00090 0.00181
Hg5 -0.00018 -0.00103 0.00140
Hg6 0.00040 0.00045 0.00075
Hg7 0.00093 -0.00269 -0.00073
Au1 -0.00005 -0.00308 0.00051
Au2 -0.00042 0.00084 0.00034
Au3 -0.00009 -0.00010 0.00024
Au4 0.00035 -0.00060 0.00008
Au5 0.00024 0.00023 0.00026
Au6 0.00021 -0.00004 0.00020
Au7 -0.00017 0.00003 -0.00003
F1 -0.00035 -0.00065 0.00186
F2 -0.00026 0.00080 -0.00147
F3 0.00016 -0.00085 -0.00098
F4 0.00011 -0.00028 -0.00053
F5 0.00011 -0.00023 -0.00063
F6 0.00018 0.00084 -0.00237
F7 0.00065 -0.00058 0.00169
F8 0.00002 -0.00035 -0.00035
F9 0.00656 0.01267 0.00636
F10 -0.00016 0.00061 -0.00044
F11 0.00222 0.00108 -0.00257
F12 0.00185 -0.00008 0.00322
F13 0.00063 -0.00001 0.00349
F14 0.00043 -0.00004 0.00159
F15 -0.00021 -0.00084 -0.00030
F16 -0.00061 -0.00050 -0.00205
F17 -0.00030 0.00003 -0.00092
F18 0.00038 0.00065 0.00358
F19 0.00048 -0.00066 -0.00108
F20 -0.00041 -0.00021 -0.00102
F21 -0.00082 0.00146 0.00216
F22 -0.00057 0.00300 0.00178
F23 0.00026 0.00021 -0.00096
F24 0.00033 0.00156 -0.00073
F25 0.00009 -0.00031 -0.00084
F26 0.00009 -0.00001 -0.00153
F27 -0.00022 -0.00095 -0.00085
F28 -0.00036 0.00003 -0.00139
F29 -0.00059 0.00080 0.00013
F30 0.00014 0.00033 0.00182
F31 0.00020 -0.00141 -0.00124
F32 0.00348 0.00166 0.00283

Rb5 moved by -0.00262 -0.00472 -0.01400; energy -312470.190212
K1 -0.00004 0.00035 -0.00120
K2 0.00014 -0.00021 -0.00080
K3 -0.00144 -0.00094 0.00259
K4 0.00015 -0.00008 -0.00111
K5 0.00017 0.00049 -0.00059
K6 0.00018 -0.00210 0.00174
Rb1 -0.00050 0.00045 0.00043
Rb2 0.00124 0.00041 -0.00389
Rb3 0.00007 0.00026 -0.00117
Rb4 0.00026 -0.00580 -0.00093
Rb5 0.01834 0.02033 0.02380
Rb6 0.00007 -0.00058 -0.00134
Tl1 0.00053 0.00104 0.00418
Tl2 -0.00482 0.00673 -0.00464
Tl3 -0.00009 -0.00171 -0.00222
Tl4 -0.00001 -0.00411 -0.00544
Tl5 0.00011 -0.00043 -0.00220
Tl6 -0.00030 -0.00066 0.00288
Hg1 0.00012 0.00057 -0.00171
Hg2 0.00045 -0.00017 -0.00132
Hg3 -0.00020 -0.00156 0.00205
Hg4 0.00012 0.00109 -0.00174
Hg5 0.00012 -0.00008 -0.00054
Hg6 -0.00009 -0.00019 -0.00017
Hg7 -0.00106 0.00285 0.00055
Au1 -0.00030 0.00304 -0.00058
Au2 0.00026 0.00002 0.00024
Au3 0.00007 0.00021 0.00029
Au4 0.00046 0.00008 -0.00010
Au5 0.00006 -0.00002 0.00046
Au6 0.00000 0.00017 -0.00035
Au7 -0.00049 -0.00005 0.00007
F1 0.00058 0.00117 -0.00176
F2 -0.00001 -0.00010 0.00127
F3 -0.00018 0.00082 0.00129
F4 0.00003 0.00039 0.00031
F5 -0.00038 0.00032 0.00106
F6 -0.00008 -0.00078 0.00191
F7 -0.00031 0.00112 -0.00171
F8 0.00005 0.00029 0.00060
F9 -0.00675 -0.01366 -0.00620
F10 -0.00024 0.00002 0.00048
F11 -0.00242 -0.00175 0.00220
F12 -0.00204 -0.00073 -0.00348
F13 -0.00025 -0.00030 -0.00286
F14 0.00022 -0.00071 -0.00172
F15 -0.00054 0.00047 0.00063
F16 0.00007 0.00024 0.00070
F17 -0.00003 0.00017 0.00041
F18 -0.00040 -0.00051 -0.00299
F19 -0.00014 0.00035 0.00077
F20 0.00051 -0.00002 0.00094
F21 0.00126 -0.00126 -0.00302
F22 0.00040 -0.00202 -0.00122
F23 -0.00038 0.00019 0.00102
F24 -0.00032 -0.00152 0.00160
F25 0.00002 0.00015 0.00080
F26 -0.00007 0.00015 0.00074
F27 0.00049 -0.00004 0.00078
F28 0.00018 -0.00009 0.00228
F29 0.00093 -0.00155 0.00047
F30 -0.00020 -0.00072 -0.00134
F31 -0.00033 0.00184 0.00140
F32 -0.00324 -0.00124 -0.00264

Rb6 moved by 0.01500 0.00001 0.00000; energy -312470.189793
K1 -0.00084 0.00064 0.00021
K2 -0.00078 0.00095 0.00082
K3 0.00016 0.00002 0.00010
K4 -0.00175 0.00023 0.00138
K5 0.00041 -0.00003 0.00025
K6 -0.00079 -0.00035 -0.00139
Rb1 -0.00083 0.00027 -0.00034
Rb2 0.00551 -0.00073 -0.00038
Rb3 0.00634 0.00116 -0.00394
Rb4 0.00162 -0.00100 0.00210
Rb5 0.00015 0.00009 -0.00031
Rb6 -0.08781 -0.00842 -0.00387
Tl1 0.00025 0.00014 -0.00032
Tl2 -0.00229 0.00066 -0.00201
Tl3 0.02452 0.00756 -0.00312
Tl4 -0.00020 0.00028 -0.00009
Tl5 0.00055 -0.00056 -0.00022
Tl6 -0.00048 0.00028 -0.00064
Hg1 -0.00006 0.00051 -0.00027
Hg2 0.00189 -0.00160 -0.00028
Hg3 -0.00022 -0.00046 -0.00022
Hg4 -0.00001 0.00012 0.00017
Hg5 -0.00028 -0.00048 0.00033
Hg6 0.00029 0.00018 0.00015
Hg7 -0.00011 0.00013 -0.00016
Au1 -0.00018 -0.00004 -0.00006
Au2 -0.00007 0.00043 0.00029
Au3 -0.00002 0.00003 0.00023
Au4 0.00037 -0.00023 -0.00003
Au5 0.00016 0.00012 0.00034
Au6 0.00009 0.00007 -0.00004
Au7 -0.00037 -0.00005 -0.00006
F1 0.00034 0.00025 0.00015
F2 0.00193 0.00016 0.00023
F3 0.03011 0.00070 0.00570
F4 0.00238 -0.00085 0.00011
F5 -0.00007 -0.00014 -0.00020
F6 -0.00076 -0.00046 -0.00016
F7 -0.00016 -0.00007 0.00092
F8 -0.00030 0.00010 0.00016
F9 0.00002 -0.00014 0.00023
F10 -0.00052 0.00036 -0.00017
F11 -0.00015 -0.00032 -0.00010
F12 -0.00014 -0.00063 -0.00024
F13 -0.00001 -0.00022 0.00033
F14 0.00024 -0.00020 -0.00007
F15 -0.00199 0.00103 -0.00008
F16 -0.00180 -0.00068 -0.00127
F17 -0.00001 0.00004 0.00007
F18 0.00012 0.00007 0.00026
F19 0.00143 0.00094 0.00081
F20 -0.00012 -0.00017 -0.00024
F21 0.00031 0.00043 -0.00010
F22 0.00079 -0.00150 -0.00130
F23 0.00008 0.00036 -0.00005
F24 0.00016 -0.00005 0.00030
F25 0.00013 -0.00009 -0.00005
F26 0.01395 0.00614 0.01266
F27 0.00014 -0.00051 0.00000
F28 0.00238 -0.00360 -0.00001
F29 0.00003 -0.00015 0.00041
F30 -0.00004 -0.00017 0.00038
F31 0.00610 -0.00062 -0.00764
F32 0.00023 0.00018 0.00028

Rb6 moved by -0.01500 -0.00001 0.00000; energy -312470.189783
K1 0.00073 -0.00058 0.00012
K2 0.00092 -0.00116 -0.00073
K3 0.00021 0.00002 0.00026
K4 0.00190 -0.00019 -0.00197
K5 -0.00015 0.00019 0.00017
K6 0.00050 -0.00004 0.00129
Rb1 0.00014 0.00002 0.00032
Rb2 -0.00495 0.00070 0.00012
Rb3 -0.00609 -0.00080 0.00393
Rb4 -0.00117 0.00047 -0.00194
Rb5 -0.00020 -0.00004 -0.00034
Rb6 0.08923 0.00743 0.00407
Tl1 0.00002 0.00035 -0.00004
Tl2 0.00168 -0.00030 0.00017
Tl3 -0.02510 -0.00676 0.00306
Tl4 -0.00016 0.00033 0.00004
Tl5 -0.00012 -0.00068 -0.00024
Tl6 -0.00060 0.00019 0.00047
Hg1 -0.00030 0.00032 -0.00033
Hg2 -0.00124 0.00138 0.00080
Hg3 -0.00010 -0.00036 -0.00025
Hg4 0.00015 0.00005 -0.00008
Hg5 0.00021 -0.00061 0.00049
Hg6 0.00002 0.00008 0.00043
Hg7 0.00000 0.00004 -0.00006
Au1 -0.00017 -0.00004 -0.00002
Au2 -0.00010 0.00044 0.00029
Au3 0.00000 0.00008 0.00029
Au4 0.00043 -0.00028 0.00000
Au5 0.00014 0.00010 0.00039
Au6 0.00012 0.00007 -0.00011
Au7 -0.00030 0.00003 0.00009
F1 -0.00010 0.00027 -0.00006
F2 -0.00222 0.00050 -0.00037
F3 -0.03266 -0.00050 -0.00582
F4 -0.00217 0.00100 -0.00033
F5 -0.00019 0.00024 0.00063
F6 0.00085 0.00054 -0.00031
F7 0.00051 0.00062 -0.00093
F8 0.00038 -0.00016 0.00008
F9 0.00008 -0.00013 0.00004
F10 0.00014 0.00027 0.00020
F11 -0.00006 -0.00034 -0.00023
F12 -0.00007 -0.00018 -0.00002
F13 0.00040 -0.00012 0.00033
F14 0.00041 -0.00056 -0.00006
F15 0.00123 -0.00143 0.00043
F16 0.00126 0.00041 -0.00010
F17 -0.00033 0.00016 -0.00058
F18 -0.00013 0.00009 0.00036
F19 -0.00114 -0.00120 -0.00108
F20 0.00023 -0.00006 0.00016
F21 0.00022 -0.00020 -0.00081
F22 -0.00124 0.00238 0.00150
F23 -0.00020 0.00004 0.00012
F24 -0.00017 0.00007 0.00058
F25 -0.00002 -0.00007 0.00000
F26 -0.01301 -0.00550 -0.01273
F27 0.00013 -0.00048 -0.00007
F28 -0.00261 0.00349 0.00085
F29 0.00033 -0.00061 0.00017
F30 -0.00002 -0.00021 0.00010
F31 -0.00568 0.00115 0.00727
F32 0.00020 0.00020 -0.00004

Rb6 moved by 0.00119 0.01495 0.00000; energy -312470.190156
K1 0.00079 0.00481 -0.00168
K2 0.00100 0.00381 0.00277
K3 0.00009 0.00019 0.00074
K4 0.00016 -0.00222 0.00170
K5 0.00009 0.00250 -0.00020
K6 -0.00051 -0.00182 0.00026
Rb1 -0.00033 0.00253 -0.00187
Rb2 -0.00053 -0.00008 0.00106
Rb3 0.00185 -0.00266 -0.00136
Rb4 0.00006 -0.00181 -0.00128
Rb5 0.00016 -0.00021 0.00039
Rb6 -0.01527 -0.03859 -0.01102
Tl1 0.00015 0.00143 0.00022
Tl2 0.00061 0.00778 0.00654
Tl3 0.01203 -0.00021 -0.00320
Tl4 -0.00015 0.00013 0.00050
Tl5 0.00002 0.00127 -0.00166
Tl6 -0.00047 0.00060 -0.00108
Hg1 -0.00019 -0.00001 0.00026
Hg2 -0.00103 0.00267 0.00330
Hg3 -0.00030 -0.00056 -0.00053
Hg4 -0.00014 0.00052 0.00086
Hg5 -0.00047 0.00115 -0.00271
Hg6 0.00027 -0.00014 0.00009
Hg7 0.00004 -0.00009 0.00023
Au1 -0.00018 -0.00019 0.00012
Au2 -0.00015 0.00037 0.00019
Au3 -0.00014 0.00013 0.00028
Au4 0.00044 -0.00011 -0.00016
Au5 0.00024 0.00008 0.00025
Au6 -0.00001 -0.00006 -0.00005
Au7 -0.00030 0.00030 -0.00001
F1 0.00019 0.00038 0.00079
F2 0.00018 0.00146 0.00266
F3 -0.00155 0.00205 0.00071
F4 -0.00239 0.00190 0.00036
F5 -0.00014 -0.00031 -0.00120
F6 -0.00061 -0.00159 0.00180
F7 0.00004 0.00009 0.00167
F8 -0.00024 0.00037 -0.00005
F9 0.00004 -0.00032 -0.00023
F10 0.00036 0.00000 0.00080
F11 0.00000 -0.00035 -0.00061
F12 -0.00040 -0.00118 -0.00092
F13 0.00024 0.00017 0.00043
F14 0.00036 -0.00087 -0.00001
F15 0.00049 -0.00146 0.00156
F16 -0.00115 -0.00188 -0.00254
F17 -0.00035 0.00050 0.00016
F18 0.00008 0.00046 -0.00002
F19 0.00180 0.00062 -0.00203
F20 0.00032 -0.00140 0.00041
F21 0.00149 -0.00014 -0.00220
F22 -0.00150 0.00134 -0.00294
F23 0.00023 -0.00169 -0.00017
F24 -0.00125 -0.00234 0.00038
F25 0.00000 0.00005 -0.00045
F26 0.00784 0.00561 0.00572
F27 0.00006 -0.00032 -0.00029
F28 -0.00509 0.01648 0.00289
F29 0.00115 -0.00335 0.00036
F30 -0.00027 -0.00081 0.00022
F31 0.00216 0.00470 -0.00002
F32 0.00010 0.00043 -0.00027

Rb6 moved by -0.00119 -0.01495 0.00000; energy -312470.190144
K1 -0.00093 -0.00485 0.00204
K2 -0.00084 -0.00399 -0.00263
K3 0.00028 -0.00015 -0.00038
K4 0.00001 0.00226 -0.00229
K5 0.00017 -0.00236 0.00061
K6 0.00023 0.00144 -0.00034
Rb1 -0.00037 -0.00223 0.00183
Rb2 0.00112 0.00017 -0.00128
Rb3 -0.00155 0.00310 0.00120
Rb4 0.00040 0.00126 0.00151
Rb5 -0.00021 0.00027 -0.00104
Rb6 0.01454 0.03982 0.01106
Tl1 0.00012 -0.00095 -0.00059
Tl2 -0.00125 -0.00753 -0.00855
Tl3 -0.01247 0.00051 0.00320
Tl4 -0.00021 0.00048 -0.00055
Tl5 0.00041 -0.00250 0.00121
Tl6 -0.00061 -0.00013 0.00092
Hg1 -0.00017 0.00083 -0.00087
Hg2 0.00167 -0.00291 -0.00279
Hg3 -0.00002 -0.00026 0.00006
Hg4 0.00027 -0.00035 -0.00076
Hg5 0.00041 -0.00226 0.00357
Hg6 0.00005 0.00041 0.00048
Hg7 -0.00016 0.00025 -0.00044
Au1 -0.00016 0.00012 -0.00020
Au2 -0.00001 0.00049 0.00038
Au3 0.00012 -0.00002 0.00024
Au4 0.00036 -0.00040 0.00014
Au5 0.00006 0.00014 0.00047
Au6 0.00022 0.00019 -0.00010
Au7 -0.00036 -0.00033 0.00004
F1 0.00005 0.00015 -0.00070
F2 -0.00046 -0.00091 -0.00269
F3 0.00171 -0.00208 -0.00036
F4 0.00265 -0.00139 -0.00066
F5 -0.00013 0.00041 0.00163
F6 0.00072 0.00165 -0.00227
F7 0.00030 0.00046 -0.00170
F8 0.00032 -0.00043 0.00031
F9 0.00006 0.00005 0.00050
F10 -0.00076 0.00061 -0.00075
F11 -0.00022 -0.00030 0.00028
F12 0.00020 0.00037 0.00067
F13 0.00015 -0.00051 0.00022
F14 0.00028 0.00013 -0.00012
F15 -0.00122 0.00112 -0.00123
F16 0.00060 0.00165 0.00120
F17 0.00002 -0.00031 -0.00066
F18 -0.00008 -0.00030 0.00062
F19 -0.00154 -0.00079 0.00187
F20 -0.00022 0.00117 -0.00051
F21 -0.00098 0.00035 0.00131
F22 0.00110 -0.00052 0.00316
F23 -0.00033 0.00210 0.00022
F24 0.00127 0.00238 0.00050
F25 0.00011 -0.00021 0.00040
F26 -0.00762 -0.00548 -0.00637
F27 0.00021 -0.00068 0.00021
F28 0.00528 -0.01786 -0.00246
F29 -0.00081 0.00261 0.00024
F30 0.00021 0.00043 0.00027
F31 -0.00231 -0.00428 0.00021
F32 0.00033 -0.00006 0.00052

Rb6 moved by 0.00262 0.00472 0.01400; energy -312470.190114
K1 0.00007 0.00094 -0.00218
K2 0.00083 0.00322 0.00041
K3 0.00002 0.00022 0.00128
K4 0.00114 0.00054 0.00735
K5 0.00011 0.00100 -0.00098
K6 -0.00111 -0.00075 0.00390
Rb1 -0.00052 0.00012 -0.00008
Rb2 0.00023 0.00150 -0.00121
Rb3 -0.00154 -0.00180 0.00041
Rb4 0.00205 -0.00242 0.00273
Rb5 0.00033 0.00010 0.00111
Rb6 -0.02199 -0.02361 -0.03597
Tl1 0.00023 0.00107 0.00088
Tl2 -0.00059 0.00856 0.00295
Tl3 0.00573 -0.00213 -0.01253
Tl4 -0.00020 0.00026 0.00173
Tl5 0.00037 -0.00070 -0.00107
Tl6 -0.00052 0.00007 0.00245
Hg1 -0.00001 0.00059 0.00065
Hg2 -0.00186 0.00327 0.00209
Hg3 0.00000 -0.00067 0.00135
Hg4 -0.00018 0.00078 0.00101
Hg5 0.00009 -0.00234 0.00236
Hg6 -0.00007 -0.00048 0.00129
Hg7 -0.00003 -0.00017 0.00120
Au1 -0.00033 0.00003 0.00079
Au2 -0.00006 0.00049 0.00030
Au3 0.00013 0.00012 0.00039
Au4 0.00044 -0.00043 0.00004
Au5 0.00010 0.00005 0.00056
Au6 0.00021 -0.00003 -0.00011
Au7 -0.00035 0.00027 0.00022
F1 0.00037 0.00101 -0.00178
F2 0.00008 0.00207 0.00145
F3 0.00941 0.00123 0.00347
F4 0.00002 0.00040 0.00309
F5 -0.00019 -0.00105 -0.00118
F6 -0.00013 -0.00006 0.00162
F7 -0.00004 0.00113 -0.00151
F8 -0.00079 0.00020 -0.00119
F9 0.00020 -0.00052 -0.00138
F10 -0.00040 0.00131 -0.00064
F11 -0.00002 -0.00040 -0.00099
F12 -0.00056 -0.00140 -0.00142
F13 0.00014 0.00043 -0.00145
F14 0.00021 -0.00081 -0.00137
F15 -0.00079 0.00087 0.00122
F16 -0.00049 -0.00117 0.00027
F17 0.00039 0.00082 -0.00157
F18 0.00016 0.00062 -0.00156
F19 0.00185 -0.00082 0.00081
F20 0.00007 -0.00046 0.00047
F21 0.00129 -0.00079 -0.00190
F22 -0.00141 -0.00269 -0.00343
F23 0.00013 -0.00096 0.00045
F24 -0.00091 -0.00172 0.00121
F25 0.00011 -0.00022 -0.00086
F26 0.01424 0.00636 0.01503
F27 0.00007 -0.00038 -0.00066
F28 -0.00281 0.00907 0.00398
F29 0.00093 -0.00202 0.00056
F30 -0.00013 -0.00111 -0.00069
F31 -0.00369 0.00295 0.00780
F32 -0.00005 0.00055 -0.00120

Rb6 moved by -0.00262 -0.00472 -0.01400; energy -312470.190124
K1 -0.00019 -0.00089 0.00251
K2 -0.00068 -0.00339 -0.00032
K3 0.00035 -0.00018 -0.00093
K4 -0.00095 -0.00048 -0.00774
K5 0.00014 -0.00086 0.00140
K6 0.00085 0.00037 -0.00403
Rb1 -0.00018 0.00016 0.00007
Rb2 0.00034 -0.00144 0.00102
Rb3 0.00183 0.00219 -0.00058
Rb4 -0.00162 0.00190 -0.00252
Rb5 -0.00038 -0.00004 -0.00176
Rb6 0.02128 0.02355 0.03510
Tl1 0.00004 -0.00058 -0.00123
Tl2 -0.00003 -0.00834 -0.00484
Tl3 -0.00636 0.00250 0.01248
Tl4 -0.00016 0.00035 -0.00176
Tl5 0.00006 -0.00053 0.00059
Tl6 -0.00056 0.00040 -0.00260
Hg1 -0.00035 0.00025 -0.00125
Hg2 0.00248 -0.00347 -0.00159
Hg3 -0.00032 -0.00015 -0.00182
Hg4 0.00032 -0.00060 -0.00091
Hg5 -0.00015 0.00123 -0.00152
Hg6 0.00038 0.00075 -0.00071
Hg7 -0.00009 0.00033 -0.00142
Au1 -0.00001 -0.00011 -0.00088
Au2 -0.00011 0.00038 0.00028
Au3 -0.00015 -0.00001 0.00013
Au4 0.00037 -0.00009 -0.00006
Au5 0.00020 0.00017 0.00017
Au6 -0.00001 0.00017 -0.00004
Au7 -0.00031 -0.00029 -0.00019
F1 -0.00013 -0.00050 0.00187
F2 -0.00036 -0.00147 -0.00151
F3 -0.00954 -0.00117 -0.00304
F4 0.00015 -0.00028 -0.00329
F5 -0.00008 0.00113 0.00160
F6 0.00023 0.00011 -0.00206
F7 0.00038 -0.00058 0.00147
F8 0.00085 -0.00026 0.00143
F9 -0.00010 0.00025 0.00164
F10 0.00000 -0.00069 0.00068
F11 -0.00020 -0.00025 0.00067
F12 0.00036 0.00059 0.00116
F13 0.00025 -0.00076 0.00211
F14 0.00044 0.00006 0.00124
F15 0.00004 -0.00121 -0.00090
F16 -0.00005 0.00093 -0.00158
F17 -0.00071 -0.00062 0.00105
F18 -0.00016 -0.00046 0.00217
F19 -0.00164 0.00072 -0.00088
F20 0.00004 0.00023 -0.00054
F21 -0.00078 0.00102 0.00100
F22 0.00100 0.00358 0.00363
F23 -0.00024 0.00137 -0.00038
F24 0.00093 0.00175 -0.00034
F25 0.00000 0.00006 0.00080
F26 -0.01336 -0.00588 -0.01539
F27 0.00020 -0.00062 0.00059
F28 0.00275 -0.00955 -0.00313
F29 -0.00059 0.00128 0.00002
F30 0.00006 0.00073 0.00117
F31 0.00376 -0.00247 -0.00775
F32 0.00048 -0.00018 0.00145

Tl1 moved by 0.01500 0.00001 0.00000; energy -312470.190111
K1 0.00045 -0.00007 0.00024
K2 0.00011 -0.00007 0.00004
K3 0.00377 -0.00401 0.00392
K4 0.00009 0.00005 -0.00026
K5 -0.00175 -0.00005 0.00089
K6 0.00015 -0.00019 -0.00004
Rb1 0.01199 -0.00246 0.00119
Rb2 -0.00079 0.00060 0.00027
Rb3 0.00014 0.00022 0.00004
Rb4 -0.00022 -0.00060 0.00026
Rb5 -0.00098 0.00358 -0.00177
Rb6 0.00024 0.00005 0.00005
Tl1 -0.04448 -0.00143 -0.01442
Tl2 0.01423 -0.00281 0.00133
Tl3 -0.00125 0.00028 -0.00007
Tl4 -0.00047 -0.00010 -0.00272
Tl5 0.00013 -0.00074 0.00004
Tl6 -0.00376 0.01597 0.00662
Hg1 -0.00012 0.00042 -0.00023
Hg2 0.00035 -0.00004 0.00050
Hg3 0.00120 -0.00207 -0.00221
Hg4 0.00005 0.00022 0.00009
Hg5 0.00005 -0.00038 0.00060
Hg6 0.00021 0.00011 0.00041
Hg7 0.00021 0.00004 -0.00049
Au1 -0.00025 0.00008 -0.00031
Au2 0.00011 0.00032 0.00032
Au3 0.00044 -0.00008 0.00037
Au4 0.00054 -0.00037 -0.00010
Au5 -0.00005 -0.00036 0.00071
Au6 0.00010 0.00005 -0.00013
Au7 -0.00057 -0.00011 0.00003
F1 -0.00117 0.00014 0.00005
F2 -0.00017 0.00031 -0.00015
F3 0.00001 0.00001 0.00001
F4 -0.00007 -0.00010 -0.00011
F5 -0.00017 0.00006 0.00023
F6 0.00016 0.00010 -0.00063
F7 0.00070 -0.00275 -0.00023
F8 -0.00003 -0.00004 0.00009
F9 0.00369 -0.00068 0.00517
F10 -0.00021 0.00033 -0.00008
F11 -0.00049 -0.00037 -0.00013
F12 -0.00609 -0.00223 -0.00332
F13 0.00064 -0.00054 0.00068
F14 0.00359 0.00164 0.00188
F15 0.00081 0.00075 -0.00069
F16 -0.00024 -0.00023 -0.00099
F17 -0.00004 0.00012 -0.00023
F18 -0.00035 -0.00011 0.00065
F19 0.00022 -0.00026 -0.00029
F20 0.00003 -0.00009 -0.00003
F21 0.00090 -0.00010 0.00061
F22 -0.00066 -0.00086 -0.00026
F23 0.00002 0.00028 -0.00021
F24 -0.00222 -0.00105 -0.00156
F25 0.00006 -0.00020 0.00010
F26 0.00004 0.00005 -0.00043
F27 0.00072 -0.00044 -0.00023
F28 -0.00046 0.00069 0.00102
F29 0.00189 0.00221 -0.00202
F30 0.01830 -0.00318 0.00552
F31 0.00011 0.00009 0.00035
F32 0.00061 0.00049 0.00007

Tl1 moved by -0.01500 -0.00001 0.00000; energy -312470.190112
K1 -0.00058 0.00010 0.00012
K2 0.00003 -0.00015 0.00006
K3 -0.00338 0.00412 -0.00367
K4 0.00008 0.00001 -0.00028
K5 0.00201 0.00019 -0.00051
K6 -0.00043 -0.00019 -0.00007
Rb1 -0.01258 0.00256 -0.00108
Rb2 0.00136 -0.00055 -0.00049
Rb3 0.00015 0.00019 -0.00017
Rb4 0.00065 0.00008 -0.00006
Rb5 0.00088 -0.00353 0.00110
Rb6 0.00002 0.00003 -0.00011
Tl1 0.04629 0.00244 0.01470
Tl2 -0.01480 0.00330 -0.00308
Tl3 0.00065 0.00017 0.00009
Tl4 0.00010 0.00073 0.00277
Tl5 0.00030 -0.00049 -0.00049
Tl6 0.00279 -0.01567 -0.00685
Hg1 -0.00024 0.00041 -0.00038
Hg2 0.00029 -0.00018 0.00001
Hg3 -0.00155 0.00128 0.00175
Hg4 0.00008 -0.00005 0.00000
Hg5 -0.00011 -0.00074 0.00026
Hg6 0.00010 0.00015 0.00017
Hg7 -0.00032 0.00013 0.00026
Au1 -0.00010 -0.00015 0.00022
Au2 -0.00028 0.00055 0.00026
Au3 -0.00046 0.00019 0.00015
Au4 0.00026 -0.00015 0.00008
Au5 0.00035 0.00059 0.00001
Au6 0.00011 0.00008 -0.00002
Au7 -0.00009 0.00009 0.00001
F1 0.00141 0.00039 0.00008
F2 -0.00011 0.00040 -0.00006
F3 -0.00003 -0.00004 0.00031
F4 0.00020 0.00023 -0.00012
F5 -0.00009 0.00004 0.00020
F6 -0.00006 -0.00004 0.00016
F7 -0.00040 0.00330 0.00022
F8 0.00011 -0.00002 0.00015
F9 -0.00354 0.00041 -0.00496
F10 -0.00018 0.00030 0.00012
F11 0.00028 -0.00029 -0.00018
F12 0.00602 0.00141 0.00297
F13 -0.00025 0.00020 -0.00002
F14 -0.00293 -0.00245 -0.00206
F15 -0.00155 -0.00113 0.00104
F16 -0.00030 -0.00003 -0.00035
F17 -0.00029 0.00008 -0.00028
F18 0.00035 0.00026 -0.00002
F19 0.00012 -0.00005 -0.00003
F20 0.00008 -0.00014 -0.00006
F21 -0.00048 0.00040 -0.00149
F22 0.00027 0.00169 0.00047
F23 -0.00013 0.00013 0.00027
F24 0.00229 0.00108 0.00240
F25 0.00005 0.00004 -0.00015
F26 -0.00002 0.00010 -0.00036
F27 -0.00047 -0.00055 0.00016
F28 0.00027 -0.00077 -0.00014
F29 -0.00179 -0.00293 0.00283
F30 -0.01999 0.00231 -0.00588
F31 -0.00025 0.00035 -0.00019
F32 -0.00018 -0.00013 0.00019

Tl1 moved by 0.00119 0.01495 0.00000; energy -312470.190148
K1 -0.00010 -0.00026 0.00182
K2 0.00008 -0.00034 0.00025
K3 -0.00188 -0.00149 -0.00343
K4 0.00010 0.00009 -0.00013
K5 0.00001 -0.00230 0.00128
K6 -0.00021 0.00339 -0.00074
Rb1 -0.00145 -0.00182 -0.00321
Rb2 0.00079 0.00290 0.00291
Rb3 0.00015 0.00042 0.00045
Rb4 -0.00070 0.00424 -0.00099
Rb5 0.00252 0.00854 -0.00455
Rb6 0.00003 0.00123 0.00047
Tl1 -0.00538 -0.03914 -0.01006
Tl2 -0.00492 0.00099 0.00642
Tl3 0.00078 0.00304 -0.00203
Tl4 0.00089 -0.00213 -0.00653
Tl5 0.00021 -0.00107 0.00145
Tl6 0.00926 0.01205 0.01101
Hg1 -0.00018 0.00072 -0.00088
Hg2 0.00029 0.00001 0.00059
Hg3 -0.00318 0.00507 0.00535
Hg4 -0.00012 0.00069 -0.00009
Hg5 -0.00001 -0.00086 0.00125
Hg6 -0.00009 -0.00073 0.00060
Hg7 -0.00056 0.00176 -0.00184
Au1 -0.00016 0.00075 -0.00053
Au2 0.00047 -0.00007 0.00019
Au3 0.00010 0.00025 0.00124
Au4 0.00042 -0.00011 0.00023
Au5 -0.00032 -0.00015 0.00028
Au6 0.00030 0.00014 -0.00001
Au7 -0.00065 -0.00017 0.00012
F1 0.00066 -0.00123 -0.00035
F2 -0.00023 0.00048 -0.00114
F3 0.00023 -0.00160 0.00010
F4 -0.00007 -0.00011 0.00048
F5 -0.00009 -0.00010 0.00001
F6 0.00021 0.00055 -0.00208
F7 -0.00233 -0.00378 -0.00093
F8 -0.00004 0.00038 -0.00005
F9 -0.00109 0.00636 0.00236
F10 -0.00014 0.00035 -0.00054
F11 -0.00041 -0.00116 0.00111
F12 -0.00103 0.00086 -0.00082
F13 0.00015 -0.00234 0.00046
F14 -0.00296 0.01018 0.00178
F15 -0.00081 -0.00114 0.00268
F16 -0.00033 0.00029 -0.00047
F17 0.00032 0.00038 -0.00039
F18 -0.00035 -0.00220 0.00127
F19 0.00033 -0.00047 -0.00038
F20 -0.00040 -0.00002 -0.00096
F21 0.00401 -0.00141 -0.00301
F22 0.00059 -0.00305 -0.00011
F23 0.00021 0.00059 -0.00080
F24 -0.00055 0.00080 -0.00165
F25 -0.00011 -0.00008 0.00004
F26 -0.00010 -0.00025 -0.00054
F27 0.00037 0.00004 0.00132
F28 -0.00001 -0.00111 -0.00198
F29 0.00041 0.00391 -0.00123
F30 0.00621 0.00330 0.00235
F31 -0.00046 -0.00194 0.00002
F32 0.00138 -0.00203 0.00257

Tl1 moved by -0.00119 -0.01495 0.00000; energy -312470.190154
K1 -0.00002 0.00028 -0.00150
K2 0.00007 0.00013 -0.00016
K3 0.00226 0.00148 0.00379
K4 0.00008 -0.00003 -0.00042
K5 0.00024 0.00247 -0.00093
K6 -0.00008 -0.00378 0.00064
Rb1 0.00077 0.00219 0.00320
Rb2 -0.00020 -0.00285 -0.00309
Rb3 0.00014 -0.00001 -0.00059
Rb4 0.00117 -0.00483 0.00122
Rb5 -0.00251 -0.00836 0.00382
Rb6 0.00023 -0.00116 -0.00054
Tl1 0.00563 0.04056 0.01090
Tl2 0.00428 -0.00085 -0.00823
Tl3 -0.00140 -0.00259 0.00208
Tl4 -0.00126 0.00275 0.00654
Tl5 0.00022 -0.00017 -0.00193
Tl6 -0.01056 -0.01161 -0.01135
Hg1 -0.00017 0.00011 0.00027
Hg2 0.00035 -0.00023 -0.00009
Hg3 0.00290 -0.00594 -0.00590
Hg4 0.00025 -0.00052 0.00019
Hg5 -0.00005 -0.00025 -0.00040
Hg6 0.00040 0.00100 -0.00002
Hg7 0.00044 -0.00160 0.00161
Au1 -0.00018 -0.00082 0.00043
Au2 -0.00064 0.00094 0.00039
Au3 -0.00012 -0.00014 -0.00072
Au4 0.00038 -0.00041 -0.00025
Au5 0.00063 0.00036 0.00044
Au6 -0.00009 -0.00001 -0.00014
Au7 -0.00001 0.00015 -0.00008
F1 -0.00042 0.00174 0.00045
F2 -0.00004 0.00023 0.00094
F3 -0.00024 0.00158 0.00021
F4 0.00022 0.00021 -0.00069
F5 -0.00018 0.00020 0.00042
F6 -0.00011 -0.00049 0.00164
F7 0.00273 0.00434 0.00093
F8 0.00012 -0.00045 0.00030
F9 0.00123 -0.00658 -0.00236
F10 -0.00026 0.00027 0.00059
F11 0.00019 0.00051 -0.00143
F12 0.00088 -0.00163 0.00054
F13 0.00024 0.00200 0.00022
F14 0.00394 -0.01207 -0.00255
F15 0.00005 0.00073 -0.00235
F16 -0.00020 -0.00056 -0.00087
F17 -0.00065 -0.00019 -0.00011
F18 0.00034 0.00236 -0.00065
F19 0.00001 0.00016 0.00007
F20 0.00051 -0.00021 0.00090
F21 -0.00353 0.00187 0.00207
F22 -0.00100 0.00394 0.00030
F23 -0.00032 -0.00019 0.00088
F24 0.00058 -0.00075 0.00253
F25 0.00022 -0.00009 -0.00009
F26 0.00012 0.00039 -0.00025
F27 -0.00011 -0.00104 -0.00141
F28 -0.00017 0.00107 0.00287
F29 -0.00017 -0.00459 0.00187
F30 -0.00645 -0.00375 -0.00200
F31 0.00032 0.00237 0.00013
F32 -0.00094 0.00240 -0.00231

Tl1 moved by 0.00262 0.00472 0.01400; energy -312470.189999
K1 -0.00020 0.00031 0.00358
K2 -0.00011 -0.00037 0.00187
K3 0.00442 -0.00449 -0.00026
K4 0.00001 -0.00005 0.00099
K5 0.00089 -0.00170 0.01032
K6 -0.00012 0.00194 -0.00212
Rb1 0.00283 -0.00448 -0.00410
Rb2 0.00067 0.00404 0.00241
Rb3 0.00026 0.00018 0.00160
Rb4 -0.00016 0.00125 -0.00254
Rb5 -0.00089 -0.00023 -0.00477
Rb6 -0.00001 0.00081 0.00108
Tl1 -0.02152 -0.02098 -0.05240
Tl2 -0.00489 0.00857 -0.00377
Tl3 -0.00156 -0.00159 0.00220
Tl4 -0.00154 0.00056 0.00943
Tl5 0.00043 -0.00062 0.00432
Tl6 0.00637 0.01579 0.00300
Hg1 0.00006 -0.00032 0.00075
Hg2 0.00035 -0.00014 0.00331
Hg3 -0.00233 0.00356 0.00206
Hg4 -0.00034 0.00013 0.00086
Hg5 -0.00025 -0.00125 0.00250
Hg6 0.00050 -0.00005 0.00141
Hg7 -0.00010 0.00035 -0.00103
Au1 -0.00032 0.00043 -0.00075
Au2 -0.00039 0.00116 0.00012
Au3 0.00007 0.00024 0.00113
Au4 0.00056 -0.00045 0.00003
Au5 -0.00007 0.00028 0.00030
Au6 0.00053 0.00020 0.00011
Au7 -0.00058 -0.00020 0.00012
F1 0.00023 -0.00070 0.00207
F2 -0.00038 0.00085 -0.00256
F3 -0.00018 -0.00038 -0.00052
F4 -0.00002 0.00098 -0.00078
F5 0.00004 -0.00020 -0.00102
F6 0.00036 0.00063 -0.00415
F7 -0.00025 -0.00074 0.00449
F8 -0.00011 0.00020 -0.00075
F9 0.00275 -0.00195 0.00980
F10 -0.00006 0.00049 -0.00117
F11 0.00001 -0.00001 -0.00040
F12 -0.00255 -0.00083 0.00574
F13 0.00025 -0.00146 0.00157
F14 -0.00222 0.00924 0.00649
F15 0.00035 0.00394 -0.00101
F16 -0.00084 0.00015 -0.00379
F17 -0.00005 0.00016 -0.00156
F18 -0.00005 -0.00108 0.00175
F19 0.00067 -0.00073 -0.00166
F20 -0.00107 -0.00058 -0.00285
F21 0.00291 -0.00461 0.00240
F22 0.00052 -0.00261 0.00140
F23 0.00059 0.00046 -0.00289
F24 -0.00176 -0.00154 -0.00142
F25 -0.00002 0.00026 -0.00061
F26 0.00016 0.00030 -0.00185
F27 -0.00055 0.00000 -0.00156
F28 -0.00014 -0.00257 -0.00234
F29 0.00355 -0.00187 0.00087
F30 0.01488 0.00167 0.01221
F31 0.00007 -0.00077 0.00071
F32 0.00032 0.00048 0.00162

Tl1 moved by -0.00262 -0.00472 -0.01400; energy -312470.190005
K1 0.00008 -0.00028 -0.00322
K2 0.00025 0.00016 -0.00176
K3 -0.00409 0.00458 0.00063
K4 0.00017 0.00011 -0.00153
K5 -0.00063 0.00180 -0.00969
K6 -0.00016 -0.00233 0.00202
Rb1 -0.00353 0.00477 0.00402
Rb2 -0.00009 -0.00392 -0.00261
Rb3 0.00003 0.00023 -0.00173
Rb4 0.00060 -0.00178 0.00274
Rb5 0.00083 0.00025 0.00414
Rb6 0.00027 -0.00073 -0.00115
Tl1 0.02269 0.02218 0.05332
Tl2 0.00428 -0.00821 0.00172
Tl3 0.00093 0.00203 -0.00218
Tl4 0.00120 0.00007 -0.00954
Tl5 0.00000 -0.00061 -0.00475
Tl6 -0.00756 -0.01549 -0.00316
Hg1 -0.00042 0.00115 -0.00135
Hg2 0.00029 -0.00008 -0.00279
Hg3 0.00201 -0.00439 -0.00254
Hg4 0.00048 0.00004 -0.00077
Hg5 0.00018 0.00012 -0.00164
Hg6 -0.00019 0.00031 -0.00083
Hg7 -0.00002 -0.00019 0.00080
Au1 -0.00003 -0.00050 0.00067
Au2 0.00023 -0.00030 0.00046
Au3 -0.00009 -0.00013 -0.00062
Au4 0.00024 -0.00007 -0.00006
Au5 0.00037 -0.00006 0.00042
Au6 -0.00031 -0.00007 -0.00027
Au7 -0.00009 0.00018 -0.00008
F1 0.00002 0.00121 -0.00197
F2 0.00011 -0.00014 0.00234
F3 0.00016 0.00035 0.00083
F4 0.00016 -0.00087 0.00057
F5 -0.00031 0.00030 0.00144
F6 -0.00026 -0.00057 0.00366
F7 0.00058 0.00125 -0.00453
F8 0.00018 -0.00026 0.00099
F9 -0.00261 0.00209 -0.01043
F10 -0.00033 0.00013 0.00121
F11 -0.00022 -0.00064 0.00008
F12 0.00239 0.00007 -0.00592
F13 0.00013 0.00113 -0.00091
F14 0.00307 -0.01075 -0.00689
F15 -0.00110 -0.00428 0.00136
F16 0.00030 -0.00039 0.00244
F17 -0.00028 0.00004 0.00105
F18 0.00005 0.00124 -0.00113
F19 -0.00033 0.00042 0.00135
F20 0.00118 0.00035 0.00275
F21 -0.00239 0.00485 -0.00324
F22 -0.00094 0.00348 -0.00118
F23 -0.00071 -0.00005 0.00294
F24 0.00173 0.00154 0.00232
F25 0.00013 -0.00043 0.00055
F26 -0.00014 -0.00016 0.00106
F27 0.00082 -0.00101 0.00149
F28 -0.00005 0.00249 0.00322
F29 -0.00325 0.00113 -0.00015
F30 -0.01592 -0.00233 -0.01207
F31 -0.00021 0.00119 -0.00054
F32 0.00012 -0.00011 -0.00137

Tl2 moved by 0.01500 0.00001 0.00000; energy -312470.188414
K1 -0.00659 -0.00084 -0.00263
K2 -0.00033 -0.00004 0.00030
K3 -0.00424 -0.00167 -0.00167
K4 0.00007 0.00008 -0.00012
K5 0.00764 0.00074 0.00086
K6 -0.00362 0.00583 -0.00194
Rb1 -0.00500 0.00388 -0.00055
Rb2 0.02205 -0.00078 0.00119
Rb3 0.00024 0.00007 -0.00011
Rb4 0.00183 -0.00299 0.00057
Rb5 0.00881 -0.00165 0.00344
Rb6 -0.00185 0.00111 -0.00034
Tl1 0.01465 -0.00557 -0.00590
Tl2 -0.27162 -0.01434 -0.04626
Tl3 0.00146 -0.00008 0.00054
Tl4 0.00005 0.00034 0.00005
Tl5 0.00111 -0.00037 -0.00100
Tl6 -0.00092 0.00027 -0.00036
Hg1 -0.00023 0.00043 -0.00024
Hg2 0.00047 0.00018 0.00024
Hg3 0.00003 -0.00090 -0.00019
Hg4 0.00009 0.00002 0.00013
Hg5 -0.00003 -0.00068 0.00066
Hg6 0.00014 0.00017 0.00032
Hg7 -0.00121 0.00043 -0.00035
Au1 -0.00005 0.00001 -0.00005
Au2 -0.00009 0.00041 0.00034
Au3 0.00002 0.00003 0.00020
Au4 0.00038 -0.00022 -0.00008
Au5 0.00020 0.00013 0.00041
Au6 0.00009 0.00002 -0.00003
Au7 -0.00031 0.00008 0.00005
F1 0.00052 -0.00015 -0.00021
F2 0.00024 0.00069 -0.00073
F3 -0.00101 0.00094 0.00093
F4 0.00074 0.00035 -0.00006
F5 -0.00014 0.00004 0.00014
F6 -0.00151 0.00027 0.00181
F7 0.00008 0.00041 0.00026
F8 0.00001 -0.00007 0.00008
F9 -0.00130 -0.00040 0.00127
F10 -0.00037 0.00040 0.00001
F11 0.00016 -0.00008 -0.00055
F12 0.03668 0.02061 0.04825
F13 -0.00047 -0.00010 0.00034
F14 0.00022 0.00195 0.00117
F15 -0.00135 0.00004 0.00028
F16 -0.00057 -0.00016 -0.00078
F17 -0.00013 0.00006 -0.00033
F18 0.00082 0.00088 -0.00111
F19 0.00032 -0.00033 -0.00029
F20 -0.00015 -0.00017 -0.00076
F21 0.06560 0.02225 -0.03762
F22 0.02860 -0.03278 0.00784
F23 -0.00042 -0.00022 0.00098
F24 0.05088 0.02517 -0.02887
F25 0.00006 -0.00006 -0.00004
F26 -0.00019 -0.00004 -0.00058
F27 0.00016 -0.00051 -0.00011
F28 0.02388 0.01939 0.03786
F29 0.03633 -0.03942 0.02092
F30 0.00008 -0.00017 0.00043
F31 -0.00155 -0.00183 -0.00099
F32 0.00057 -0.00095 0.00296

Tl2 moved by -0.01500 -0.00001 0.00000; energy -312470.188430
K1 0.00651 0.00090 0.00288
K2 0.00048 -0.00017 -0.00021
K3 0.00455 0.00171 0.00208
K4 0.00010 -0.00003 -0.00044
K5 -0.00741 -0.00064 -0.00041
K6 0.00329 -0.00622 0.00184
Rb1 0.00435 -0.00353 0.00053
Rb2 -0.02148 0.00096 -0.00129
Rb3 0.00005 0.00035 -0.00002
Rb4 -0.00137 0.00244 -0.00036
Rb5 -0.00883 0.00172 -0.00413
Rb6 0.00212 -0.00108 0.00025
Tl1 -0.01438 0.00598 0.00546
Tl2 0.26973 0.01612 0.04588
Tl3 -0.00209 0.00054 -0.00051
Tl4 -0.00040 0.00027 -0.00010
Tl5 -0.00069 -0.00087 0.00054
Tl6 -0.00018 0.00020 0.00019
Hg1 -0.00013 0.00040 -0.00036
Hg2 0.00016 -0.00040 0.00027
Hg3 -0.00034 0.00007 -0.00029
Hg4 0.00005 0.00015 -0.00003
Hg5 -0.00003 -0.00042 0.00018
Hg6 0.00017 0.00010 0.00025
Hg7 0.00109 -0.00027 0.00014
Au1 -0.00030 -0.00009 -0.00003
Au2 -0.00007 0.00045 0.00024
Au3 -0.00004 0.00008 0.00032
Au4 0.00043 -0.00030 0.00005
Au5 0.00010 0.00008 0.00032
Au6 0.00012 0.00011 -0.00012
Au7 -0.00035 -0.00010 -0.00001
F1 -0.00028 0.00067 0.00030
F2 -0.00051 0.00001 0.00056
F3 0.00097 -0.00099 -0.00062
F4 -0.00059 -0.00024 -0.00016
F5 -0.00013 0.00006 0.00030
F6 0.00160 -0.00019 -0.00231
F7 0.00027 0.00014 -0.00029
F8 0.00007 0.00001 0.00017
F9 0.00139 0.00012 -0.00096
F10 -0.00003 0.00022 0.00004
F11 -0.00037 -0.00057 0.00022
F12 -0.03737 -0.02249 -0.05093
F13 0.00086 -0.00023 0.00032
F14 0.00042 -0.00262 -0.00125
F15 0.00059 -0.00038 0.00004
F16 0.00003 -0.00009 -0.00056
F17 -0.00020 0.00013 -0.00018
F18 -0.00082 -0.00072 0.00171
F19 0.00001 0.00002 -0.00002
F20 0.00027 -0.00006 0.00068
F21 -0.06058 -0.02009 0.03324
F22 -0.02933 0.03540 -0.00799
F23 0.00030 0.00062 -0.00091
F24 -0.05383 -0.02741 0.03252
F25 0.00005 -0.00010 0.00000
F26 0.00022 0.00019 -0.00021
F27 0.00011 -0.00049 0.00003
F28 -0.02441 -0.01898 -0.03607
F29 -0.03515 0.03630 -0.01928
F30 -0.00007 -0.00023 0.00006
F31 0.00143 0.00223 0.00114
F32 -0.00012 0.00132 -0.00270

Tl2 moved by 0.00119 0.01495 0.00000; energy -312470.188504
K1 -0.00182 -0.00746 -0.00453
K2 0.00005 0.00158 -0.00141
K3 -0.00175 -0.00433 0.00261
K4 0.00010 0.00038 0.00075
K5 -0.00068 0.00184 -0.00513
K6 0.00518 0.01114 -0.00849
Rb1 0.00240 0.01854 0.00234
Rb2 0.00284 -0.00678 0.00457
Rb3 0.00005 0.00011 0.00176
Rb4 -0.00221 0.00816 -0.00164
Rb5 -0.00133 -0.00449 -0.00523
Rb6 0.00046 0.00774 0.00635
Tl1 -0.00174 0.00100 0.00850
Tl2 -0.03626 -0.25740 -0.01167
Tl3 -0.00104 0.01316 0.00143
Tl4 -0.00044 0.00034 0.00207
Tl5 0.00003 -0.00237 -0.00135
Tl6 -0.00125 0.00816 0.00221
Hg1 0.00004 0.00042 -0.00014
Hg2 0.00001 0.00142 -0.00029
Hg3 -0.00057 0.00258 -0.00050
Hg4 0.00003 0.00003 0.00002
Hg5 0.00015 -0.00179 0.00172
Hg6 0.00012 0.00005 0.00095
Hg7 -0.00011 0.00043 -0.00345
Au1 -0.00009 0.00030 -0.00180
Au2 -0.00020 0.00077 0.00014
Au3 0.00024 -0.00003 0.00065
Au4 0.00034 -0.00029 0.00001
Au5 0.00008 0.00005 0.00034
Au6 0.00018 0.00010 -0.00040
Au7 -0.00038 0.00002 -0.00002
F1 0.00002 -0.00370 -0.00016
F2 0.00004 0.00216 -0.00297
F3 0.00239 -0.00412 -0.00208
F4 0.00205 -0.00567 0.00169
F5 -0.00019 -0.00015 0.00040
F6 -0.00067 0.00284 -0.00021
F7 0.00181 -0.00420 -0.00035
F8 -0.00007 -0.00013 -0.00045
F9 0.00018 0.00233 -0.00394
F10 -0.00028 0.00092 -0.00048
F11 -0.00016 0.00016 0.00011
F12 0.02565 0.02726 0.03787
F13 -0.00011 -0.00207 0.00364
F14 0.00019 -0.00454 -0.00173
F15 -0.00210 -0.00580 0.00095
F16 -0.00016 -0.00245 0.00023
F17 -0.00011 0.00021 -0.00099
F18 0.00009 -0.00274 0.00558
F19 0.00076 -0.00195 -0.00121
F20 0.00077 0.00084 0.00184
F21 0.02532 0.02175 -0.01545
F22 -0.03314 0.07306 -0.01075
F23 -0.00046 -0.00013 0.00257
F24 0.02863 0.03063 -0.01937
F25 0.00013 -0.00011 -0.00018
F26 -0.00073 -0.00181 -0.00170
F27 0.00009 -0.00049 -0.00076
F28 0.02077 0.03853 0.04805
F29 -0.03214 0.05969 -0.02510
F30 0.00146 -0.00726 -0.00637
F31 -0.00304 -0.00647 -0.00289
F32 0.00062 0.00014 0.00384

Tl2 moved by -0.00119 -0.01495 0.00000; energy -312470.188518
K1 0.00170 0.00755 0.00478
K2 0.00010 -0.00178 0.00152
K3 0.00210 0.00440 -0.00218
K4 0.00008 -0.00033 -0.00130
K5 0.00096 -0.00166 0.00556
K6 -0.00539 -0.01146 0.00828
Rb1 -0.00314 -0.01848 -0.00240
Rb2 -0.00227 0.00672 -0.00479
Rb3 0.00024 0.00029 -0.00190
Rb4 0.00263 -0.00868 0.00183
Rb5 0.00128 0.00449 0.00461
Rb6 -0.00018 -0.00766 -0.00635
Tl1 0.00204 -0.00040 -0.00888
Tl2 0.03666 0.25593 0.00730
Tl3 0.00044 -0.01271 -0.00137
Tl4 0.00008 0.00028 -0.00209
Tl5 0.00040 0.00115 0.00086
Tl6 0.00019 -0.00770 -0.00243
Hg1 -0.00040 0.00041 -0.00046
Hg2 0.00063 -0.00162 0.00081
Hg3 0.00024 -0.00340 0.00000
Hg4 0.00011 0.00014 0.00007
Hg5 -0.00021 0.00068 -0.00088
Hg6 0.00019 0.00022 -0.00038
Hg7 0.00001 -0.00028 0.00323
Au1 -0.00025 -0.00038 0.00171
Au2 0.00003 0.00010 0.00044
Au3 -0.00026 0.00014 -0.00013
Au4 0.00046 -0.00022 -0.00003
Au5 0.00022 0.00016 0.00038
Au6 0.00002 0.00004 0.00025
Au7 -0.00029 -0.00004 0.00006
F1 0.00022 0.00422 0.00030
F2 -0.00031 -0.00144 0.00279
F3 -0.00239 0.00410 0.00238
F4 -0.00193 0.00580 -0.00193
F5 -0.00008 0.00025 0.00003
F6 0.00076 -0.00279 -0.00021
F7 -0.00148 0.00474 0.00036
F8 0.00014 0.00007 0.00070
F9 -0.00007 -0.00262 0.00420
F10 -0.00012 -0.00030 0.00053
F11 -0.00005 -0.00080 -0.00045
F12 -0.02647 -0.02764 -0.03917
F13 0.00049 0.00174 -0.00296
F14 0.00046 0.00378 0.00161
F15 0.00137 0.00544 -0.00063
F16 -0.00039 0.00219 -0.00159
F17 -0.00021 -0.00001 0.00048
F18 -0.00008 0.00290 -0.00493
F19 -0.00041 0.00164 0.00089
F20 -0.00065 -0.00108 -0.00191
F21 -0.02418 -0.02184 0.01415
F22 0.02937 -0.06758 0.00976
F23 0.00035 0.00052 -0.00249
F24 -0.03008 -0.03080 0.02134
F25 -0.00002 -0.00005 0.00013
F26 0.00074 0.00197 0.00089
F27 0.00019 -0.00051 0.00068
F28 -0.02013 -0.03838 -0.04499
F29 0.03548 -0.06335 0.02754
F30 -0.00156 0.00689 0.00692
F31 0.00286 0.00688 0.00303
F32 -0.00020 0.00026 -0.00360

Tl2 moved by 0.00262 0.00472 0.01400; energy -312470.187999
K1 -0.00459 -0.00722 0.01715
K2 0.00007 -0.00070 0.00161
K3 -0.00560 0.00041 0.01394
K4 0.00013 0.00055 0.00199
K5 0.00118 -0.00352 0.00022
K6 -0.00056 -0.00323 -0.00472
Rb1 -0.00069 0.00745 -0.00688
Rb2 0.00651 0.00225 -0.00486
Rb3 -0.00007 0.00101 0.00300
Rb4 0.00017 0.00069 -0.00283
Rb5 0.00489 -0.00682 0.00338
Rb6 -0.00109 0.00982 0.00360
Tl1 0.00374 0.00632 -0.00360
Tl2 -0.09470 -0.08930 -0.30103
Tl3 0.00063 0.00590 -0.00125
Tl4 -0.00085 0.00131 0.00525
Tl5 0.00092 -0.00209 0.00753
Tl6 -0.00139 0.00642 0.00175
Hg1 -0.00029 -0.00026 0.00213
Hg2 -0.00043 0.00016 0.00371
Hg3 -0.00025 -0.00025 0.00070
Hg4 -0.00004 0.00002 0.00156
Hg5 -0.00025 -0.00305 0.00567
Hg6 0.00030 0.00032 0.00229
Hg7 0.00040 -0.00227 0.00273
Au1 -0.00079 -0.00001 0.00046
Au2 -0.00031 0.00100 0.00051
Au3 0.00038 0.00006 0.00048
Au4 0.00059 -0.00081 0.00005
Au5 0.00004 0.00018 0.00047
Au6 0.00097 0.00009 0.00010
Au7 -0.00068 -0.00027 0.00045
F1 0.00024 -0.00032 0.00003
F2 -0.00045 0.00140 -0.00823
F3 0.00172 -0.00339 0.00028
F4 0.00040 -0.00147 0.00140
F5 0.00011 -0.00050 -0.00153
F6 0.00146 0.00252 -0.00676
F7 0.00066 -0.00159 0.00184
F8 -0.00025 -0.00002 -0.00147
F9 0.00039 -0.00236 -0.00385
F10 -0.00019 0.00105 -0.00232
F11 0.00001 0.00114 -0.00352
F12 0.05759 0.04164 0.10208
F13 0.00005 0.00125 0.00011
F14 0.00022 -0.00307 -0.00166
F15 -0.00156 -0.00176 0.00257
F16 -0.00092 -0.00022 -0.00237
F17 0.00024 0.00025 -0.00233
F18 0.00036 0.00248 -0.00061
F19 0.00140 -0.00209 -0.00251
F20 -0.00314 0.00067 -0.00463
F21 -0.01432 -0.00157 0.02151
F22 0.00170 0.00602 0.01403
F23 0.00193 0.00169 -0.00324
F24 -0.01228 -0.00370 0.02276
F25 0.00003 0.00007 -0.00089
F26 -0.00095 -0.00144 -0.00191
F27 0.00065 -0.00082 -0.00324
F28 0.04557 0.06014 0.11365
F29 0.01006 -0.01001 0.01977
F30 0.00304 -0.01030 -0.00371
F31 -0.00191 -0.00384 0.00254
F32 -0.00023 0.00410 -0.00337

Tl2 moved by -0.00262 -0.00472 -0.01400; energy -312470.188042
K1 0.00438 0.00712 -0.01665
K2 0.00007 0.00049 -0.00153
K3 0.00606 -0.00035 -0.01375
K4 0.00005 -0.00049 -0.00253
K5 -0.00091 0.00368 0.00014
K6 0.00025 0.00276 0.00467
Rb1 0.00001 -0.00712 0.00695
Rb2 -0.00581 -0.00224 0.00453
Rb3 0.00034 -0.00059 -0.00313
Rb4 0.00029 -0.00127 0.00305
Rb5 -0.00501 0.00693 -0.00400
Rb6 0.00134 -0.00965 -0.00366
Tl1 -0.00351 -0.00578 0.00338
Tl2 0.09567 0.08830 0.29856
Tl3 -0.00123 -0.00541 0.00122
Tl4 0.00050 -0.00070 -0.00530
Tl5 -0.00049 0.00084 -0.00800
Tl6 0.00032 -0.00601 -0.00188
Hg1 -0.00007 0.00110 -0.00274
Hg2 0.00106 -0.00037 -0.00322
Hg3 -0.00007 -0.00057 -0.00114
Hg4 0.00018 0.00016 -0.00147
Hg5 0.00020 0.00192 -0.00479
Hg6 0.00001 -0.00006 -0.00171
Hg7 -0.00052 0.00245 -0.00293
Au1 0.00044 -0.00006 -0.00053
Au2 0.00014 -0.00013 0.00007
Au3 -0.00041 0.00005 0.00004
Au4 0.00021 0.00029 -0.00007
Au5 0.00026 0.00003 0.00026
Au6 -0.00076 0.00004 -0.00025
Au7 0.00001 0.00025 -0.00041
F1 0.00000 0.00085 0.00003
F2 0.00017 -0.00070 0.00797
F3 -0.00172 0.00337 0.00006
F4 -0.00026 0.00156 -0.00160
F5 -0.00038 0.00060 0.00197
F6 -0.00135 -0.00245 0.00631
F7 -0.00032 0.00214 -0.00190
F8 0.00032 -0.00004 0.00172
F9 -0.00029 0.00210 0.00409
F10 -0.00021 -0.00042 0.00236
F11 -0.00021 -0.00181 0.00321
F12 -0.06350 -0.04606 -0.11024
F13 0.00034 -0.00157 0.00052
F14 0.00043 0.00231 0.00149
F15 0.00080 0.00138 -0.00223
F16 0.00038 -0.00004 0.00106
F17 -0.00057 -0.00005 0.00181
F18 -0.00036 -0.00232 0.00118
F19 -0.00105 0.00176 0.00219
F20 0.00323 -0.00088 0.00454
F21 0.01504 0.00195 -0.02209
F22 -0.00196 -0.00547 -0.01378
F23 -0.00203 -0.00128 0.00332
F24 0.01212 0.00358 -0.02216
F25 0.00008 -0.00023 0.00084
F26 0.00095 0.00157 0.00113
F27 -0.00039 -0.00017 0.00320
F28 -0.04168 -0.05509 -0.10418
F29 -0.00979 0.00935 -0.01949
F30 -0.00318 0.01002 0.00421
F31 0.00174 0.00427 -0.00234
F32 0.00065 -0.00375 0.00360

Tl3 moved by 0.01500 0.00001 0.00000; energy -312470.188175
K1 0.00059 -0.00082 0.00001
K2 0.00385 -0.00715 -0.01117
K3 0.00011 0.00003 0.00021
K4 0.00192 0.00061 -0.00254
K5 -0.00204 0.00607 0.00157
K6 0.00125 0.00093 0.00298
Rb1 0.00656 -0.00334 0.00531
Rb2 -0.00355 -0.00105 -0.00134
Rb3 -0.00200 -0.00181 0.00415
Rb4 0.00140 -0.00478 -0.01263
Rb5 -0.00027 -0.00006 -0.00048
Rb6 0.02489 0.01022 -0.00164
Tl1 -0.00081 0.00141 -0.00172
Tl2 0.00147 -0.00073 0.00000
Tl3 -0.30255 0.02539 0.04732
Tl4 -0.00009 0.00027 -0.00049
Tl5 -0.00016 -0.00052 0.00043
Tl6 -0.00124 -0.00030 0.00211
Hg1 -0.00082 -0.00006 -0.00052
Hg2 0.00192 0.00154 0.00588
Hg3 0.00036 -0.00033 -0.00085
Hg4 0.00050 -0.00018 -0.00071
Hg5 -0.00003 -0.00017 -0.00004
Hg6 0.00004 0.00026 0.00025
Hg7 0.00012 -0.00001 -0.00016
Au1 -0.00016 -0.00012 -0.00019
Au2 -0.00010 0.00041 0.00025
Au3 0.00003 0.00014 0.00035
Au4 0.00046 -0.00024 -0.00002
Au5 0.00012 0.00004 0.00047
Au6 0.00012 0.00004 -0.00010
Au7 -0.00045 0.00009 0.00002
F1 -0.00107 0.00001 -0.00051
F2 -0.00078 -0.00053 0.00076
F3 0.05587 -0.05814 0.00077
F4 0.10236 -0.04645 0.00872
F5 0.00000 0.00031 0.00262
F6 0.00010 0.00035 -0.00094
F7 0.00416 0.00158 -0.00520
F8 0.00065 -0.00019 0.00058
F9 -0.00005 -0.00027 0.00119
F10 0.00025 0.00019 0.00001
F11 0.00000 -0.00035 -0.00017
F12 -0.00041 -0.00002 -0.00014
F13 0.00114 -0.00021 0.00079
F14 0.00094 -0.00050 0.00130
F15 0.05659 0.04206 -0.03471
F16 0.01045 0.00852 0.00415
F17 -0.00051 0.00005 -0.00033
F18 -0.00063 0.00022 0.00090
F19 -0.00555 -0.00105 -0.00408
F20 0.00136 0.00008 -0.00006
F21 0.00063 -0.00074 -0.00072
F22 -0.00205 0.00213 0.00058
F23 -0.00227 0.00008 -0.00046
F24 -0.00129 -0.00004 0.00065
F25 -0.00022 -0.00006 0.00012
F26 0.02400 0.01090 -0.02846
F27 0.00014 -0.00040 -0.00001
F28 -0.00052 -0.00166 -0.00029
F29 0.00130 0.00122 -0.00055
F30 0.00074 0.00042 -0.00007
F31 0.02299 0.01673 0.01702
F32 0.00023 0.00011 -0.00015

Tl3 moved by -0.01500 -0.00001 0.00000; energy -312470.188166
K1 -0.00072 0.00085 0.00033
K2 -0.00366 0.00700 0.01137
K3 0.00026 0.00001 0.00015
K4 -0.00172 -0.00056 0.00201
K5 0.00227 -0.00595 -0.00115
K6 -0.00151 -0.00133 -0.00308
Rb1 -0.00728 0.00369 -0.00539
Rb2 0.00410 0.00113 0.00111
Rb3 0.00223 0.00223 -0.00428
Rb4 -0.00103 0.00423 0.01276
Rb5 0.00021 0.00011 -0.00016
Rb6 -0.02473 -0.01041 0.00162
Tl1 0.00109 -0.00093 0.00138
Tl2 -0.00209 0.00103 -0.00192
Tl3 0.30588 -0.02778 -0.04413
Tl4 -0.00027 0.00034 0.00045
Tl5 0.00058 -0.00071 -0.00090
Tl6 0.00017 0.00076 -0.00227
Hg1 0.00046 0.00089 -0.00009
Hg2 -0.00142 -0.00170 -0.00543
Hg3 -0.00068 -0.00048 0.00037
Hg4 -0.00037 0.00035 0.00081
Hg5 -0.00002 -0.00094 0.00091
Hg6 0.00027 0.00001 0.00033
Hg7 -0.00023 0.00017 -0.00006
Au1 -0.00019 0.00005 0.00011
Au2 -0.00007 0.00046 0.00033
Au3 -0.00006 -0.00003 0.00018
Au4 0.00035 -0.00028 0.00000
Au5 0.00018 0.00017 0.00025
Au6 0.00009 0.00009 -0.00005
Au7 -0.00021 -0.00011 0.00003
F1 0.00130 0.00051 0.00062
F2 0.00050 0.00126 -0.00099
F3 -0.05381 0.05430 -0.00025
F4 -0.11035 0.05156 -0.00984
F5 -0.00028 -0.00020 -0.00220
F6 0.00000 -0.00029 0.00049
F7 -0.00385 -0.00102 0.00515
F8 -0.00057 0.00012 -0.00033
F9 0.00015 0.00000 -0.00092
F10 -0.00065 0.00044 0.00004
F11 -0.00022 -0.00030 -0.00016
F12 0.00021 -0.00079 -0.00011
F13 -0.00074 -0.00012 -0.00013
F14 -0.00028 -0.00025 -0.00143
F15 -0.05486 -0.03930 0.03242
F16 -0.01114 -0.00884 -0.00551
F17 0.00018 0.00015 -0.00018
F18 0.00062 -0.00006 -0.00029
F19 0.00592 0.00069 0.00362
F20 -0.00126 -0.00030 -0.00002
F21 -0.00013 0.00095 -0.00018
F22 0.00164 -0.00124 -0.00035
F23 0.00219 0.00032 0.00052
F24 0.00131 0.00007 0.00022
F25 0.00033 -0.00010 -0.00016
F26 -0.02394 -0.01126 0.02866
F27 0.00013 -0.00060 -0.00006
F28 0.00032 0.00163 0.00121
F29 -0.00097 -0.00196 0.00114
F30 -0.00080 -0.00080 0.00056
F31 -0.02304 -0.01708 -0.01752
F32 0.00020 0.00026 0.00040

Tl3 moved by 0.00119 0.01495 0.00000; energy -312470.188255
K1 -0.00025 0.00450 -0.00037
K2 -0.00614 -0.00097 0.00853
K3 0.00006 0.00077 0.00047
K4 0.00147 -0.00124 -0.00394
K5 0.00408 0.01734 0.00090
K6 0.00174 -0.00022 0.00643
Rb1 -0.00038 0.00171 -0.00572
Rb2 -0.00066 0.01541 0.00200
Rb3 -0.00314 0.00458 -0.01100
Rb4 -0.00311 -0.00996 0.00654
Rb5 0.00001 0.00113 0.00135
Rb6 0.00919 -0.00004 -0.00364
Tl1 0.00012 0.00314 -0.00320
Tl2 -0.00050 0.01305 0.00084
Tl3 -0.00007 -0.29398 -0.00874
Tl4 -0.00010 0.00002 -0.00084
Tl5 0.00102 0.00548 0.00076
Tl6 -0.00075 -0.00182 -0.00169
Hg1 -0.00144 -0.00189 -0.00004
Hg2 0.01013 -0.00438 0.01443
Hg3 0.00000 -0.00163 0.00009
Hg4 0.00000 0.00016 0.00083
Hg5 -0.00026 0.00205 -0.00230
Hg6 0.00061 0.00090 -0.00160
Hg7 0.00007 -0.00020 0.00140
Au1 -0.00037 -0.00028 0.00107
Au2 -0.00014 0.00032 0.00038
Au3 -0.00018 0.00029 0.00011
Au4 0.00047 -0.00007 -0.00019
Au5 0.00023 0.00015 0.00016
Au6 0.00028 -0.00003 0.00020
Au7 -0.00073 0.00028 -0.00065
F1 0.00067 0.00240 -0.00027
F2 0.00072 -0.00372 0.00414
F3 -0.04885 0.06931 -0.00167
F4 -0.04624 0.03360 -0.00353
F5 0.00007 0.00124 -0.00115
F6 -0.00039 -0.00536 0.00232
F7 0.00099 0.00620 0.00388
F8 0.00048 0.00086 0.00280
F9 -0.00025 -0.00099 0.00178
F10 -0.00061 -0.00207 0.00172
F11 0.00001 -0.00030 -0.00075
F12 -0.00066 -0.00252 -0.00049
F13 0.00029 0.00104 -0.00198
F14 0.00041 0.00073 0.00097
F15 0.04634 0.04911 -0.02937
F16 0.00729 0.04465 0.02516
F17 -0.00009 -0.00055 0.00205
F18 -0.00003 0.00064 -0.00187
F19 -0.00246 0.00833 0.00121
F20 -0.00066 -0.00406 -0.00267
F21 -0.00028 -0.00368 -0.00211
F22 0.00112 -0.00325 -0.00271
F23 -0.00032 -0.00307 -0.00384
F24 -0.00068 -0.00546 0.00144
F25 -0.00043 0.00056 -0.00009
F26 0.01365 0.02825 -0.02856
F27 0.00015 -0.00009 -0.00008
F28 -0.00238 -0.00658 -0.00158
F29 0.00263 -0.00755 0.00299
F30 -0.00010 0.00021 0.00159
F31 0.01833 0.04751 0.02949
F32 0.00001 0.00011 -0.00136

Tl3 moved by -0.00119 -0.01495 0.00000; energy -312470.188231
K1 0.00013 -0.00447 0.00072
K2 0.00625 0.00069 -0.00841
K3 0.00032 -0.00072 -0.00013
K4 -0.00129 0.00131 0.00338
K5 -0.00374 -0.01701 -0.00046
K6 -0.00203 -0.00015 -0.00654
Rb1 -0.00033 -0.00146 0.00570
Rb2 0.00127 -0.01547 -0.00225
Rb3 0.00344 -0.00415 0.01092
Rb4 0.00352 0.00950 -0.00624
Rb5 -0.00006 -0.00107 -0.00201
Rb6 -0.00903 0.00018 0.00361
Tl1 0.00016 -0.00267 0.00282
Tl2 -0.00015 -0.01273 -0.00278
Tl3 -0.00489 0.29737 0.00938
Tl4 -0.00026 0.00059 0.00079
Tl5 -0.00058 -0.00672 -0.00118
Tl6 -0.00033 0.00228 0.00155
Hg1 0.00108 0.00272 -0.00057
Hg2 -0.00952 0.00414 -0.01394
Hg3 -0.00032 0.00081 -0.00056
Hg4 0.00014 0.00001 -0.00074
Hg5 0.00019 -0.00317 0.00317
Hg6 -0.00029 -0.00063 0.00218
Hg7 -0.00019 0.00036 -0.00162
Au1 0.00003 0.00021 -0.00115
Au2 -0.00003 0.00054 0.00020
Au3 0.00016 -0.00019 0.00042
Au4 0.00033 -0.00044 0.00017
Au5 0.00006 0.00006 0.00056
Au6 -0.00006 0.00017 -0.00035
Au7 0.00007 -0.00031 0.00069
F1 -0.00044 -0.00189 0.00036
F2 -0.00100 0.00442 -0.00436
F3 0.05293 -0.07277 0.00209
F4 0.04532 -0.03385 0.00328
F5 -0.00035 -0.00113 0.00159
F6 0.00049 0.00543 -0.00282
F7 -0.00065 -0.00563 -0.00395
F8 -0.00040 -0.00093 -0.00254
F9 0.00035 0.00072 -0.00149
F10 0.00021 0.00269 -0.00169
F11 -0.00023 -0.00035 0.00043
F12 0.00046 0.00171 0.00025
F13 0.00010 -0.00138 0.00264
F14 0.00024 -0.00146 -0.00110
F15 -0.04425 -0.04812 0.02766
F16 -0.00701 -0.04285 -0.02348
F17 -0.00024 0.00075 -0.00256
F18 0.00003 -0.00049 0.00248
F19 0.00281 -0.00865 -0.00150
F20 0.00076 0.00382 0.00255
F21 0.00080 0.00390 0.00122
F22 -0.00154 0.00410 0.00294
F23 0.00021 0.00350 0.00387
F24 0.00068 0.00549 -0.00055
F25 0.00054 -0.00072 0.00004
F26 -0.01418 -0.02807 0.02902
F27 0.00012 -0.00092 0.00002
F28 0.00223 0.00652 0.00248
F29 -0.00226 0.00677 -0.00235
F30 0.00004 -0.00058 -0.00110
F31 -0.02022 -0.04976 -0.03237
F32 0.00043 0.00025 0.00161

Tl3 moved by 0.00262 0.00472 0.01400; energy -312470.188870
K1 -0.00006 0.00183 -0.00222
K2 -0.01030 0.00691 0.00322
K3 0.00005 0.00010 0.00215
K4 -0.00181 -0.00213 0.00340
K5 0.00230 0.00780 -0.00691
K6 0.00254 0.00232 0.00805
Rb1 0.00148 -0.00384 0.00102
Rb2 -0.00204 0.00826 -0.00362
Rb3 0.00387 -0.00709 0.00159
Rb4 -0.01058 0.00178 0.01520
Rb5 0.00000 0.00092 0.00222
Rb6 0.00382 -0.00117 -0.01244
Tl1 -0.00009 -0.00058 0.00151
Tl2 0.00038 0.00534 -0.00197
Tl3 -0.00119 -0.10047 -0.19111
Tl4 0.00007 -0.00036 0.00326
Tl5 0.00100 0.00278 0.00151
Tl6 0.00036 -0.00280 0.01521
Hg1 -0.00076 -0.00096 0.00298
Hg2 0.01165 0.00392 0.02201
Hg3 0.00027 -0.00063 0.00502
Hg4 -0.00081 0.00186 0.00319
Hg5 -0.00060 -0.00143 0.00139
Hg6 0.00006 -0.00138 0.00196
Hg7 -0.00004 -0.00010 0.00303
Au1 -0.00082 0.00034 0.00251
Au2 -0.00002 0.00052 0.00017
Au3 0.00048 0.00055 0.00105
Au4 0.00059 -0.00039 -0.00009
Au5 -0.00018 -0.00013 0.00115
Au6 0.00078 -0.00032 0.00006
Au7 -0.00116 0.00091 0.00005
F1 -0.00031 0.00184 -0.00592
F2 -0.00029 0.00178 0.00052
F3 -0.00590 0.01074 0.01092
F4 0.00728 0.00196 0.01202
F5 0.00094 -0.00177 -0.00458
F6 -0.00009 -0.00106 0.00236
F7 -0.00241 0.00656 -0.01995
F8 -0.00081 0.00176 -0.00258
F9 0.00036 -0.00064 -0.00295
F10 0.00042 0.00101 -0.00105
F11 0.00023 -0.00069 -0.00228
F12 -0.00034 -0.00094 -0.00121
F13 0.00022 0.00045 -0.00594
F14 0.00079 -0.00008 -0.00430
F15 -0.01064 -0.00415 0.01711
F16 0.00846 0.04697 0.04618
F17 0.00016 0.00122 -0.00188
F18 0.00062 0.00025 -0.00450
F19 -0.00321 0.00106 -0.00377
F20 -0.00060 -0.00416 -0.00170
F21 -0.00025 -0.00230 -0.00151
F22 0.00054 -0.00313 -0.00013
F23 -0.00066 -0.00456 -0.00156
F24 -0.00070 -0.00178 0.00247
F25 -0.00052 0.00042 -0.00185
F26 -0.01439 -0.01172 0.05039
F27 -0.00034 0.00050 -0.00164
F28 -0.00144 -0.00234 0.00275
F29 0.00126 -0.00104 0.00216
F30 -0.00001 -0.00047 -0.00249
F31 0.02274 0.04153 0.04302
F32 -0.00032 0.00051 -0.00266

Tl3 moved by -0.00262 -0.00472 -0.01400; energy -312470.188905
K1 -0.00007 -0.00179 0.00253
K2 0.01031 -0.00708 -0.00318
K3 0.00032 -0.00006 -0.00178
K4 0.00199 0.00217 -0.00397
K5 -0.00204 -0.00765 0.00725
K6 -0.00286 -0.00275 -0.00820
Rb1 -0.00220 0.00413 -0.00095
Rb2 0.00266 -0.00821 0.00344
Rb3 -0.00359 0.00748 -0.00180
Rb4 0.01125 -0.00234 -0.01511
Rb5 -0.00005 -0.00088 -0.00286
Rb6 -0.00356 0.00135 0.01239
Tl1 0.00036 0.00108 -0.00183
Tl2 -0.00102 -0.00506 0.00011
Tl3 0.00300 0.10194 0.18700
Tl4 -0.00043 0.00097 -0.00330
Tl5 -0.00057 -0.00398 -0.00200
Tl6 -0.00145 0.00332 -0.01548
Hg1 0.00040 0.00178 -0.00357
Hg2 -0.01092 -0.00409 -0.02135
Hg3 -0.00059 -0.00019 -0.00549
Hg4 0.00094 -0.00169 -0.00309
Hg5 0.00054 0.00033 -0.00056
Hg6 0.00026 0.00165 -0.00139
Hg7 -0.00007 0.00026 -0.00325
Au1 0.00047 -0.00041 -0.00260
Au2 -0.00015 0.00034 0.00041
Au3 -0.00050 -0.00043 -0.00053
Au4 0.00021 -0.00012 0.00007
Au5 0.00048 0.00035 -0.00044
Au6 -0.00058 0.00044 -0.00021
Au7 0.00049 -0.00092 -0.00001
F1 0.00056 -0.00134 0.00603
F2 0.00003 -0.00110 -0.00068
F3 0.00551 -0.01040 -0.01050
F4 -0.00661 -0.00203 -0.01208
F5 -0.00120 0.00187 0.00500
F6 0.00018 0.00110 -0.00278
F7 0.00278 -0.00616 0.02015
F8 0.00089 -0.00181 0.00284
F9 -0.00025 0.00038 0.00319
F10 -0.00082 -0.00040 0.00111
F11 -0.00044 0.00004 0.00195
F12 0.00013 0.00013 0.00094
F13 0.00016 -0.00079 0.00662
F14 -0.00015 -0.00069 0.00417
F15 0.00949 0.00359 -0.01624
F16 -0.00776 -0.04262 -0.04320
F17 -0.00048 -0.00103 0.00138
F18 -0.00062 -0.00008 0.00512
F19 0.00349 -0.00135 0.00346
F20 0.00071 0.00391 0.00163
F21 0.00078 0.00254 0.00059
F22 -0.00095 0.00402 0.00032
F23 0.00055 0.00496 0.00164
F24 0.00070 0.00181 -0.00160
F25 0.00062 -0.00058 0.00180
F26 0.01311 0.01049 -0.04929
F27 0.00061 -0.00150 0.00156
F28 0.00127 0.00226 -0.00187
F29 -0.00091 0.00032 -0.00159
F30 -0.00005 0.00006 0.00296
F31 -0.02513 -0.04528 -0.04583
F32 0.00076 -0.00013 0.00290

Tl4 moved by 0.01500 0.00001 0.00000; energy -312470.189638
K1 -0.00017 -0.00004 -0.00023
K2 0.00006 -0.00023 -0.00010
K3 0.00748 -0.00194 -0.00555
K4 -0.00060 0.00031 -0.00218
K5 0.00015 0.00006 0.00000
K6 -0.00010 -0.00062 0.00011
Rb1 -0.00031 0.00043 0.00008
Rb2 0.00028 -0.00006 -0.00020
Rb3 0.00019 0.00047 0.00056
Rb4 0.00020 -0.00034 0.00046
Rb5 -0.00111 -0.00080 -0.00003
Rb6 0.00011 0.00007 -0.00006
Tl1 -0.00014 0.00135 -0.00199
Tl2 -0.00009 -0.00012 -0.00162
Tl3 -0.00022 0.00030 0.00023
Tl4 -0.10805 0.07919 0.01707
Tl5 0.00086 -0.00037 -0.00064
Tl6 -0.00027 0.00270 0.00090
Hg1 0.01185 -0.01278 0.01100
Hg2 -0.00018 -0.00036 0.00116
Hg3 -0.00066 -0.00020 0.00064
Hg4 -0.00066 -0.00091 -0.00185
Hg5 -0.00027 0.00174 -0.00088
Hg6 0.01294 0.01475 0.00794
Hg7 0.00208 -0.00079 0.00071
Au1 -0.00072 -0.00093 0.00184
Au2 0.03062 -0.04362 -0.00773
Au3 0.00007 0.00024 -0.00102
Au4 0.00060 0.00179 0.00077
Au5 -0.00265 -0.00524 0.00084
Au6 -0.00051 0.00036 -0.00029
Au7 -0.00118 -0.00053 -0.00051
F1 -0.00007 0.00005 -0.00060
F2 0.00015 -0.00057 0.00046
F3 0.00000 0.00002 0.00007
F4 0.00005 0.00004 -0.00012
F5 -0.00057 0.00048 0.00072
F6 0.00003 -0.00003 -0.00020
F7 0.00011 0.00003 -0.00041
F8 -0.00330 -0.00192 -0.00211
F9 0.01172 -0.00917 -0.02105
F10 -0.00132 0.00002 0.00001
F11 -0.00649 -0.00327 0.00086
F12 -0.00056 -0.00052 0.00021
F13 0.00026 0.00049 -0.00061
F14 0.00050 -0.00076 -0.00057
F15 -0.00038 -0.00034 0.00014
F16 -0.00037 -0.00014 -0.00084
F17 0.00431 -0.00327 0.00477
F18 -0.00033 0.00126 -0.00017
F19 0.00034 -0.00012 -0.00029
F20 -0.00004 0.00009 0.00039
F21 0.00025 0.00036 0.00000
F22 -0.00026 0.00071 0.00009
F23 0.00011 0.00048 -0.00003
F24 0.00004 0.00004 0.00062
F25 0.00532 -0.00428 0.00556
F26 -0.00011 0.00008 -0.00043
F27 0.04208 -0.01422 -0.00771
F28 -0.00009 0.00004 0.00066
F29 0.00003 -0.00037 0.00051
F30 -0.00038 -0.00210 0.00085
F31 -0.00008 0.00026 -0.00002
F32 -0.00054 0.00283 -0.00021

Tl4 moved by -0.01500 -0.00001 0.00000; energy -312470.189617
K1 0.00005 0.00007 0.00056
K2 0.00009 0.00002 0.00019
K3 -0.00714 0.00203 0.00605
K4 0.00074 -0.00024 0.00163
K5 0.00011 0.00009 0.00041
K6 -0.00018 0.00024 -0.00021
Rb1 -0.00039 -0.00014 -0.00011
Rb2 0.00030 0.00011 -0.00002
Rb3 0.00010 -0.00006 -0.00071
Rb4 0.00024 -0.00019 -0.00025
Rb5 0.00104 0.00082 -0.00063
Rb6 0.00016 0.00001 -0.00001
Tl1 0.00043 -0.00084 0.00158
Tl2 -0.00054 0.00043 -0.00027
Tl3 -0.00040 0.00015 -0.00022
Tl4 0.11186 -0.07771 -0.01660
Tl5 -0.00043 -0.00087 0.00017
Tl6 -0.00081 -0.00226 -0.00108
Hg1 -0.01229 0.01381 -0.01179
Hg2 0.00083 0.00015 -0.00067
Hg3 0.00031 -0.00060 -0.00110
Hg4 0.00070 0.00102 0.00195
Hg5 0.00020 -0.00287 0.00173
Hg6 -0.01275 -0.01477 -0.00753
Hg7 -0.00219 0.00100 -0.00092
Au1 0.00039 0.00087 -0.00193
Au2 -0.03008 0.04278 0.00805
Au3 -0.00005 -0.00021 0.00159
Au4 0.00019 -0.00230 -0.00080
Au5 0.00301 0.00560 -0.00009
Au6 0.00073 -0.00024 0.00013
Au7 0.00052 0.00052 0.00056
F1 0.00029 0.00047 0.00068
F2 -0.00042 0.00128 -0.00066
F3 -0.00002 -0.00004 0.00025
F4 0.00009 0.00007 -0.00010
F5 0.00033 -0.00039 -0.00029
F6 0.00007 0.00009 -0.00024
F7 0.00022 0.00052 0.00038
F8 0.00337 0.00188 0.00238
F9 -0.01126 0.00886 0.02133
F10 0.00094 0.00062 0.00005
F11 0.00629 0.00249 -0.00117
F12 0.00037 -0.00030 -0.00049
F13 0.00013 -0.00084 0.00128
F14 0.00015 0.00000 0.00044
F15 -0.00037 -0.00002 0.00019
F16 -0.00016 -0.00011 -0.00049
F17 -0.00461 0.00346 -0.00540
F18 0.00034 -0.00110 0.00078
F19 -0.00001 -0.00019 -0.00002
F20 0.00015 -0.00033 -0.00046
F21 0.00026 -0.00014 -0.00090
F22 -0.00014 0.00016 0.00012
F23 -0.00023 -0.00008 0.00011
F24 -0.00003 -0.00001 0.00025
F25 -0.00505 0.00367 -0.00528
F26 0.00013 0.00006 -0.00035
F27 -0.04701 0.01465 0.00738
F28 -0.00009 -0.00011 0.00023
F29 0.00031 -0.00037 0.00008
F30 0.00030 0.00173 -0.00039
F31 -0.00006 0.00018 0.00019
F32 0.00096 -0.00248 0.00045

Tl4 moved by 0.00119 0.01495 0.00000; energy -312470.189277
K1 0.00000 0.00019 0.00066
K2 0.00007 0.00030 -0.00053
K3 -0.00157 -0.00172 0.00187
K4 0.00081 -0.00345 -0.00228
K5 0.00014 0.00018 0.00045
K6 -0.00018 0.00055 -0.00006
Rb1 -0.00031 -0.00020 -0.00042
Rb2 0.00029 0.00011 0.00021
Rb3 0.00040 -0.00055 0.00057
Rb4 0.00018 0.00022 -0.00027
Rb5 0.00086 0.00323 0.00310
Rb6 0.00011 -0.00014 -0.00002
Tl1 -0.00030 -0.00205 0.00079
Tl2 -0.00026 0.00015 0.00005
Tl3 -0.00034 -0.00005 -0.00058
Tl4 0.06859 -0.16303 0.00536
Tl5 -0.00011 -0.00023 0.00050
Tl6 -0.00008 0.00010 -0.00299
Hg1 -0.00541 0.00148 -0.00394
Hg2 0.00030 0.00109 -0.00126
Hg3 -0.00248 0.00343 -0.00298
Hg4 0.00506 0.01890 -0.00217
Hg5 -0.00100 0.00084 0.00324
Hg6 0.00724 -0.00171 0.00264
Hg7 0.00067 0.00481 -0.00058
Au1 0.00038 -0.00046 -0.00047
Au2 -0.04423 0.05429 0.00975
Au3 0.00022 0.00031 0.00083
Au4 0.00095 0.00264 -0.00001
Au5 0.00848 0.01425 -0.00145
Au6 0.00031 0.00081 -0.00070
Au7 -0.00065 0.00016 0.00011
F1 -0.00029 -0.00018 0.00064
F2 0.00000 0.00091 -0.00108
F3 -0.00004 0.00011 0.00011
F4 0.00011 0.00009 0.00011
F5 -0.00217 -0.00143 0.00209
F6 0.00003 -0.00005 -0.00039
F7 0.00028 0.00025 0.00111
F8 -0.00047 0.00236 -0.00003
F9 -0.00744 0.01521 0.02432
F10 0.00014 -0.00022 -0.00075
F11 -0.00689 -0.00537 0.00088
F12 -0.00034 -0.00002 -0.00094
F13 0.00038 -0.00142 0.00061
F14 -0.00032 0.00029 0.00182
F15 -0.00041 -0.00002 0.00032
F16 -0.00011 -0.00008 -0.00002
F17 -0.00018 0.00047 -0.00042
F18 0.00010 -0.00146 0.00062
F19 0.00044 -0.00005 0.00039
F20 -0.00015 -0.00061 -0.00063
F21 0.00047 0.00012 -0.00097
F22 -0.00033 0.00011 -0.00019
F23 -0.00001 -0.00056 -0.00022
F24 0.00003 0.00005 0.00012
F25 -0.01105 0.04903 -0.03785
F26 -0.00020 0.00032 -0.00017
F27 -0.01177 0.00950 -0.00065
F28 -0.00012 -0.00010 0.00007
F29 0.00030 -0.00027 0.00007
F30 0.00037 0.00136 0.00099
F31 -0.00008 0.00011 0.00020
F32 0.00158 -0.00281 0.00040

Tl4 moved by -0.00119 -0.01495 0.00000; energy -312470.189264
K1 -0.00012 -0.00016 -0.00033
K2 0.00008 -0.00051 0.00062
K3 0.00197 0.00172 -0.00154
K4 -0.00063 0.00350 0.00173
K5 0.00012 -0.00003 -0.00004
K6 -0.00010 -0.00094 -0.00004
Rb1 -0.00039 0.00050 0.00039
Rb2 0.00029 -0.00006 -0.00043
Rb3 -0.00012 0.00096 -0.00071
Rb4 0.00026 -0.00076 0.00048
Rb5 -0.00091 -0.00321 -0.00372
Rb6 0.00016 0.00021 -0.00005
Tl1 0.00058 0.00259 -0.00122
Tl2 -0.00037 0.00014 -0.00197
Tl3 -0.00028 0.00050 0.00060
Tl4 -0.07050 0.16425 -0.00193
Tl5 0.00053 -0.00100 -0.00098
Tl6 -0.00103 0.00039 0.00288
Hg1 0.00505 -0.00074 0.00339
Hg2 0.00033 -0.00131 0.00176
Hg3 0.00220 -0.00430 0.00258
Hg4 -0.00491 -0.01860 0.00222
Hg5 0.00095 -0.00202 -0.00243
Hg6 -0.00703 0.00211 -0.00206
Hg7 -0.00080 -0.00466 0.00038
Au1 -0.00072 0.00037 0.00039
Au2 0.04656 -0.05580 -0.00969
Au3 -0.00020 -0.00025 -0.00027
Au4 -0.00015 -0.00320 -0.00006
Au5 -0.00859 -0.01496 0.00229
Au6 -0.00009 -0.00067 0.00053
Au7 -0.00001 -0.00017 -0.00008
F1 0.00053 0.00070 -0.00055
F2 -0.00027 -0.00019 0.00089
F3 0.00002 -0.00013 0.00021
F4 0.00003 0.00002 -0.00032
F5 0.00190 0.00153 -0.00165
F6 0.00006 0.00011 -0.00005
F7 0.00006 0.00030 -0.00115
F8 0.00055 -0.00243 0.00024
F9 0.00747 -0.01582 -0.02382
F10 -0.00052 0.00084 0.00079
F11 0.00664 0.00478 -0.00121
F12 0.00015 -0.00079 0.00071
F13 0.00001 0.00108 0.00004
F14 0.00097 -0.00107 -0.00198
F15 -0.00034 -0.00034 0.00002
F16 -0.00043 -0.00017 -0.00131
F17 -0.00009 -0.00025 -0.00006
F18 -0.00009 0.00162 -0.00002
F19 -0.00010 -0.00026 -0.00069
F20 0.00026 0.00038 0.00055
F21 0.00004 0.00011 0.00007
F22 -0.00008 0.00077 0.00040
F23 -0.00010 0.00096 0.00030
F24 -0.00002 -0.00002 0.00076
F25 0.01049 -0.04593 0.03464
F26 0.00022 -0.00018 -0.00061
F27 0.01216 -0.01071 0.00047
F28 -0.00006 0.00004 0.00083
F29 0.00003 -0.00047 0.00053
F30 -0.00044 -0.00179 -0.00051
F31 -0.00006 0.00033 -0.00003
F32 -0.00114 0.00320 -0.00018

Tl4 moved by 0.00262 0.00472 0.01400; energy -312470.189609
K1 -0.00015 0.00021 0.00179
K2 -0.00006 -0.00064 0.00133
K3 -0.00424 0.00152 -0.00089
K4 -0.00360 -0.00126 0.00802
K5 0.00024 -0.00035 0.00252
K6 -0.00022 0.00131 -0.00028
Rb1 -0.00007 -0.00144 0.00070
Rb2 0.00035 0.00093 0.00158
Rb3 0.00107 0.00033 0.00268
Rb4 0.00013 0.00015 0.00010
Rb5 0.00220 0.00924 0.00303
Rb6 0.00006 0.00049 0.00155
Tl1 -0.00262 -0.00626 0.01188
Tl2 -0.00019 0.00206 0.00389
Tl3 -0.00074 -0.00058 0.00347
Tl4 0.02200 -0.03854 -0.11225
Tl5 0.00036 0.00031 0.00130
Tl6 -0.00171 -0.00477 -0.00512
Hg1 0.00504 -0.00519 -0.00084
Hg2 0.00102 -0.00111 0.00180
Hg3 -0.00048 -0.00091 -0.00348
Hg4 -0.00382 -0.00733 -0.00259
Hg5 -0.00217 0.00598 0.00247
Hg6 0.01364 0.00805 -0.00146
Hg7 -0.00037 0.00329 -0.00318
Au1 0.00028 0.00062 -0.00124
Au2 -0.01558 0.01832 0.00029
Au3 0.00014 0.00005 -0.00031
Au4 -0.00005 0.00090 0.00013
Au5 0.00327 0.00401 -0.00188
Au6 -0.00038 0.00024 0.00022
Au7 -0.00096 -0.00036 -0.00038
F1 -0.00059 0.00023 0.00165
F2 0.00030 -0.00154 -0.00161
F3 -0.00006 -0.00006 -0.00106
F4 -0.00022 0.00059 -0.00118
F5 0.00104 0.00198 -0.00041
F6 0.00010 -0.00010 -0.00196
F7 0.00050 0.00107 0.00164
F8 0.00061 0.00027 0.00074
F9 -0.01834 0.02908 0.06571
F10 -0.00071 -0.00083 -0.00046
F11 -0.00318 -0.00332 0.00590
F12 -0.00199 -0.00102 -0.00361
F13 0.00060 -0.00222 0.00229
F14 0.00071 0.00444 0.00299
F15 0.00020 0.00123 -0.00125
F16 -0.00062 -0.00008 -0.00249
F17 -0.00316 -0.01008 0.00264
F18 -0.00067 -0.00232 0.00228
F19 -0.00059 0.00103 -0.00137
F20 -0.00024 -0.00018 -0.00094
F21 0.00120 -0.00119 -0.00224
F22 -0.00027 -0.00110 -0.00085
F23 0.00022 0.00065 -0.00120
F24 0.00013 -0.00010 -0.00158
F25 0.00396 -0.00523 0.01580
F26 0.00043 0.00071 -0.00259
F27 0.00318 -0.00076 0.00821
F28 -0.00029 -0.00097 -0.00153
F29 0.00125 -0.00042 -0.00176
F30 0.00157 0.00598 0.00129
F31 -0.00010 -0.00044 -0.00078
F32 0.00271 -0.00450 0.00287

Tl4 moved by -0.00262 -0.00472 -0.01400; energy -312470.189641
K1 0.00003 -0.00019 -0.00144
K2 0.00020 0.00044 -0.00122
K3 0.00457 -0.00147 0.00119
K4 0.00387 0.00138 -0.00868
K5 0.00002 0.00049 -0.00208
K6 -0.00006 -0.00169 0.00017
Rb1 -0.00062 0.00172 -0.00072
Rb2 0.00023 -0.00087 -0.00179
Rb3 -0.00081 0.00008 -0.00284
Rb4 0.00031 -0.00068 0.00010
Rb5 -0.00223 -0.00908 -0.00364
Rb6 0.00021 -0.00041 -0.00162
Tl1 0.00286 0.00670 -0.01213
Tl2 -0.00043 -0.00174 -0.00576
Tl3 0.00012 0.00103 -0.00344
Tl4 -0.02042 0.03699 0.10654
Tl5 0.00007 -0.00156 -0.00174
Tl6 0.00062 0.00521 0.00491
Hg1 -0.00536 0.00599 0.00032
Hg2 -0.00040 0.00091 -0.00126
Hg3 0.00017 0.00011 0.00297
Hg4 0.00391 0.00740 0.00270
Hg5 0.00216 -0.00723 -0.00164
Hg6 -0.01359 -0.00785 0.00217
Hg7 0.00024 -0.00313 0.00292
Au1 -0.00063 -0.00069 0.00114
Au2 0.01540 -0.01731 0.00049
Au3 -0.00018 0.00007 0.00084
Au4 0.00085 -0.00144 -0.00016
Au5 -0.00296 -0.00377 0.00267
Au6 0.00060 -0.00010 -0.00038
Au7 0.00030 0.00035 0.00042
F1 0.00083 0.00029 -0.00153
F2 -0.00059 0.00229 0.00140
F3 0.00004 0.00004 0.00138
F4 0.00036 -0.00048 0.00096
F5 -0.00130 -0.00189 0.00082
F6 0.00000 0.00017 0.00149
F7 -0.00016 -0.00052 -0.00164
F8 -0.00052 -0.00037 -0.00054
F9 0.01661 -0.02757 -0.05960
F10 0.00032 0.00147 0.00050
F11 0.00299 0.00271 -0.00617
F12 0.00176 0.00020 0.00331
F13 -0.00021 0.00186 -0.00161
F14 -0.00006 -0.00515 -0.00309
F15 -0.00094 -0.00158 0.00158
F16 0.00008 -0.00018 0.00113
F17 0.00276 0.01028 -0.00366
F18 0.00066 0.00246 -0.00164
F19 0.00094 -0.00137 0.00105
F20 0.00035 -0.00005 0.00084
F21 -0.00068 0.00141 0.00132
F22 -0.00015 0.00196 0.00106
F23 -0.00033 -0.00025 0.00126
F24 -0.00011 0.00013 0.00244
F25 -0.00387 0.00548 -0.01590
F26 -0.00041 -0.00057 0.00181
F27 -0.00277 -0.00027 -0.00826
F28 0.00011 0.00090 0.00241
F29 -0.00090 -0.00032 0.00234
F30 -0.00161 -0.00631 -0.00079
F31 -0.00004 0.00087 0.00095
F32 -0.00224 0.00483 -0.00258

Tl5 moved by 0.01500 0.00001 0.00000; energy -312470.189362
K1 0.01341 -0.00008 -0.00165
K2 0.00500 0.00239 0.00043
K3 0.00016 -0.00012 0.00046
K4 0.00063 -0.00109 -0.00045
K5 -0.00566 0.00070 0.00205
K6 -0.00019 -0.00013 0.00005
Rb1 -0.00021 0.00017 0.00006
Rb2 -0.00056 0.00023 -0.00057
Rb3 -0.00158 0.00133 0.00063
Rb4 0.00024 -0.00019 0.00017
Rb5 0.00001 -0.00005 -0.00019
Rb6 0.00047 -0.00018 0.00014
Tl1 0.00005 0.00025 0.00007
Tl2 0.00058 -0.00010 -0.00028
Tl3 -0.00068 0.00105 0.00063
Tl4 0.00046 -0.00007 0.00014
Tl5 -0.14463 -0.00207 -0.05668
Tl6 -0.00067 0.00035 0.00028
Hg1 -0.00151 -0.00084 -0.00069
Hg2 -0.00489 -0.00584 0.00167
Hg3 0.00021 -0.00019 -0.00009
Hg4 0.00124 0.00035 -0.00034
Hg5 0.01881 -0.00369 -0.00511
Hg6 -0.00095 -0.00128 -0.00315
Hg7 -0.00011 0.00139 0.00032
Au1 0.00122 0.00126 -0.00057
Au2 -0.00096 -0.00033 -0.00019
Au3 -0.00100 -0.00026 0.00018
Au4 0.00240 -0.00045 0.00115
Au5 0.00038 0.00043 0.00002
Au6 0.03096 -0.00270 0.03573
Au7 -0.00228 -0.00319 0.00267
F1 0.00039 0.00021 0.00020
F2 -0.00365 0.00033 -0.00025
F3 0.00010 -0.00041 0.00018
F4 -0.00015 -0.00019 -0.00035
F5 -0.00003 -0.00063 0.00133
F6 0.01069 0.00671 -0.01323
F7 0.00020 0.00023 -0.00010
F8 0.00081 0.00142 0.00128
F9 -0.00014 0.00005 0.00023
F10 0.00495 -0.01180 0.00437
F11 0.00067 -0.00014 -0.00066
F12 -0.00014 -0.00034 -0.00020
F13 0.00002 -0.00054 0.00006
F14 0.00031 -0.00050 -0.00033
F15 -0.00013 -0.00028 0.00006
F16 0.00194 -0.00204 -0.00036
F17 -0.00109 0.00086 -0.00017
F18 -0.00008 -0.00019 0.00041
F19 -0.00060 0.00091 0.00006
F20 0.07001 0.01955 0.04238
F21 0.00053 0.00029 -0.00063
F22 -0.00041 0.00047 0.00006
F23 0.00743 -0.00217 -0.00970
F24 -0.00060 0.00005 0.00112
F25 -0.00061 0.00056 -0.00017
F26 0.00019 0.00011 -0.00048
F27 -0.00054 0.00055 -0.00064
F28 -0.00059 0.00019 -0.00039
F29 -0.00013 -0.00011 -0.00080
F30 -0.00005 -0.00017 0.00013
F31 0.00002 0.00002 -0.00004
F32 0.00032 0.00006 -0.00025

Tl5 moved by -0.01500 -0.00001 0.00000; energy -312470.189337
K1 -0.01353 0.00016 0.00185
K2 -0.00486 -0.00265 -0.00035
K3 0.00021 0.00016 -0.00010
K4 -0.00045 0.00114 -0.00010
K5 0.00594 -0.00051 -0.00160
K6 -0.00009 -0.00026 -0.00015
Rb1 -0.00049 0.00012 -0.00008
Rb2 0.00115 -0.00019 0.00038
Rb3 0.00183 -0.00098 -0.00077
Rb4 0.00020 -0.00035 0.00004
Rb5 -0.00006 0.00010 -0.00045
Rb6 -0.00021 0.00026 -0.00021
Tl1 0.00022 0.00024 -0.00042
Tl2 -0.00122 0.00041 -0.00163
Tl3 0.00007 -0.00063 -0.00062
Tl4 -0.00083 0.00068 -0.00018
Tl5 0.14922 0.00305 0.05823
Tl6 -0.00041 0.00012 -0.00044
Hg1 0.00116 0.00165 0.00008
Hg2 0.00549 0.00565 -0.00112
Hg3 -0.00052 -0.00062 -0.00037
Hg4 -0.00111 -0.00020 0.00045
Hg5 -0.01890 0.00272 0.00603
Hg6 0.00123 0.00152 0.00368
Hg7 0.00000 -0.00122 -0.00052
Au1 -0.00157 -0.00130 0.00047
Au2 0.00081 0.00121 0.00077
Au3 0.00098 0.00036 0.00033
Au4 -0.00156 -0.00009 -0.00115
Au5 -0.00008 -0.00021 0.00071
Au6 -0.02974 0.00267 -0.03407
Au7 0.00162 0.00324 -0.00272
F1 -0.00016 0.00031 -0.00011
F2 0.00338 0.00035 0.00003
F3 -0.00012 0.00041 0.00014
F4 0.00029 0.00032 0.00014
F5 -0.00024 0.00074 -0.00091
F6 -0.01084 -0.00679 0.01286
F7 0.00014 0.00032 0.00008
F8 -0.00074 -0.00147 -0.00102
F9 0.00025 -0.00032 0.00005
F10 -0.00546 0.01296 -0.00415
F11 -0.00088 -0.00050 0.00033
F12 -0.00007 -0.00048 -0.00006
F13 0.00037 0.00019 0.00059
F14 0.00035 -0.00026 0.00019
F15 -0.00062 -0.00008 0.00027
F16 -0.00249 0.00181 -0.00097
F17 0.00079 -0.00069 -0.00034
F18 0.00008 0.00036 0.00020
F19 0.00095 -0.00121 -0.00038
F20 -0.07501 -0.02195 -0.04607
F21 -0.00002 -0.00007 -0.00028
F22 0.00001 0.00040 0.00015
F23 -0.00726 0.00212 0.00941
F24 0.00063 -0.00004 -0.00025
F25 0.00072 -0.00072 0.00012
F26 -0.00018 0.00005 -0.00031
F27 0.00081 -0.00154 0.00057
F28 0.00040 -0.00026 0.00130
F29 0.00048 -0.00064 0.00140
F30 -0.00001 -0.00021 0.00035
F31 -0.00017 0.00042 0.00020
F32 0.00011 0.00031 0.00050

Tl5 moved by 0.00119 0.01495 0.00000; energy -312470.189481
K1 0.00346 -0.00660 0.00042
K2 -0.00038 0.00374 0.00078
K3 0.00017 -0.00012 0.00023
K4 -0.00076 0.00324 -0.00004
K5 0.00003 -0.00292 0.00775
K6 -0.00019 0.00013 -0.00034
Rb1 -0.00038 0.00002 0.00063
Rb2 -0.00032 0.00090 -0.00354
Rb3 0.00328 0.01134 -0.00165
Rb4 0.00020 0.00028 -0.00002
Rb5 0.00002 0.00009 -0.00054
Rb6 0.00022 0.00189 -0.00076
Tl1 0.00000 -0.00019 0.00000
Tl2 0.00000 -0.00166 -0.00190
Tl3 -0.00025 0.00638 0.00158
Tl4 0.00013 0.00064 0.00083
Tl5 -0.01317 -0.12651 0.03582
Tl6 -0.00027 0.00071 -0.00042
Hg1 0.00091 0.00369 -0.00282
Hg2 0.00160 0.02080 -0.00343
Hg3 -0.00003 -0.00032 0.00014
Hg4 0.00042 0.00104 -0.00220
Hg5 -0.01362 -0.00609 0.00685
Hg6 0.00117 0.00417 0.01088
Hg7 -0.00049 0.00147 -0.00014
Au1 0.00031 0.00157 -0.00130
Au2 0.00049 0.00039 -0.00039
Au3 0.00008 -0.00104 0.00048
Au4 0.00072 -0.00128 -0.00020
Au5 0.00094 0.00027 0.00200
Au6 -0.00668 -0.00403 -0.00377
Au7 0.00280 0.01449 -0.01744
F1 -0.00007 0.00005 0.00001
F2 -0.00002 0.00084 -0.00068
F3 0.00047 -0.00247 0.00119
F4 0.00026 -0.00126 -0.00113
F5 -0.00040 -0.00113 0.00249
F6 0.00783 0.03603 -0.04421
F7 0.00016 0.00001 -0.00006
F8 -0.00066 -0.00258 -0.00253
F9 0.00014 -0.00003 -0.00025
F10 -0.00699 0.03447 -0.00772
F11 0.00033 -0.00036 -0.00028
F12 -0.00007 -0.00013 -0.00002
F13 0.00031 -0.00109 0.00016
F14 0.00061 -0.00034 0.00004
F15 -0.00032 -0.00101 -0.00075
F16 -0.00091 -0.00454 -0.00321
F17 -0.00070 -0.00033 -0.00262
F18 -0.00068 0.00046 0.00126
F19 0.00051 -0.00465 -0.00073
F20 0.02533 0.01785 0.01777
F21 0.00043 0.00048 -0.00005
F22 -0.00043 0.00027 0.00062
F23 -0.00588 0.00404 0.00994
F24 -0.00049 0.00178 0.00097
F25 0.00015 -0.00045 0.00042
F26 0.00027 -0.00325 0.00097
F27 0.00000 -0.00031 -0.00043
F28 0.00069 0.00079 0.00164
F29 -0.00044 0.00090 -0.00063
F30 -0.00008 0.00035 0.00041
F31 -0.00001 -0.00092 0.00020
F32 0.00029 0.00010 -0.00028

Tl5 moved by -0.00119 -0.01495 0.00000; energy -312470.189536
K1 -0.00360 0.00660 -0.00005
K2 0.00053 -0.00393 -0.00069
K3 0.00020 0.00016 0.00012
K4 0.00094 -0.00318 -0.00049
K5 0.00022 0.00314 -0.00733
K6 -0.00009 -0.00053 0.00023
Rb1 -0.00032 0.00028 -0.00065
Rb2 0.00090 -0.00087 0.00332
Rb3 -0.00294 -0.01078 0.00146
Rb4 0.00025 -0.00082 0.00023
Rb5 -0.00007 -0.00004 -0.00011
Rb6 0.00005 -0.00183 0.00068
Tl1 0.00027 0.00069 -0.00036
Tl2 -0.00064 0.00195 0.00002
Tl3 -0.00038 -0.00594 -0.00161
Tl4 -0.00048 -0.00003 -0.00086
Tl5 0.01502 0.12355 -0.03466
Tl6 -0.00080 -0.00024 0.00025
Hg1 -0.00128 -0.00290 0.00227
Hg2 -0.00093 -0.02140 0.00392
Hg3 -0.00028 -0.00050 -0.00062
Hg4 -0.00029 -0.00085 0.00232
Hg5 0.01343 0.00488 -0.00595
Hg6 -0.00085 -0.00386 -0.01018
Hg7 0.00038 -0.00132 -0.00008
Au1 -0.00066 -0.00165 0.00122
Au2 -0.00065 0.00048 0.00094
Au3 -0.00010 0.00114 0.00004
Au4 0.00010 0.00077 0.00017
Au5 -0.00062 -0.00005 -0.00127
Au6 0.00656 0.00420 0.00331
Au7 -0.00355 -0.01512 0.01857
F1 0.00031 0.00047 0.00009
F2 -0.00025 -0.00010 0.00048
F3 -0.00049 0.00245 -0.00085
F4 -0.00011 0.00136 0.00092
F5 0.00014 0.00122 -0.00208
F6 -0.00729 -0.03540 0.04167
F7 0.00018 0.00053 0.00003
F8 0.00073 0.00250 0.00273
F9 -0.00003 -0.00024 0.00052
F10 0.00525 -0.03142 0.00829
F11 -0.00054 -0.00030 -0.00005
F12 -0.00014 -0.00069 -0.00024
F13 0.00008 0.00076 0.00050
F14 0.00004 -0.00041 -0.00018
F15 -0.00043 0.00064 0.00110
F16 0.00038 0.00430 0.00189
F17 0.00036 0.00054 0.00209
F18 0.00069 -0.00030 -0.00066
F19 -0.00019 0.00433 0.00043
F20 -0.02589 -0.01794 -0.01824
F21 0.00008 -0.00026 -0.00085
F22 0.00002 0.00061 -0.00041
F23 0.00634 -0.00419 -0.01040
F24 0.00051 -0.00176 -0.00012
F25 -0.00005 0.00029 -0.00048
F26 -0.00024 0.00338 -0.00174
F27 0.00027 -0.00070 0.00036
F28 -0.00087 -0.00084 -0.00075
F29 0.00078 -0.00165 0.00120
F30 0.00001 -0.00074 0.00007
F31 -0.00012 0.00136 -0.00002
F32 0.00015 0.00027 0.00053

Tl5 moved by 0.00262 0.00472 0.01400; energy -312470.188837
K1 -0.00219 -0.00367 0.00131
K2 0.00065 0.00498 -0.00187
K3 -0.00011 -0.00007 0.00215
K4 -0.00039 0.00126 -0.00265
K5 0.00064 0.00785 0.01570
K6 -0.00013 -0.00103 0.00225
Rb1 -0.00063 0.00130 0.00282
Rb2 0.00075 -0.00318 0.00438
Rb3 0.00066 -0.00032 -0.00563
Rb4 0.00026 -0.00070 0.00246
Rb5 0.00031 -0.00060 0.00175
Rb6 0.00022 -0.00075 -0.00061
Tl1 0.00033 0.00167 0.00387
Tl2 -0.00080 -0.00142 0.00707
Tl3 0.00027 0.00313 0.00196
Tl4 -0.00037 0.00108 0.00161
Tl5 -0.07967 -0.00290 -0.21332
Tl6 -0.00032 0.00147 0.00497
Hg1 -0.00050 0.00062 -0.00259
Hg2 0.00265 0.00988 -0.01289
Hg3 -0.00032 -0.00035 0.00269
Hg4 0.00130 -0.00123 -0.00216
Hg5 -0.00538 -0.00072 -0.00632
Hg6 0.00111 0.00547 0.00471
Hg7 -0.00094 -0.00027 0.00263
Au1 0.00115 0.00007 0.00157
Au2 -0.00022 0.00081 -0.00004
Au3 -0.00010 0.00060 0.00326
Au4 -0.00119 -0.00036 0.00054
Au5 0.00069 0.00076 0.00191
Au6 0.04360 -0.00352 0.04408
Au7 -0.00445 -0.02029 0.01934
F1 0.00027 0.00039 -0.00265
F2 0.00176 0.00030 0.00745
F3 0.00010 0.00075 0.00025
F4 0.00028 -0.00109 -0.00125
F5 -0.00016 -0.00005 0.00470
F6 -0.00816 -0.02434 0.06263
F7 -0.00009 0.00034 -0.00366
F8 0.00020 -0.00012 0.00116
F9 0.00047 -0.00032 -0.00360
F10 -0.00052 0.00865 0.00275
F11 0.00011 -0.00008 -0.00095
F12 -0.00079 -0.00071 -0.00310
F13 -0.00011 0.00026 -0.00158
F14 0.00018 -0.00218 -0.00278
F15 -0.00021 -0.00184 -0.00184
F16 0.00072 -0.00531 0.00138
F17 -0.00087 -0.00087 0.00091
F18 -0.00001 0.00093 -0.00133
F19 -0.00104 -0.00077 0.00263
F20 0.06029 0.02223 0.05115
F21 0.00097 0.00046 -0.00294
F22 -0.00026 0.00180 -0.00190
F23 -0.00935 0.00252 0.02212
F24 0.00194 0.00064 -0.00437
F25 0.00002 -0.00012 0.00083
F26 -0.00041 -0.00107 0.00155
F27 0.00004 -0.00059 -0.00101
F28 -0.00078 0.00144 -0.00225
F29 -0.00035 -0.00038 -0.00366
F30 -0.00046 -0.00235 -0.00226
F31 -0.00038 0.00082 -0.00128
F32 -0.00025 0.00122 -0.00208

Tl5 moved by -0.00262 -0.00472 -0.01400; energy -312470.188847
K1 0.00204 0.00372 -0.00094
K2 -0.00052 -0.00520 0.00198
K3 0.00048 0.00012 -0.00180
K4 0.00057 -0.00120 0.00210
K5 -0.00038 -0.00782 -0.01555
K6 -0.00015 0.00064 -0.00236
Rb1 -0.00007 -0.00101 -0.00285
Rb2 -0.00016 0.00325 -0.00460
Rb3 -0.00038 0.00070 0.00549
Rb4 0.00019 0.00016 -0.00226
Rb5 -0.00036 0.00066 -0.00240
Rb6 0.00004 0.00083 0.00055
Tl1 -0.00006 -0.00118 -0.00424
Tl2 0.00017 0.00175 -0.00898
Tl3 -0.00090 -0.00272 -0.00193
Tl4 0.00001 -0.00046 -0.00166
Tl5 0.08046 0.00219 0.21495
Tl6 -0.00076 -0.00100 -0.00515
Hg1 0.00014 0.00020 0.00198
Hg2 -0.00201 -0.01002 0.01347
Hg3 0.00001 -0.00048 -0.00317
Hg4 -0.00115 0.00138 0.00226
Hg5 0.00536 -0.00041 0.00709
Hg6 -0.00080 -0.00510 -0.00408
Hg7 0.00082 0.00042 -0.00284
Au1 -0.00148 -0.00016 -0.00164
Au2 0.00006 0.00006 0.00062
Au3 0.00007 -0.00048 -0.00270
Au4 0.00202 -0.00017 -0.00056
Au5 -0.00038 -0.00053 -0.00116
Au6 -0.04099 0.00322 -0.04212
Au7 0.00368 0.01973 -0.01906
F1 -0.00003 0.00013 0.00275
F2 -0.00202 0.00040 -0.00764
F3 -0.00012 -0.00076 0.00006
F4 -0.00013 0.00121 0.00103
F5 -0.00012 0.00015 -0.00428
F6 0.00923 0.02653 -0.06552
F7 0.00043 0.00021 0.00364
F8 -0.00013 0.00003 -0.00092
F9 -0.00037 0.00005 0.00389
F10 -0.00002 -0.00787 -0.00274
F11 -0.00033 -0.00057 0.00065
F12 0.00059 -0.00010 0.00285
F13 0.00050 -0.00060 0.00224
F14 0.00047 0.00144 0.00266
F15 -0.00054 0.00151 0.00218
F16 -0.00126 0.00511 -0.00275
F17 0.00054 0.00106 -0.00142
F18 0.00001 -0.00077 0.00194
F19 0.00139 0.00045 -0.00295
F20 -0.06435 -0.02369 -0.05279
F21 -0.00046 -0.00025 0.00204
F22 -0.00015 -0.00094 0.00211
F23 0.00983 -0.00272 -0.02241
F24 -0.00195 -0.00063 0.00526
F25 0.00010 -0.00004 -0.00088
F26 0.00043 0.00123 -0.00235
F27 0.00024 -0.00043 0.00095
F28 0.00060 -0.00152 0.00314
F29 0.00071 -0.00037 0.00427
F30 0.00040 0.00198 0.00275
F31 0.00024 -0.00038 0.00144
F32 0.00069 -0.00085 0.00233

Tl6 moved by 0.01500 0.00001 0.00000; energy -312470.189706
K1 -0.00007 -0.00001 0.00010
K2 0.00003 -0.00016 0.00004
K3 -0.00024 -0.00157 0.00060
K4 0.00009 0.00008 -0.00017
K5 0.00022 0.00007 0.00041
K6 -0.00241 0.00451 -0.00171
Rb1 0.00231 -0.00273 -0.00683
Rb2 0.00026 0.00006 0.00006
Rb3 0.00014 0.00026 0.00010
Rb4 0.00659 -0.00474 0.00471
Rb5 0.00044 -0.00063 -0.00045
Rb6 0.00019 0.00011 -0.00005
Tl1 -0.00322 0.01050 0.00449
Tl2 -0.00069 -0.00054 -0.00156
Tl3 -0.00103 0.00007 0.00114
Tl4 0.00008 0.00077 -0.00148
Tl5 0.00009 -0.00034 -0.00007
Tl6 -0.09563 0.00936 0.00567
Hg1 -0.00002 0.00011 -0.00024
Hg2 0.00042 -0.00036 0.00056
Hg3 0.03317 -0.00761 0.00139
Hg4 0.00028 -0.00040 0.00045
Hg5 0.00008 0.00002 0.00073
Hg6 -0.00006 0.00009 0.00088
Hg7 -0.00027 0.00141 0.00067
Au1 -0.00076 -0.00315 -0.00703
Au2 0.00161 0.00025 0.00071
Au3 0.00350 0.00088 0.00182
Au4 0.00040 -0.00023 0.00046
Au5 0.00520 -0.00009 -0.01114
Au6 0.00023 0.00046 -0.00033
Au7 -0.00063 -0.00077 -0.00026
F1 0.01082 0.00501 -0.02076
F2 -0.00012 0.00019 -0.00010
F3 0.00000 0.00008 -0.00015
F4 0.00075 -0.00032 0.00013
F5 -0.00026 0.00019 0.00020
F6 0.00002 -0.00004 -0.00026
F7 0.00777 -0.00221 0.00558
F8 -0.00016 0.00022 -0.00007
F9 0.00022 -0.00074 0.00157
F10 -0.00066 -0.00008 -0.00014
F11 -0.00001 -0.00001 -0.00025
F12 -0.00073 0.00037 0.00032
F13 0.00420 -0.00646 0.00733
F14 0.01786 0.00914 0.01852
F15 -0.00059 -0.00019 -0.00075
F16 -0.00028 -0.00014 -0.00094
F17 0.00020 0.00000 -0.00052
F18 -0.00203 -0.00197 -0.00073
F19 0.00029 -0.00033 -0.00039
F20 0.00020 -0.00007 0.00003
F21 0.00119 -0.00081 -0.00036
F22 -0.00076 0.00072 0.00020
F23 -0.00013 0.00043 0.00007
F24 -0.00033 0.00029 0.00048
F25 0.00007 0.00018 -0.00015
F26 0.00008 0.00007 -0.00051
F27 0.00034 -0.00005 -0.00018
F28 -0.00005 -0.00007 0.00040
F29 0.00130 -0.00002 0.00017
F30 0.00868 -0.00995 -0.00285
F31 0.00046 0.00053 0.00001
F32 0.00134 0.00045 0.00039

Tl6 moved by -0.01500 -0.00001 0.00000; energy -312470.189774
K1 -0.00006 0.00004 0.00024
K2 0.00011 -0.00004 0.00005
K3 0.00061 0.00159 -0.00023
K4 0.00009 -0.00002 -0.00038
K5 0.00004 0.00008 0.00002
K6 0.00219 -0.00490 0.00161
Rb1 -0.00293 0.00307 0.00688
Rb2 0.00032 -0.00001 -0.00027
Rb3 0.00015 0.00015 -0.00023
Rb4 -0.00619 0.00413 -0.00440
Rb5 -0.00050 0.00068 -0.00020
Rb6 0.00008 -0.00003 -0.00002
Tl1 0.00333 -0.00991 -0.00480
Tl2 0.00006 0.00083 -0.00034
Tl3 0.00038 0.00038 -0.00116
Tl4 -0.00046 -0.00015 0.00143
Tl5 0.00034 -0.00089 -0.00040
Tl6 0.09393 -0.00832 -0.00626
Hg1 -0.00033 0.00073 -0.00036
Hg2 0.00022 0.00016 -0.00005
Hg3 -0.03346 0.00651 -0.00233
Hg4 -0.00016 0.00058 -0.00036
Hg5 -0.00015 -0.00115 0.00013
Hg6 0.00043 0.00014 -0.00031
Hg7 0.00018 -0.00126 -0.00093
Au1 0.00038 0.00308 0.00697
Au2 -0.00175 0.00066 -0.00015
Au3 -0.00351 -0.00084 -0.00154
Au4 0.00039 -0.00032 -0.00054
Au5 -0.00488 0.00037 0.01134
Au6 -0.00003 -0.00031 0.00020
Au7 -0.00003 0.00075 0.00030
F1 -0.01280 -0.00529 0.02217
F2 -0.00016 0.00052 -0.00010
F3 -0.00001 -0.00010 0.00046
F4 -0.00062 0.00043 -0.00034
F5 -0.00001 -0.00009 0.00024
F6 0.00007 0.00010 -0.00020
F7 -0.00757 0.00285 -0.00638
F8 0.00024 -0.00032 0.00033
F9 -0.00011 0.00047 -0.00128
F10 0.00027 0.00071 0.00020
F11 -0.00020 -0.00065 -0.00008
F12 0.00051 -0.00118 -0.00057
F13 -0.00387 0.00597 -0.00672
F14 -0.01445 -0.00912 -0.01759
F15 -0.00013 -0.00017 0.00108
F16 -0.00026 -0.00011 -0.00040
F17 -0.00052 0.00021 0.00000
F18 0.00202 0.00218 0.00139
F19 0.00005 0.00001 0.00008
F20 -0.00009 -0.00016 -0.00011
F21 -0.00066 0.00102 -0.00054
F22 0.00034 0.00017 0.00001
F23 0.00002 -0.00004 -0.00001
F24 0.00034 -0.00027 0.00038
F25 0.00004 -0.00036 0.00011
F26 -0.00006 0.00008 -0.00028
F27 -0.00007 -0.00095 0.00009
F28 -0.00013 0.00001 0.00048
F29 -0.00095 -0.00072 0.00042
F30 -0.00853 0.00930 0.00323
F31 -0.00060 -0.00012 0.00018
F32 -0.00091 -0.00008 -0.00014

Tl6 moved by 0.00119 0.01495 0.00000; energy -312470.189417
K1 -0.00009 0.00030 0.00130
K2 0.00011 -0.00037 0.00050
K3 -0.00030 0.00844 -0.00408
K4 0.00014 -0.00003 -0.00018
K5 0.00014 -0.00048 0.00206
K6 0.00452 0.01049 -0.00584
Rb1 -0.00311 -0.00526 0.00612
Rb2 0.00023 0.00190 0.00021
Rb3 0.00013 0.00025 0.00009
Rb4 -0.00380 -0.00051 -0.00494
Rb5 -0.00076 0.00553 -0.00112
Rb6 0.00018 0.00041 -0.00034
Tl1 0.01574 0.01167 0.01046
Tl2 -0.00031 0.00804 0.00300
Tl3 -0.00090 -0.00179 -0.00242
Tl4 0.00233 -0.00001 -0.00585
Tl5 0.00032 -0.00014 0.00093
Tl6 0.00122 -0.13764 -0.01703
Hg1 -0.00063 0.00088 -0.00121
Hg2 0.00025 -0.00042 0.00053
Hg3 0.00522 -0.00790 0.00276
Hg4 -0.00065 0.00137 -0.00031
Hg5 0.00008 -0.00004 0.00094
Hg6 -0.00038 -0.00061 -0.00153
Hg7 0.00080 0.00232 0.00357
Au1 -0.00204 0.00453 0.01837
Au2 0.00122 -0.00049 0.00038
Au3 0.00212 0.00176 0.00395
Au4 -0.00027 0.00013 0.00081
Au5 0.00013 -0.00118 -0.00142
Au6 -0.00026 -0.00009 0.00151
Au7 0.00083 0.00038 0.00057
F1 0.00332 0.01012 -0.00854
F2 -0.00026 0.00039 -0.00088
F3 0.00008 -0.00028 0.00065
F4 -0.00089 0.00147 -0.00031
F5 0.00020 -0.00039 -0.00028
F6 0.00017 0.00004 -0.00134
F7 -0.00192 0.01482 -0.01378
F8 0.00003 0.00083 0.00001
F9 -0.00338 -0.00281 0.00597
F10 -0.00020 0.00013 -0.00035
F11 0.00040 -0.00111 0.00069
F12 -0.00010 -0.00510 -0.00196
F13 -0.00338 0.01408 -0.01773
F14 0.00557 0.01218 0.00733
F15 0.00080 0.00230 0.00012
F16 -0.00026 0.00027 -0.00101
F17 -0.00004 0.00025 -0.00005
F18 0.00098 -0.00126 -0.00231
F19 0.00010 0.00009 -0.00016
F20 -0.00023 -0.00025 -0.00079
F21 -0.00004 -0.00418 -0.00045
F22 0.00030 -0.00346 0.00097
F23 0.00007 0.00010 -0.00071
F24 -0.00032 -0.00106 -0.00145
F25 -0.00035 0.00014 -0.00018
F26 -0.00003 0.00020 -0.00030
F27 -0.00054 -0.00071 0.00259
F28 -0.00031 -0.00136 -0.00049
F29 0.00072 -0.00157 -0.00228
F30 -0.02158 0.06818 0.02364
F31 0.00032 0.00025 0.00262
F32 -0.00140 -0.00367 -0.00106

Tl6 moved by -0.00119 -0.01495 0.00000; energy -312470.189456
K1 -0.00003 -0.00027 -0.00095
K2 0.00003 0.00016 -0.00041
K3 0.00065 -0.00830 0.00439
K4 0.00003 0.00008 -0.00036
K5 0.00012 0.00062 -0.00162
K6 -0.00490 -0.01100 0.00587
Rb1 0.00243 0.00546 -0.00615
Rb2 0.00035 -0.00184 -0.00041
Rb3 0.00015 0.00017 -0.00022
Rb4 0.00424 0.00005 0.00518
Rb5 0.00073 -0.00550 0.00046
Rb6 0.00008 -0.00032 0.00028
Tl1 -0.01528 -0.01110 -0.01067
Tl2 -0.00032 -0.00771 -0.00483
Tl3 0.00027 0.00226 0.00239
Tl4 -0.00265 0.00060 0.00573
Tl5 0.00011 -0.00110 -0.00138
Tl6 -0.00159 0.13416 0.01446
Hg1 0.00028 -0.00003 0.00059
Hg2 0.00040 0.00020 -0.00002
Hg3 -0.00556 0.00720 -0.00315
Hg4 0.00079 -0.00120 0.00041
Hg5 -0.00014 -0.00109 -0.00008
Hg6 0.00070 0.00083 0.00212
Hg7 -0.00095 -0.00214 -0.00388
Au1 0.00173 -0.00463 -0.01876
Au2 -0.00135 0.00134 0.00021
Au3 -0.00209 -0.00160 -0.00346
Au4 0.00106 -0.00065 -0.00083
Au5 0.00007 0.00133 0.00226
Au6 0.00048 0.00024 -0.00166
Au7 -0.00152 -0.00042 -0.00054
F1 -0.00338 -0.00963 0.00871
F2 -0.00001 0.00031 0.00067
F3 -0.00010 0.00025 -0.00034
F4 0.00103 -0.00136 0.00010
F5 -0.00047 0.00049 0.00071
F6 -0.00008 0.00002 0.00087
F7 0.00228 -0.01402 0.01343
F8 0.00005 -0.00090 0.00024
F9 0.00344 0.00252 -0.00562
F10 -0.00019 0.00050 0.00039
F11 -0.00061 0.00043 -0.00099
F12 -0.00011 0.00426 0.00168
F13 0.00454 -0.01621 0.01867
F14 -0.00471 -0.01296 -0.00747
F15 -0.00153 -0.00264 0.00022
F16 -0.00028 -0.00052 -0.00034
F17 -0.00028 -0.00005 -0.00046
F18 -0.00100 0.00138 0.00297
F19 0.00025 -0.00041 -0.00015
F20 0.00033 0.00002 0.00071
F21 0.00056 0.00440 -0.00048
F22 -0.00070 0.00432 -0.00077
F23 -0.00018 0.00031 0.00077
F24 0.00033 0.00109 0.00230
F25 0.00045 -0.00030 0.00013
F26 0.00005 -0.00005 -0.00049
F27 0.00080 -0.00029 -0.00263
F28 0.00013 0.00128 0.00135
F29 -0.00037 0.00083 0.00284
F30 0.02006 -0.06296 -0.02089
F31 -0.00047 0.00014 -0.00247
F32 0.00186 0.00404 0.00137

Tl6 moved by 0.00262 0.00472 0.01400; energy -312470.188521
K1 -0.00019 0.00019 0.00353
K2 -0.00028 0.00058 0.00346
K3 0.00031 0.00358 -0.00535
K4 -0.00020 -0.00026 0.00170
K5 0.00035 0.00100 0.00431
K6 -0.00150 -0.00412 -0.00578
Rb1 -0.00874 0.00427 0.00831
Rb2 0.00056 -0.00028 0.00170
Rb3 0.00047 -0.00063 0.00270
Rb4 0.00688 -0.00813 -0.00006
Rb5 -0.00046 0.00227 -0.00372
Rb6 -0.00036 -0.00073 0.00280
Tl1 0.01085 0.01541 0.00237
Tl2 -0.00063 0.00475 0.00132
Tl3 0.00145 -0.00213 0.01500
Tl4 0.00158 -0.00254 -0.00632
Tl5 0.00057 -0.00076 0.00529
Tl6 -0.00903 -0.05630 -0.24972
Hg1 0.00004 0.00090 -0.00023
Hg2 0.00070 0.00093 0.00530
Hg3 0.00395 -0.00577 -0.01717
Hg4 -0.00109 0.00175 0.00104
Hg5 -0.00011 -0.00168 0.00381
Hg6 0.00194 -0.00352 0.00389
Hg7 0.00082 0.00367 -0.00390
Au1 -0.00286 0.00640 0.00274
Au2 0.00217 -0.00022 0.00183
Au3 0.01693 0.01087 0.02806
Au4 -0.00025 -0.00075 -0.00045
Au5 -0.02313 -0.00605 0.03054
Au6 0.00023 0.00068 0.00131
Au7 -0.00084 -0.00067 0.00032
F1 -0.00423 0.00083 0.01727
F2 -0.00059 0.00185 -0.00376
F3 -0.00078 0.00125 -0.00227
F4 -0.00039 0.00078 -0.00507
F5 0.00007 -0.00062 -0.00185
F6 0.00045 0.00127 -0.00459
F7 0.00823 -0.01418 0.12288
F8 -0.00020 -0.00030 -0.00068
F9 -0.00227 -0.00080 0.01030
F10 0.00063 0.00124 -0.00121
F11 0.00007 -0.00161 0.00151
F12 -0.00041 -0.00350 0.00088
F13 0.00021 0.00172 0.00618
F14 0.01261 0.01007 0.02282
F15 -0.00040 0.00077 -0.00470
F16 -0.00182 -0.00176 -0.00669
F17 0.00055 0.00110 -0.00200
F18 -0.00028 -0.00053 0.00543
F19 0.00123 -0.00150 -0.00311
F20 -0.00151 -0.00100 -0.00326
F21 0.00021 -0.00196 0.00045
F22 -0.00013 0.00071 0.00058
F23 0.00108 -0.00032 -0.00354
F24 0.00003 -0.00126 -0.00200
F25 -0.00050 -0.00001 -0.00074
F26 0.00044 0.00097 -0.00420
F27 -0.00079 0.00051 0.00164
F28 -0.00017 -0.00059 -0.00188
F29 0.00034 -0.00303 -0.00190
F30 -0.01280 0.04664 0.02464
F31 0.00019 0.00339 -0.00368
F32 0.00078 -0.00277 0.00391

Tl6 moved by -0.00262 -0.00472 -0.01400; energy -312470.188631
K1 0.00006 -0.00017 -0.00317
K2 0.00042 -0.00078 -0.00333
K3 0.00006 -0.00354 0.00567
K4 0.00037 0.00032 -0.00223
K5 -0.00009 -0.00084 -0.00385
K6 0.00121 0.00374 0.00562
Rb1 0.00791 -0.00393 -0.00825
Rb2 0.00002 0.00033 -0.00190
Rb3 -0.00018 0.00103 -0.00281
Rb4 -0.00638 0.00751 0.00024
Rb5 0.00041 -0.00220 0.00304
Rb6 0.00062 0.00080 -0.00285
Tl1 -0.01050 -0.01474 -0.00278
Tl2 -0.00001 -0.00440 -0.00322
Tl3 -0.00206 0.00255 -0.01488
Tl4 -0.00193 0.00316 0.00624
Tl5 -0.00014 -0.00047 -0.00571
Tl6 0.00740 0.05701 0.24445
Hg1 -0.00040 -0.00006 -0.00037
Hg2 -0.00006 -0.00114 -0.00475
Hg3 -0.00433 0.00496 0.01675
Hg4 0.00123 -0.00158 -0.00093
Hg5 0.00005 0.00054 -0.00294
Hg6 -0.00165 0.00381 -0.00334
Hg7 -0.00096 -0.00353 0.00362
Au1 0.00255 -0.00656 -0.00291
Au2 -0.00233 0.00112 -0.00125
Au3 -0.01802 -0.01150 -0.02992
Au4 0.00103 0.00020 0.00039
Au5 0.02441 0.00663 -0.03103
Au6 0.00000 -0.00056 -0.00148
Au7 0.00014 0.00062 -0.00028
F1 0.00460 -0.00033 -0.01730
F2 0.00031 -0.00113 0.00353
F3 0.00076 -0.00126 0.00257
F4 0.00052 -0.00065 0.00481
F5 -0.00034 0.00072 0.00226
F6 -0.00035 -0.00121 0.00410
F7 -0.00740 0.01247 -0.11406
F8 0.00028 0.00024 0.00092
F9 0.00237 0.00053 -0.00993
F10 -0.00101 -0.00062 0.00124
F11 -0.00028 0.00093 -0.00183
F12 0.00018 0.00267 -0.00112
F13 0.00009 -0.00187 -0.00548
F14 -0.01121 -0.01067 -0.02286
F15 -0.00035 -0.00111 0.00497
F16 0.00127 0.00150 0.00529
F17 -0.00089 -0.00090 0.00149
F18 0.00028 0.00067 -0.00478
F19 -0.00088 0.00117 0.00277
F20 0.00161 0.00077 0.00316
F21 0.00031 0.00216 -0.00135
F22 -0.00028 0.00016 -0.00037
F23 -0.00118 0.00073 0.00358
F24 -0.00002 0.00127 0.00285
F25 0.00060 -0.00016 0.00069
F26 -0.00042 -0.00082 0.00339
F27 0.00105 -0.00150 -0.00171
F28 -0.00001 0.00052 0.00275
F29 0.00001 0.00225 0.00247
F30 0.01215 -0.04497 -0.02409
F31 -0.00033 -0.00294 0.00382
F32 -0.00033 0.00313 -0.00363

Hg1 moved by 0.01500 0.00001 0.00000; energy -312470.190062
K1 0.00006 0.00014 0.00010
K2 0.00060 -0.00076 0.00183
K3 -0.00201 0.00117 0.00055
K4 0.00586 0.00222 0.00163
K5 0.00002 0.00030 -0.00009
K6 -0.00018 -0.00024 -0.00011
Rb1 -0.00033 0.00012 -0.00003
Rb2 0.00028 0.00012 -0.00012
Rb3 -0.00092 0.00026 0.00032
Rb4 0.00023 -0.00037 0.00004
Rb5 0.00077 0.00012 -0.00082
Rb6 0.00025 0.00002 0.00013
Tl1 0.00019 0.00023 0.00007
Tl2 -0.00036 0.00038 -0.00113
Tl3 -0.00095 -0.00099 -0.00008
Tl4 0.01188 -0.00602 0.00549
Tl5 -0.00111 0.00060 -0.00074
Tl6 -0.00038 -0.00023 0.00029
Hg1 -0.05166 -0.03863 0.01289
Hg2 0.00619 0.00675 -0.02273
Hg3 -0.00027 -0.00062 -0.00011
Hg4 0.01714 -0.00339 -0.00431
Hg5 0.00040 0.00016 0.00002
Hg6 -0.00449 0.00168 -0.00489
Hg7 -0.00549 -0.00665 -0.00241
Au1 0.00061 -0.00079 0.00012
Au2 -0.00031 -0.00054 0.00014
Au3 -0.00064 0.00022 0.00027
Au4 0.00130 -0.00009 -0.00003
Au5 0.00005 0.00001 -0.00007
Au6 0.00147 0.00082 0.00027
Au7 0.00060 0.01784 -0.00036
F1 0.00016 0.00034 0.00000
F2 -0.00023 -0.00019 0.00005
F3 0.00000 0.00019 0.00005
F4 0.00030 0.00008 -0.00026
F5 0.00241 0.00519 0.00657
F6 0.00011 -0.00033 0.00010
F7 0.00017 0.00033 0.00013
F8 0.01321 0.01362 0.00949
F9 -0.00102 -0.00003 -0.00061
F10 -0.00033 -0.00126 0.00004
F11 0.00738 0.00747 -0.00450
F12 0.00000 -0.00054 -0.00001
F13 0.00000 0.00005 0.00013
F14 0.00028 -0.00019 0.00003
F15 -0.00052 -0.00014 0.00043
F16 0.00181 0.00093 0.00249
F17 0.00005 0.00219 0.00007
F18 0.00031 0.00077 0.00015
F19 -0.00062 0.00005 -0.00058
F20 -0.00001 -0.00031 -0.00026
F21 0.00021 0.00002 -0.00042
F22 -0.00016 0.00039 0.00020
F23 -0.00182 -0.00225 0.00120
F24 -0.00007 -0.00009 0.00054
F25 -0.00248 -0.00365 -0.00018
F26 0.00043 0.00036 -0.00186
F27 0.00013 0.00421 0.00000
F28 -0.00011 -0.00012 0.00045
F29 0.00025 -0.00046 0.00034
F30 -0.00005 -0.00010 0.00004
F31 -0.00007 0.00021 0.00002
F32 0.00146 -0.00051 0.00002

Hg1 moved by -0.01500 -0.00001 0.00000; energy -312470.190064
K1 -0.00019 -0.00012 0.00023
K2 -0.00047 0.00056 -0.00178
K3 0.00239 -0.00113 -0.00021
K4 -0.00567 -0.00225 -0.00225
K5 0.00024 -0.00015 0.00051
K6 -0.00010 -0.00014 0.00001
Rb1 -0.00037 0.00017 0.00001
Rb2 0.00029 -0.00008 -0.00009
Rb3 0.00119 0.00016 -0.00044
Rb4 0.00021 -0.00016 0.00017
Rb5 -0.00082 -0.00007 0.00019
Rb6 0.00001 0.00006 -0.00020
Tl1 0.00008 0.00025 -0.00042
Tl2 -0.00026 -0.00007 -0.00076
Tl3 0.00034 0.00143 0.00011
Tl4 -0.01225 0.00640 -0.00532
Tl5 0.00157 -0.00181 0.00027
Tl6 -0.00070 0.00071 -0.00044
Hg1 0.05205 0.03956 -0.01330
Hg2 -0.00570 -0.00681 0.02297
Hg3 -0.00006 -0.00020 -0.00036
Hg4 -0.01710 0.00394 0.00451
Hg5 -0.00044 -0.00127 0.00083
Hg6 0.00475 -0.00126 0.00542
Hg7 0.00543 0.00682 0.00215
Au1 -0.00097 0.00072 -0.00019
Au2 0.00015 0.00139 0.00043
Au3 0.00062 -0.00011 0.00024
Au4 -0.00047 -0.00042 0.00001
Au5 0.00024 0.00019 0.00079
Au6 -0.00125 -0.00066 -0.00044
Au7 -0.00155 -0.01789 0.00042
F1 0.00007 0.00018 0.00009
F2 -0.00004 0.00089 -0.00023
F3 -0.00002 -0.00021 0.00026
F4 -0.00016 0.00003 0.00005
F5 -0.00318 -0.00501 -0.00657
F6 -0.00001 0.00040 -0.00059
F7 0.00017 0.00021 -0.00016
F8 -0.01305 -0.01423 -0.00948
F9 0.00113 -0.00023 0.00088
F10 -0.00009 0.00188 0.00001
F11 -0.00816 -0.00806 0.00488
F12 -0.00021 -0.00027 -0.00025
F13 0.00039 -0.00039 0.00053
F14 0.00037 -0.00055 -0.00016
F15 -0.00023 -0.00022 -0.00010
F16 -0.00235 -0.00119 -0.00383
F17 -0.00034 -0.00196 -0.00058
F18 -0.00031 -0.00062 0.00045
F19 0.00100 -0.00041 0.00025
F20 0.00011 0.00007 0.00019
F21 0.00031 0.00021 -0.00049
F22 -0.00025 0.00048 0.00001
F23 0.00173 0.00268 -0.00116
F24 0.00008 0.00012 0.00033
F25 0.00307 0.00337 0.00011
F26 -0.00043 -0.00021 0.00108
F27 0.00031 -0.00521 -0.00006
F28 -0.00008 0.00005 0.00043
F29 0.00010 -0.00029 0.00024
F30 -0.00001 -0.00028 0.00044
F31 -0.00007 0.00022 0.00015
F32 -0.00102 0.00087 0.00022

Hg1 moved by 0.00119 0.01495 0.00000; energy -312470.188896
K1 0.00014 0.00066 0.00005
K2 0.00017 -0.00045 -0.00069
K3 0.00103 -0.00126 -0.00323
K4 0.00456 -0.00124 0.00324
K5 0.00006 0.00048 -0.00054
K6 -0.00013 -0.00024 0.00010
Rb1 -0.00032 0.00027 -0.00036
Rb2 0.00028 0.00018 -0.00010
Rb3 -0.00141 0.00144 0.00405
Rb4 0.00024 -0.00029 0.00005
Rb5 -0.00018 -0.00058 -0.00029
Rb6 0.00024 -0.00039 0.00028
Tl1 0.00015 0.00055 -0.00104
Tl2 -0.00031 0.00017 -0.00170
Tl3 -0.00083 -0.00213 -0.00060
Tl4 -0.01245 0.00199 -0.00380
Tl5 -0.00111 0.00289 -0.00097
Tl6 -0.00083 0.00068 0.00036
Hg1 -0.04321 -0.20440 0.02684
Hg2 0.01395 0.00405 -0.03203
Hg3 -0.00053 0.00002 -0.00053
Hg4 -0.00332 -0.00026 0.00228
Hg5 0.00020 0.00143 0.00013
Hg6 -0.00072 0.02535 -0.00539
Hg7 -0.00152 0.00512 0.00947
Au1 0.00015 0.00030 0.00044
Au2 -0.00154 0.00160 0.00109
Au3 0.00025 0.00209 -0.00002
Au4 -0.00045 0.00129 -0.00029
Au5 -0.00068 0.00084 -0.00100
Au6 0.00032 0.00053 0.00019
Au7 0.01567 0.08314 -0.00889
F1 0.00024 0.00024 0.00025
F2 0.00002 -0.00080 -0.00037
F3 -0.00002 0.00061 -0.00027
F4 0.00015 0.00039 0.00025
F5 -0.00037 0.00199 -0.00237
F6 -0.00022 -0.00168 0.00147
F7 0.00025 0.00019 0.00032
F8 0.02595 0.05645 0.02748
F9 0.00143 -0.00002 0.00200
F10 0.00010 -0.00400 -0.00063
F11 0.00152 0.00221 -0.00233
F12 -0.00021 -0.00032 0.00056
F13 0.00023 -0.00034 -0.00007
F14 0.00002 -0.00047 -0.00005
F15 -0.00061 -0.00019 0.00074
F16 0.00143 0.00087 0.00322
F17 0.00279 -0.00398 -0.00006
F18 0.00069 -0.00069 -0.00051
F19 -0.00279 0.00482 0.00179
F20 0.00039 -0.00093 0.00005
F21 0.00029 0.00027 -0.00023
F22 -0.00024 0.00057 0.00013
F23 -0.00065 -0.00166 0.00097
F24 -0.00014 -0.00016 0.00081
F25 0.00097 0.00340 -0.00093
F26 0.00016 0.00155 -0.00246
F27 0.00067 0.01845 -0.01812
F28 -0.00011 -0.00013 0.00048
F29 0.00021 -0.00053 0.00066
F30 0.00017 -0.00117 0.00047
F31 -0.00009 0.00030 0.00002
F32 -0.00008 0.00103 -0.00039

Hg1 moved by -0.00119 -0.01495 0.00000; energy -312470.188891
K1 -0.00027 -0.00065 0.00028
K2 -0.00003 0.00025 0.00079
K3 -0.00067 0.00133 0.00357
K4 -0.00443 0.00132 -0.00381
K5 0.00020 -0.00034 0.00097
K6 -0.00015 -0.00015 -0.00020
Rb1 -0.00038 0.00003 0.00034
Rb2 0.00030 -0.00013 -0.00012
Rb3 0.00171 -0.00104 -0.00424
Rb4 0.00021 -0.00025 0.00016
Rb5 0.00013 0.00063 -0.00037
Rb6 0.00003 0.00047 -0.00036
Tl1 0.00012 -0.00006 0.00069
Tl2 -0.00032 0.00013 -0.00020
Tl3 0.00021 0.00260 0.00064
Tl4 0.01214 -0.00136 0.00379
Tl5 0.00158 -0.00409 0.00048
Tl6 -0.00024 -0.00021 -0.00051
Hg1 0.04285 0.20560 -0.02534
Hg2 -0.01309 -0.00432 0.03203
Hg3 0.00022 -0.00084 0.00005
Hg4 0.00345 0.00036 -0.00218
Hg5 -0.00023 -0.00255 0.00072
Hg6 0.00104 -0.02546 0.00605
Hg7 0.00132 -0.00496 -0.00946
Au1 -0.00048 -0.00036 -0.00052
Au2 0.00138 -0.00072 -0.00052
Au3 -0.00028 -0.00198 0.00056
Au4 0.00124 -0.00179 0.00028
Au5 0.00099 -0.00063 0.00174
Au6 -0.00009 -0.00034 -0.00035
Au7 -0.01517 -0.07729 0.00819
F1 0.00000 0.00028 -0.00016
F2 -0.00029 0.00151 0.00018
F3 0.00000 -0.00063 0.00059
F4 -0.00001 -0.00028 -0.00047
F5 0.00016 -0.00192 0.00283
F6 0.00032 0.00175 -0.00194
F7 0.00009 0.00036 -0.00036
F8 -0.02803 -0.06137 -0.02977
F9 -0.00133 -0.00025 -0.00172
F10 -0.00051 0.00467 0.00067
F11 -0.00173 -0.00276 0.00199
F12 0.00001 -0.00049 -0.00082
F13 0.00015 0.00002 0.00074
F14 0.00063 -0.00029 -0.00009
F15 -0.00014 -0.00017 -0.00042
F16 -0.00199 -0.00114 -0.00460
F17 -0.00315 0.00421 -0.00046
F18 -0.00067 0.00086 0.00109
F19 0.00314 -0.00517 -0.00211
F20 -0.00028 0.00071 -0.00012
F21 0.00022 -0.00005 -0.00068
F22 -0.00017 0.00030 0.00008
F23 0.00057 0.00214 -0.00095
F24 0.00015 0.00019 0.00006
F25 -0.00095 -0.00356 0.00086
F26 -0.00014 -0.00142 0.00169
F27 0.00033 -0.02071 0.01958
F28 -0.00007 0.00007 0.00041
F29 0.00014 -0.00021 -0.00008
F30 -0.00023 0.00077 0.00001
F31 -0.00005 0.00013 0.00015
F32 0.00052 -0.00065 0.00064

Hg1 moved by 0.00262 0.00472 0.01400; energy -312470.189834
K1 -0.00009 -0.00016 0.00038
K2 0.00015 -0.00104 0.00163
K3 -0.00009 -0.00169 0.00578
K4 0.00552 0.00194 0.00157
K5 0.00026 -0.00039 0.00086
K6 -0.00006 0.00027 0.00074
Rb1 -0.00038 -0.00016 0.00066
Rb2 0.00030 0.00044 0.00053
Rb3 -0.00149 0.00296 0.00316
Rb4 0.00014 -0.00011 0.00075
Rb5 -0.00017 0.00059 0.00081
Rb6 0.00021 0.00043 0.00086
Tl1 0.00022 -0.00021 0.00080
Tl2 -0.00026 0.00034 0.00116
Tl3 -0.00076 -0.00043 0.00301
Tl4 0.00837 -0.00437 -0.00156
Tl5 -0.00077 -0.00170 -0.00195
Tl6 -0.00056 -0.00054 0.00045
Hg1 -0.00870 -0.04549 -0.07069
Hg2 -0.01109 -0.01319 0.02899
Hg3 -0.00049 0.00007 -0.00020
Hg4 0.00171 0.00086 -0.00935
Hg5 0.00073 0.00127 -0.00091
Hg6 -0.00441 0.00985 -0.01130
Hg7 0.00044 0.01280 0.00595
Au1 0.00123 0.00023 -0.00031
Au2 -0.00001 -0.00026 0.00036
Au3 0.00043 0.00101 -0.00008
Au4 -0.00014 0.00097 0.00012
Au5 -0.00093 0.00054 -0.00083
Au6 -0.00006 0.00083 0.00014
Au7 0.00299 0.01409 -0.01032
F1 0.00012 0.00015 -0.00013
F2 0.00008 -0.00139 0.00061
F3 0.00012 -0.00008 -0.00078
F4 -0.00015 0.00033 -0.00094
F5 0.00137 0.00421 0.00690
F6 -0.00023 -0.00119 0.00124
F7 0.00016 0.00043 -0.00049
F8 0.01777 0.02892 0.02089
F9 -0.00135 0.00105 -0.00007
F10 -0.00002 -0.00326 0.00036
F11 -0.00721 -0.00758 0.01365
F12 0.00000 -0.00032 -0.00146
F13 -0.00004 -0.00052 0.00087
F14 0.00014 -0.00007 0.00001
F15 -0.00014 0.00014 -0.00054
F16 -0.00006 -0.00022 -0.00037
F17 0.00136 -0.00196 0.00211
F18 0.00041 -0.00121 -0.00006
F19 -0.00301 0.00189 0.00137
F20 0.00079 0.00063 0.00042
F21 0.00035 0.00008 -0.00134
F22 -0.00017 0.00017 -0.00048
F23 0.00091 0.00546 -0.00173
F24 0.00016 0.00014 -0.00016
F25 -0.00157 -0.00087 0.00326
F26 0.00001 0.00036 -0.00335
F27 -0.00181 -0.00242 0.01088
F28 -0.00017 -0.00040 -0.00024
F29 0.00016 -0.00017 -0.00030
F30 -0.00022 0.00086 -0.00032
F31 -0.00021 -0.00025 -0.00089
F32 0.00023 -0.00262 -0.00015

Hg1 moved by -0.00262 -0.00472 -0.01400; energy -312470.189833
K1 -0.00004 0.00018 -0.00005
K2 -0.00001 0.00085 -0.00155
K3 0.00046 0.00169 -0.00537
K4 -0.00542 -0.00191 -0.00213
K5 0.00000 0.00053 -0.00045
K6 -0.00022 -0.00065 -0.00084
Rb1 -0.00032 0.00045 -0.00068
Rb2 0.00028 -0.00040 -0.00075
Rb3 0.00180 -0.00259 -0.00332
Rb4 0.00030 -0.00042 -0.00055
Rb5 0.00012 -0.00054 -0.00146
Rb6 0.00005 -0.00035 -0.00093
Tl1 0.00005 0.00069 -0.00116
Tl2 -0.00037 -0.00004 -0.00306
Tl3 0.00015 0.00089 -0.00301
Tl4 -0.00876 0.00499 0.00147
Tl5 0.00120 0.00045 0.00150
Tl6 -0.00053 0.00101 -0.00062
Hg1 0.00952 0.04850 0.07105
Hg2 0.01239 0.01376 -0.02942
Hg3 0.00018 -0.00089 -0.00028
Hg4 -0.00159 -0.00071 0.00946
Hg5 -0.00079 -0.00239 0.00177
Hg6 0.00474 -0.00958 0.01193
Hg7 -0.00060 -0.01243 -0.00602
Au1 -0.00157 -0.00029 0.00022
Au2 -0.00015 0.00113 0.00021
Au3 -0.00046 -0.00090 0.00061
Au4 0.00094 -0.00147 -0.00014
Au5 0.00122 -0.00032 0.00156
Au6 0.00027 -0.00069 -0.00029
Au7 -0.00370 -0.01429 0.01003
F1 0.00012 0.00036 0.00023
F2 -0.00036 0.00211 -0.00082
F3 -0.00014 0.00006 0.00110
F4 0.00030 -0.00022 0.00072
F5 -0.00183 -0.00403 -0.00656
F6 0.00033 0.00126 -0.00170
F7 0.00019 0.00011 0.00047
F8 -0.01866 -0.03151 -0.02122
F9 0.00145 -0.00131 0.00035
F10 -0.00038 0.00389 -0.00033
F11 0.00624 0.00691 -0.01332
F12 -0.00020 -0.00049 0.00119
F13 0.00043 0.00017 -0.00021
F14 0.00051 -0.00068 -0.00013
F15 -0.00061 -0.00051 0.00087
F16 -0.00051 -0.00005 -0.00102
F17 -0.00169 0.00215 -0.00264
F18 -0.00040 0.00135 0.00066
F19 0.00339 -0.00225 -0.00170
F20 -0.00069 -0.00086 -0.00050
F21 0.00017 0.00014 0.00044
F22 -0.00024 0.00070 0.00069
F23 -0.00101 -0.00505 0.00180
F24 -0.00014 -0.00012 0.00103
F25 0.00174 0.00071 -0.00328
F26 0.00001 -0.00022 0.00261
F27 0.00221 0.00100 -0.01078
F28 -0.00001 0.00033 0.00113
F29 0.00018 -0.00057 0.00089
F30 0.00016 -0.00124 0.00081
F31 0.00007 0.00069 0.00106
F32 0.00022 0.00296 0.00042

Hg2 moved by 0.01500 0.00001 0.00000; energy -312470.189949
K1 0.00100 0.00093 -0.00036
K2 0.01748 0.00105 -0.00338
K3 0.00024 0.00015 -0.00025
K4 0.00479 -0.00300 0.00202
K5 -0.00209 -0.00204 0.00054
K6 -0.00009 -0.00019 -0.00017
Rb1 -0.00033 0.00001 0.00001
Rb2 0.00024 0.00005 -0.00036
Rb3 -0.00225 -0.00054 0.00022
Rb4 0.00008 -0.00003 0.00024
Rb5 -0.00004 0.00000 -0.00046
Rb6 0.00169 -0.00144 -0.00215
Tl1 0.00016 0.00021 -0.00015
Tl2 -0.00016 -0.00017 -0.00168
Tl3 0.00137 0.00991 0.00848
Tl4 -0.00068 0.00033 0.00083
Tl5 -0.00495 0.00104 0.00266
Tl6 -0.00044 0.00015 0.00033
Hg1 0.00585 0.01346 -0.01822
Hg2 -0.06760 0.02901 0.05622
Hg3 -0.00028 -0.00063 -0.00026
Hg4 0.00103 0.00084 0.00203
Hg5 0.00045 -0.00114 0.00129
Hg6 0.00015 0.00068 0.00099
Hg7 0.00024 -0.00073 -0.00146
Au1 0.00059 0.00065 0.00022
Au2 -0.00032 0.00058 0.00021
Au3 -0.00008 0.00023 0.00015
Au4 0.00146 -0.00074 -0.00019
Au5 -0.00007 -0.00014 0.00014
Au6 0.00047 0.00097 -0.00022
Au7 0.00277 -0.01710 -0.01782
F1 0.00031 0.00033 -0.00011
F2 -0.00049 0.00159 -0.00085
F3 0.00195 -0.00154 0.00101
F4 -0.00387 0.00035 -0.00008
F5 -0.00194 -0.00054 -0.00101
F6 0.00080 -0.00020 -0.00094
F7 0.00007 0.00029 -0.00058
F8 -0.00025 0.00033 -0.00022
F9 0.00013 -0.00018 0.00028
F10 -0.00003 0.00103 -0.00019
F11 -0.00202 0.00031 0.00085
F12 -0.00008 -0.00037 0.00005
F13 -0.00006 0.00009 0.00094
F14 0.00020 -0.00047 -0.00030
F15 0.00181 0.00015 -0.00198
F16 0.00401 -0.00458 0.00367
F17 0.00026 0.00075 -0.00140
F18 0.00001 0.00013 0.00035
F19 0.02888 -0.02786 -0.02563
F20 -0.00031 0.00192 0.00027
F21 0.00018 0.00014 -0.00028
F22 -0.00012 0.00038 0.00032
F23 0.01064 0.00318 -0.00700
F24 0.00016 0.00001 0.00087
F25 0.00136 -0.00106 -0.00079
F26 -0.00338 -0.00323 0.00026
F27 0.00149 -0.00335 0.00112
F28 -0.00023 0.00037 0.00102
F29 -0.00009 -0.00001 0.00026
F30 -0.00001 -0.00052 0.00012
F31 -0.00037 -0.00013 0.00020
F32 0.00029 0.00044 0.00028

Hg2 moved by -0.01500 -0.00001 0.00000; energy -312470.189947
K1 -0.00114 -0.00090 0.00069
K2 -0.01728 -0.00122 0.00332
K3 0.00013 -0.00010 0.00060
K4 -0.00463 0.00300 -0.00257
K5 0.00237 0.00219 -0.00011
K6 -0.00019 -0.00020 0.00007
Rb1 -0.00037 0.00029 -0.00004
Rb2 0.00034 0.00000 0.00014
Rb3 0.00256 0.00097 -0.00035
Rb4 0.00036 -0.00051 -0.00004
Rb5 -0.00001 0.00005 -0.00019
Rb6 -0.00144 0.00152 0.00209
Tl1 0.00011 0.00028 -0.00021
Tl2 -0.00047 0.00047 -0.00023
Tl3 -0.00197 -0.00953 -0.00853
Tl4 0.00032 0.00028 -0.00086
Tl5 0.00544 -0.00235 -0.00315
Tl6 -0.00064 0.00032 -0.00050
Hg1 -0.00604 -0.01274 0.01801
Hg2 0.06676 -0.02775 -0.05398
Hg3 -0.00004 -0.00019 -0.00021
Hg4 -0.00093 -0.00065 -0.00186
Hg5 -0.00052 0.00003 -0.00044
Hg6 0.00016 -0.00042 -0.00041
Hg7 -0.00036 0.00088 0.00124
Au1 -0.00093 -0.00071 -0.00030
Au2 0.00016 0.00029 0.00037
Au3 0.00006 -0.00011 0.00038
Au4 -0.00065 0.00022 0.00017
Au5 0.00036 0.00035 0.00059
Au6 -0.00027 -0.00085 0.00007
Au7 -0.00306 0.01697 0.01778
F1 -0.00007 0.00019 0.00021
F2 0.00022 -0.00089 0.00065
F3 -0.00198 0.00153 -0.00070
F4 0.00402 -0.00023 -0.00011
F5 0.00163 0.00061 0.00131
F6 -0.00071 0.00026 0.00049
F7 0.00027 0.00025 0.00056
F8 0.00032 -0.00038 0.00045
F9 -0.00002 -0.00009 -0.00001
F10 -0.00037 -0.00040 0.00024
F11 0.00177 -0.00096 -0.00116
F12 -0.00012 -0.00044 -0.00031
F13 0.00045 -0.00043 -0.00027
F14 0.00045 -0.00028 0.00017
F15 -0.00257 -0.00051 0.00232
F16 -0.00465 0.00436 -0.00542
F17 -0.00059 -0.00056 0.00089
F18 -0.00002 0.00003 0.00027
F19 -0.02768 0.02582 0.02414
F20 0.00039 -0.00220 -0.00036
F21 0.00033 0.00008 -0.00062
F22 -0.00029 0.00049 -0.00011
F23 -0.01060 -0.00223 0.00679
F24 -0.00015 0.00001 0.00000
F25 -0.00123 0.00089 0.00075
F26 0.00340 0.00342 -0.00101
F27 -0.00122 0.00235 -0.00120
F28 0.00005 -0.00044 -0.00013
F29 0.00043 -0.00073 0.00033
F30 -0.00005 0.00014 0.00037
F31 0.00023 0.00058 -0.00002
F32 0.00014 -0.00007 -0.00004

Hg2 moved by 0.00119 0.01495 0.00000; energy -312470.189650
K1 0.00128 0.00271 -0.00099
K2 0.00149 -0.00724 -0.00087
K3 0.00014 0.00023 -0.00014
K4 -0.00386 0.00332 -0.00375
K5 -0.00177 0.00009 -0.00382
K6 -0.00011 -0.00020 0.00060
Rb1 -0.00034 -0.00042 0.00032
Rb2 0.00024 0.00147 0.00003
Rb3 0.00196 0.00779 -0.00043
Rb4 0.00025 -0.00046 0.00116
Rb5 0.00003 -0.00002 -0.00026
Rb6 -0.00122 0.00283 0.00269
Tl1 0.00020 0.00035 -0.00026
Tl2 -0.00001 0.00162 -0.00129
Tl3 0.00145 -0.00334 0.00618
Tl4 -0.00048 0.00153 -0.00140
Tl5 -0.00601 0.02131 0.00445
Tl6 -0.00079 -0.00006 0.00120
Hg1 0.00698 0.00521 -0.01850
Hg2 0.02217 -0.10917 -0.04375
Hg3 -0.00019 -0.00052 0.00015
Hg4 0.00109 -0.00266 -0.00058
Hg5 -0.00019 0.00157 -0.00056
Hg6 0.00136 0.00220 -0.00111
Hg7 0.00004 -0.00047 -0.00007
Au1 -0.00038 0.00031 -0.00015
Au2 -0.00044 0.00074 0.00047
Au3 0.00010 -0.00018 -0.00013
Au4 0.00086 -0.00027 -0.00014
Au5 -0.00014 0.00034 0.00003
Au6 0.00221 0.00259 0.00105
Au7 -0.01085 0.01926 0.03602
F1 0.00041 0.00049 -0.00052
F2 0.00043 -0.00291 0.00100
F3 -0.00100 -0.00054 -0.00204
F4 0.00033 0.00157 -0.00085
F5 0.00144 0.00246 0.00198
F6 0.00036 -0.00328 -0.00016
F7 0.00006 0.00065 -0.00133
F8 0.00221 0.00224 0.00328
F9 -0.00001 -0.00024 0.00053
F10 0.00030 -0.00195 0.00058
F11 -0.00259 0.00111 0.00228
F12 -0.00011 -0.00054 0.00003
F13 0.00008 0.00033 0.00028
F14 -0.00014 -0.00041 -0.00054
F15 -0.00026 0.00122 -0.00056
F16 0.00106 0.00540 0.00265
F17 -0.00054 -0.00209 0.00179
F18 0.00009 0.00003 -0.00019
F19 -0.02725 0.04147 0.03246
F20 0.00066 -0.00148 -0.00036
F21 0.00025 -0.00015 -0.00056
F22 -0.00011 -0.00019 -0.00021
F23 0.00992 0.01059 -0.01404
F24 -0.00035 -0.00075 0.00152
F25 -0.00099 0.00101 0.00086
F26 -0.00023 0.00019 -0.00353
F27 0.00060 -0.00173 -0.00010
F28 -0.00031 -0.00165 0.00033
F29 0.00044 -0.00058 0.00082
F30 0.00011 -0.00080 -0.00012
F31 -0.00008 -0.00034 -0.00145
F32 0.00015 0.00050 -0.00002

Hg2 moved by -0.00119 -0.01495 0.00000; energy -312470.189656
K1 -0.00139 -0.00267 0.00130
K2 -0.00131 0.00698 0.00097
K3 0.00023 -0.00019 0.00050
K4 0.00407 -0.00326 0.00320
K5 0.00200 0.00002 0.00421
K6 -0.00017 -0.00018 -0.00070
Rb1 -0.00035 0.00071 -0.00034
Rb2 0.00034 -0.00141 -0.00026
Rb3 -0.00169 -0.00745 0.00028
Rb4 0.00020 -0.00007 -0.00095
Rb5 -0.00008 0.00007 -0.00039
Rb6 0.00149 -0.00275 -0.00277
Tl1 0.00006 0.00013 -0.00010
Tl2 -0.00062 -0.00132 -0.00062
Tl3 -0.00205 0.00390 -0.00608
Tl4 0.00012 -0.00092 0.00136
Tl5 0.00630 -0.02207 -0.00490
Tl6 -0.00029 0.00053 -0.00136
Hg1 -0.00748 -0.00418 0.01814
Hg2 -0.02382 0.10822 0.04492
Hg3 -0.00012 -0.00030 -0.00061
Hg4 -0.00093 0.00280 0.00066
Hg5 0.00012 -0.00269 0.00142
Hg6 -0.00106 -0.00193 0.00170
Hg7 -0.00016 0.00063 -0.00014
Au1 0.00004 -0.00038 0.00006
Au2 0.00028 0.00013 0.00011
Au3 -0.00012 0.00030 0.00067
Au4 -0.00005 -0.00024 0.00013
Au5 0.00044 -0.00012 0.00070
Au6 -0.00198 -0.00245 -0.00119
Au7 0.00967 -0.01856 -0.03417
F1 -0.00018 0.00003 0.00061
F2 -0.00070 0.00362 -0.00120
F3 0.00100 0.00051 0.00237
F4 -0.00022 -0.00145 0.00062
F5 -0.00177 -0.00234 -0.00153
F6 -0.00026 0.00334 -0.00029
F7 0.00028 -0.00010 0.00130
F8 -0.00216 -0.00239 -0.00306
F9 0.00011 -0.00003 -0.00027
F10 -0.00069 0.00255 -0.00055
F11 0.00238 -0.00176 -0.00260
F12 -0.00010 -0.00027 -0.00029
F13 0.00031 -0.00067 0.00037
F14 0.00079 -0.00034 0.00040
F15 -0.00047 -0.00158 0.00087
F16 -0.00150 -0.00563 -0.00386
F17 0.00021 0.00229 -0.00231
F18 -0.00010 0.00013 0.00081
F19 0.02968 -0.04343 -0.03464
F20 -0.00055 0.00126 0.00028
F21 0.00026 0.00037 -0.00035
F22 -0.00030 0.00105 0.00043
F23 -0.00916 -0.00909 0.01303
F24 0.00037 0.00078 -0.00063
F25 0.00112 -0.00117 -0.00090
F26 0.00025 -0.00008 0.00278
F27 -0.00033 0.00072 0.00004
F28 0.00012 0.00158 0.00057
F29 -0.00009 -0.00016 -0.00023
F30 -0.00018 0.00042 0.00060
F31 -0.00006 0.00077 0.00161
F32 0.00028 -0.00013 0.00026

Hg2 moved by 0.00262 0.00472 0.01400; energy -312470.189023
K1 -0.00001 -0.00086 -0.00112
K2 0.00099 -0.00402 -0.00509
K3 0.00006 -0.00021 0.00193
K4 -0.00110 0.00096 -0.00563
K5 -0.00017 -0.00646 0.00353
K6 -0.00001 -0.00026 0.00238
Rb1 -0.00072 -0.00051 0.00325
Rb2 0.00027 0.00125 0.00057
Rb3 0.00075 0.00576 -0.00385
Rb4 0.00008 0.00006 0.00357
Rb5 0.00011 -0.00023 0.00130
Rb6 -0.00056 0.00358 0.00147
Tl1 0.00039 0.00057 0.00270
Tl2 -0.00021 0.00005 0.00247
Tl3 0.00571 0.01333 0.01946
Tl4 0.00050 -0.00079 0.00154
Tl5 -0.00119 0.00290 -0.01060
Tl6 -0.00032 0.00037 0.00526
Hg1 -0.01867 -0.02482 0.03447
Hg2 0.04983 -0.07598 -0.18818
Hg3 -0.00041 -0.00007 0.00220
Hg4 0.00249 0.00082 0.00109
Hg5 0.00014 0.00154 -0.00285
Hg6 0.00068 0.00004 -0.00121
Hg7 -0.00044 0.00106 0.00293
Au1 0.00023 0.00003 0.00134
Au2 -0.00018 0.00066 0.00015
Au3 -0.00013 -0.00008 0.00019
Au4 0.00113 -0.00022 0.00003
Au5 0.00029 -0.00004 0.00030
Au6 0.00124 0.00141 -0.00014
Au7 -0.01677 0.04630 0.05692
F1 0.00052 0.00049 -0.00269
F2 0.00064 -0.00263 0.00360
F3 0.00054 -0.00351 -0.00173
F4 -0.00243 0.00047 -0.00319
F5 0.00211 0.00106 0.00483
F6 -0.00037 -0.00117 0.00342
F7 -0.00028 0.00072 -0.00483
F8 0.00122 0.00299 0.00310
F9 0.00009 -0.00001 -0.00225
F10 -0.00031 -0.00146 0.00186
F11 0.00156 -0.00103 -0.00295
F12 -0.00043 -0.00049 -0.00188
F13 -0.00008 0.00049 -0.00149
F14 -0.00016 -0.00137 -0.00249
F15 0.00153 0.00079 -0.00579
F16 0.01445 -0.00340 0.03086
F17 -0.00085 -0.00065 0.00198
F18 0.00044 0.00021 -0.00178
F19 -0.03452 0.04660 0.04488
F20 0.00226 0.00302 0.00476
F21 0.00068 0.00018 -0.00189
F22 -0.00011 0.00006 -0.00125
F23 -0.00481 -0.00234 0.01412
F24 0.00059 0.00071 -0.00051
F25 -0.00077 0.00070 -0.00042
F26 -0.00285 -0.00490 0.00112
F27 -0.00130 0.00185 -0.00166
F28 -0.00025 -0.00105 -0.00015
F29 -0.00009 0.00057 -0.00142
F30 -0.00015 -0.00195 -0.00209
F31 -0.00056 -0.00158 -0.00300
F32 -0.00032 0.00056 -0.00142

Hg2 moved by -0.00262 -0.00472 -0.01400; energy -312470.189020
K1 -0.00012 0.00088 0.00146
K2 -0.00093 0.00383 0.00525
K3 0.00031 0.00026 -0.00159
K4 0.00126 -0.00090 0.00509
K5 0.00044 0.00668 -0.00313
K6 -0.00027 -0.00013 -0.00250
Rb1 0.00002 0.00081 -0.00329
Rb2 0.00030 -0.00121 -0.00079
Rb3 -0.00046 -0.00537 0.00374
Rb4 0.00037 -0.00060 -0.00338
Rb5 -0.00016 0.00028 -0.00196
Rb6 0.00083 -0.00352 -0.00154
Tl1 -0.00012 -0.00009 -0.00308
Tl2 -0.00042 0.00025 -0.00439
Tl3 -0.00644 -0.01302 -0.01967
Tl4 -0.00087 0.00140 -0.00158
Tl5 0.00163 -0.00418 0.01005
Tl6 -0.00076 0.00011 -0.00545
Hg1 0.01761 0.02488 -0.03400
Hg2 -0.04740 0.07535 0.18778
Hg3 0.00009 -0.00076 -0.00267
Hg4 -0.00229 -0.00065 -0.00094
Hg5 -0.00021 -0.00267 0.00371
Hg6 -0.00037 0.00022 0.00180
Hg7 0.00030 -0.00090 -0.00311
Au1 -0.00056 -0.00009 -0.00141
Au2 0.00002 0.00021 0.00042
Au3 0.00011 0.00019 0.00034
Au4 -0.00032 -0.00028 -0.00004
Au5 0.00000 0.00025 0.00043
Au6 -0.00102 -0.00126 0.00000
Au7 0.01484 -0.04342 -0.05337
F1 -0.00029 0.00003 0.00279
F2 -0.00091 0.00335 -0.00382
F3 -0.00056 0.00351 0.00207
F4 0.00257 -0.00035 0.00298
F5 -0.00238 -0.00096 -0.00442
F6 0.00047 0.00124 -0.00387
F7 0.00063 -0.00018 0.00484
F8 -0.00114 -0.00304 -0.00286
F9 0.00001 -0.00026 0.00253
F10 -0.00007 0.00207 -0.00183
F11 -0.00182 0.00039 0.00266
F12 0.00023 -0.00032 0.00163
F13 0.00047 -0.00084 0.00217
F14 0.00082 0.00062 0.00238
F15 -0.00227 -0.00114 0.00617
F16 -0.01694 0.00348 -0.03522
F17 0.00052 0.00085 -0.00249
F18 -0.00046 -0.00005 0.00242
F19 0.03702 -0.04907 -0.04592
F20 -0.00216 -0.00327 -0.00486
F21 -0.00017 0.00004 0.00100
F22 -0.00030 0.00081 0.00147
F23 0.00474 0.00289 -0.01394
F24 -0.00058 -0.00069 0.00138
F25 0.00091 -0.00087 0.00036
F26 0.00291 0.00509 -0.00191
F27 0.00158 -0.00290 0.00160
F28 0.00007 0.00099 0.00104
F29 0.00044 -0.00132 0.00202
F30 0.00009 0.00158 0.00259
F31 0.00043 0.00202 0.00318
F32 0.00076 -0.00018 0.00166

Hg3 moved by 0.01500 0.00001 0.00000; energy -312470.189673
K1 -0.00008 0.00004 0.00023
K2 0.00006 -0.00005 0.00011
K3 0.00035 -0.00014 0.00025
K4 0.00004 -0.00019 -0.00018
K5 0.00010 0.00018 0.00006
K6 0.00194 -0.00323 0.00134
Rb1 -0.00053 0.00193 0.00155
Rb2 0.00033 -0.00019 -0.00013
Rb3 0.00019 0.00011 0.00017
Rb4 -0.00216 0.00128 -0.00337
Rb5 -0.00024 0.00019 -0.00029
Rb6 0.00007 -0.00009 0.00020
Tl1 0.00151 -0.00291 -0.00169
Tl2 -0.00013 -0.00027 -0.00094
Tl3 0.00021 0.00034 0.00034
Tl4 -0.00066 -0.00200 0.00050
Tl5 0.00058 -0.00052 -0.00051
Tl6 0.03273 0.00307 -0.00269
Hg1 -0.00028 0.00004 -0.00052
Hg2 0.00020 -0.00014 0.00002
Hg3 -0.10332 0.03609 -0.02439
Hg4 0.00037 0.00050 -0.00026
Hg5 -0.00055 -0.00035 0.00045
Hg6 0.00001 -0.00089 -0.00041
Hg7 0.00175 -0.00697 -0.00319
Au1 0.00188 0.00441 0.00441
Au2 -0.00513 0.00449 -0.00127
Au3 0.01950 0.00098 -0.00926
Au4 -0.00292 -0.00030 -0.00144
Au5 0.02722 -0.01379 0.01875
Au6 -0.00079 0.00109 0.00197
Au7 0.00072 -0.00041 -0.00047
F1 0.02357 -0.00303 0.04636
F2 -0.00009 0.00036 -0.00028
F3 -0.00006 0.00005 0.00014
F4 -0.00019 0.00010 -0.00043
F5 -0.00023 0.00010 0.00029
F6 0.00004 0.00005 -0.00025
F7 -0.00353 -0.00042 0.00024
F8 0.00017 0.00084 -0.00002
F9 0.00012 0.00040 -0.00086
F10 -0.00046 -0.00011 -0.00047
F11 -0.00031 -0.00010 -0.00008
F12 0.00019 -0.00038 -0.00013
F13 -0.00230 -0.00092 -0.00263
F14 0.01054 -0.01534 -0.02433
F15 -0.00033 -0.00033 0.00040
F16 -0.00033 -0.00019 -0.00073
F17 0.00081 0.00068 -0.00094
F18 0.00201 -0.00515 0.00417
F19 0.00017 -0.00004 -0.00014
F20 0.00008 -0.00013 0.00006
F21 -0.00018 0.00102 -0.00051
F22 0.00004 0.00079 -0.00008
F23 -0.00006 -0.00002 -0.00006
F24 0.00022 -0.00005 0.00051
F25 0.00024 0.00031 0.00024
F26 -0.00001 0.00015 -0.00058
F27 0.00018 -0.00041 -0.00007
F28 -0.00009 0.00010 0.00044
F29 -0.00045 -0.00052 0.00057
F30 -0.00172 -0.00076 0.00024
F31 -0.00045 0.00019 -0.00034
F32 -0.00055 0.00054 -0.00009

Hg3 moved by -0.01500 -0.00001 0.00000; energy -312470.189684
K1 -0.00005 -0.00001 0.00011
K2 0.00008 -0.00016 -0.00001
K3 0.00002 0.00019 0.00010
K4 0.00013 0.00024 -0.00037
K5 0.00016 -0.00003 0.00035
K6 -0.00224 0.00282 -0.00143
Rb1 -0.00017 -0.00163 -0.00157
Rb2 0.00025 0.00024 -0.00009
Rb3 0.00010 0.00030 -0.00030
Rb4 0.00265 -0.00182 0.00357
Rb5 0.00021 -0.00014 -0.00036
Rb6 0.00020 0.00017 -0.00026
Tl1 -0.00123 0.00341 0.00134
Tl2 -0.00050 0.00057 -0.00096
Tl3 -0.00083 0.00010 -0.00031
Tl4 0.00031 0.00261 -0.00054
Tl5 -0.00016 -0.00071 0.00005
Tl6 -0.03388 -0.00243 0.00274
Hg1 -0.00008 0.00079 -0.00009
Hg2 0.00044 -0.00008 0.00049
Hg3 0.10299 -0.03861 0.02303
Hg4 -0.00022 -0.00033 0.00034
Hg5 0.00048 -0.00079 0.00039
Hg6 0.00032 0.00114 0.00100
Hg7 -0.00194 0.00709 0.00301
Au1 -0.00227 -0.00459 -0.00459
Au2 0.00484 -0.00373 0.00193
Au3 -0.01832 -0.00094 0.00875
Au4 0.00368 -0.00012 0.00158
Au5 -0.02843 0.01506 -0.01959
Au6 0.00100 -0.00094 -0.00211
Au7 -0.00139 0.00039 0.00050
F1 -0.02249 0.00352 -0.04405
F2 -0.00018 0.00035 0.00007
F3 0.00004 -0.00007 0.00017
F4 0.00033 0.00001 0.00021
F5 -0.00003 -0.00001 0.00014
F6 0.00006 0.00001 -0.00020
F7 0.00389 0.00096 -0.00026
F8 -0.00010 -0.00092 0.00028
F9 -0.00002 -0.00067 0.00113
F10 0.00007 0.00073 0.00052
F11 0.00010 -0.00055 -0.00025
F12 -0.00039 -0.00043 -0.00013
F13 0.00261 0.00054 0.00339
F14 -0.01008 0.01530 0.02507
F15 -0.00042 -0.00003 -0.00007
F16 -0.00020 -0.00007 -0.00061
F17 -0.00111 -0.00047 0.00042
F18 -0.00208 0.00543 -0.00364
F19 0.00017 -0.00027 -0.00017
F20 0.00003 -0.00011 -0.00014
F21 0.00070 -0.00080 -0.00039
F22 -0.00045 0.00008 0.00029
F23 -0.00005 0.00042 0.00013
F24 -0.00020 0.00007 0.00036
F25 -0.00013 -0.00048 -0.00028
F26 0.00003 -0.00001 -0.00021
F27 0.00010 -0.00058 0.00000
F28 -0.00009 -0.00017 0.00045
F29 0.00080 -0.00023 0.00001
F30 0.00165 0.00037 0.00023
F31 0.00031 0.00024 0.00051
F32 0.00100 -0.00017 0.00034

Hg3 moved by 0.00119 0.01495 0.00000; energy -312470.189979
K1 -0.00010 0.00019 0.00017
K2 0.00006 -0.00019 0.00013
K3 0.00003 0.00212 -0.00010
K4 0.00007 0.00008 -0.00033
K5 0.00015 0.00012 0.00063
K6 -0.00302 -0.00037 -0.00355
Rb1 0.00049 0.00045 0.00207
Rb2 0.00037 0.00047 -0.00037
Rb3 0.00016 0.00025 -0.00016
Rb4 0.00226 -0.00416 -0.00507
Rb5 0.00220 0.00402 -0.00087
Rb6 0.00008 -0.00012 -0.00023
Tl1 -0.00144 0.00563 0.00236
Tl2 -0.00078 0.00314 -0.00169
Tl3 -0.00020 -0.00099 0.00020
Tl4 -0.00002 0.00399 -0.00188
Tl5 0.00046 -0.00053 -0.00025
Tl6 -0.00498 -0.00657 -0.00235
Hg1 -0.00040 0.00082 0.00008
Hg2 0.00009 -0.00020 0.00067
Hg3 0.02916 -0.06743 0.01695
Hg4 0.00046 0.00058 0.00080
Hg5 -0.00057 0.00028 -0.00015
Hg6 0.00059 0.00120 -0.00143
Hg7 -0.01227 0.01074 0.01592
Au1 0.00230 0.00079 0.00570
Au2 0.00572 0.01467 -0.01857
Au3 -0.00088 -0.00324 -0.00059
Au4 0.00192 -0.00180 0.00312
Au5 -0.01481 0.00300 -0.00922
Au6 -0.00050 0.00020 0.00089
Au7 -0.00028 0.00005 0.00180
F1 -0.00200 0.00473 -0.00117
F2 -0.00018 0.00043 -0.00060
F3 -0.00013 0.00019 0.00042
F4 -0.00018 0.00050 -0.00049
F5 -0.00036 0.00037 0.00057
F6 0.00005 -0.00004 -0.00031
F7 0.00092 0.00199 -0.00087
F8 -0.00002 -0.00044 0.00013
F9 -0.00005 -0.00214 0.00107
F10 -0.00037 0.00025 0.00008
F11 -0.00045 -0.00132 -0.00201
F12 -0.00045 -0.00204 -0.00011
F13 -0.00307 0.00275 -0.00387
F14 -0.00629 0.01321 0.02071
F15 -0.00011 0.00073 -0.00031
F16 -0.00037 -0.00010 -0.00104
F17 -0.00011 -0.00008 0.00032
F18 0.00359 0.01852 -0.01954
F19 0.00022 -0.00010 -0.00021
F20 -0.00007 -0.00011 0.00006
F21 0.00048 -0.00163 0.00012
F22 0.00004 -0.00113 0.00179
F23 0.00005 0.00023 -0.00013
F24 -0.00028 -0.00061 0.00029
F25 -0.00001 0.00099 -0.00050
F26 0.00001 0.00018 -0.00038
F27 0.00033 -0.00100 0.00018
F28 -0.00002 -0.00033 0.00064
F29 0.00073 -0.00108 -0.00018
F30 -0.00044 0.00023 0.00080
F31 0.00008 0.00089 0.00081
F32 0.00213 -0.00115 -0.00096

Hg3 moved by -0.00119 -0.01495 0.00000; energy -312470.189943
K1 -0.00003 -0.00016 0.00016
K2 0.00008 -0.00002 -0.00003
K3 0.00035 -0.00209 0.00045
K4 0.00010 -0.00003 -0.00021
K5 0.00010 0.00002 -0.00021
K6 0.00277 0.00002 0.00349
Rb1 -0.00118 -0.00018 -0.00211
Rb2 0.00021 -0.00042 0.00016
Rb3 0.00012 0.00016 0.00003
Rb4 -0.00181 0.00370 0.00530
Rb5 -0.00229 -0.00403 0.00023
Rb6 0.00019 0.00020 0.00017
Tl1 0.00170 -0.00515 -0.00271
Tl2 0.00016 -0.00286 -0.00018
Tl3 -0.00043 0.00144 -0.00018
Tl4 -0.00033 -0.00334 0.00179
Tl5 -0.00003 -0.00069 -0.00021
Tl6 0.00380 0.00698 0.00221
Hg1 0.00004 -0.00001 -0.00069
Hg2 0.00055 -0.00001 -0.00017
Hg3 -0.02899 0.06837 -0.01751
Hg4 -0.00035 -0.00043 -0.00071
Hg5 0.00052 -0.00138 0.00102
Hg6 -0.00029 -0.00094 0.00200
Hg7 0.01244 -0.01080 -0.01647
Au1 -0.00270 -0.00085 -0.00589
Au2 -0.00569 -0.01341 0.01828
Au3 0.00076 0.00338 0.00119
Au4 -0.00111 0.00131 -0.00329
Au5 0.01494 -0.00284 0.00984
Au6 0.00071 -0.00006 -0.00103
Au7 -0.00038 -0.00007 -0.00179
F1 0.00205 -0.00415 0.00090
F2 -0.00009 0.00027 0.00039
F3 0.00011 -0.00021 -0.00010
F4 0.00033 -0.00038 0.00028
F5 0.00010 -0.00027 -0.00014
F6 0.00005 0.00011 -0.00015
F7 -0.00054 -0.00145 0.00086
F8 0.00010 0.00041 0.00011
F9 0.00015 0.00188 -0.00075
F10 -0.00003 0.00037 -0.00005
F11 0.00025 0.00069 0.00172
F12 0.00024 0.00123 -0.00016
F13 0.00348 -0.00315 0.00462
F14 0.00635 -0.01369 -0.02012
F15 -0.00065 -0.00110 0.00065
F16 -0.00017 -0.00015 -0.00029
F17 -0.00020 0.00028 -0.00083
F18 -0.00338 -0.02067 0.02124
F19 0.00011 -0.00020 -0.00010
F20 0.00017 -0.00012 -0.00014
F21 0.00003 0.00186 -0.00103
F22 -0.00046 0.00201 -0.00161
F23 -0.00016 0.00017 0.00019
F24 0.00030 0.00064 0.00057
F25 0.00011 -0.00113 0.00043
F26 0.00000 -0.00003 -0.00042
F27 -0.00008 0.00001 -0.00025
F28 -0.00017 0.00026 0.00024
F29 -0.00039 0.00035 0.00076
F30 0.00037 -0.00060 -0.00032
F31 -0.00022 -0.00046 -0.00065
F32 -0.00172 0.00153 0.00122

Hg3 moved by 0.00262 0.00472 0.01400; energy -312470.189224
K1 -0.00015 0.00006 0.00180
K2 -0.00006 0.00023 0.00160
K3 0.00039 0.00077 -0.00195
K4 0.00000 -0.00021 0.00084
K5 0.00015 0.00045 0.00201
K6 0.00172 -0.00472 -0.00084
Rb1 0.00149 0.00353 0.00451
Rb2 0.00034 -0.00035 0.00098
Rb3 0.00024 -0.00028 0.00149
Rb4 -0.00483 -0.00691 0.00850
Rb5 -0.00007 0.00051 -0.00237
Rb6 0.00012 -0.00031 0.00162
Tl1 -0.00202 0.00691 0.00122
Tl2 -0.00038 0.00081 -0.00020
Tl3 -0.00077 0.00020 0.00538
Tl4 0.00061 -0.00155 -0.00300
Tl5 0.00047 -0.00022 0.00252
Tl6 0.00484 0.00112 -0.01941
Hg1 -0.00015 0.00021 -0.00010
Hg2 0.00021 0.00021 0.00267
Hg3 -0.02936 0.00080 -0.17460
Hg4 -0.00044 0.00173 0.00126
Hg5 -0.00047 -0.00063 0.00317
Hg6 -0.00006 -0.00253 0.00202
Hg7 -0.00444 0.00891 -0.00078
Au1 0.00360 0.00251 -0.00225
Au2 -0.00479 -0.01913 0.01703
Au3 -0.01759 0.00042 0.00720
Au4 0.00043 0.00768 0.01840
Au5 0.02997 -0.01446 0.01432
Au6 0.00009 0.00121 0.00203
Au7 0.00016 0.00031 0.00070
F1 0.03095 -0.00333 0.06936
F2 -0.00022 0.00098 -0.00193
F3 -0.00004 0.00048 -0.00154
F4 -0.00052 0.00033 -0.00196
F5 0.00008 -0.00021 -0.00079
F6 0.00027 0.00069 -0.00251
F7 -0.00095 -0.00021 0.00213
F8 -0.00007 0.00028 -0.00049
F9 -0.00056 -0.00044 0.00495
F10 -0.00047 0.00044 -0.00107
F11 0.00019 -0.00083 0.00038
F12 -0.00034 -0.00126 0.00070
F13 0.00147 -0.00029 0.00476
F14 -0.01094 0.01946 0.03581
F15 0.00087 -0.00025 -0.00235
F16 -0.00087 -0.00089 -0.00332
F17 0.00079 0.00091 -0.00149
F18 0.00128 -0.00326 0.00726
F19 0.00052 -0.00053 -0.00145
F20 -0.00077 -0.00056 -0.00146
F21 0.00047 -0.00035 0.00001
F22 -0.00037 0.00186 0.00013
F23 0.00037 -0.00038 -0.00156
F24 0.00009 -0.00044 -0.00067
F25 -0.00030 -0.00023 -0.00053
F26 0.00020 0.00045 -0.00223
F27 -0.00025 0.00027 0.00064
F28 -0.00017 -0.00017 -0.00080
F29 0.00029 -0.00123 -0.00071
F30 -0.00099 0.00193 0.00391
F31 0.00009 0.00044 -0.00151
F32 0.00067 -0.00085 0.00252

Hg3 moved by -0.00262 -0.00472 -0.01400; energy -312470.189197
K1 0.00002 -0.00003 -0.00145
K2 0.00021 -0.00044 -0.00150
K3 -0.00002 -0.00072 0.00229
K4 0.00017 0.00026 -0.00138
K5 0.00011 -0.00029 -0.00159
K6 -0.00199 0.00430 0.00071
Rb1 -0.00215 -0.00320 -0.00447
Rb2 0.00024 0.00039 -0.00119
Rb3 0.00005 0.00069 -0.00162
Rb4 0.00519 0.00625 -0.00820
Rb5 0.00002 -0.00044 0.00171
Rb6 0.00015 0.00039 -0.00168
Tl1 0.00226 -0.00638 -0.00158
Tl2 -0.00024 -0.00049 -0.00171
Tl3 0.00014 0.00024 -0.00532
Tl4 -0.00097 0.00216 0.00296
Tl5 -0.00005 -0.00100 -0.00297
Tl6 -0.00582 -0.00069 0.01917
Hg1 -0.00021 0.00061 -0.00051
Hg2 0.00043 -0.00043 -0.00216
Hg3 0.02751 -0.00327 0.17060
Hg4 0.00056 -0.00158 -0.00117
Hg5 0.00039 -0.00054 -0.00236
Hg6 0.00036 0.00278 -0.00141
Hg7 0.00435 -0.00880 0.00068
Au1 -0.00405 -0.00266 0.00221
Au2 0.00481 0.02060 -0.01680
Au3 0.01793 -0.00028 -0.00673
Au4 0.00043 -0.00870 -0.01989
Au5 -0.03053 0.01530 -0.01390
Au6 0.00013 -0.00108 -0.00221
Au7 -0.00081 -0.00034 -0.00067
F1 -0.02725 0.00351 -0.06515
F2 -0.00005 -0.00026 0.00171
F3 0.00002 -0.00049 0.00185
F4 0.00066 -0.00021 0.00173
F5 -0.00035 0.00031 0.00122
F6 -0.00017 -0.00063 0.00205
F7 0.00130 0.00074 -0.00206
F8 0.00014 -0.00033 0.00073
F9 0.00066 0.00016 -0.00465
F10 0.00008 0.00019 0.00111
F11 -0.00038 0.00019 -0.00071
F12 0.00014 0.00044 -0.00095
F13 -0.00112 -0.00007 -0.00408
F14 0.00997 -0.01876 -0.03445
F15 -0.00160 -0.00010 0.00266
F16 0.00033 0.00063 0.00197
F17 -0.00110 -0.00070 0.00098
F18 -0.00128 0.00349 -0.00679
F19 -0.00018 0.00022 0.00113
F20 0.00089 0.00032 0.00137
F21 0.00004 0.00057 -0.00090
F22 -0.00004 -0.00098 0.00008
F23 -0.00048 0.00079 0.00162
F24 -0.00008 0.00046 0.00153
F25 0.00040 0.00006 0.00047
F26 -0.00018 -0.00030 0.00143
F27 0.00051 -0.00126 -0.00071
F28 -0.00001 0.00010 0.00169
F29 0.00006 0.00048 0.00129
F30 0.00091 -0.00227 -0.00340
F31 -0.00023 0.00000 0.00167
F32 -0.00022 0.00121 -0.00228

Hg4 moved by 0.01500 0.00001 0.00000; energy -312470.189835
K1 -0.00015 0.00025 0.00014
K2 -0.00063 0.00034 -0.00245
K3 0.00101 -0.00083 0.00073
K4 -0.00171 -0.00180 0.00036
K5 0.00019 0.00018 0.00003
K6 0.00005 0.00009 -0.00011
Rb1 -0.00033 0.00010 -0.00033
Rb2 0.00030 -0.00001 -0.00019
Rb3 0.00033 -0.00010 0.00012
Rb4 0.00011 -0.00019 -0.00023
Rb5 -0.00062 0.00019 -0.00032
Rb6 0.00005 -0.00016 -0.00022
Tl1 0.00012 0.00006 -0.00056
Tl2 -0.00030 0.00011 -0.00105
Tl3 0.00012 0.00011 -0.00097
Tl4 -0.00085 0.00539 -0.00577
Tl5 0.00137 -0.00035 0.00076
Tl6 -0.00032 -0.00050 -0.00111
Hg1 0.01696 -0.00442 -0.00014
Hg2 0.00131 0.00081 0.00227
Hg3 0.00014 -0.00002 -0.00096
Hg4 -0.08195 0.01748 0.05623
Hg5 -0.00018 -0.00011 0.00073
Hg6 0.00084 -0.00048 0.00113
Hg7 0.00870 0.00499 0.00681
Au1 0.01399 -0.01903 -0.03504
Au2 -0.00063 -0.00099 0.00038
Au3 0.00146 0.00056 0.00073
Au4 0.00473 0.01648 0.00364
Au5 -0.00007 0.00043 0.00017
Au6 -0.00026 -0.00673 0.00372
Au7 0.00400 -0.00055 -0.00012
F1 0.00003 0.00012 0.00061
F2 -0.00016 0.00063 -0.00043
F3 -0.00006 0.00008 0.00029
F4 -0.00006 0.00022 0.00047
F5 0.02262 -0.02462 -0.04159
F6 0.00003 0.00007 -0.00045
F7 0.00020 0.00033 0.00055
F8 -0.00079 0.00166 -0.00036
F9 -0.00015 0.00013 0.00093
F10 0.00007 0.00032 -0.00031
F11 0.00206 -0.00842 0.00414
F12 -0.00002 -0.00029 -0.00022
F13 -0.00025 -0.00094 0.00426
F14 0.00073 -0.00040 -0.00009
F15 -0.00044 -0.00022 0.00042
F16 -0.00101 -0.00020 -0.00111
F17 0.00000 -0.00051 -0.00095
F18 0.00067 -0.00093 -0.00028
F19 0.00077 0.00024 -0.00005
F20 -0.00061 -0.00082 -0.00001
F21 0.00020 0.00013 -0.00047
F22 -0.00019 0.00037 0.00015
F23 0.00051 -0.00023 -0.00025
F24 0.00003 0.00001 0.00053
F25 0.01116 0.02059 0.00386
F26 -0.00030 0.00048 0.00031
F27 -0.00183 0.00011 -0.00005
F28 -0.00008 0.00001 0.00053
F29 0.00011 -0.00036 0.00046
F30 -0.00007 0.00039 0.00054
F31 -0.00006 0.00033 0.00040
F32 -0.00085 0.00045 -0.00024

Hg4 moved by -0.01500 -0.00001 0.00000; energy -312470.189842
K1 0.00002 -0.00023 0.00019
K2 0.00078 -0.00055 0.00259
K3 -0.00064 0.00087 -0.00037
K4 0.00190 0.00189 -0.00089
K5 0.00006 -0.00004 0.00039
K6 -0.00033 -0.00048 0.00002
Rb1 -0.00037 0.00020 0.00031
Rb2 0.00028 0.00006 -0.00003
Rb3 -0.00005 0.00051 -0.00025
Rb4 0.00033 -0.00035 0.00045
Rb5 0.00057 -0.00014 -0.00033
Rb6 0.00021 0.00024 0.00015
Tl1 0.00015 0.00043 0.00020
Tl2 -0.00033 0.00020 -0.00084
Tl3 -0.00074 0.00033 0.00100
Tl4 0.00052 -0.00473 0.00568
Tl5 -0.00097 -0.00087 -0.00125
Tl6 -0.00075 0.00098 0.00095
Hg1 -0.01728 0.00510 -0.00050
Hg2 -0.00066 -0.00106 -0.00186
Hg3 -0.00045 -0.00079 0.00048
Hg4 0.08147 -0.01690 -0.05601
Hg5 0.00010 -0.00101 0.00013
Hg6 -0.00052 0.00076 -0.00056
Hg7 -0.00876 -0.00478 -0.00686
Au1 -0.01443 0.01986 0.03585
Au2 0.00048 0.00186 0.00022
Au3 -0.00145 -0.00043 -0.00020
Au4 -0.00384 -0.01623 -0.00354
Au5 0.00038 -0.00022 0.00054
Au6 0.00055 0.00691 -0.00386
Au7 -0.00475 0.00057 0.00014
F1 0.00022 0.00040 -0.00052
F2 -0.00011 0.00007 0.00023
F3 0.00004 -0.00010 0.00002
F4 0.00020 -0.00011 -0.00070
F5 -0.02268 0.02378 0.04038
F6 0.00007 -0.00002 0.00001
F7 0.00014 0.00022 -0.00058
F8 0.00088 -0.00172 0.00061
F9 0.00025 -0.00040 -0.00065
F10 -0.00047 0.00030 0.00037
F11 -0.00201 0.00735 -0.00404
F12 -0.00019 -0.00052 -0.00004
F13 0.00067 0.00058 -0.00358
F14 -0.00008 -0.00035 -0.00005
F15 -0.00031 -0.00014 -0.00009
F16 0.00049 -0.00004 -0.00022
F17 -0.00034 0.00070 0.00045
F18 -0.00066 0.00108 0.00090
F19 -0.00045 -0.00054 -0.00026
F20 0.00072 0.00059 -0.00007
F21 0.00032 0.00009 -0.00044
F22 -0.00022 0.00050 0.00006
F23 -0.00064 0.00063 0.00032
F24 -0.00001 0.00002 0.00034
F25 -0.01104 -0.02157 -0.00393
F26 0.00032 -0.00033 -0.00111
F27 0.00208 -0.00110 -0.00003
F28 -0.00010 -0.00008 0.00036
F29 0.00023 -0.00039 0.00012
F30 0.00000 -0.00078 -0.00006
F31 -0.00008 0.00011 -0.00024
F32 0.00128 -0.00007 0.00047

Hg4 moved by 0.00119 0.01495 0.00000; energy -312470.188962
K1 -0.00010 -0.00001 -0.00012
K2 0.00017 -0.00162 0.00146
K3 -0.00014 0.00047 -0.00126
K4 -0.00076 0.00561 0.00418
K5 0.00013 -0.00027 0.00022
K6 -0.00031 -0.00051 0.00045
Rb1 -0.00038 0.00025 0.00040
Rb2 0.00029 0.00017 -0.00002
Rb3 0.00020 0.00118 0.00028
Rb4 0.00033 -0.00034 0.00077
Rb5 0.00032 -0.00120 -0.00104
Rb6 0.00016 0.00045 0.00053
Tl1 0.00026 0.00082 -0.00039
Tl2 -0.00038 0.00010 -0.00100
Tl3 -0.00054 0.00032 0.00185
Tl4 -0.00120 0.01943 -0.01442
Tl5 0.00057 0.00033 -0.00193
Tl6 -0.00102 0.00150 0.00126
Hg1 -0.00252 0.00004 0.00122
Hg2 0.00114 -0.00281 0.00200
Hg3 0.00029 0.00011 0.00124
Hg4 0.01143 -0.19891 -0.08636
Hg5 0.00062 0.00238 -0.00140
Hg6 0.00145 0.00401 -0.00088
Hg7 0.00065 -0.00644 0.00217
Au1 -0.02583 0.02701 0.04848
Au2 -0.00161 0.00212 0.00106
Au3 -0.00025 0.00069 0.00045
Au4 0.02697 0.04345 0.00567
Au5 -0.00016 0.00365 0.00051
Au6 -0.00812 0.01663 -0.00888
Au7 -0.00320 -0.00129 -0.00200
F1 0.00015 0.00035 -0.00045
F2 -0.00011 -0.00123 0.00068
F3 0.00003 -0.00019 -0.00023
F4 0.00004 0.00008 -0.00073
F5 -0.02285 0.03202 0.04288
F6 -0.00012 -0.00045 0.00025
F7 0.00018 0.00017 -0.00088
F8 0.00177 -0.00254 0.00083
F9 0.00032 -0.00079 0.00071
F10 -0.00057 -0.00048 0.00036
F11 0.00137 0.01024 -0.00225
F12 -0.00014 -0.00045 0.00023
F13 -0.00019 -0.00087 -0.00394
F14 0.00024 -0.00104 -0.00083
F15 -0.00023 -0.00009 -0.00031
F16 -0.00021 0.00004 -0.00152
F17 -0.00101 -0.00290 0.00016
F18 -0.00031 0.00042 -0.00002
F19 -0.00122 0.00042 -0.00106
F20 0.00091 0.00044 0.00109
F21 0.00032 0.00023 -0.00047
F22 -0.00020 0.00061 -0.00002
F23 -0.00028 0.00168 0.00048
F24 -0.00001 0.00001 0.00047
F25 0.02381 0.05054 0.01106
F26 0.00051 -0.00007 -0.00164
F27 -0.00152 -0.00377 0.00100
F28 -0.00011 -0.00021 0.00038
F29 0.00019 -0.00037 0.00023
F30 0.00003 -0.00135 -0.00008
F31 -0.00010 0.00002 -0.00051
F32 0.00084 0.00233 -0.00041

Hg4 moved by -0.00119 -0.01495 0.00000; energy -312470.188969
K1 -0.00003 0.00003 0.00045
K2 -0.00002 0.00140 -0.00133
K3 0.00050 -0.00042 0.00162
K4 0.00097 -0.00559 -0.00480
K5 0.00013 0.00041 0.00020
K6 0.00003 0.00012 -0.00055
Rb1 -0.00032 0.00004 -0.00042
Rb2 0.00029 -0.00012 -0.00020
Rb3 0.00008 -0.00077 -0.00042
Rb4 0.00011 -0.00019 -0.00056
Rb5 -0.00037 0.00125 0.00040
Rb6 0.00010 -0.00037 -0.00061
Tl1 0.00000 -0.00034 0.00003
Tl2 -0.00025 0.00021 -0.00090
Tl3 -0.00008 0.00014 -0.00182
Tl4 0.00085 -0.01903 0.01454
Tl5 -0.00016 -0.00156 0.00143
Tl6 -0.00007 -0.00103 -0.00143
Hg1 0.00206 0.00084 -0.00186
Hg2 -0.00050 0.00261 -0.00149
Hg3 -0.00059 -0.00090 -0.00171
Hg4 -0.00991 0.20038 0.08598
Hg5 -0.00066 -0.00346 0.00222
Hg6 -0.00113 -0.00375 0.00146
Hg7 -0.00080 0.00653 -0.00240
Au1 0.02438 -0.02635 -0.04699
Au2 0.00148 -0.00128 -0.00047
Au3 0.00023 -0.00055 0.00007
Au4 -0.02449 -0.04139 -0.00521
Au5 0.00045 -0.00344 0.00023
Au6 0.00782 -0.01572 0.00845
Au7 0.00253 0.00124 0.00205
F1 0.00008 0.00016 0.00056
F2 -0.00016 0.00194 -0.00087
F3 -0.00005 0.00017 0.00055
F4 0.00011 0.00003 0.00050
F5 0.02357 -0.03197 -0.04396
F6 0.00022 0.00052 -0.00071
F7 0.00016 0.00037 0.00085
F8 -0.00171 0.00247 -0.00058
F9 -0.00023 0.00052 -0.00044
F10 0.00015 0.00111 -0.00031
F11 -0.00132 -0.01106 0.00220
F12 -0.00006 -0.00036 -0.00049
F13 0.00059 0.00050 0.00464
F14 0.00041 0.00029 0.00070
F15 -0.00053 -0.00027 0.00064
F16 -0.00032 -0.00029 0.00018
F17 0.00070 0.00310 -0.00068
F18 0.00031 -0.00025 0.00063
F19 0.00156 -0.00075 0.00076
F20 -0.00080 -0.00066 -0.00117
F21 0.00019 -0.00001 -0.00044
F22 -0.00021 0.00026 0.00023
F23 0.00016 -0.00126 -0.00040
F24 0.00003 0.00001 0.00040
F25 -0.02637 -0.05564 -0.01129
F26 -0.00050 0.00020 0.00085
F27 0.00179 0.00279 -0.00108
F28 -0.00008 0.00015 0.00051
F29 0.00016 -0.00037 0.00035
F30 -0.00009 0.00098 0.00056
F31 -0.00004 0.00041 0.00067
F32 -0.00040 -0.00194 0.00065

Hg4 moved by 0.00262 0.00472 0.01400; energy -312470.189140
K1 0.00001 -0.00067 0.00027
K2 0.00016 -0.00152 0.00702
K3 0.00073 -0.00068 0.00064
K4 0.00078 0.00747 0.00185
K5 0.00007 -0.00062 0.00084
K6 -0.00006 -0.00009 0.00076
Rb1 -0.00039 0.00000 0.00092
Rb2 0.00026 0.00033 0.00029
Rb3 0.00000 0.00155 -0.00013
Rb4 0.00016 -0.00020 0.00094
Rb5 -0.00035 -0.00004 0.00120
Rb6 0.00025 0.00088 0.00080
Tl1 0.00022 0.00026 0.00055
Tl2 -0.00026 0.00010 0.00052
Tl3 -0.00102 0.00102 0.00344
Tl4 -0.00240 0.00527 -0.00716
Tl5 0.00013 -0.00236 -0.00204
Tl6 -0.00028 0.00015 0.00122
Hg1 -0.00245 0.00199 -0.00922
Hg2 0.00253 -0.00154 0.00203
Hg3 -0.00026 0.00055 0.00115
Hg4 0.04287 -0.14484 -0.14320
Hg5 0.00050 0.00005 -0.00107
Hg6 -0.00015 0.00268 -0.00071
Hg7 0.00768 0.00341 0.00443
Au1 -0.03344 0.04108 0.05672
Au2 -0.00051 0.00124 0.00009
Au3 0.00094 0.00060 0.00068
Au4 0.01180 0.02291 0.00175
Au5 -0.00006 0.00186 0.00047
Au6 -0.00251 0.00549 -0.00363
Au7 -0.00161 -0.00076 -0.00245
F1 0.00030 0.00028 -0.00065
F2 -0.00003 -0.00157 0.00140
F3 0.00013 -0.00050 -0.00042
F4 0.00015 -0.00020 -0.00167
F5 -0.03268 0.04194 0.07142
F6 -0.00008 -0.00031 0.00062
F7 0.00005 0.00048 -0.00124
F8 0.00198 -0.00246 0.00173
F9 0.00041 0.00030 -0.00029
F10 -0.00027 -0.00073 0.00046
F11 -0.00161 -0.00459 0.00612
F12 -0.00024 -0.00035 -0.00082
F13 -0.00110 0.00091 0.00155
F14 0.00007 -0.00059 -0.00050
F15 -0.00006 0.00006 -0.00081
F16 0.00037 -0.00015 -0.00222
F17 -0.00032 -0.00184 0.00099
F18 0.00010 -0.00045 0.00006
F19 -0.00241 -0.00023 -0.00082
F20 0.00190 0.00170 0.00079
F21 0.00045 0.00018 -0.00104
F22 -0.00024 0.00036 -0.00043
F23 -0.00201 0.00263 0.00042
F24 0.00011 0.00019 -0.00004
F25 0.01202 0.02307 0.00911
F26 0.00078 -0.00082 -0.00231
F27 -0.00045 -0.00163 0.00166
F28 -0.00014 -0.00032 -0.00002
F29 0.00016 -0.00014 -0.00030
F30 -0.00007 -0.00070 -0.00040
F31 -0.00016 -0.00030 -0.00093
F32 -0.00043 0.00030 -0.00036

Hg4 moved by -0.00262 -0.00472 -0.01400; energy -312470.189178
K1 -0.00014 0.00070 0.00007
K2 0.00000 0.00132 -0.00699
K3 -0.00035 0.00072 -0.00028
K4 -0.00060 -0.00749 -0.00240
K5 0.00019 0.00078 -0.00042
K6 -0.00022 -0.00029 -0.00087
Rb1 -0.00031 0.00030 -0.00095
Rb2 0.00031 -0.00028 -0.00051
Rb3 0.00029 -0.00115 0.00000
Rb4 0.00029 -0.00033 -0.00074
Rb5 0.00029 0.00008 -0.00182
Rb6 0.00002 -0.00081 -0.00087
Tl1 0.00005 0.00022 -0.00091
Tl2 -0.00037 0.00020 -0.00242
Tl3 0.00041 -0.00059 -0.00343
Tl4 0.00201 -0.00455 0.00701
Tl5 0.00028 0.00114 0.00160
Tl6 -0.00080 0.00031 -0.00139
Hg1 0.00211 -0.00117 0.00865
Hg2 -0.00191 0.00134 -0.00153
Hg3 -0.00006 -0.00134 -0.00162
Hg4 -0.04434 0.14564 0.14461
Hg5 -0.00057 -0.00119 0.00194
Hg6 0.00046 -0.00242 0.00129
Hg7 -0.00762 -0.00322 -0.00458
Au1 0.03087 -0.03877 -0.05443
Au2 0.00036 -0.00033 0.00051
Au3 -0.00094 -0.00049 -0.00015
Au4 -0.01060 -0.02260 -0.00196
Au5 0.00037 -0.00163 0.00025
Au6 0.00278 -0.00552 0.00350
Au7 0.00098 0.00075 0.00252
F1 -0.00006 0.00023 0.00075
F2 -0.00024 0.00228 -0.00160
F3 -0.00015 0.00048 0.00074
F4 0.00000 0.00032 0.00147
F5 0.03581 -0.04455 -0.07520
F6 0.00018 0.00038 -0.00108
F7 0.00029 0.00006 0.00122
F8 -0.00191 0.00240 -0.00150
F9 -0.00031 -0.00057 0.00057
F10 -0.00014 0.00137 -0.00041
F11 0.00152 0.00372 -0.00633
F12 0.00004 -0.00046 0.00056
F13 0.00148 -0.00124 -0.00081
F14 0.00057 -0.00016 0.00038
F15 -0.00070 -0.00042 0.00115
F16 -0.00091 -0.00010 0.00089
F17 -0.00001 0.00203 -0.00150
F18 -0.00010 0.00060 0.00056
F19 0.00278 -0.00008 0.00051
F20 -0.00181 -0.00195 -0.00089
F21 0.00006 0.00004 0.00013
F22 -0.00017 0.00051 0.00064
F23 0.00191 -0.00224 -0.00037
F24 -0.00009 -0.00016 0.00091
F25 -0.01225 -0.02411 -0.00871
F26 -0.00076 0.00097 0.00153
F27 0.00069 0.00062 -0.00172
F28 -0.00004 0.00026 0.00091
F29 0.00018 -0.00060 0.00089
F30 0.00000 0.00032 0.00089
F31 0.00002 0.00074 0.00110
F32 0.00086 0.00007 0.00061

Hg5 moved by 0.01500 0.00001 0.00000; energy -312470.189660
K1 -0.00157 0.00172 0.00186
K2 -0.00024 -0.00056 0.00003
K3 0.00021 0.00006 0.00015
K4 -0.00328 0.00089 -0.00021
K5 0.00039 -0.00020 -0.00048
K6 -0.00018 -0.00022 -0.00018
Rb1 -0.00036 0.00013 -0.00017
Rb2 0.00037 0.00018 -0.00057
Rb3 0.00549 0.00047 0.00033
Rb4 0.00027 -0.00029 -0.00003
Rb5 -0.00006 0.00002 -0.00048
Rb6 -0.00012 -0.00039 0.00029
Tl1 0.00022 0.00026 -0.00043
Tl2 -0.00031 0.00034 -0.00125
Tl3 -0.00032 -0.00001 -0.00053
Tl4 -0.00040 -0.00065 -0.00196
Tl5 0.01919 -0.01586 -0.00453
Tl6 -0.00042 0.00034 -0.00023
Hg1 0.00025 0.00060 0.00037
Hg2 0.00080 -0.00031 0.00042
Hg3 -0.00067 -0.00090 -0.00043
Hg4 -0.00007 0.00074 0.00043
Hg5 -0.10881 -0.03713 0.01779
Hg6 0.01128 0.00429 0.00431
Hg7 -0.00019 0.00023 -0.00003
Au1 0.00105 0.00034 -0.00030
Au2 -0.00036 0.00282 0.00372
Au3 0.00118 -0.00034 0.00146
Au4 0.00004 -0.00437 0.00248
Au5 0.00109 -0.00082 -0.00103
Au6 0.03877 0.03548 -0.02088
Au7 -0.00037 -0.00139 0.00096
F1 0.00030 0.00032 0.00020
F2 0.00641 -0.00760 0.00929
F3 -0.00021 0.00003 0.00030
F4 0.00017 0.00016 0.00005
F5 0.00039 -0.00023 -0.00014
F6 -0.00263 0.00052 0.00058
F7 0.00014 0.00027 -0.00003
F8 -0.00122 -0.00104 -0.00118
F9 -0.00028 0.00005 0.00083
F10 0.03773 0.02380 -0.01820
F11 0.00024 -0.00065 -0.00057
F12 -0.00004 -0.00041 0.00004
F13 -0.00011 0.00017 0.00055
F14 0.00011 -0.00027 0.00021
F15 -0.00043 -0.00011 0.00034
F16 -0.00043 0.00024 -0.00065
F17 -0.00104 -0.00428 0.00392
F18 -0.00005 0.00016 0.00068
F19 -0.00006 0.00008 -0.00013
F20 -0.00134 0.00242 0.00098
F21 0.00024 0.00010 -0.00031
F22 -0.00024 0.00039 0.00020
F23 -0.00065 0.00068 0.00027
F24 -0.00019 -0.00005 0.00063
F25 -0.00012 0.00075 -0.00007
F26 0.00010 -0.00011 -0.00007
F27 -0.00065 -0.00020 -0.00025
F28 0.00021 -0.00022 0.00036
F29 0.00024 -0.00045 0.00058
F30 -0.00004 -0.00028 0.00028
F31 0.00006 0.00026 0.00019
F32 0.00050 0.00012 0.00025

Hg5 moved by -0.01500 -0.00001 0.00000; energy -312470.189630
K1 0.00148 -0.00164 -0.00148
K2 0.00038 0.00035 0.00006
K3 0.00017 -0.00002 0.00021
K4 0.00342 -0.00087 -0.00035
K5 -0.00013 0.00034 0.00088
K6 -0.00010 -0.00017 0.00008
Rb1 -0.00034 0.00016 0.00015
Rb2 0.00021 -0.00013 0.00034
Rb3 -0.00516 -0.00002 -0.00052
Rb4 0.00017 -0.00025 0.00024
Rb5 0.00001 0.00003 -0.00017
Rb6 0.00038 0.00045 -0.00034
Tl1 0.00006 0.00023 0.00008
Tl2 -0.00031 -0.00003 -0.00064
Tl3 -0.00031 0.00044 0.00054
Tl4 0.00006 0.00126 0.00195
Tl5 -0.01853 0.01429 0.00388
Tl6 -0.00065 0.00014 0.00006
Hg1 -0.00060 0.00023 -0.00098
Hg2 -0.00017 0.00007 0.00009
Hg3 0.00036 0.00010 -0.00004
Hg4 0.00021 -0.00057 -0.00033
Hg5 0.10623 0.03651 -0.01742
Hg6 -0.01096 -0.00395 -0.00358
Hg7 0.00011 -0.00008 -0.00017
Au1 -0.00142 -0.00041 0.00021
Au2 0.00016 -0.00195 -0.00304
Au3 -0.00124 0.00044 -0.00093
Au4 0.00063 0.00372 -0.00231
Au5 -0.00076 0.00102 0.00176
Au6 -0.04004 -0.03726 0.02202
Au7 -0.00035 0.00134 -0.00090
F1 -0.00006 0.00019 -0.00012
F2 -0.00643 0.00835 -0.00945
F3 0.00019 -0.00005 0.00003
F4 -0.00003 -0.00004 -0.00026
F5 -0.00065 0.00033 0.00057
F6 0.00270 -0.00044 -0.00100
F7 0.00019 0.00028 0.00001
F8 0.00128 0.00095 0.00140
F9 0.00038 -0.00031 -0.00055
F10 -0.03429 -0.02170 0.01704
F11 -0.00045 0.00001 0.00024
F12 -0.00016 -0.00040 -0.00030
F13 0.00051 -0.00051 0.00010
F14 0.00055 -0.00049 -0.00034
F15 -0.00032 -0.00025 -0.00001
F16 -0.00011 -0.00049 -0.00069
F17 0.00052 0.00480 -0.00436
F18 0.00005 0.00000 -0.00009
F19 0.00040 -0.00039 -0.00018
F20 0.00148 -0.00265 -0.00106
F21 0.00028 0.00012 -0.00060
F22 -0.00017 0.00048 0.00001
F23 0.00051 -0.00025 -0.00017
F24 0.00020 0.00007 0.00024
F25 0.00022 -0.00090 0.00001
F26 -0.00007 0.00025 -0.00071
F27 0.00089 -0.00080 0.00016
F28 -0.00039 0.00015 0.00052
F29 0.00011 -0.00030 0.00001
F30 -0.00003 -0.00010 0.00020
F31 -0.00020 0.00017 -0.00002
F32 -0.00006 0.00024 0.00001

Hg5 moved by 0.00119 0.01495 0.00000; energy -312470.189636
K1 0.00053 -0.00325 0.00249
K2 0.00021 0.00117 0.00055
K3 0.00030 -0.00005 0.00007
K4 0.00202 0.01267 -0.00025
K5 -0.00003 -0.00005 0.00036
K6 -0.00017 -0.00002 -0.00088
Rb1 -0.00037 0.00019 -0.00071
Rb2 0.00033 -0.00048 -0.00115
Rb3 -0.00233 0.00240 -0.00171
Rb4 0.00022 0.00008 -0.00084
Rb5 -0.00018 -0.00010 -0.00077
Rb6 0.00017 0.00170 -0.00251
Tl1 0.00032 -0.00007 -0.00086
Tl2 -0.00044 -0.00106 -0.00320
Tl3 0.00007 0.00278 -0.00193
Tl4 0.00211 0.00149 0.00607
Tl5 -0.00147 -0.00698 0.00162
Tl6 0.00006 0.00072 -0.00155
Hg1 0.00057 0.00236 0.00094
Hg2 -0.00023 0.00206 0.00189
Hg3 0.00002 0.00038 -0.00062
Hg4 0.00050 0.00300 -0.00030
Hg5 -0.04412 -0.11008 0.08598
Hg6 -0.00376 -0.00256 0.00758
Hg7 0.00125 0.00066 -0.00148
Au1 0.00085 0.00114 -0.00085
Au2 -0.00227 -0.00300 -0.00201
Au3 -0.00134 -0.00046 0.00112
Au4 -0.00880 0.01894 -0.01851
Au5 0.00108 -0.00191 -0.00117
Au6 0.03885 0.03158 -0.01434
Au7 -0.00245 -0.00082 0.00048
F1 0.00090 0.00001 0.00118
F2 -0.00758 0.03042 -0.03900
F3 0.00049 -0.00081 0.00125
F4 0.00015 -0.00072 0.00026
F5 0.00003 -0.00216 -0.00111
F6 0.00071 0.00295 -0.00128
F7 0.00019 -0.00002 0.00078
F8 -0.00128 -0.00145 -0.00272
F9 -0.00049 0.00050 0.00141
F10 0.02154 0.01548 -0.00980
F11 -0.00001 -0.00043 -0.00067
F12 0.00014 -0.00016 0.00044
F13 0.00018 -0.00056 0.00029
F14 -0.00007 -0.00007 0.00105
F15 -0.00057 -0.00073 0.00071
F16 -0.00058 -0.00123 -0.00158
F17 0.00183 0.01008 -0.00852
F18 -0.00005 -0.00016 0.00041
F19 0.00179 -0.00353 -0.00083
F20 0.00235 0.00000 -0.00141
F21 -0.00008 0.00030 0.00029
F22 -0.00012 0.00044 0.00083
F23 0.00011 -0.00018 -0.00082
F24 0.00020 0.00047 0.00095
F25 -0.00008 0.00081 -0.00194
F26 -0.00068 -0.00202 0.00141
F27 -0.00081 -0.00056 -0.00137
F28 0.00002 0.00110 0.00250
F29 -0.00023 0.00012 0.00072
F30 -0.00016 0.00005 0.00066
F31 -0.00023 0.00015 0.00116
F32 0.00089 -0.00042 0.00121

Hg5 moved by -0.00119 -0.01495 0.00000; energy -312470.189562
K1 -0.00066 0.00333 -0.00219
K2 -0.00007 -0.00139 -0.00047
K3 0.00007 0.00010 0.00029
K4 -0.00181 -0.01238 -0.00035
K5 0.00030 0.00020 0.00004
K6 -0.00011 -0.00037 0.00077
Rb1 -0.00033 0.00010 0.00068
Rb2 0.00025 0.00053 0.00093
Rb3 0.00260 -0.00200 0.00155
Rb4 0.00022 -0.00062 0.00105
Rb5 0.00012 0.00015 0.00012
Rb6 0.00009 -0.00163 0.00243
Tl1 -0.00005 0.00056 0.00050
Tl2 -0.00019 0.00137 0.00128
Tl3 -0.00069 -0.00234 0.00192
Tl4 -0.00245 -0.00085 -0.00603
Tl5 0.00192 0.00588 -0.00210
Tl6 -0.00113 -0.00025 0.00139
Hg1 -0.00092 -0.00154 -0.00152
Hg2 0.00087 -0.00227 -0.00138
Hg3 -0.00033 -0.00118 0.00014
Hg4 -0.00037 -0.00287 0.00043
Hg5 0.04614 0.11038 -0.08554
Hg6 0.00403 0.00276 -0.00699
Hg7 -0.00132 -0.00053 0.00129
Au1 -0.00120 -0.00120 0.00077
Au2 0.00202 0.00369 0.00244
Au3 0.00129 0.00057 -0.00061
Au4 0.00997 -0.02027 0.01976
Au5 -0.00075 0.00211 0.00185
Au6 -0.04068 -0.03267 0.01524
Au7 0.00172 0.00078 -0.00042
F1 -0.00065 0.00051 -0.00107
F2 0.00677 -0.02942 0.03706
F3 -0.00051 0.00080 -0.00093
F4 -0.00001 0.00083 -0.00047
F5 -0.00029 0.00224 0.00152
F6 -0.00062 -0.00291 0.00084
F7 0.00015 0.00056 -0.00080
F8 0.00134 0.00139 0.00295
F9 0.00057 -0.00076 -0.00111
F10 -0.02132 -0.01513 0.00974
F11 -0.00019 -0.00022 0.00033
F12 -0.00034 -0.00065 -0.00069
F13 0.00022 0.00023 0.00037
F14 0.00072 -0.00068 -0.00118
F15 -0.00019 0.00037 -0.00037
F16 0.00003 0.00098 0.00025
F17 -0.00249 -0.00941 0.00808
F18 0.00006 0.00031 0.00019
F19 -0.00144 0.00321 0.00053
F20 -0.00229 -0.00023 0.00136
F21 0.00059 -0.00008 -0.00119
F22 -0.00029 0.00043 -0.00062
F23 -0.00021 0.00060 0.00089
F24 -0.00018 -0.00044 -0.00007
F25 0.00017 -0.00094 0.00185
F26 0.00069 0.00217 -0.00218
F27 0.00104 -0.00043 0.00127
F28 -0.00020 -0.00116 -0.00161
F29 0.00058 -0.00086 -0.00013
F30 0.00010 -0.00044 -0.00017
F31 0.00010 0.00029 -0.00099
F32 -0.00044 0.00078 -0.00094

Hg5 moved by 0.00262 0.00472 0.01400; energy -312470.189828
K1 0.00333 0.00626 0.00971
K2 0.00024 0.00033 -0.00081
K3 0.00011 0.00017 0.00097
K4 -0.00040 -0.00082 -0.00488
K5 -0.00007 0.00078 0.00060
K6 -0.00021 -0.00063 0.00112
Rb1 -0.00045 0.00047 0.00100
Rb2 0.00018 -0.00002 0.00111
Rb3 0.00275 -0.00202 -0.00201
Rb4 0.00035 -0.00064 0.00130
Rb5 0.00010 -0.00022 0.00052
Rb6 0.00003 -0.00243 0.00218
Tl1 0.00036 0.00090 0.00135
Tl2 -0.00013 0.00100 0.00307
Tl3 -0.00063 -0.00154 0.00123
Tl4 -0.00073 0.00332 0.00297
Tl5 -0.00272 0.00159 -0.00812
Tl6 -0.00005 0.00086 0.00261
Hg1 -0.00026 0.00080 -0.00101
Hg2 0.00103 -0.00044 -0.00231
Hg3 -0.00015 -0.00080 0.00258
Hg4 0.00047 -0.00061 -0.00099
Hg5 -0.01416 0.03730 -0.10208
Hg6 -0.00130 0.00127 0.00060
Hg7 0.00013 -0.00048 0.00027
Au1 0.00105 -0.00122 0.00142
Au2 0.00553 0.00822 0.01417
Au3 0.00086 -0.00071 0.00234
Au4 0.00685 -0.02043 0.01945
Au5 -0.00171 0.00039 0.00264
Au6 -0.01099 -0.00413 0.00011
Au7 0.00019 -0.00042 -0.00027
F1 0.00114 0.00044 -0.00076
F2 0.00622 -0.02582 0.05036
F3 -0.00070 0.00090 -0.00045
F4 0.00022 0.00047 -0.00046
F5 -0.00021 0.00061 0.00173
F6 -0.00183 -0.00209 0.00210
F7 -0.00001 0.00046 -0.00199
F8 0.00047 -0.00047 0.00157
F9 0.00015 -0.00015 -0.00118
F10 0.00027 0.00052 0.00434
F11 -0.00019 -0.00024 -0.00029
F12 -0.00032 -0.00063 -0.00120
F13 -0.00031 0.00074 -0.00066
F14 -0.00030 -0.00094 -0.00086
F15 -0.00026 0.00002 -0.00042
F16 0.00026 0.00002 0.00044
F17 0.00109 0.00159 0.00106
F18 -0.00008 0.00046 -0.00035
F19 -0.00071 0.00163 0.00121
F20 0.00566 -0.00199 0.00327
F21 0.00074 0.00014 -0.00158
F22 -0.00045 0.00087 -0.00097
F23 -0.00143 -0.00068 0.00196
F24 -0.00040 -0.00039 -0.00104
F25 0.00012 -0.00004 0.00045
F26 0.00045 0.00151 -0.00057
F27 0.00031 -0.00114 -0.00036
F28 -0.00006 -0.00058 -0.00281
F29 0.00056 -0.00099 -0.00072
F30 -0.00026 -0.00150 -0.00100
F31 0.00022 0.00056 -0.00101
F32 0.00006 0.00069 -0.00063

Hg5 moved by -0.00262 -0.00472 -0.01400; energy -312470.189779
K1 -0.00353 -0.00632 -0.00965
K2 -0.00010 -0.00054 0.00091
K3 0.00026 -0.00012 -0.00061
K4 0.00057 0.00082 0.00432
K5 0.00033 -0.00063 -0.00018
K6 -0.00007 0.00024 -0.00123
Rb1 -0.00025 -0.00017 -0.00102
Rb2 0.00040 0.00007 -0.00133
Rb3 -0.00247 0.00242 0.00189
Rb4 0.00009 0.00010 -0.00109
Rb5 -0.00016 0.00027 -0.00117
Rb6 0.00023 0.00251 -0.00225
Tl1 -0.00009 -0.00042 -0.00171
Tl2 -0.00049 -0.00069 -0.00499
Tl3 0.00001 0.00197 -0.00121
Tl4 0.00034 -0.00264 -0.00297
Tl5 0.00311 -0.00267 0.00775
Tl6 -0.00102 -0.00039 -0.00277
Hg1 -0.00010 0.00001 0.00040
Hg2 -0.00039 0.00023 0.00281
Hg3 -0.00017 -0.00003 -0.00301
Hg4 -0.00033 0.00078 0.00108
Hg5 0.01378 -0.04014 0.10392
Hg6 0.00161 -0.00102 -0.00009
Hg7 -0.00022 0.00063 -0.00047
Au1 -0.00138 0.00114 -0.00150
Au2 -0.00518 -0.00687 -0.01232
Au3 -0.00088 0.00080 -0.00181
Au4 -0.00593 0.01913 -0.01910
Au5 0.00197 -0.00020 -0.00188
Au6 0.01150 0.00435 -0.00042
Au7 -0.00089 0.00038 0.00030
F1 -0.00089 0.00008 0.00086
F2 -0.00698 0.02860 -0.05296
F3 0.00068 -0.00092 0.00077
F4 -0.00007 -0.00036 0.00024
F5 -0.00005 -0.00051 -0.00129
F6 0.00195 0.00213 -0.00257
F7 0.00034 0.00008 0.00196
F8 -0.00038 0.00043 -0.00131
F9 -0.00005 -0.00011 0.00147
F10 -0.00067 -0.00003 -0.00422
F11 -0.00001 -0.00040 -0.00004
F12 0.00012 -0.00018 0.00094
F13 0.00070 -0.00107 0.00133
F14 0.00094 0.00019 0.00073
F15 -0.00049 -0.00037 0.00075
F16 -0.00080 -0.00027 -0.00177
F17 -0.00141 -0.00139 -0.00157
F18 0.00008 -0.00030 0.00096
F19 0.00105 -0.00194 -0.00152
F20 -0.00556 0.00174 -0.00341
F21 -0.00023 0.00008 0.00068
F22 0.00004 0.00000 0.00118
F23 0.00133 0.00108 -0.00190
F24 0.00042 0.00042 0.00192
F25 -0.00001 -0.00010 -0.00050
F26 -0.00043 -0.00136 -0.00022
F27 -0.00005 0.00015 0.00029
F28 -0.00013 0.00051 0.00372
F29 -0.00022 0.00025 0.00132
F30 0.00019 0.00112 0.00148
F31 -0.00036 -0.00013 0.00117
F32 0.00038 -0.00032 0.00089

Hg6 moved by 0.01500 0.00001 0.00000; energy -312470.189358
K1 -0.00012 -0.00037 0.00011
K2 0.00007 0.00015 0.00013
K3 -0.00025 0.00036 0.00089
K4 0.00476 0.00094 -0.00049
K5 0.00017 0.00010 0.00044
K6 -0.00019 -0.00008 -0.00011
Rb1 -0.00034 0.00005 -0.00003
Rb2 0.00027 -0.00008 -0.00012
Rb3 -0.00331 0.00076 -0.00281
Rb4 0.00022 -0.00018 -0.00004
Rb5 0.00008 0.00033 -0.00018
Rb6 0.00027 0.00014 -0.00034
Tl1 0.00019 -0.00001 0.00026
Tl2 -0.00033 0.00012 -0.00078
Tl3 -0.00042 0.00069 -0.00024
Tl4 0.01270 0.00654 0.01021
Tl5 -0.00087 0.00047 0.00063
Tl6 -0.00080 -0.00029 0.00205
Hg1 -0.00480 -0.00013 -0.00417
Hg2 0.00031 0.00111 0.00041
Hg3 -0.00032 0.00003 -0.00058
Hg4 0.00074 0.00133 -0.00082
Hg5 0.01110 -0.00541 -0.00163
Hg6 -0.14860 -0.02099 0.02423
Hg7 0.00045 -0.00006 -0.00098
Au1 0.00043 -0.00004 0.00080
Au2 0.05915 0.01090 -0.02313
Au3 -0.00429 0.00558 -0.00313
Au4 0.00284 0.00092 0.00107
Au5 0.01262 -0.01037 0.01052
Au6 -0.00075 -0.00030 -0.00086
Au7 -0.00058 -0.00018 0.00002
F1 0.00047 0.00018 0.00005
F2 -0.00176 0.00175 0.00121
F3 0.00006 -0.00022 0.00051
F4 0.00006 -0.00004 -0.00009
F5 -0.00062 0.00007 0.00017
F6 0.00051 0.00065 -0.00087
F7 0.00023 0.00017 0.00078
F8 0.00917 -0.01473 0.01257
F9 0.00007 -0.00056 -0.00134
F10 0.00165 -0.00077 0.00724
F11 -0.00066 -0.00052 0.00023
F12 -0.00007 -0.00041 -0.00037
F13 -0.00014 -0.00066 -0.00001
F14 0.00009 0.00049 0.00045
F15 -0.00038 -0.00023 0.00020
F16 -0.00029 -0.00036 -0.00077
F17 0.04973 0.02370 -0.03415
F18 0.00023 -0.00054 0.00045
F19 0.00036 -0.00117 -0.00002
F20 -0.00068 -0.00022 -0.00025
F21 0.00023 0.00006 -0.00052
F22 -0.00020 0.00036 0.00014
F23 0.00028 -0.00022 -0.00067
F24 0.00008 0.00008 0.00033
F25 -0.00079 -0.00090 -0.00080
F26 0.00007 -0.00024 -0.00032
F27 0.00117 0.00228 0.00297
F28 -0.00011 0.00007 0.00051
F29 0.00016 -0.00031 0.00020
F30 -0.00010 0.00043 0.00005
F31 -0.00007 0.00017 0.00023
F32 0.00087 -0.00028 0.00055

Hg6 moved by -0.01500 -0.00001 0.00000; energy -312470.189320
K1 -0.00001 0.00039 0.00022
K2 0.00008 -0.00035 -0.00003
K3 0.00062 -0.00032 -0.00055
K4 -0.00455 -0.00084 -0.00009
K5 0.00009 0.00004 -0.00002
K6 -0.00009 -0.00031 0.00000
Rb1 -0.00036 0.00024 0.00000
Rb2 0.00031 0.00013 -0.00010
Rb3 0.00356 -0.00034 0.00267
Rb4 0.00022 -0.00035 0.00025
Rb5 -0.00013 -0.00027 -0.00047
Rb6 0.00000 -0.00006 0.00026
Tl1 0.00008 0.00050 -0.00062
Tl2 -0.00030 0.00019 -0.00113
Tl3 -0.00020 -0.00024 0.00025
Tl4 -0.01300 -0.00572 -0.01004
Tl5 0.00131 -0.00172 -0.00109
Tl6 -0.00030 0.00075 -0.00223
Hg1 0.00443 0.00088 0.00356
Hg2 0.00032 -0.00132 0.00011
Hg3 -0.00001 -0.00088 0.00012
Hg4 -0.00061 -0.00115 0.00092
Hg5 -0.01114 0.00418 0.00241
Hg6 0.14809 0.02099 -0.02365
Hg7 -0.00056 0.00024 0.00077
Au1 -0.00078 -0.00002 -0.00090
Au2 -0.06340 -0.01104 0.02573
Au3 0.00435 -0.00532 0.00357
Au4 -0.00205 -0.00146 -0.00110
Au5 -0.01151 0.00988 -0.00891
Au6 0.00097 0.00041 0.00072
Au7 -0.00008 0.00016 0.00003
F1 -0.00023 0.00034 0.00005
F2 0.00147 -0.00102 -0.00141
F3 -0.00008 0.00021 -0.00018
F4 0.00008 0.00015 -0.00013
F5 0.00035 0.00003 0.00026
F6 -0.00041 -0.00059 0.00042
F7 0.00011 0.00038 -0.00080
F8 -0.00892 0.01501 -0.01254
F9 0.00006 0.00028 0.00160
F10 -0.00206 0.00131 -0.00743
F11 0.00044 -0.00013 -0.00055
F12 -0.00013 -0.00040 0.00011
F13 0.00053 0.00033 0.00068
F14 0.00055 -0.00123 -0.00058
F15 -0.00038 -0.00013 0.00013
F16 -0.00025 0.00010 -0.00057
F17 -0.04622 -0.02201 0.03113
F18 -0.00024 0.00070 0.00016
F19 -0.00001 0.00084 -0.00029
F20 0.00079 -0.00001 0.00017
F21 0.00028 0.00016 -0.00038
F22 -0.00021 0.00051 0.00007
F23 -0.00039 0.00063 0.00074
F24 -0.00006 -0.00005 0.00054
F25 0.00090 0.00071 0.00073
F26 -0.00005 0.00038 -0.00047
F27 -0.00093 -0.00322 -0.00301
F28 -0.00007 -0.00013 0.00038
F29 0.00018 -0.00043 0.00039
F30 0.00005 -0.00082 0.00044
F31 -0.00007 0.00026 -0.00006
F32 -0.00044 0.00065 -0.00029

Hg6 moved by 0.00119 0.01495 0.00000; energy -312470.189500
K1 0.00006 -0.00008 0.00051
K2 0.00002 0.00074 -0.00018
K3 -0.00062 0.00065 0.00340
K4 -0.00216 0.00023 -0.00258
K5 0.00012 0.00035 0.00031
K6 -0.00014 0.00018 -0.00038
Rb1 -0.00034 -0.00001 -0.00043
Rb2 0.00025 -0.00026 -0.00024
Rb3 0.00070 -0.00265 -0.00515
Rb4 0.00022 0.00000 -0.00058
Rb5 -0.00002 0.00071 -0.00019
Rb6 0.00019 -0.00024 -0.00063
Tl1 0.00012 -0.00064 -0.00004
Tl2 -0.00028 0.00006 -0.00070
Tl3 -0.00020 0.00101 -0.00191
Tl4 0.01566 -0.00233 0.00757
Tl5 -0.00127 0.00357 0.00431
Tl6 -0.00060 -0.00053 -0.00356
Hg1 0.00088 0.02586 0.00094
Hg2 0.00087 0.00202 -0.00063
Hg3 -0.00118 0.00077 -0.00330
Hg4 -0.00050 0.00412 0.00150
Hg5 0.00493 -0.00389 0.00174
Hg6 -0.03214 -0.12564 0.06462
Hg7 -0.00011 0.00166 -0.00103
Au1 -0.00042 0.00104 -0.00076
Au2 0.02721 0.00314 -0.00843
Au3 0.00613 0.02432 -0.01369
Au4 0.00159 0.00151 0.00071
Au5 -0.01601 0.00562 -0.01203
Au6 -0.00085 0.00093 0.00107
Au7 -0.00025 0.00267 0.00072
F1 0.00011 -0.00002 0.00073
F2 -0.00147 0.00283 -0.00081
F3 -0.00005 -0.00015 0.00094
F4 0.00026 -0.00024 0.00028
F5 0.00110 -0.00290 -0.00090
F6 0.00047 0.00061 -0.00079
F7 0.00021 0.00024 0.00088
F8 -0.01616 0.03165 -0.02577
F9 -0.00110 0.00030 -0.00103
F10 -0.00168 -0.00013 -0.00143
F11 0.00068 -0.00413 -0.00111
F12 0.00010 -0.00033 -0.00063
F13 0.00009 -0.00068 0.00104
F14 -0.00016 0.00086 0.00166
F15 -0.00052 -0.00036 0.00059
F16 -0.00028 -0.00061 -0.00038
F17 0.01891 0.01556 -0.01326
F18 0.00064 -0.00063 0.00027
F19 0.00074 -0.00167 0.00018
F20 -0.00052 -0.00068 -0.00076
F21 0.00015 0.00006 -0.00056
F22 -0.00020 0.00030 0.00023
F23 0.00009 -0.00119 -0.00017
F24 0.00005 0.00009 0.00035
F25 -0.00201 -0.00175 -0.00116
F26 0.00001 -0.00049 0.00155
F27 -0.00175 0.01831 0.00665
F28 -0.00008 0.00020 0.00047
F29 0.00012 -0.00030 0.00030
F30 -0.00004 0.00123 0.00037
F31 -0.00001 0.00037 0.00069
F32 0.00041 -0.00116 0.00065

Hg6 moved by -0.00119 -0.01495 0.00000; energy -312470.189505
K1 -0.00019 0.00011 -0.00018
K2 0.00013 -0.00095 0.00028
K3 0.00098 -0.00060 -0.00300
K4 0.00230 -0.00020 0.00202
K5 0.00014 -0.00020 0.00011
K6 -0.00015 -0.00057 0.00027
Rb1 -0.00036 0.00030 0.00040
Rb2 0.00033 0.00031 0.00003
Rb3 -0.00040 0.00302 0.00505
Rb4 0.00022 -0.00053 0.00079
Rb5 -0.00003 -0.00065 -0.00046
Rb6 0.00007 0.00031 0.00056
Tl1 0.00015 0.00113 -0.00032
Tl2 -0.00035 0.00024 -0.00119
Tl3 -0.00042 -0.00057 0.00192
Tl4 -0.01582 0.00287 -0.00760
Tl5 0.00170 -0.00485 -0.00486
Tl6 -0.00050 0.00099 0.00343
Hg1 -0.00129 -0.02464 -0.00162
Hg2 -0.00022 -0.00222 0.00111
Hg3 0.00088 -0.00160 0.00283
Hg4 0.00063 -0.00393 -0.00140
Hg5 -0.00505 0.00285 -0.00087
Hg6 0.03304 0.12309 -0.06412
Hg7 0.00001 -0.00149 0.00083
Au1 0.00009 -0.00112 0.00069
Au2 -0.02769 -0.00197 0.00913
Au3 -0.00654 -0.02557 0.01531
Au4 -0.00080 -0.00199 -0.00072
Au5 0.01652 -0.00532 0.01294
Au6 0.00110 -0.00085 -0.00127
Au7 -0.00041 -0.00269 -0.00069
F1 0.00014 0.00054 -0.00061
F2 0.00120 -0.00213 0.00059
F3 0.00003 0.00013 -0.00062
F4 -0.00012 0.00035 -0.00050
F5 -0.00136 0.00300 0.00133
F6 -0.00038 -0.00055 0.00034
F7 0.00014 0.00030 -0.00089
F8 0.01492 -0.02938 0.02422
F9 0.00118 -0.00057 0.00131
F10 0.00129 0.00074 0.00149
F11 -0.00088 0.00345 0.00078
F12 -0.00030 -0.00048 0.00037
F13 0.00030 0.00034 -0.00038
F14 0.00081 -0.00160 -0.00180
F15 -0.00023 0.00000 -0.00025
F16 -0.00026 0.00036 -0.00095
F17 -0.01850 -0.01546 0.01240
F18 -0.00064 0.00076 0.00035
F19 -0.00041 0.00137 -0.00048
F20 0.00063 0.00044 0.00068
F21 0.00036 0.00016 -0.00034
F22 -0.00021 0.00057 -0.00002
F23 -0.00020 0.00159 0.00024
F24 -0.00003 -0.00006 0.00052
F25 0.00209 0.00159 0.00110
F26 0.00000 0.00065 -0.00233
F27 0.00238 -0.01798 -0.00585
F28 -0.00010 -0.00027 0.00042
F29 0.00022 -0.00045 0.00029
F30 -0.00002 -0.00160 0.00011
F31 -0.00013 0.00007 -0.00052
F32 0.00003 0.00152 -0.00040

Hg6 moved by 0.00262 0.00472 0.01400; energy -312470.189976
K1 0.00001 0.00064 0.00065
K2 0.00014 -0.00035 -0.00008
K3 -0.00064 0.00145 0.00320
K4 0.00138 -0.00212 -0.00041
K5 0.00011 0.00026 0.00069
K6 -0.00006 -0.00015 0.00043
Rb1 -0.00035 0.00001 0.00062
Rb2 0.00033 0.00030 0.00083
Rb3 -0.00223 -0.00347 0.00858
Rb4 0.00013 -0.00042 0.00073
Rb5 0.00008 0.00049 0.00011
Rb6 0.00004 -0.00020 0.00081
Tl1 0.00025 0.00021 0.00094
Tl2 -0.00027 0.00074 0.00094
Tl3 -0.00033 -0.00122 0.00165
Tl4 0.01405 0.00204 0.00012
Tl5 -0.00358 0.01087 0.00288
Tl6 -0.00004 -0.00185 0.00325
Hg1 -0.00538 0.00330 -0.00959
Hg2 0.00115 -0.00062 -0.00116
Hg3 -0.00115 -0.00152 0.00110
Hg4 0.00078 0.00038 -0.00040
Hg5 0.00678 0.00421 -0.00197
Hg6 -0.01028 0.01591 -0.07270
Hg7 -0.00002 0.00105 -0.00024
Au1 0.00017 -0.00063 0.00033
Au2 -0.00952 -0.00090 0.00598
Au3 -0.00312 -0.01026 0.00402
Au4 -0.00047 0.00039 -0.00038
Au5 0.01453 -0.00768 0.00896
Au6 0.00110 -0.00116 -0.00129
Au7 0.00009 0.00090 -0.00010
F1 -0.00055 0.00035 -0.00101
F2 -0.00049 -0.00102 0.00016
F3 -0.00012 0.00060 -0.00102
F4 -0.00008 0.00042 -0.00048
F5 -0.00043 0.00103 0.00105
F6 0.00044 -0.00192 -0.00035
F7 0.00009 0.00047 0.00013
F8 0.00741 -0.00881 0.01666
F9 -0.00121 -0.00007 -0.00085
F10 -0.00143 -0.00717 0.00949
F11 0.00058 -0.00180 0.00069
F12 -0.00009 -0.00060 -0.00111
F13 0.00013 -0.00019 0.00065
F14 0.00081 -0.00004 -0.00058
F15 -0.00019 0.00016 -0.00031
F16 0.00000 0.00023 -0.00015
F17 -0.00742 -0.00195 0.01257
F18 0.00012 0.00019 0.00018
F19 -0.00030 0.00163 0.00028
F20 0.00029 -0.00091 0.00012
F21 0.00034 -0.00011 -0.00111
F22 -0.00016 0.00029 -0.00038
F23 -0.00006 0.00012 0.00035
F24 0.00011 -0.00013 -0.00020
F25 -0.00125 -0.00115 0.00160
F26 -0.00028 0.00132 -0.00167
F27 0.00016 0.00958 0.00877
F28 -0.00026 -0.00041 -0.00045
F29 0.00029 -0.00049 -0.00026
F30 -0.00039 0.00074 -0.00078
F31 -0.00015 0.00013 -0.00062
F32 0.00039 -0.00094 0.00015

Hg6 moved by -0.00262 -0.00472 -0.01400; energy -312470.189951
K1 -0.00014 -0.00062 -0.00031
K2 0.00000 0.00014 0.00019
K3 0.00100 -0.00137 -0.00279
K4 -0.00122 0.00218 -0.00011
K5 0.00015 -0.00012 -0.00027
K6 -0.00023 -0.00023 -0.00053
Rb1 -0.00035 0.00028 -0.00064
Rb2 0.00025 -0.00025 -0.00106
Rb3 0.00258 0.00398 -0.00882
Rb4 0.00032 -0.00011 -0.00052
Rb5 -0.00013 -0.00043 -0.00076
Rb6 0.00022 0.00028 -0.00088
Tl1 0.00002 0.00028 -0.00129
Tl2 -0.00035 -0.00043 -0.00284
Tl3 -0.00029 0.00167 -0.00162
Tl4 -0.01415 -0.00140 -0.00026
Tl5 0.00408 -0.01234 -0.00344
Tl6 -0.00105 0.00229 -0.00339
Hg1 0.00494 -0.00252 0.00883
Hg2 -0.00050 0.00041 0.00167
Hg3 0.00086 0.00070 -0.00159
Hg4 -0.00064 -0.00021 0.00047
Hg5 -0.00705 -0.00529 0.00290
Hg6 0.01012 -0.01632 0.07385
Hg7 -0.00010 -0.00088 0.00001
Au1 -0.00051 0.00059 -0.00043
Au2 0.00943 0.00169 -0.00556
Au3 0.00307 0.01039 -0.00362
Au4 0.00129 -0.00087 0.00038
Au5 -0.01384 0.00748 -0.00799
Au6 -0.00093 0.00135 0.00118
Au7 -0.00077 -0.00095 0.00014
F1 0.00080 0.00017 0.00113
F2 0.00023 0.00171 -0.00038
F3 0.00010 -0.00062 0.00134
F4 0.00022 -0.00031 0.00026
F5 0.00016 -0.00092 -0.00062
F6 -0.00036 0.00201 -0.00011
F7 0.00025 0.00008 -0.00015
F8 -0.00741 0.00915 -0.01630
F9 0.00128 -0.00020 0.00113
F10 0.00063 0.00766 -0.01030
F11 -0.00079 0.00113 -0.00100
F12 -0.00011 -0.00022 0.00085
F13 0.00025 -0.00014 0.00002
F14 -0.00017 -0.00070 0.00045
F15 -0.00057 -0.00052 0.00064
F16 -0.00054 -0.00048 -0.00120
F17 0.00736 0.00219 -0.01301
F18 -0.00012 -0.00005 0.00044
F19 0.00063 -0.00194 -0.00059
F20 -0.00019 0.00069 -0.00021
F21 0.00018 0.00032 0.00020
F22 -0.00025 0.00058 0.00059
F23 -0.00006 0.00029 -0.00029
F24 -0.00010 0.00016 0.00107
F25 0.00134 0.00100 -0.00163
F26 0.00030 -0.00118 0.00087
F27 0.00030 -0.00973 -0.00845
F28 0.00008 0.00035 0.00134
F29 0.00006 -0.00025 0.00085
F30 0.00032 -0.00111 0.00124
F31 0.00002 0.00031 0.00078
F32 0.00005 0.00129 0.00011

Hg7 moved by 0.01500 0.00001 0.00000; energy -312470.189695
K1 -0.00006 -0.00001 0.00013
K2 0.00006 -0.00019 0.00028
K3 -0.00285 -0.00270 0.00004
K4 0.00009 0.00027 -0.00006
K5 0.00016 -0.00007 0.00021
K6 -0.00256 0.00178 0.00274
Rb1 -0.00044 -0.00010 -0.00011
Rb2 0.00044 0.00015 -0.00006
Rb3 0.00019 0.00035 -0.00010
Rb4 0.00109 -0.00082 -0.00103
Rb5 0.00653 0.00200 -0.00113
Rb6 0.00008 0.00014 -0.00003
Tl1 0.00040 -0.00028 -0.00009
Tl2 -0.00146 0.00018 -0.00026
Tl3 -0.00013 0.00034 -0.00005
Tl4 0.00195 0.00087 -0.00093
Tl5 0.00015 -0.00104 -0.00103
Tl6 -0.00077 0.00114 0.00061
Hg1 -0.00566 -0.00056 0.00165
Hg2 0.00062 -0.00003 -0.00023
Hg3 0.00172 -0.01293 -0.00105
Hg4 0.00878 0.00007 0.00654
Hg5 -0.00018 0.00076 0.00020
Hg6 0.00066 0.00004 0.00027
Hg7 -0.10155 0.03201 -0.01449
Au1 0.01361 0.00543 -0.00321
Au2 -0.00066 -0.00051 0.00066
Au3 -0.00137 0.01198 -0.00142
Au4 0.01445 -0.01960 0.01812
Au5 0.00144 0.00113 0.00055
Au6 0.00240 -0.00034 -0.00034
Au7 0.00331 0.00260 -0.02247
F1 0.00172 0.00163 0.00054
F2 -0.00024 0.00046 -0.00069
F3 -0.00006 -0.00010 0.00027
F4 0.00009 0.00005 -0.00013
F5 0.00074 -0.00045 -0.00065
F6 -0.00006 -0.00017 0.00034
F7 0.00015 0.00025 -0.00019
F8 0.00057 -0.00026 0.00020
F9 -0.00122 0.00091 0.00062
F10 -0.00012 -0.00002 0.00008
F11 0.00882 0.01319 -0.00377
F12 0.00026 -0.00041 -0.00020
F13 -0.00248 -0.00206 0.00046
F14 -0.00017 -0.00003 0.00010
F15 -0.00045 0.00000 0.00032
F16 -0.00032 -0.00011 -0.00080
F17 -0.00026 -0.00006 -0.00049
F18 0.01529 0.00239 -0.02494
F19 0.00000 -0.00016 -0.00009
F20 0.00020 0.00014 0.00013
F21 0.00047 0.00091 -0.00225
F22 0.00022 -0.00036 0.00070
F23 -0.00006 0.00058 -0.00009
F24 0.00000 0.00003 0.00046
F25 -0.00119 -0.00011 -0.00002
F26 0.00004 0.00001 -0.00043
F27 0.00021 -0.00033 0.00067
F28 -0.00001 -0.00013 0.00030
F29 0.00012 -0.00011 0.00017
F30 -0.00008 0.00026 0.00009
F31 -0.00029 0.00000 -0.00009
F32 0.03765 -0.03789 0.04550

Hg7 moved by -0.01500 -0.00001 0.00000; energy -312470.189691
K1 -0.00006 0.00004 0.00020
K2 0.00008 -0.00002 -0.00018
K3 0.00321 0.00278 0.00030
K4 0.00009 -0.00022 -0.00049
K5 0.00010 0.00022 0.00021
K6 0.00226 -0.00218 -0.00286
Rb1 -0.00026 0.00039 0.00008
Rb2 0.00014 -0.00010 -0.00016
Rb3 0.00010 0.00006 -0.00003
Rb4 -0.00064 0.00028 0.00123
Rb5 -0.00658 -0.00196 0.00052
Rb6 0.00019 -0.00007 -0.00004
Tl1 -0.00013 0.00077 -0.00026
Tl2 0.00083 0.00012 -0.00165
Tl3 -0.00049 0.00010 0.00006
Tl4 -0.00231 -0.00027 0.00089
Tl5 0.00027 -0.00018 0.00055
Tl6 -0.00032 -0.00065 -0.00077
Hg1 0.00526 0.00142 -0.00218
Hg2 0.00002 -0.00018 0.00073
Hg3 -0.00199 0.01215 0.00060
Hg4 -0.00868 0.00001 -0.00657
Hg5 0.00012 -0.00186 0.00065
Hg6 -0.00035 0.00024 0.00030
Hg7 0.10081 -0.03092 0.01208
Au1 -0.01350 -0.00535 0.00309
Au2 0.00050 0.00137 -0.00008
Au3 0.00119 -0.01167 0.00185
Au4 -0.01380 0.01996 -0.01889
Au5 -0.00114 -0.00091 0.00017
Au6 -0.00220 0.00050 0.00017
Au7 -0.00425 -0.00249 0.02211
F1 -0.00148 -0.00111 -0.00044
F2 -0.00004 0.00025 0.00049
F3 0.00004 0.00008 0.00005
F4 0.00006 0.00007 -0.00008
F5 -0.00102 0.00055 0.00107
F6 0.00016 0.00024 -0.00080
F7 0.00019 0.00030 0.00016
F8 -0.00050 0.00022 0.00004
F9 0.00132 -0.00118 -0.00035
F10 -0.00029 0.00063 -0.00003
F11 -0.00916 -0.01456 0.00330
F12 -0.00046 -0.00040 -0.00006
F13 0.00288 0.00172 0.00024
F14 0.00082 -0.00073 -0.00023
F15 -0.00030 -0.00036 0.00002
F16 -0.00022 -0.00014 -0.00053
F17 -0.00007 0.00026 -0.00001
F18 -0.01571 -0.00194 0.02684
F19 0.00034 -0.00015 -0.00022
F20 -0.00010 -0.00038 -0.00021
F21 0.00004 -0.00069 0.00135
F22 -0.00063 0.00122 -0.00049
F23 -0.00005 -0.00019 0.00016
F24 0.00001 0.00000 0.00041
F25 0.00130 -0.00003 -0.00003
F26 -0.00002 0.00014 -0.00036
F27 0.00007 -0.00067 -0.00074
F28 -0.00018 0.00006 0.00059
F29 0.00022 -0.00064 0.00042
F30 0.00002 -0.00065 0.00040
F31 0.00015 0.00044 0.00026
F32 -0.03585 0.03633 -0.04284

Hg7 moved by 0.00119 0.01495 0.00000; energy -312470.189461
K1 -0.00017 0.00005 -0.00033
K2 0.00012 -0.00020 0.00004
K3 -0.00109 0.00867 -0.00415
K4 0.00030 0.00048 0.00009
K5 0.00013 0.00027 -0.00012
K6 0.00064 -0.00325 -0.00011
Rb1 -0.00033 0.00080 0.00019
Rb2 0.00025 -0.00016 -0.00057
Rb3 0.00002 0.00030 -0.00018
Rb4 -0.00003 -0.00071 0.00085
Rb5 0.00009 -0.00098 -0.00287
Rb6 0.00017 -0.00013 -0.00026
Tl1 0.00011 0.00189 -0.00044
Tl2 -0.00006 0.00050 -0.00359
Tl3 -0.00039 -0.00005 -0.00008
Tl4 -0.00090 0.00515 0.00189
Tl5 0.00151 0.00065 -0.00135
Tl6 0.00078 0.00244 0.00287
Hg1 -0.00727 0.00590 0.01260
Hg2 -0.00046 -0.00059 0.00156
Hg3 -0.00711 0.00996 0.00676
Hg4 0.00564 -0.00674 0.00551
Hg5 0.00009 0.00013 -0.00043
Hg6 0.00004 0.00170 0.00081
Hg7 0.02345 -0.13458 0.05947
Au1 0.00375 -0.00332 0.00130
Au2 -0.00100 0.00304 -0.00041
Au3 0.01472 0.03543 -0.00396
Au4 -0.02396 0.02188 -0.02490
Au5 0.00007 0.00134 0.00067
Au6 0.00208 0.00011 -0.00088
Au7 0.00484 -0.00654 -0.01135
F1 -0.00028 -0.00015 -0.00141
F2 0.00003 -0.00027 0.00100
F3 0.00000 0.00018 0.00024
F4 0.00009 0.00004 -0.00008
F5 -0.00042 0.00072 -0.00018
F6 0.00005 0.00015 -0.00050
F7 0.00004 0.00023 -0.00079
F8 0.00040 -0.00256 0.00000
F9 0.00107 -0.00231 -0.00073
F10 -0.00107 0.00066 0.00037
F11 0.01557 0.03189 -0.00791
F12 -0.00038 -0.00116 0.00166
F13 0.00077 0.00219 0.00006
F14 0.00079 -0.00158 -0.00152
F15 -0.00039 -0.00034 0.00013
F16 -0.00009 -0.00007 -0.00037
F17 -0.00060 -0.00061 -0.00028
F18 -0.00178 0.00178 0.00487
F19 -0.00028 0.00046 0.00019
F20 0.00026 -0.00006 0.00057
F21 0.00013 -0.00042 0.00137
F22 -0.00033 0.00125 0.00056
F23 -0.00013 -0.00024 0.00029
F24 -0.00021 -0.00024 0.00092
F25 -0.00052 -0.00057 -0.00064
F26 0.00003 0.00009 -0.00036
F27 0.00196 -0.00353 -0.00198
F28 -0.00007 0.00014 0.00106
F29 0.00037 -0.00090 0.00071
F30 0.00017 -0.00287 0.00007
F31 0.00004 0.00060 0.00023
F32 -0.03132 0.03418 -0.03617

Hg7 moved by -0.00119 -0.01495 0.00000; energy -312470.189461
K1 0.00005 -0.00002 0.00067
K2 0.00003 -0.00001 0.00005
K3 0.00150 -0.00871 0.00460
K4 -0.00013 -0.00043 -0.00064
K5 0.00013 -0.00012 0.00053
K6 -0.00095 0.00284 -0.00005
Rb1 -0.00037 -0.00051 -0.00021
Rb2 0.00033 0.00021 0.00035
Rb3 0.00027 0.00010 0.00004
Rb4 0.00049 0.00015 -0.00065
Rb5 -0.00016 0.00108 0.00223
Rb6 0.00009 0.00020 0.00018
Tl1 0.00016 -0.00140 0.00009
Tl2 -0.00056 -0.00017 0.00170
Tl3 -0.00023 0.00048 0.00009
Tl4 0.00054 -0.00456 -0.00192
Tl5 -0.00108 -0.00186 0.00087
Tl6 -0.00184 -0.00196 -0.00300
Hg1 0.00702 -0.00511 -0.01340
Hg2 0.00110 0.00037 -0.00108
Hg3 0.00662 -0.01070 -0.00703
Hg4 -0.00549 0.00700 -0.00542
Hg5 -0.00019 -0.00124 0.00125
Hg6 0.00027 -0.00145 -0.00023
Hg7 -0.02331 0.13412 -0.05872
Au1 -0.00407 0.00315 -0.00134
Au2 0.00082 -0.00217 0.00096
Au3 -0.01379 -0.03303 0.00400
Au4 0.02378 -0.02154 0.02373
Au5 0.00023 -0.00111 0.00006
Au6 -0.00186 0.00003 0.00073
Au7 -0.00556 0.00648 0.01146
F1 0.00053 0.00070 0.00150
F2 -0.00031 0.00100 -0.00123
F3 -0.00002 -0.00020 0.00008
F4 0.00006 0.00008 -0.00013
F5 0.00015 -0.00064 0.00060
F6 0.00004 -0.00009 0.00005
F7 0.00030 0.00033 0.00076
F8 -0.00031 0.00253 0.00026
F9 -0.00097 0.00204 0.00099
F10 0.00067 -0.00004 -0.00032
F11 -0.01741 -0.03499 0.00715
F12 0.00018 0.00034 -0.00194
F13 -0.00039 -0.00250 0.00058
F14 -0.00010 0.00081 0.00136
F15 -0.00037 -0.00001 0.00020
F16 -0.00045 -0.00018 -0.00096
F17 0.00027 0.00083 -0.00021
F18 0.00185 -0.00164 -0.00442
F19 0.00062 -0.00076 -0.00049
F20 -0.00016 -0.00018 -0.00065
F21 0.00038 0.00062 -0.00227
F22 -0.00008 -0.00039 -0.00034
F23 0.00001 0.00063 -0.00021
F24 0.00022 0.00027 -0.00005
F25 0.00063 0.00041 0.00058
F26 -0.00002 0.00006 -0.00042
F27 -0.00171 0.00255 0.00192
F28 -0.00011 -0.00020 -0.00017
F29 -0.00003 0.00015 -0.00012
F30 -0.00025 0.00251 0.00041
F31 -0.00018 -0.00016 -0.00006
F32 0.03314 -0.03393 0.03764

Hg7 moved by 0.00262 0.00472 0.01400; energy -312470.189326
K1 -0.00024 -0.00024 0.00124
K2 0.00007 0.00007 0.00106
K3 -0.00109 -0.00399 -0.00233
K4 0.00028 0.00042 0.00040
K5 0.00017 0.00001 0.00117
K6 0.00319 0.00218 0.00947
Rb1 -0.00018 0.00028 0.00016
Rb2 0.00039 -0.00033 0.00121
Rb3 0.00008 0.00010 0.00077
Rb4 -0.00101 0.00181 0.00211
Rb5 -0.00029 -0.00342 -0.00051
Rb6 0.00009 0.00032 0.00111
Tl1 -0.00018 -0.00090 -0.00057
Tl2 -0.00063 -0.00286 0.00224
Tl3 -0.00035 0.00157 0.00265
Tl4 0.00067 0.00141 -0.00257
Tl5 0.00100 -0.00034 0.00197
Tl6 0.00059 0.00451 -0.00412
Hg1 -0.00535 0.01087 0.00735
Hg2 -0.00113 -0.00012 0.00378
Hg3 -0.00498 0.01641 -0.00360
Hg4 0.00943 -0.00045 0.00549
Hg5 0.00004 -0.00145 0.00092
Hg6 -0.00062 -0.00020 0.00076
Hg7 -0.02017 0.01919 -0.16482
Au1 0.00329 0.00225 -0.00767
Au2 0.00000 0.00078 -0.00081
Au3 0.00020 0.00215 -0.00356
Au4 0.01546 -0.01976 0.01661
Au5 0.00038 0.00071 0.00058
Au6 0.00042 -0.00002 -0.00017
Au7 -0.01796 -0.00582 0.04395
F1 -0.00210 -0.00405 0.00123
F2 -0.00012 0.00055 -0.00067
F3 0.00000 -0.00016 -0.00079
F4 0.00006 -0.00020 -0.00074
F5 -0.00060 0.00001 -0.00071
F6 0.00033 0.00103 -0.00280
F7 0.00023 -0.00100 0.00175
F8 0.00003 -0.00237 -0.00005
F9 -0.00073 0.00208 0.00251
F10 -0.00109 0.00108 -0.00001
F11 0.00825 0.01532 -0.00014
F12 0.00009 0.00102 -0.00044
F13 0.00059 -0.00528 0.00386
F14 0.00188 -0.00028 0.00134
F15 -0.00012 -0.00060 -0.00058
F16 -0.00052 -0.00050 -0.00203
F17 -0.00021 -0.00001 -0.00036
F18 -0.02245 -0.00220 0.04814
F19 0.00034 -0.00027 -0.00087
F20 -0.00046 -0.00022 -0.00084
F21 0.00041 0.00218 -0.00246
F22 0.00001 0.00186 -0.00209
F23 0.00010 -0.00033 -0.00070
F24 0.00046 0.00056 -0.00046
F25 -0.00031 -0.00108 0.00034
F26 0.00008 0.00005 -0.00150
F27 0.00105 -0.00146 0.00143
F28 -0.00023 -0.00002 -0.00096
F29 -0.00020 0.00033 -0.00030
F30 -0.00025 0.00224 0.00173
F31 -0.00062 -0.00089 -0.00184
F32 0.03453 -0.03247 0.04474

Hg7 moved by -0.00262 -0.00472 -0.01400; energy -312470.189310
K1 0.00012 0.00027 -0.00090
K2 0.00007 -0.00028 -0.00096
K3 0.00147 0.00407 0.00267
K4 -0.00010 -0.00037 -0.00095
K5 0.00008 0.00014 -0.00075
K6 -0.00342 -0.00257 -0.00943
Rb1 -0.00051 0.00002 -0.00019
Rb2 0.00019 0.00037 -0.00142
Rb3 0.00021 0.00030 -0.00090
Rb4 0.00145 -0.00234 -0.00189
Rb5 0.00022 0.00346 -0.00015
Rb6 0.00018 -0.00024 -0.00118
Tl1 0.00045 0.00139 0.00021
Tl2 0.00000 0.00314 -0.00414
Tl3 -0.00026 -0.00113 -0.00263
Tl4 -0.00103 -0.00080 0.00254
Tl5 -0.00058 -0.00088 -0.00245
Tl6 -0.00166 -0.00400 0.00392
Hg1 0.00506 -0.01036 -0.00811
Hg2 0.00179 -0.00011 -0.00333
Hg3 0.00461 -0.01714 0.00305
Hg4 -0.00945 0.00061 -0.00544
Hg5 -0.00013 0.00034 -0.00008
Hg6 0.00093 0.00045 -0.00017
Hg7 0.02017 -0.01812 0.16434
Au1 -0.00373 -0.00237 0.00755
Au2 -0.00016 0.00008 0.00137
Au3 -0.00029 -0.00219 0.00398
Au4 -0.01506 0.02011 -0.01685
Au5 -0.00008 -0.00050 0.00014
Au6 -0.00021 0.00017 0.00002
Au7 0.01856 0.00642 -0.04642
F1 0.00233 0.00453 -0.00111
F2 -0.00016 0.00018 0.00043
F3 -0.00002 0.00015 0.00110
F4 0.00008 0.00031 0.00053
F5 0.00035 0.00007 0.00112
F6 -0.00023 -0.00097 0.00235
F7 0.00011 0.00153 -0.00176
F8 0.00006 0.00236 0.00029
F9 0.00084 -0.00235 -0.00224
F10 0.00070 -0.00046 0.00006
F11 -0.00884 -0.01671 -0.00009
F12 -0.00029 -0.00182 0.00019
F13 -0.00021 0.00493 -0.00315
F14 -0.00121 -0.00047 -0.00147
F15 -0.00063 0.00024 0.00092
F16 -0.00002 0.00025 0.00070
F17 -0.00012 0.00023 -0.00015
F18 0.02041 0.00277 -0.04516
F19 0.00001 -0.00004 0.00056
F20 0.00057 -0.00002 0.00076
F21 0.00009 -0.00195 0.00156
F22 -0.00041 -0.00098 0.00229
F23 -0.00022 0.00072 0.00077
F24 -0.00045 -0.00053 0.00133
F25 0.00041 0.00093 -0.00040
F26 -0.00006 0.00010 0.00071
F27 -0.00079 0.00047 -0.00152
F28 0.00005 -0.00004 0.00185
F29 0.00054 -0.00107 0.00089
F30 0.00018 -0.00262 -0.00123
F31 0.00047 0.00132 0.00199
F32 -0.03243 0.03115 -0.04358

Au1 moved by 0.01500 0.00001 0.00000; energy -312470.190139
K1 -0.00009 0.00008 -0.00011
K2 -0.00005 -0.00024 -0.00031
K3 0.00036 0.00065 0.00010
K4 -0.00002 -0.00016 -0.00024
K5 0.00016 0.00007 -0.00011
K6 0.00023 -0.00045 -0.00109
Rb1 -0.00031 0.00018 -0.00021
Rb2 0.00026 0.00004 -0.00034
Rb3 0.00013 0.00027 -0.00007
Rb4 0.00022 -0.00020 0.00018
Rb5 -0.00099 -0.00126 0.00043
Rb6 0.00013 0.00003 -0.00020
Tl1 0.00006 0.00026 -0.00032
Tl2 -0.00019 0.00022 -0.00166
Tl3 -0.00029 0.00002 -0.00062
Tl4 -0.00073 0.00090 0.00038
Tl5 0.00160 -0.00025 0.00077
Tl6 -0.00107 -0.00166 -0.00225
Hg1 0.00060 0.00065 0.00096
Hg2 0.00108 -0.00037 0.00062
Hg3 0.00191 0.00199 0.00275
Hg4 0.01439 -0.02655 -0.02857
Hg5 0.00122 0.00038 0.00118
Hg6 0.00075 -0.00017 0.00066
Hg7 0.01327 0.00280 0.00020
Au1 -0.04331 0.02661 0.04044
Au2 -0.00138 0.00204 -0.00123
Au3 0.01778 -0.01727 0.00088
Au4 0.01136 0.00402 -0.00362
Au5 -0.00321 0.00235 0.00119
Au6 -0.00560 0.00318 -0.00365
Au7 -0.00522 0.00149 0.00086
F1 -0.00072 0.00029 -0.00034
F2 -0.00021 -0.00007 0.00037
F3 -0.00001 0.00001 0.00029
F4 0.00010 0.00009 0.00011
F5 -0.00327 0.00244 0.00395
F6 -0.00013 -0.00020 0.00013
F7 0.00016 0.00022 0.00020
F8 -0.00010 0.00010 0.00012
F9 0.00035 -0.00046 -0.00010
F10 0.00078 0.00008 -0.00051
F11 0.00021 -0.00195 -0.00049
F12 -0.00012 -0.00043 0.00009
F13 0.00199 -0.00014 -0.01061
F14 0.00046 -0.00027 0.00013
F15 -0.00045 -0.00020 0.00039
F16 -0.00019 0.00002 -0.00017
F17 0.00034 0.00010 -0.00064
F18 -0.00103 -0.00016 0.00220
F19 0.00042 -0.00036 -0.00039
F20 0.00060 -0.00011 0.00060
F21 0.00019 -0.00003 -0.00004
F22 -0.00025 0.00045 0.00025
F23 -0.00013 0.00035 0.00006
F24 -0.00004 -0.00002 0.00069
F25 -0.00013 -0.00187 -0.00056
F26 -0.00001 0.00013 -0.00022
F27 0.00019 -0.00075 -0.00034
F28 -0.00008 -0.00001 0.00073
F29 0.00018 -0.00042 0.00054
F30 -0.00001 -0.00011 0.00046
F31 -0.00002 0.00029 0.00034
F32 -0.00208 0.00344 -0.00424

Au1 moved by -0.01500 -0.00001 0.00000; energy -312470.190113
K1 -0.00003 -0.00006 0.00043
K2 0.00019 0.00003 0.00041
K3 0.00002 -0.00062 0.00026
K4 0.00021 0.00022 -0.00031
K5 0.00010 0.00007 0.00052
K6 -0.00049 0.00007 0.00099
Rb1 -0.00038 0.00011 0.00018
Rb2 0.00031 0.00001 0.00012
Rb3 0.00016 0.00015 -0.00007
Rb4 0.00021 -0.00033 0.00001
Rb5 0.00091 0.00132 -0.00107
Rb6 0.00014 0.00005 0.00013
Tl1 0.00021 0.00022 -0.00004
Tl2 -0.00044 0.00008 -0.00025
Tl3 -0.00033 0.00042 0.00063
Tl4 0.00038 -0.00030 -0.00041
Tl5 -0.00119 -0.00100 -0.00126
Tl6 0.00008 0.00203 0.00208
Hg1 -0.00097 0.00015 -0.00158
Hg2 -0.00045 0.00016 -0.00013
Hg3 -0.00223 -0.00270 -0.00309
Hg4 -0.01404 0.02608 0.02789
Hg5 -0.00126 -0.00148 -0.00033
Hg6 -0.00046 0.00044 -0.00006
Hg7 -0.01385 -0.00289 -0.00036
Au1 0.04343 -0.02698 -0.03907
Au2 0.00124 -0.00116 0.00179
Au3 -0.01885 0.01860 -0.00059
Au4 -0.01010 -0.00430 0.00318
Au5 0.00349 -0.00219 -0.00044
Au6 0.00582 -0.00303 0.00356
Au7 0.00465 -0.00155 -0.00089
F1 0.00094 0.00024 0.00040
F2 -0.00006 0.00075 -0.00054
F3 -0.00001 -0.00003 0.00004
F4 0.00004 0.00003 -0.00033
F5 0.00303 -0.00242 -0.00363
F6 0.00023 0.00025 -0.00056
F7 0.00017 0.00034 -0.00021
F8 0.00017 -0.00015 0.00012
F9 -0.00025 0.00020 0.00037
F10 -0.00119 0.00053 0.00055
F11 -0.00040 0.00132 0.00019
F12 -0.00008 -0.00038 -0.00035
F13 -0.00139 -0.00017 0.01102
F14 0.00020 -0.00046 -0.00025
F15 -0.00031 -0.00016 -0.00006
F16 -0.00035 -0.00027 -0.00118
F17 -0.00066 0.00008 0.00012
F18 0.00105 0.00026 -0.00157
F19 -0.00009 0.00005 0.00009
F20 -0.00050 -0.00011 -0.00068
F21 0.00032 0.00024 -0.00086
F22 -0.00016 0.00041 -0.00004
F23 0.00001 0.00007 0.00001
F24 0.00006 0.00005 0.00019
F25 0.00024 0.00177 0.00051
F26 0.00003 0.00001 -0.00056
F27 0.00006 -0.00023 0.00026
F28 -0.00010 -0.00006 0.00017
F29 0.00016 -0.00032 0.00005
F30 -0.00005 -0.00026 0.00002
F31 -0.00012 0.00014 -0.00016
F32 0.00253 -0.00324 0.00464

Au1 moved by 0.00119 0.01495 0.00000; energy -312470.189953
K1 -0.00020 0.00012 0.00034
K2 0.00005 -0.00008 0.00038
K3 0.00045 0.00109 0.00006
K4 0.00023 0.00017 -0.00046
K5 0.00017 0.00027 0.00037
K6 -0.00009 -0.00119 -0.00066
Rb1 -0.00039 0.00037 0.00032
Rb2 0.00031 -0.00008 -0.00001
Rb3 0.00018 -0.00009 -0.00012
Rb4 0.00043 -0.00062 0.00060
Rb5 -0.00206 0.00279 -0.00408
Rb6 0.00013 -0.00011 0.00007
Tl1 0.00025 0.00102 0.00003
Tl2 -0.00026 0.00050 -0.00110
Tl3 -0.00039 -0.00004 0.00045
Tl4 -0.00114 0.00001 0.00099
Tl5 0.00160 0.00091 -0.00078
Tl6 -0.00370 0.00486 0.00568
Hg1 -0.00087 0.00083 0.00007
Hg2 0.00106 0.00016 0.00012
Hg3 0.00455 0.00022 0.00181
Hg4 -0.01776 0.02591 0.03390
Hg5 0.00046 0.00067 -0.00124
Hg6 0.00018 0.00119 -0.00070
Hg7 0.00632 -0.00332 0.00259
Au1 0.02300 -0.06729 -0.02480
Au2 0.00105 -0.00034 0.00037
Au3 -0.02045 0.01245 -0.00123
Au4 0.00618 -0.00495 -0.00176
Au5 0.00468 0.02178 -0.00005
Au6 -0.00246 0.00011 -0.01351
Au7 -0.00086 -0.00086 0.00005
F1 0.00018 0.00053 -0.00031
F2 -0.00030 0.00089 -0.00092
F3 -0.00005 0.00016 0.00004
F4 0.00010 0.00006 -0.00030
F5 0.00348 -0.00469 -0.00597
F6 0.00002 0.00042 -0.00138
F7 0.00025 0.00026 -0.00039
F8 0.00009 0.00002 0.00033
F9 0.00011 -0.00068 0.00017
F10 -0.00033 0.00102 0.00062
F11 -0.00161 -0.00023 -0.00125
F12 -0.00010 -0.00078 0.00006
F13 0.00146 0.00159 0.01551
F14 0.00015 -0.00111 -0.00116
F15 -0.00035 -0.00020 -0.00003
F16 -0.00007 -0.00015 -0.00035
F17 -0.00052 0.00026 0.00005
F18 -0.00049 0.00133 0.00023
F19 -0.00012 -0.00002 -0.00005
F20 0.00041 -0.00021 0.00027
F21 0.00020 -0.00019 -0.00003
F22 -0.00018 0.00064 0.00023
F23 -0.00013 -0.00052 -0.00010
F24 -0.00002 -0.00011 0.00030
F25 0.00120 0.00423 0.00061
F26 0.00008 0.00015 -0.00057
F27 0.00006 -0.00058 -0.00029
F28 -0.00010 -0.00002 0.00036
F29 0.00026 -0.00060 0.00020
F30 0.00005 -0.00106 -0.00014
F31 -0.00001 0.00040 -0.00006
F32 -0.00436 0.00283 -0.00336

Au1 moved by -0.00119 -0.01495 0.00000; energy -312470.189979
K1 0.00008 -0.00009 -0.00002
K2 0.00010 -0.00014 -0.00028
K3 -0.00009 -0.00106 0.00030
K4 -0.00005 -0.00010 -0.00009
K5 0.00008 -0.00012 0.00005
K6 -0.00017 0.00082 0.00056
Rb1 -0.00031 -0.00008 -0.00034
Rb2 0.00027 0.00013 -0.00021
Rb3 0.00011 0.00051 -0.00002
Rb4 0.00000 0.00007 -0.00041
Rb5 0.00205 -0.00274 0.00353
Rb6 0.00013 0.00019 -0.00015
Tl1 0.00003 -0.00053 -0.00038
Tl2 -0.00037 -0.00018 -0.00079
Tl3 -0.00022 0.00047 -0.00044
Tl4 0.00074 0.00061 -0.00105
Tl5 -0.00117 -0.00216 0.00030
Tl6 0.00261 -0.00450 -0.00573
Hg1 0.00050 0.00000 -0.00070
Hg2 -0.00042 -0.00038 0.00038
Hg3 -0.00476 -0.00107 -0.00219
Hg4 0.01875 -0.02635 -0.03511
Hg5 -0.00048 -0.00176 0.00207
Hg6 0.00010 -0.00092 0.00127
Hg7 -0.00658 0.00356 -0.00286
Au1 -0.02357 0.06628 0.02652
Au2 -0.00120 0.00121 0.00018
Au3 0.01947 -0.01188 0.00166
Au4 -0.00526 0.00435 0.00166
Au5 -0.00413 -0.02001 0.00068
Au6 0.00260 0.00007 0.01297
Au7 0.00017 0.00084 -0.00001
F1 0.00006 0.00001 0.00039
F2 0.00002 -0.00019 0.00073
F3 0.00003 -0.00018 0.00028
F4 0.00004 0.00005 0.00009
F5 -0.00370 0.00480 0.00636
F6 0.00007 -0.00036 0.00093
F7 0.00008 0.00031 0.00036
F8 -0.00002 -0.00008 -0.00008
F9 -0.00001 0.00042 0.00009
F10 -0.00006 -0.00041 -0.00058
F11 0.00143 -0.00045 0.00095
F12 -0.00010 -0.00004 -0.00033
F13 -0.00111 -0.00213 -0.01482
F14 0.00049 0.00037 0.00100
F15 -0.00041 -0.00015 0.00037
F16 -0.00047 -0.00010 -0.00099
F17 0.00019 -0.00008 -0.00056
F18 0.00053 -0.00118 0.00037
F19 0.00046 -0.00030 -0.00026
F20 -0.00029 -0.00001 -0.00034
F21 0.00031 0.00040 -0.00088
F22 -0.00023 0.00022 -0.00001
F23 0.00001 0.00093 0.00017
F24 0.00003 0.00014 0.00058
F25 -0.00112 -0.00452 -0.00063
F26 -0.00006 0.00000 -0.00021
F27 0.00019 -0.00042 0.00022
F28 -0.00009 -0.00004 0.00053
F29 0.00008 -0.00014 0.00039
F30 -0.00011 0.00067 0.00061
F31 -0.00013 0.00004 0.00024
F32 0.00484 -0.00252 0.00366

Au1 moved by 0.00262 0.00472 0.01400; energy -312470.189452
K1 -0.00004 -0.00015 0.00071
K2 -0.00004 -0.00004 0.00090
K3 0.00026 -0.00059 -0.00060
K4 0.00008 0.00029 0.00019
K5 0.00015 0.00005 0.00068
K6 -0.00297 -0.00112 0.00212
Rb1 -0.00034 0.00048 -0.00007
Rb2 0.00031 -0.00039 0.00063
Rb3 0.00019 0.00024 0.00052
Rb4 0.00188 0.00113 0.00303
Rb5 0.00146 -0.00663 0.00117
Rb6 0.00012 0.00014 0.00077
Tl1 -0.00009 0.00006 -0.00066
Tl2 -0.00029 -0.00138 -0.00005
Tl3 -0.00047 0.00117 0.00230
Tl4 0.00121 -0.00025 -0.00099
Tl5 0.00037 -0.00120 0.00181
Tl6 -0.00824 0.01950 -0.00056
Hg1 -0.00014 0.00101 -0.00044
Hg2 0.00090 -0.00019 0.00163
Hg3 0.00587 0.00528 -0.00393
Hg4 -0.03557 0.05059 0.05128
Hg5 0.00006 -0.00076 0.00177
Hg6 0.00106 -0.00033 0.00051
Hg7 0.00108 0.00090 -0.00676
Au1 0.03700 -0.04375 -0.13929
Au2 0.00016 -0.00035 0.00072
Au3 -0.00061 -0.00075 -0.00301
Au4 -0.00693 -0.00563 0.00005
Au5 0.00077 0.00411 -0.00242
Au6 0.00116 -0.01643 0.02860
Au7 0.00199 0.00196 0.00254
F1 -0.00043 -0.00148 0.00243
F2 -0.00022 0.00032 -0.00058
F3 -0.00001 -0.00002 -0.00065
F4 0.00015 -0.00019 -0.00061
F5 0.00266 -0.00309 -0.00515
F6 0.00009 0.00019 -0.00072
F7 0.00121 -0.00248 0.00087
F8 0.00012 -0.00064 0.00022
F9 -0.00012 0.00086 0.00202
F10 0.00031 0.00043 -0.00027
F11 -0.00070 -0.00060 0.00025
F12 -0.00026 0.00034 -0.00004
F13 -0.00189 -0.00453 0.05595
F14 0.00085 -0.00134 0.00150
F15 -0.00019 -0.00070 -0.00052
F16 -0.00044 -0.00039 -0.00157
F17 0.00002 0.00023 -0.00087
F18 -0.00318 -0.00103 0.00465
F19 0.00046 -0.00074 -0.00100
F20 0.00002 -0.00015 -0.00045
F21 0.00060 0.00118 -0.00076
F22 -0.00048 0.00155 -0.00065
F23 -0.00014 0.00045 -0.00055
F24 0.00018 0.00032 0.00009
F25 0.00069 0.00368 -0.00010
F26 0.00013 0.00006 -0.00124
F27 -0.00007 -0.00033 0.00028
F28 -0.00012 0.00005 -0.00019
F29 -0.00001 -0.00010 0.00011
F30 -0.00011 0.00092 0.00132
F31 -0.00010 -0.00036 -0.00139
F32 0.00060 0.00069 0.00444

Au1 moved by -0.00262 -0.00472 -0.01400; energy -312470.189399
K1 -0.00008 0.00018 -0.00037
K2 0.00018 -0.00017 -0.00080
K3 0.00012 0.00063 0.00095
K4 0.00010 -0.00023 -0.00074
K5 0.00011 0.00010 -0.00026
K6 0.00265 0.00072 -0.00219
Rb1 -0.00036 -0.00018 0.00004
Rb2 0.00027 0.00043 -0.00084
Rb3 0.00010 0.00017 -0.00065
Rb4 -0.00141 -0.00165 -0.00277
Rb5 -0.00150 0.00658 -0.00180
Rb6 0.00015 -0.00007 -0.00083
Tl1 0.00036 0.00042 0.00029
Tl2 -0.00034 0.00166 -0.00184
Tl3 -0.00015 -0.00071 -0.00225
Tl4 -0.00155 0.00085 0.00093
Tl5 0.00005 0.00000 -0.00231
Tl6 0.00700 -0.01870 0.00045
Hg1 -0.00023 -0.00020 -0.00019
Hg2 -0.00028 -0.00004 -0.00114
Hg3 -0.00607 -0.00600 0.00340
Hg4 0.03790 -0.05271 -0.05369
Hg5 -0.00013 -0.00033 -0.00092
Hg6 -0.00073 0.00059 0.00006
Hg7 -0.00116 -0.00072 0.00656
Au1 -0.03894 0.04437 0.13821
Au2 -0.00034 0.00121 -0.00013
Au3 0.00066 0.00071 0.00353
Au4 0.00775 0.00516 -0.00006
Au5 -0.00048 -0.00379 0.00304
Au6 -0.00087 0.01752 -0.03016
Au7 -0.00289 -0.00207 -0.00271
F1 0.00064 0.00197 -0.00230
F2 -0.00005 0.00040 0.00036
F3 -0.00001 0.00001 0.00095
F4 -0.00001 0.00030 0.00039
F5 -0.00288 0.00314 0.00557
F6 0.00001 -0.00012 0.00025
F7 -0.00086 0.00299 -0.00086
F8 -0.00005 0.00055 0.00004
F9 0.00021 -0.00111 -0.00172
F10 -0.00071 0.00020 0.00032
F11 0.00049 -0.00004 -0.00056
F12 0.00006 -0.00114 -0.00021
F13 0.00182 0.00470 -0.05026
F14 -0.00018 0.00057 -0.00161
F15 -0.00056 0.00033 0.00085
F16 -0.00011 0.00013 0.00021
F17 -0.00036 -0.00003 0.00036
F18 0.00316 0.00115 -0.00396
F19 -0.00012 0.00043 0.00068
F20 0.00009 -0.00008 0.00036
F21 -0.00008 -0.00095 -0.00015
F22 0.00007 -0.00066 0.00085
F23 0.00002 -0.00005 0.00061
F24 -0.00016 -0.00028 0.00078
F25 -0.00061 -0.00386 0.00006
F26 -0.00011 0.00009 0.00044
F27 0.00032 -0.00067 -0.00035
F28 -0.00007 -0.00012 0.00107
F29 0.00035 -0.00064 0.00048
F30 0.00004 -0.00128 -0.00082
F31 -0.00004 0.00079 0.00154
F32 -0.00020 -0.00033 -0.00417

Au2 moved by 0.01500 0.00001 0.00000; energy -312470.189159
K1 0.00007 0.00014 0.00036
K2 0.00014 -0.00013 0.00005
K3 0.00020 -0.00023 -0.00032
K4 0.00036 0.00004 0.00030
K5 0.00008 0.00011 0.00008
K6 -0.00014 -0.00040 0.00006
Rb1 -0.00038 0.00031 0.00004
Rb2 0.00028 -0.00002 -0.00015
Rb3 0.00000 0.00031 -0.00022
Rb4 0.00023 -0.00033 0.00021
Rb5 -0.00009 -0.00058 -0.00047
Rb6 0.00015 -0.00004 0.00001
Tl1 0.00033 0.00078 -0.00073
Tl2 -0.00032 0.00004 -0.00115
Tl3 -0.00032 0.00017 0.00010
Tl4 0.02976 -0.04666 -0.00600
Tl5 -0.00067 0.00002 -0.00044
Tl6 0.00114 0.00139 0.00164
Hg1 -0.00040 -0.00102 0.00030
Hg2 0.00007 -0.00045 0.00031
Hg3 -0.00510 0.00574 -0.00660
Hg4 -0.00050 -0.00143 0.00019
Hg5 -0.00028 -0.00272 0.00686
Hg6 0.06352 0.02331 -0.02997
Hg7 -0.00064 -0.00078 0.00038
Au1 -0.00148 0.00116 0.00006
Au2 -0.17146 0.03368 0.03883
Au3 0.03020 -0.03513 0.01001
Au4 -0.00349 -0.00125 -0.00201
Au5 0.06397 0.01573 -0.01295
Au6 0.00316 0.00187 0.00036
Au7 0.00016 -0.00001 0.00013
F1 0.00069 0.00041 -0.00050
F2 -0.00015 0.00154 -0.00031
F3 -0.00002 0.00002 0.00016
F4 0.00007 0.00006 -0.00012
F5 -0.00014 0.00050 0.00025
F6 0.00005 -0.00021 0.00004
F7 0.00011 0.00018 -0.00017
F8 0.00016 0.00396 -0.00286
F9 -0.00083 0.00028 0.00418
F10 -0.00066 -0.00065 -0.00194
F11 0.00041 0.00106 -0.00038
F12 -0.00004 -0.00037 0.00015
F13 0.00006 0.00037 0.00070
F14 0.00054 -0.00090 -0.00057
F15 -0.00039 -0.00025 0.00017
F16 -0.00021 -0.00009 -0.00061
F17 -0.00646 -0.00413 0.00489
F18 0.00000 0.00018 0.00011
F19 0.00001 0.00006 -0.00007
F20 0.00053 -0.00033 -0.00012
F21 0.00025 0.00022 -0.00037
F22 -0.00022 0.00058 0.00011
F23 -0.00024 0.00048 0.00043
F24 -0.00002 -0.00001 0.00052
F25 -0.00030 0.00296 -0.00261
F26 0.00006 0.00012 -0.00051
F27 -0.00161 0.00089 -0.00054
F28 -0.00008 0.00000 0.00045
F29 0.00011 -0.00040 0.00038
F30 -0.00016 -0.00099 0.00006
F31 -0.00007 0.00026 0.00002
F32 -0.00004 0.00066 -0.00020

Au2 moved by -0.01500 -0.00001 0.00000; energy -312470.189176
K1 -0.00020 -0.00012 -0.00003
K2 0.00000 -0.00008 0.00004
K3 0.00018 0.00029 0.00068
K4 -0.00019 0.00003 -0.00087
K5 0.00018 0.00003 0.00034
K6 -0.00014 0.00001 -0.00017
Rb1 -0.00032 -0.00002 -0.00006
Rb2 0.00030 0.00007 -0.00007
Rb3 0.00028 0.00011 0.00008
Rb4 0.00021 -0.00020 0.00000
Rb5 0.00004 0.00064 -0.00017
Rb6 0.00012 0.00011 -0.00008
Tl1 -0.00006 -0.00029 0.00037
Tl2 -0.00030 0.00026 -0.00075
Tl3 -0.00030 0.00028 -0.00008
Tl4 -0.03094 0.04919 0.00626
Tl5 0.00111 -0.00127 -0.00003
Tl6 -0.00221 -0.00092 -0.00177
Hg1 0.00006 0.00187 -0.00090
Hg2 0.00056 0.00024 0.00020
Hg3 0.00487 -0.00651 0.00598
Hg4 0.00060 0.00159 -0.00009
Hg5 0.00024 0.00154 -0.00613
Hg6 -0.05902 -0.02203 0.02856
Hg7 0.00052 0.00095 -0.00060
Au1 0.00114 -0.00130 -0.00014
Au2 0.17110 -0.03241 -0.03828
Au3 -0.02886 0.03332 -0.00895
Au4 0.00432 0.00090 0.00206
Au5 -0.06810 -0.01706 0.01503
Au6 -0.00296 -0.00179 -0.00055
Au7 -0.00083 -0.00001 -0.00008
F1 -0.00045 0.00011 0.00060
F2 -0.00011 -0.00084 0.00011
F3 0.00000 -0.00003 0.00016
F4 0.00008 0.00005 -0.00010
F5 -0.00013 -0.00041 0.00019
F6 0.00004 0.00027 -0.00050
F7 0.00023 0.00037 0.00014
F8 -0.00014 -0.00401 0.00310
F9 0.00092 -0.00053 -0.00386
F10 0.00025 0.00129 0.00201
F11 -0.00062 -0.00173 0.00005
F12 -0.00017 -0.00044 -0.00041
F13 0.00032 -0.00070 -0.00005
F14 0.00009 0.00017 0.00047
F15 -0.00037 -0.00011 0.00016
F16 -0.00033 -0.00016 -0.00073
F17 0.00607 0.00434 -0.00546
F18 0.00001 -0.00004 0.00051
F19 0.00033 -0.00038 -0.00024
F20 -0.00043 0.00010 0.00005
F21 0.00026 0.00000 -0.00053
F22 -0.00019 0.00028 0.00011
F23 0.00012 -0.00008 -0.00036
F24 0.00004 0.00003 0.00036
F25 0.00041 -0.00314 0.00257
F26 -0.00004 0.00002 -0.00028
F27 0.00181 -0.00185 0.00047
F28 -0.00010 -0.00006 0.00045
F29 0.00023 -0.00034 0.00021
F30 0.00010 0.00060 0.00042
F31 -0.00007 0.00018 0.00015
F32 0.00046 -0.00029 0.00045

Au2 moved by 0.00119 0.01495 0.00000; energy -312470.189515
K1 0.00004 0.00010 0.00062
K2 0.00009 0.00003 0.00013
K3 -0.00029 0.00032 0.00038
K4 0.00030 -0.00003 -0.00071
K5 0.00011 0.00011 0.00047
K6 -0.00027 -0.00010 -0.00023
Rb1 -0.00037 0.00000 0.00006
Rb2 0.00029 0.00008 0.00003
Rb3 0.00011 0.00006 -0.00019
Rb4 0.00034 -0.00033 -0.00017
Rb5 0.00019 0.00089 -0.00024
Rb6 0.00013 -0.00003 0.00005
Tl1 0.00004 -0.00020 0.00075
Tl2 -0.00033 0.00048 -0.00048
Tl3 -0.00034 0.00011 0.00016
Tl4 -0.04205 0.05615 0.00715
Tl5 -0.00061 -0.00055 0.00028
Tl6 -0.00061 -0.00056 -0.00029
Hg1 -0.00116 0.00154 -0.00123
Hg2 0.00045 0.00015 0.00037
Hg3 0.00345 0.01353 -0.02681
Hg4 -0.00141 0.00176 0.00055
Hg5 0.00230 -0.00420 0.00966
Hg6 0.01600 0.00347 -0.00603
Hg7 -0.00105 0.00268 -0.00041
Au1 0.00133 -0.00087 -0.00085
Au2 0.02023 -0.12831 0.02259
Au3 -0.03882 0.02664 -0.00844
Au4 0.00599 0.02953 0.00728
Au5 0.02530 0.00135 -0.00458
Au6 0.00263 0.00128 0.00106
Au7 -0.00058 0.00112 0.00049
F1 0.00128 0.00084 0.00031
F2 -0.00016 0.00151 -0.00050
F3 -0.00004 0.00002 0.00015
F4 0.00007 0.00009 -0.00019
F5 -0.00037 0.00011 0.00058
F6 0.00006 0.00008 -0.00039
F7 0.00024 0.00044 -0.00006
F8 0.00046 0.00239 -0.00166
F9 0.00095 -0.00157 -0.00606
F10 -0.00031 0.00026 0.00028
F11 -0.00051 -0.00119 0.00004
F12 -0.00023 -0.00056 -0.00046
F13 -0.00052 0.00034 0.00051
F14 0.00024 0.00024 -0.00016
F15 -0.00035 -0.00003 0.00007
F16 -0.00023 -0.00018 -0.00068
F17 -0.00121 -0.00020 0.00174
F18 0.00038 -0.00180 0.00094
F19 0.00013 -0.00017 -0.00010
F20 0.00028 -0.00036 -0.00047
F21 0.00033 -0.00009 -0.00060
F22 -0.00019 0.00024 0.00010
F23 -0.00007 0.00014 0.00001
F24 -0.00002 -0.00004 0.00020
F25 -0.00061 -0.00535 0.00249
F26 0.00002 0.00011 -0.00041
F27 0.00830 -0.00057 0.00236
F28 -0.00010 -0.00010 0.00022
F29 0.00030 -0.00044 0.00006
F30 0.00006 -0.00008 -0.00006
F31 -0.00005 0.00024 0.00008
F32 0.00042 -0.00043 0.00023

Au2 moved by -0.00119 -0.01495 0.00000; energy -312470.189474
K1 -0.00016 -0.00008 -0.00029
K2 0.00005 -0.00024 -0.00003
K3 0.00066 -0.00027 -0.00002
K4 -0.00014 0.00010 0.00016
K5 0.00015 0.00004 -0.00006
K6 -0.00001 -0.00030 0.00013
Rb1 -0.00033 0.00030 -0.00008
Rb2 0.00028 -0.00003 -0.00025
Rb3 0.00018 0.00035 0.00005
Rb4 0.00011 -0.00021 0.00038
Rb5 -0.00024 -0.00084 -0.00041
Rb6 0.00014 0.00011 -0.00012
Tl1 0.00023 0.00071 -0.00111
Tl2 -0.00030 -0.00018 -0.00143
Tl3 -0.00028 0.00033 -0.00014
Tl4 0.03933 -0.05320 -0.00666
Tl5 0.00106 -0.00069 -0.00076
Tl6 -0.00046 0.00105 0.00018
Hg1 0.00080 -0.00070 0.00063
Hg2 0.00019 -0.00037 0.00013
Hg3 -0.00393 -0.01486 0.02741
Hg4 0.00153 -0.00163 -0.00045
Hg5 -0.00242 0.00320 -0.00896
Hg6 -0.01557 -0.00350 0.00661
Hg7 0.00093 -0.00254 0.00021
Au1 -0.00165 0.00075 0.00078
Au2 -0.01866 0.13083 -0.02344
Au3 0.04052 -0.02749 0.00939
Au4 -0.00558 -0.03244 -0.00791
Au5 -0.02565 -0.00106 0.00539
Au6 -0.00244 -0.00113 -0.00122
Au7 -0.00007 -0.00115 -0.00046
F1 -0.00104 -0.00032 -0.00020
F2 -0.00011 -0.00082 0.00029
F3 0.00002 -0.00004 0.00017
F4 0.00007 0.00002 -0.00003
F5 0.00011 -0.00002 -0.00016
F6 0.00003 -0.00002 -0.00006
F7 0.00010 0.00010 0.00004
F8 -0.00038 -0.00249 0.00190
F9 -0.00089 0.00133 0.00641
F10 -0.00008 0.00039 -0.00020
F11 0.00032 0.00056 -0.00036
F12 0.00003 -0.00026 0.00021
F13 0.00089 -0.00067 0.00014
F14 0.00042 -0.00100 0.00001
F15 -0.00040 -0.00033 0.00026
F16 -0.00031 -0.00007 -0.00065
F17 0.00095 0.00042 -0.00230
F18 -0.00038 0.00193 -0.00032
F19 0.00020 -0.00014 -0.00021
F20 -0.00017 0.00013 0.00039
F21 0.00018 0.00031 -0.00030
F22 -0.00021 0.00063 0.00011
F23 -0.00004 0.00027 0.00006
F24 0.00003 0.00006 0.00067
F25 0.00069 0.00523 -0.00257
F26 0.00000 0.00004 -0.00038
F27 -0.00805 -0.00043 -0.00245
F28 -0.00009 0.00003 0.00067
F29 0.00004 -0.00031 0.00053
F30 -0.00013 -0.00032 0.00054
F31 -0.00009 0.00020 0.00009
F32 0.00000 0.00082 0.00001

Au2 moved by 0.00262 0.00472 0.01400; energy -312470.190126
K1 0.00012 0.00016 0.00078
K2 0.00011 0.00009 -0.00003
K3 0.00006 0.00000 0.00042
K4 0.00013 -0.00027 -0.00067
K5 0.00008 0.00013 0.00031
K6 -0.00005 -0.00011 0.00013
Rb1 -0.00034 0.00009 -0.00001
Rb2 0.00028 -0.00001 -0.00002
Rb3 0.00033 0.00007 -0.00030
Rb4 0.00013 -0.00014 0.00038
Rb5 -0.00010 -0.00012 -0.00014
Rb6 0.00013 -0.00008 0.00004
Tl1 0.00017 0.00009 -0.00012
Tl2 -0.00027 0.00009 -0.00058
Tl3 -0.00036 0.00026 -0.00007
Tl4 -0.01585 0.02007 -0.00083
Tl5 -0.00061 -0.00109 -0.00015
Tl6 0.00010 0.00021 0.00158
Hg1 -0.00065 0.00132 -0.00066
Hg2 0.00025 0.00010 0.00012
Hg3 -0.00127 -0.01237 0.01337
Hg4 -0.00042 0.00109 -0.00023
Hg5 0.00360 -0.00449 0.01711
Hg6 -0.00855 -0.00183 0.00623
Hg7 -0.00011 0.00011 -0.00107
Au1 -0.00129 0.00009 0.00034
Au2 0.01673 -0.01629 -0.03996
Au3 0.00004 -0.00078 -0.00541
Au4 0.00268 0.01281 -0.00115
Au5 -0.00188 -0.00087 -0.00101
Au6 0.00319 0.00254 0.00018
Au7 0.00010 0.00083 0.00043
F1 -0.00001 -0.00041 0.00080
F2 0.00018 0.00276 -0.00084
F3 -0.00003 0.00001 0.00016
F4 0.00008 0.00005 -0.00009
F5 -0.00055 0.00020 0.00070
F6 -0.00002 0.00008 -0.00018
F7 0.00026 0.00014 0.00088
F8 -0.00009 -0.00149 0.00067
F9 -0.00030 0.00022 -0.00032
F10 -0.00198 0.00104 0.00519
F11 -0.00070 -0.00071 -0.00013
F12 -0.00013 -0.00040 -0.00029
F13 0.00064 -0.00010 0.00025
F14 -0.00002 -0.00028 0.00084
F15 -0.00035 -0.00020 0.00015
F16 -0.00021 -0.00019 -0.00057
F17 0.00272 0.00011 0.00125
F18 -0.00089 0.00257 0.00006
F19 0.00014 -0.00009 0.00002
F20 0.00048 -0.00051 -0.00054
F21 0.00029 0.00015 -0.00056
F22 -0.00023 0.00049 -0.00004
F23 -0.00013 0.00012 0.00017
F24 0.00000 0.00002 0.00029
F25 0.00006 -0.00462 0.00221
F26 0.00001 0.00010 -0.00030
F27 0.00425 -0.00049 0.00065
F28 -0.00009 -0.00003 0.00023
F29 0.00018 -0.00037 0.00018
F30 -0.00021 0.00003 -0.00008
F31 -0.00005 0.00018 0.00004
F32 0.00023 0.00001 0.00020

Au2 moved by -0.00262 -0.00472 -0.01400; energy -312470.190166
K1 -0.00025 -0.00014 -0.00046
K2 0.00003 -0.00030 0.00013
K3 0.00032 0.00005 -0.00005
K4 0.00004 0.00034 0.00012
K5 0.00017 0.00001 0.00010
K6 -0.00023 -0.00028 -0.00024
Rb1 -0.00036 0.00020 -0.00001
Rb2 0.00030 0.00006 -0.00020
Rb3 -0.00004 0.00034 0.00016
Rb4 0.00032 -0.00040 -0.00018
Rb5 0.00005 0.00016 -0.00052
Rb6 0.00013 0.00016 -0.00011
Tl1 0.00011 0.00041 -0.00025
Tl2 -0.00036 0.00021 -0.00133
Tl3 -0.00026 0.00018 0.00009
Tl4 0.01545 -0.01943 0.00061
Tl5 0.00108 -0.00015 -0.00033
Tl6 -0.00116 0.00027 -0.00168
Hg1 0.00030 -0.00048 0.00007
Hg2 0.00039 -0.00031 0.00039
Hg3 0.00086 0.01110 -0.01359
Hg4 0.00052 -0.00095 0.00034
Hg5 -0.00415 0.00313 -0.01758
Hg6 0.00874 0.00200 -0.00542
Hg7 0.00000 0.00006 0.00084
Au1 0.00098 -0.00018 -0.00042
Au2 -0.01620 0.01816 0.04165
Au3 -0.00035 0.00116 0.00588
Au4 -0.00190 -0.01396 0.00115
Au5 0.00242 0.00117 0.00159
Au6 -0.00305 -0.00244 -0.00029
Au7 -0.00076 -0.00085 -0.00037
F1 0.00032 0.00093 -0.00065
F2 -0.00046 -0.00212 0.00064
F3 0.00002 -0.00003 0.00017
F4 0.00006 0.00006 -0.00012
F5 0.00029 -0.00010 -0.00027
F6 0.00011 -0.00002 -0.00027
F7 0.00008 0.00041 -0.00091
F8 0.00016 0.00137 -0.00039
F9 0.00036 -0.00046 0.00072
F10 0.00171 -0.00038 -0.00523
F11 0.00050 0.00007 -0.00020
F12 -0.00007 -0.00041 0.00004
F13 -0.00027 -0.00022 0.00039
F14 0.00062 -0.00045 -0.00093
F15 -0.00040 -0.00017 0.00019
F16 -0.00033 -0.00006 -0.00077
F17 -0.00293 0.00017 -0.00183
F18 0.00089 -0.00240 0.00055
F19 0.00020 -0.00022 -0.00033
F20 -0.00038 0.00029 0.00048
F21 0.00023 0.00007 -0.00034
F22 -0.00017 0.00038 0.00026
F23 0.00002 0.00028 -0.00011
F24 0.00002 0.00000 0.00059
F25 0.00003 0.00447 -0.00229
F26 0.00001 0.00005 -0.00049
F27 -0.00405 -0.00053 -0.00075
F28 -0.00009 -0.00003 0.00066
F29 0.00016 -0.00037 0.00041
F30 0.00014 -0.00043 0.00054
F31 -0.00009 0.00026 0.00013
F32 0.00020 0.00037 0.00005

Au3 moved by 0.01500 0.00001 0.00000; energy -312470.189113
K1 0.00005 0.00012 0.00051
K2 0.00012 -0.00001 0.00022
K3 0.00012 0.00037 -0.00018
K4 0.00003 -0.00022 -0.00025
K5 0.00010 0.00015 0.00043
K6 0.00000 -0.00049 -0.00011
Rb1 -0.00053 0.00026 0.00033
Rb2 0.00029 0.00002 0.00003
Rb3 0.00022 -0.00002 0.00013
Rb4 0.00023 -0.00039 0.00002
Rb5 -0.00011 0.00005 -0.00040
Rb6 0.00012 -0.00009 0.00016
Tl1 0.00059 0.00032 -0.00021
Tl2 -0.00028 0.00040 -0.00062
Tl3 -0.00026 0.00005 0.00058
Tl4 -0.00013 0.00052 0.00007
Tl5 -0.00078 -0.00046 -0.00021
Tl6 0.00295 0.00213 0.01752
Hg1 -0.00081 0.00072 0.00019
Hg2 0.00026 0.00002 0.00009
Hg3 0.01813 -0.00271 -0.02148
Hg4 0.00152 -0.00029 0.00089
Hg5 0.00120 -0.00195 0.00159
Hg6 -0.00421 0.00683 -0.00447
Hg7 -0.00128 0.01437 -0.00447
Au1 0.01866 -0.02215 0.00320
Au2 0.02881 -0.04068 0.00891
Au3 -0.17998 -0.01127 -0.01908
Au4 0.03848 0.01885 0.02269
Au5 0.07195 0.03388 0.00192
Au6 0.00599 -0.00118 -0.00850
Au7 -0.00131 0.00246 0.00184
F1 -0.00006 0.00057 -0.00294
F2 -0.00036 0.00076 -0.00071
F3 -0.00005 0.00008 0.00003
F4 0.00005 0.00009 -0.00032
F5 -0.00008 -0.00017 -0.00038
F6 0.00008 0.00003 -0.00031
F7 -0.00017 0.00089 -0.00133
F8 0.00036 -0.00027 0.00046
F9 0.00004 -0.00041 0.00058
F10 0.00095 0.00052 -0.00050
F11 -0.00028 -0.00156 0.00000
F12 -0.00012 -0.00059 -0.00015
F13 0.00053 0.00040 0.00497
F14 -0.00188 0.00160 0.00190
F15 -0.00036 -0.00013 0.00000
F16 -0.00023 -0.00020 -0.00074
F17 0.00057 0.00111 -0.00026
F18 0.00068 0.00120 0.00001
F19 -0.00009 0.00019 0.00000
F20 0.00007 -0.00037 -0.00052
F21 0.00024 0.00005 -0.00046
F22 -0.00020 0.00046 0.00004
F23 0.00003 0.00007 -0.00001
F24 0.00000 -0.00005 0.00025
F25 -0.00013 -0.00139 0.00004
F26 0.00005 0.00019 -0.00059
F27 0.00046 -0.00036 0.00006
F28 -0.00010 -0.00007 0.00022
F29 0.00017 -0.00050 0.00013
F30 0.00006 -0.00246 -0.00086
F31 -0.00007 0.00034 -0.00010
F32 -0.00028 0.00044 0.00009

Au3 moved by -0.01500 -0.00001 0.00000; energy -312470.189095
K1 -0.00017 -0.00010 -0.00018
K2 0.00002 -0.00021 -0.00013
K3 0.00026 -0.00032 0.00053
K4 0.00015 0.00028 -0.00030
K5 0.00016 0.00000 -0.00002
K6 -0.00028 0.00010 0.00001
Rb1 -0.00017 0.00003 -0.00036
Rb2 0.00029 0.00003 -0.00025
Rb3 0.00006 0.00043 -0.00027
Rb4 0.00021 -0.00015 0.00020
Rb5 0.00006 0.00000 -0.00024
Rb6 0.00015 0.00016 -0.00023
Tl1 -0.00032 0.00017 -0.00015
Tl2 -0.00035 -0.00010 -0.00129
Tl3 -0.00035 0.00039 -0.00056
Tl4 -0.00025 0.00011 -0.00011
Tl5 0.00119 -0.00079 -0.00028
Tl6 -0.00407 -0.00154 -0.01735
Hg1 0.00045 0.00010 -0.00079
Hg2 0.00039 -0.00022 0.00041
Hg3 -0.01968 0.00196 0.02210
Hg4 -0.00139 0.00043 -0.00082
Hg5 -0.00122 0.00088 -0.00076
Hg6 0.00443 -0.00659 0.00508
Hg7 0.00128 -0.01444 0.00424
Au1 -0.01797 0.02081 -0.00305
Au2 -0.03026 0.04360 -0.00886
Au3 0.17938 0.00972 0.02001
Au4 -0.04018 -0.02066 -0.02425
Au5 -0.06726 -0.03126 -0.00101
Au6 -0.00568 0.00119 0.00800
Au7 0.00065 -0.00248 -0.00173
F1 0.00032 -0.00006 0.00306
F2 0.00009 -0.00007 0.00053
F3 0.00004 -0.00010 0.00029
F4 0.00010 0.00002 0.00011
F5 -0.00019 0.00028 0.00083
F6 0.00001 0.00003 -0.00014
F7 0.00051 -0.00034 0.00132
F8 -0.00029 0.00022 -0.00022
F9 0.00006 0.00014 -0.00029
F10 -0.00135 0.00009 0.00054
F11 0.00004 0.00089 -0.00034
F12 -0.00009 -0.00022 -0.00011
F13 -0.00013 -0.00077 -0.00425
F14 0.00256 -0.00238 -0.00203
F15 -0.00039 -0.00023 0.00033
F16 -0.00032 -0.00005 -0.00061
F17 -0.00087 -0.00093 -0.00027
F18 -0.00068 -0.00107 0.00062
F19 0.00043 -0.00051 -0.00031
F20 0.00003 0.00014 0.00044
F21 0.00027 0.00017 -0.00044
F22 -0.00021 0.00041 0.00017
F23 -0.00014 0.00034 0.00008
F24 0.00002 0.00008 0.00062
F25 0.00024 0.00127 -0.00010
F26 -0.00003 -0.00004 -0.00019
F27 -0.00020 -0.00061 -0.00014
F28 -0.00008 0.00001 0.00068
F29 0.00017 -0.00025 0.00046
F30 -0.00013 0.00209 0.00135
F31 -0.00007 0.00010 0.00027
F32 0.00074 -0.00007 0.00018

Au3 moved by 0.00119 0.01495 0.00000; energy -312470.189661
K1 -0.00006 -0.00006 0.00017
K2 0.00002 -0.00010 0.00010
K3 0.00003 0.00032 0.00012
K4 -0.00009 0.00024 -0.00047
K5 0.00013 0.00002 0.00034
K6 -0.00028 -0.00032 -0.00003
Rb1 -0.00038 0.00024 0.00007
Rb2 0.00029 0.00000 -0.00007
Rb3 0.00022 0.00038 -0.00039
Rb4 0.00034 -0.00035 0.00031
Rb5 0.00014 -0.00003 -0.00051
Rb6 0.00011 0.00011 0.00003
Tl1 0.00004 0.00045 -0.00003
Tl2 -0.00034 0.00008 -0.00089
Tl3 -0.00022 0.00044 0.00049
Tl4 0.00004 0.00059 -0.00014
Tl5 -0.00018 -0.00166 0.00076
Tl6 0.00062 0.00196 0.01261
Hg1 -0.00005 0.00245 0.00003
Hg2 0.00048 -0.00036 0.00016
Hg3 0.00236 -0.00398 -0.00068
Hg4 0.00068 0.00062 0.00040
Hg5 -0.00032 -0.00114 -0.00005
Hg6 0.00539 0.02587 -0.02097
Hg7 0.01116 0.03333 -0.01131
Au1 -0.01612 0.01161 -0.00173
Au2 -0.03264 0.02732 -0.00393
Au3 -0.02438 -0.10521 0.00966
Au4 0.02479 0.00027 0.01373
Au5 0.03753 0.01153 0.00247
Au6 -0.00305 -0.00173 0.00072
Au7 -0.00268 0.00236 0.00550
F1 -0.00036 -0.00010 0.00012
F2 -0.00011 0.00043 -0.00004
F3 -0.00002 -0.00007 0.00010
F4 0.00006 0.00003 -0.00024
F5 -0.00035 0.00019 0.00075
F6 0.00009 0.00007 -0.00017
F7 0.00046 0.00041 -0.00142
F8 0.00130 -0.00300 0.00149
F9 -0.00003 -0.00008 -0.00014
F10 -0.00013 0.00085 0.00040
F11 -0.00276 -0.00470 -0.00175
F12 -0.00012 -0.00040 -0.00012
F13 -0.00070 0.00078 -0.00224
F14 -0.00030 -0.00110 -0.00066
F15 -0.00034 -0.00019 -0.00001
F16 -0.00052 -0.00022 -0.00120
F17 -0.00174 0.00028 -0.00045
F18 0.00085 0.00095 -0.00007
F19 0.00092 -0.00109 -0.00075
F20 -0.00020 -0.00007 -0.00023
F21 0.00029 0.00013 -0.00048
F22 -0.00022 0.00050 0.00008
F23 0.00003 0.00061 -0.00009
F24 0.00002 0.00003 0.00038
F25 0.00033 0.00083 0.00020
F26 -0.00001 -0.00004 -0.00036
F27 -0.00033 -0.00211 -0.00043
F28 -0.00009 -0.00003 0.00040
F29 0.00017 -0.00036 0.00024
F30 0.00022 0.00002 0.00053
F31 -0.00007 0.00023 -0.00005
F32 0.00006 0.00205 -0.00029

Au3 moved by -0.00119 -0.01495 0.00000; energy -312470.189635
K1 -0.00007 0.00009 0.00016
K2 0.00012 -0.00011 0.00000
K3 0.00034 -0.00028 0.00024
K4 0.00027 -0.00018 -0.00008
K5 0.00013 0.00012 0.00007
K6 0.00000 -0.00008 -0.00006
Rb1 -0.00032 0.00005 -0.00009
Rb2 0.00029 0.00005 -0.00015
Rb3 0.00006 0.00004 0.00026
Rb4 0.00010 -0.00019 -0.00010
Rb5 -0.00019 0.00008 -0.00014
Rb6 0.00016 -0.00003 -0.00010
Tl1 0.00023 0.00003 -0.00033
Tl2 -0.00029 0.00022 -0.00102
Tl3 -0.00039 0.00000 -0.00046
Tl4 -0.00042 0.00004 0.00012
Tl5 0.00059 0.00045 -0.00123
Tl6 -0.00166 -0.00156 -0.01262
Hg1 -0.00028 -0.00165 -0.00066
Hg2 0.00015 0.00013 0.00036
Hg3 -0.00256 0.00316 0.00012
Hg4 -0.00055 -0.00048 -0.00032
Hg5 0.00027 0.00005 0.00090
Hg6 -0.00476 -0.02422 0.02041
Hg7 -0.01220 -0.03554 0.01156
Au1 0.01672 -0.01216 0.00181
Au2 0.03093 -0.02556 0.00405
Au3 0.02494 0.10590 -0.00782
Au4 -0.02470 -0.00065 -0.01411
Au5 -0.03607 -0.01122 -0.00163
Au6 0.00326 0.00190 -0.00087
Au7 0.00203 -0.00263 -0.00571
F1 0.00057 0.00061 -0.00004
F2 -0.00016 0.00026 -0.00015
F3 0.00000 0.00005 0.00021
F4 0.00009 0.00008 0.00003
F5 0.00008 -0.00008 -0.00031
F6 0.00001 -0.00002 -0.00027
F7 -0.00012 0.00013 0.00140
F8 -0.00120 0.00294 -0.00125
F9 0.00013 -0.00019 0.00042
F10 -0.00029 -0.00024 -0.00038
F11 0.00257 0.00410 0.00143
F12 -0.00008 -0.00041 -0.00013
F13 0.00109 -0.00113 0.00288
F14 0.00096 0.00035 0.00053
F15 -0.00041 -0.00017 0.00034
F16 -0.00003 -0.00003 -0.00015
F17 0.00142 -0.00008 -0.00008
F18 -0.00088 -0.00079 0.00072
F19 -0.00057 0.00077 0.00043
F20 0.00031 -0.00016 0.00016
F21 0.00022 0.00009 -0.00042
F22 -0.00019 0.00037 0.00013
F23 -0.00015 -0.00018 0.00016
F24 -0.00001 -0.00001 0.00049
F25 -0.00022 -0.00098 -0.00025
F26 0.00002 0.00019 -0.00043
F27 0.00059 0.00114 0.00035
F28 -0.00009 -0.00003 0.00049
F29 0.00017 -0.00038 0.00035
F30 -0.00028 -0.00039 -0.00003
F31 -0.00008 0.00020 0.00022
F32 0.00041 -0.00173 0.00058

Au3 moved by 0.00262 0.00472 0.01400; energy -312470.190053
K1 -0.00006 0.00001 0.00026
K2 0.00004 -0.00016 0.00022
K3 0.00009 0.00048 -0.00024
K4 0.00015 0.00002 -0.00026
K5 0.00014 0.00005 0.00050
K6 -0.00041 -0.00029 -0.00044
Rb1 -0.00051 0.00013 0.00026
Rb2 0.00030 0.00008 0.00001
Rb3 0.00011 0.00029 0.00019
Rb4 0.00067 -0.00082 0.00023
Rb5 0.00007 0.00034 -0.00054
Rb6 0.00010 0.00006 0.00014
Tl1 0.00027 0.00123 0.00041
Tl2 -0.00037 0.00054 -0.00078
Tl3 -0.00019 0.00012 0.00107
Tl4 -0.00131 0.00104 -0.00059
Tl5 -0.00012 -0.00071 0.00297
Tl6 0.00240 0.00476 0.03525
Hg1 -0.00022 0.00082 -0.00038
Hg2 0.00025 -0.00054 0.00027
Hg3 -0.00506 -0.00204 0.00500
Hg4 0.00090 0.00034 0.00058
Hg5 0.00118 -0.00021 0.00207
Hg6 -0.00200 -0.00431 0.00201
Hg7 0.00192 0.00950 -0.00661
Au1 -0.00192 -0.00086 -0.00304
Au2 0.00328 -0.00669 -0.00386
Au3 -0.05274 -0.02501 -0.04456
Au4 0.03286 0.01212 0.01492
Au5 0.02614 0.01229 -0.01079
Au6 -0.00397 -0.00094 0.00175
Au7 -0.00111 0.00353 0.00381
F1 -0.00119 0.00056 0.00588
F2 -0.00022 -0.00002 0.00005
F3 -0.00005 0.00003 -0.00002
F4 0.00005 0.00011 -0.00042
F5 -0.00063 0.00043 0.00053
F6 0.00004 -0.00023 -0.00011
F7 0.00109 0.00209 -0.00496
F8 -0.00057 0.00056 -0.00058
F9 0.00014 -0.00058 0.00024
F10 0.00036 0.00057 0.00011
F11 -0.00093 -0.00159 -0.00026
F12 -0.00015 -0.00065 -0.00012
F13 0.00215 0.00046 0.00306
F14 -0.00355 -0.00235 -0.00282
F15 -0.00035 -0.00007 -0.00019
F16 -0.00050 -0.00019 -0.00129
F17 -0.00005 0.00006 -0.00016
F18 -0.00088 -0.00057 0.00148
F19 0.00069 -0.00066 -0.00064
F20 0.00004 -0.00006 -0.00022
F21 0.00032 -0.00015 -0.00041
F22 -0.00020 0.00035 0.00018
F23 0.00001 0.00065 -0.00012
F24 -0.00002 -0.00005 0.00028
F25 0.00052 -0.00065 0.00044
F26 0.00001 0.00010 -0.00067
F27 0.00099 -0.00004 0.00077
F28 -0.00010 -0.00011 0.00031
F29 0.00026 -0.00049 0.00010
F30 0.00142 -0.00304 -0.00052
F31 -0.00004 0.00041 -0.00014
F32 0.00043 0.00003 0.00039

Au3 moved by -0.00262 -0.00472 -0.01400; energy -312470.189975
K1 -0.00006 0.00001 0.00006
K2 0.00010 -0.00006 -0.00013
K3 0.00028 -0.00045 0.00060
K4 0.00003 0.00003 -0.00029
K5 0.00012 0.00010 -0.00009
K6 0.00013 -0.00010 0.00034
Rb1 -0.00019 0.00016 -0.00029
Rb2 0.00027 -0.00003 -0.00023
Rb3 0.00018 0.00013 -0.00033
Rb4 -0.00022 0.00029 -0.00002
Rb5 -0.00012 -0.00029 -0.00011
Rb6 0.00017 0.00001 -0.00021
Tl1 -0.00001 -0.00074 -0.00078
Tl2 -0.00026 -0.00024 -0.00113
Tl3 -0.00042 0.00033 -0.00105
Tl4 0.00096 -0.00041 0.00057
Tl5 0.00055 -0.00052 -0.00352
Tl6 -0.00253 -0.00360 -0.03307
Hg1 -0.00013 -0.00001 -0.00024
Hg2 0.00038 0.00031 0.00025
Hg3 0.00452 0.00124 -0.00542
Hg4 -0.00079 -0.00018 -0.00047
Hg5 -0.00123 -0.00085 -0.00122
Hg6 0.00233 0.00453 -0.00131
Hg7 -0.00200 -0.00930 0.00645
Au1 0.00159 0.00088 0.00299
Au2 -0.00320 0.00733 0.00450
Au3 0.05300 0.02545 0.04344
Au4 -0.03370 -0.01323 -0.01541
Au5 -0.02556 -0.01204 0.01116
Au6 0.00430 0.00110 -0.00196
Au7 0.00044 -0.00387 -0.00393
F1 0.00134 -0.00008 -0.00565
F2 -0.00005 0.00071 -0.00023
F3 0.00003 -0.00005 0.00034
F4 0.00010 0.00000 0.00021
F5 0.00036 -0.00032 -0.00008
F6 0.00006 0.00029 -0.00034
F7 -0.00074 -0.00153 0.00490
F8 0.00064 -0.00062 0.00083
F9 -0.00004 0.00032 0.00005
F10 -0.00076 0.00004 -0.00008
F11 0.00071 0.00092 -0.00009
F12 -0.00005 -0.00016 -0.00014
F13 -0.00172 -0.00089 -0.00243
F14 0.00415 0.00160 0.00270
F15 -0.00040 -0.00030 0.00053
F16 -0.00005 -0.00006 -0.00006
F17 -0.00025 0.00013 -0.00036
F18 0.00091 0.00071 -0.00088
F19 -0.00035 0.00034 0.00033
F20 0.00007 -0.00017 0.00016
F21 0.00019 0.00037 -0.00050
F22 -0.00021 0.00052 0.00003
F23 -0.00012 -0.00024 0.00020
F24 0.00003 0.00008 0.00060
F25 -0.00042 0.00050 -0.00050
F26 0.00001 0.00004 -0.00012
F27 -0.00075 -0.00095 -0.00086
F28 -0.00008 0.00005 0.00059
F29 0.00008 -0.00025 0.00050
F30 -0.00146 0.00270 0.00105
F31 -0.00010 0.00002 0.00031
F32 -0.00001 0.00036 -0.00014

Au4 moved by 0.01500 0.00001 0.00000; energy -312470.189464
K1 -0.00016 -0.00005 0.00024
K2 -0.00003 -0.00005 0.00008
K3 0.00020 -0.00001 0.00030
K4 -0.00012 0.00017 -0.00029
K5 0.00017 0.00011 0.00032
K6 -0.00015 -0.00015 0.00012
Rb1 -0.00040 0.00014 0.00005
Rb2 0.00031 -0.00002 -0.00002
Rb3 0.00022 0.00021 -0.00020
Rb4 0.00026 -0.00023 0.00016
Rb5 -0.00003 -0.00003 -0.00037
Rb6 0.00010 0.00008 0.00000
Tl1 0.00027 0.00026 -0.00004
Tl2 -0.00034 0.00010 -0.00072
Tl3 -0.00025 0.00029 0.00018
Tl4 0.00002 0.00086 -0.00073
Tl5 0.00218 -0.00045 -0.00241
Tl6 -0.00053 -0.00043 -0.00052
Hg1 0.00071 -0.00051 -0.00074
Hg2 0.00138 0.00026 0.00071
Hg3 -0.00346 0.00136 -0.00027
Hg4 0.00427 0.02520 0.00265
Hg5 -0.00023 -0.00990 0.01051
Hg6 0.00259 0.00115 -0.00145
Hg7 0.01421 -0.02533 0.02235
Au1 0.01029 0.00464 -0.01128
Au2 -0.00403 0.00651 0.00140
Au3 0.04054 0.02236 0.02204
Au4 -0.13363 0.00076 -0.05433
Au5 0.00482 -0.00489 -0.00272
Au6 0.05351 -0.00711 0.02878
Au7 0.01264 -0.01079 -0.01151
F1 0.00094 0.00002 0.00059
F2 -0.00071 0.00040 -0.00011
F3 -0.00003 -0.00001 0.00012
F4 0.00009 0.00004 -0.00017
F5 0.00003 0.00103 0.00166
F6 0.00019 0.00062 -0.00108
F7 0.00024 0.00046 -0.00073
F8 -0.00015 -0.00121 0.00069
F9 -0.00010 -0.00007 0.00018
F10 0.00021 0.00041 0.00040
F11 -0.00036 -0.00072 -0.00054
F12 -0.00008 -0.00040 -0.00023
F13 0.00074 -0.00021 -0.00066
F14 -0.00050 -0.00030 0.00002
F15 -0.00038 -0.00020 0.00010
F16 -0.00026 -0.00023 -0.00066
F17 0.00000 -0.00012 -0.00052
F18 -0.00022 0.00026 0.00045
F19 0.00036 -0.00062 -0.00051
F20 -0.00028 -0.00032 -0.00002
F21 0.00026 0.00015 -0.00055
F22 -0.00019 0.00046 0.00003
F23 -0.00004 0.00008 -0.00024
F24 0.00005 0.00004 0.00033
F25 -0.00119 -0.00378 0.00060
F26 0.00001 0.00004 -0.00037
F27 -0.00044 -0.00099 0.00010
F28 -0.00009 -0.00002 0.00038
F29 0.00015 -0.00035 0.00022
F30 -0.00002 -0.00062 -0.00007
F31 -0.00009 0.00022 0.00000
F32 -0.00348 0.00152 -0.00177

Au4 moved by -0.01500 -0.00001 0.00000; energy -312470.189421
K1 0.00004 0.00008 0.00010
K2 0.00017 -0.00016 0.00001
K3 0.00017 0.00006 0.00005
K4 0.00029 -0.00012 -0.00026
K5 0.00009 0.00004 0.00009
K6 -0.00013 -0.00024 -0.00023
Rb1 -0.00030 0.00016 -0.00007
Rb2 0.00027 0.00007 -0.00019
Rb3 0.00006 0.00020 0.00007
Rb4 0.00018 -0.00031 0.00005
Rb5 -0.00003 0.00008 -0.00028
Rb6 0.00016 -0.00001 -0.00006
Tl1 0.00000 0.00024 -0.00032
Tl2 -0.00029 0.00021 -0.00118
Tl3 -0.00036 0.00015 -0.00015
Tl4 -0.00039 -0.00022 0.00068
Tl5 -0.00178 -0.00076 0.00188
Tl6 -0.00053 0.00090 0.00039
Hg1 -0.00105 0.00133 0.00013
Hg2 -0.00072 -0.00048 -0.00020
Hg3 0.00314 -0.00221 -0.00030
Hg4 -0.00430 -0.02574 -0.00262
Hg5 0.00036 0.00885 -0.00959
Hg6 -0.00230 -0.00086 0.00203
Hg7 -0.01405 0.02477 -0.02194
Au1 -0.01116 -0.00513 0.01176
Au2 0.00379 -0.00573 -0.00086
Au3 -0.03811 -0.02106 -0.01999
Au4 0.13535 -0.00059 0.05415
Au5 -0.00462 0.00541 0.00361
Au6 -0.05713 0.00774 -0.03100
Au7 -0.01241 0.00995 0.01105
F1 -0.00069 0.00050 -0.00051
F2 0.00042 0.00033 -0.00015
F3 0.00001 -0.00001 0.00019
F4 0.00005 0.00008 -0.00005
F5 -0.00029 -0.00092 -0.00120
F6 -0.00009 -0.00057 0.00062
F7 0.00010 0.00009 0.00069
F8 0.00023 0.00115 -0.00044
F9 0.00020 -0.00020 0.00010
F10 -0.00058 0.00023 -0.00037
F11 0.00015 0.00008 0.00022
F12 -0.00012 -0.00042 -0.00003
F13 -0.00038 -0.00011 0.00134
F14 0.00114 -0.00045 -0.00016
F15 -0.00037 -0.00016 0.00023
F16 -0.00028 -0.00003 -0.00069
F17 -0.00038 0.00031 0.00003
F18 0.00022 -0.00009 0.00014
F19 -0.00001 0.00029 0.00019
F20 0.00038 0.00009 -0.00006
F21 0.00025 0.00007 -0.00036
F22 -0.00022 0.00041 0.00018
F23 -0.00007 0.00033 0.00031
F24 -0.00004 -0.00001 0.00054
F25 0.00129 0.00357 -0.00065
F26 0.00001 0.00011 -0.00043
F27 0.00069 -0.00002 -0.00017
F28 -0.00009 -0.00005 0.00050
F29 0.00020 -0.00039 0.00036
F30 -0.00005 0.00023 0.00054
F31 -0.00005 0.00022 0.00017
F32 0.00396 -0.00119 0.00208

Au4 moved by 0.00119 0.01495 0.00000; energy -312470.189652
K1 -0.00012 -0.00030 -0.00023
K2 0.00008 -0.00007 0.00009
K3 0.00033 0.00028 0.00018
K4 0.00003 0.00052 0.00010
K5 0.00012 0.00005 0.00015
K6 -0.00005 -0.00039 -0.00037
Rb1 -0.00031 0.00019 -0.00010
Rb2 0.00028 -0.00001 -0.00028
Rb3 -0.00006 0.00042 -0.00016
Rb4 0.00018 -0.00033 0.00004
Rb5 -0.00034 0.00000 -0.00063
Rb6 0.00016 0.00018 -0.00027
Tl1 0.00004 0.00041 -0.00041
Tl2 -0.00028 0.00011 -0.00151
Tl3 -0.00028 0.00041 -0.00019
Tl4 0.00191 0.00313 -0.00012
Tl5 0.00018 -0.00162 -0.00014
Tl6 -0.00049 0.00057 -0.00076
Hg1 0.00005 0.00187 0.00042
Hg2 -0.00008 -0.00006 0.00039
Hg3 -0.00049 -0.00183 0.00909
Hg4 0.01594 0.04189 0.00748
Hg5 -0.00430 0.01898 -0.02646
Hg6 0.00156 0.00188 0.00002
Hg7 -0.01824 0.02097 -0.02335
Au1 0.00477 -0.00459 -0.00577
Au2 -0.00135 0.03316 0.00470
Au3 0.02301 0.00060 0.01230
Au4 -0.00963 -0.10461 0.00626
Au5 -0.00465 0.00169 0.00285
Au6 -0.00622 -0.00911 0.00096
Au7 -0.00683 0.00531 0.00599
F1 -0.00045 0.00052 0.00003
F2 0.00044 -0.00263 0.00459
F3 0.00006 -0.00008 0.00026
F4 0.00006 0.00000 -0.00005
F5 -0.00116 0.00216 0.00282
F6 0.00018 0.00021 -0.00023
F7 0.00018 0.00034 -0.00016
F8 0.00023 -0.00041 0.00020
F9 -0.00022 -0.00039 0.00053
F10 0.00191 0.00105 -0.00030
F11 0.00028 0.00253 -0.00041
F12 -0.00008 -0.00043 0.00007
F13 0.00054 0.00053 0.00000
F14 0.00134 -0.00092 -0.00051
F15 -0.00039 -0.00023 0.00022
F16 -0.00038 -0.00017 -0.00086
F17 0.00036 -0.00062 -0.00072
F18 0.00084 -0.00030 -0.00179
F19 0.00015 -0.00017 -0.00008
F20 -0.00027 0.00015 -0.00015
F21 0.00018 0.00002 -0.00014
F22 -0.00020 0.00047 0.00026
F23 0.00009 0.00008 -0.00006
F24 0.00001 0.00003 0.00059
F25 -0.00217 -0.00694 0.00012
F26 -0.00004 -0.00007 -0.00026
F27 0.00032 -0.00129 -0.00015
F28 -0.00009 0.00006 0.00077
F29 0.00016 -0.00036 0.00042
F30 -0.00005 -0.00001 0.00058
F31 -0.00007 0.00025 0.00024
F32 0.00332 -0.00302 0.00388

Au4 moved by -0.00119 -0.01495 0.00000; energy -312470.189675
K1 0.00000 0.00033 0.00056
K2 0.00006 -0.00015 0.00000
K3 0.00003 -0.00023 0.00018
K4 0.00014 -0.00047 -0.00065
K5 0.00013 0.00010 0.00027
K6 -0.00023 0.00000 0.00027
Rb1 -0.00038 0.00010 0.00008
Rb2 0.00029 0.00006 0.00006
Rb3 0.00034 -0.00001 0.00002
Rb4 0.00026 -0.00021 0.00017
Rb5 0.00029 0.00005 -0.00002
Rb6 0.00011 -0.00011 0.00020
Tl1 0.00023 0.00009 0.00005
Tl2 -0.00035 0.00019 -0.00039
Tl3 -0.00033 0.00003 0.00021
Tl4 -0.00220 -0.00246 0.00011
Tl5 0.00023 0.00037 -0.00035
Tl6 -0.00058 -0.00009 0.00061
Hg1 -0.00042 -0.00104 -0.00102
Hg2 0.00071 -0.00017 0.00009
Hg3 0.00021 0.00097 -0.00946
Hg4 -0.01734 -0.04440 -0.00778
Hg5 0.00385 -0.01939 0.02614
Hg6 -0.00120 -0.00160 0.00051
Hg7 0.01900 -0.02160 0.02404
Au1 -0.00522 0.00459 0.00578
Au2 0.00143 -0.02995 -0.00357
Au3 -0.02260 -0.00063 -0.01149
Au4 0.01027 0.10465 -0.00675
Au5 0.00480 -0.00145 -0.00206
Au6 0.00673 0.00921 -0.00092
Au7 0.00648 -0.00538 -0.00603
F1 0.00069 0.00000 0.00007
F2 -0.00071 0.00333 -0.00480
F3 -0.00008 0.00006 0.00006
F4 0.00009 0.00011 -0.00016
F5 0.00092 -0.00211 -0.00247
F6 -0.00008 -0.00015 -0.00021
F7 0.00016 0.00020 0.00014
F8 -0.00015 0.00032 0.00007
F9 0.00031 0.00013 -0.00023
F10 -0.00226 -0.00041 0.00035
F11 -0.00049 -0.00326 0.00010
F12 -0.00012 -0.00038 -0.00032
F13 -0.00014 -0.00087 0.00064
F14 -0.00068 0.00015 0.00038
F15 -0.00036 -0.00013 0.00011
F16 -0.00016 -0.00008 -0.00048
F17 -0.00073 0.00083 0.00023
F18 -0.00084 0.00045 0.00239
F19 0.00019 -0.00015 -0.00023
F20 0.00036 -0.00039 0.00007
F21 0.00033 0.00020 -0.00076
F22 -0.00021 0.00040 -0.00005
F23 -0.00020 0.00032 0.00013
F24 0.00000 0.00000 0.00028
F25 0.00227 0.00688 -0.00021
F26 0.00006 0.00022 -0.00052
F27 -0.00007 0.00027 0.00007
F28 -0.00009 -0.00013 0.00012
F29 0.00018 -0.00038 0.00017
F30 -0.00002 -0.00038 -0.00010
F31 -0.00007 0.00018 -0.00007
F32 -0.00286 0.00342 -0.00359

Au4 moved by 0.00262 0.00472 0.01400; energy -312470.189764
K1 -0.00010 0.00017 0.00014
K2 0.00003 -0.00018 -0.00008
K3 0.00020 -0.00014 0.00019
K4 -0.00016 -0.00019 -0.00007
K5 0.00015 0.00009 0.00010
K6 -0.00023 -0.00023 -0.00003
Rb1 -0.00030 0.00023 0.00000
Rb2 0.00030 0.00002 -0.00014
Rb3 0.00038 0.00019 -0.00004
Rb4 0.00020 -0.00047 0.00019
Rb5 0.00014 -0.00003 -0.00037
Rb6 0.00012 -0.00005 0.00000
Tl1 0.00004 0.00053 -0.00024
Tl2 -0.00037 0.00016 -0.00103
Tl3 -0.00030 0.00012 -0.00005
Tl4 0.00123 0.00126 -0.00015
Tl5 0.00155 -0.00117 -0.00010
Tl6 -0.00005 0.00098 -0.00110
Hg1 0.00001 0.00048 0.00008
Hg2 0.00019 -0.00015 0.00046
Hg3 -0.00223 0.00274 0.02174
Hg4 0.00913 0.02200 0.00253
Hg5 0.00083 -0.01370 0.01838
Hg6 0.00198 0.00142 -0.00083
Hg7 0.01365 -0.02142 0.01741
Au1 -0.00015 -0.00212 -0.00252
Au2 -0.00298 0.01891 -0.00149
Au3 0.03581 0.01508 0.01464
Au4 -0.07376 -0.02360 -0.07694
Au5 -0.00467 0.00146 -0.00146
Au6 0.02825 -0.00174 0.01195
Au7 -0.00248 0.00061 -0.00135
F1 -0.00121 0.00106 -0.00059
F2 -0.00038 0.00110 -0.00354
F3 -0.00003 0.00003 0.00016
F4 0.00007 0.00008 -0.00008
F5 -0.00108 0.00184 0.00191
F6 -0.00006 -0.00010 -0.00002
F7 0.00019 0.00028 -0.00017
F8 0.00006 -0.00045 0.00027
F9 -0.00045 0.00022 0.00108
F10 -0.00185 -0.00074 0.00114
F11 -0.00019 -0.00053 -0.00072
F12 -0.00007 -0.00039 -0.00005
F13 0.00028 -0.00043 0.00065
F14 0.00297 -0.00178 -0.00135
F15 -0.00038 -0.00019 0.00019
F16 -0.00031 -0.00006 -0.00063
F17 -0.00108 0.00073 0.00001
F18 -0.00045 -0.00070 0.00331
F19 0.00009 0.00008 -0.00008
F20 -0.00005 0.00004 0.00040
F21 0.00028 0.00014 -0.00048
F22 -0.00020 0.00044 0.00017
F23 -0.00016 0.00013 0.00010
F24 -0.00002 -0.00001 0.00048
F25 -0.00111 -0.00227 -0.00060
F26 0.00003 0.00014 -0.00039
F27 -0.00027 -0.00082 -0.00015
F28 -0.00007 -0.00005 0.00042
F29 0.00016 -0.00038 0.00035
F30 -0.00016 0.00013 0.00063
F31 -0.00006 0.00025 0.00008
F32 -0.00089 0.00102 -0.00232

Au4 moved by -0.00262 -0.00472 -0.01400; energy -312470.189772
K1 -0.00002 -0.00014 0.00020
K2 0.00011 -0.00003 0.00017
K3 0.00018 0.00020 0.00017
K4 0.00033 0.00024 -0.00049
K5 0.00010 0.00006 0.00032
K6 -0.00005 -0.00016 -0.00008
Rb1 -0.00040 0.00006 -0.00002
Rb2 0.00028 0.00003 -0.00008
Rb3 -0.00009 0.00022 -0.00010
Rb4 0.00024 -0.00008 0.00003
Rb5 -0.00019 0.00009 -0.00028
Rb6 0.00014 0.00012 -0.00006
Tl1 0.00023 -0.00003 -0.00011
Tl2 -0.00026 0.00015 -0.00086
Tl3 -0.00032 0.00032 0.00008
Tl4 -0.00160 -0.00060 0.00009
Tl5 -0.00117 -0.00007 -0.00040
Tl6 -0.00101 -0.00048 0.00097
Hg1 -0.00036 0.00036 -0.00068
Hg2 0.00045 -0.00007 0.00003
Hg3 0.00180 -0.00315 -0.02084
Hg4 -0.00933 -0.02245 -0.00228
Hg5 -0.00102 0.01318 -0.01795
Hg6 -0.00164 -0.00115 0.00137
Hg7 -0.01340 0.02091 -0.01753
Au1 -0.00017 0.00201 0.00237
Au2 0.00287 -0.01732 0.00205
Au3 -0.03409 -0.01438 -0.01368
Au4 0.07393 0.02192 0.07544
Au5 0.00485 -0.00120 0.00211
Au6 -0.02905 0.00210 -0.01220
Au7 0.00187 -0.00062 0.00153
F1 0.00143 -0.00052 0.00069
F2 0.00009 -0.00033 0.00329
F3 0.00001 -0.00005 0.00016
F4 0.00007 0.00003 -0.00014
F5 0.00081 -0.00174 -0.00147
F6 0.00016 0.00016 -0.00042
F7 0.00016 0.00026 0.00014
F8 0.00001 0.00035 0.00000
F9 0.00055 -0.00050 -0.00081
F10 0.00150 0.00139 -0.00107
F11 -0.00003 -0.00013 0.00040
F12 -0.00013 -0.00042 -0.00021
F13 0.00012 0.00011 -0.00001
F14 -0.00225 0.00099 0.00119
F15 -0.00037 -0.00017 0.00014
F16 -0.00024 -0.00020 -0.00072
F17 0.00073 -0.00053 -0.00051
F18 0.00047 0.00078 -0.00266
F19 0.00026 -0.00040 -0.00023
F20 0.00014 -0.00029 -0.00050
F21 0.00024 0.00007 -0.00042
F22 -0.00021 0.00043 0.00004
F23 0.00005 0.00028 -0.00003
F24 0.00003 0.00003 0.00038
F25 0.00120 0.00207 0.00056
F26 -0.00001 0.00001 -0.00039
F27 0.00052 -0.00021 0.00007
F28 -0.00011 -0.00002 0.00047
F29 0.00018 -0.00036 0.00023
F30 0.00009 -0.00051 -0.00015
F31 -0.00008 0.00019 0.00008
F32 0.00140 -0.00070 0.00263

Au5 moved by 0.01500 0.00001 0.00000; energy -312470.189157
K1 -0.00010 -0.00001 -0.00004
K2 0.00008 -0.00024 -0.00005
K3 0.00027 -0.00009 0.00028
K4 0.00045 0.00016 -0.00041
K5 0.00013 -0.00001 0.00006
K6 0.00011 0.00001 -0.00004
Rb1 -0.00020 0.00004 -0.00012
Rb2 0.00028 0.00007 -0.00018
Rb3 -0.00012 0.00032 0.00001
Rb4 -0.00009 -0.00006 0.00010
Rb5 -0.00013 0.00008 -0.00022
Rb6 0.00015 0.00013 -0.00012
Tl1 -0.00006 -0.00022 -0.00022
Tl2 -0.00026 0.00008 -0.00105
Tl3 -0.00034 0.00031 -0.00037
Tl4 -0.00306 0.00918 0.00088
Tl5 0.00043 0.00015 0.00003
Tl6 0.00444 -0.00019 -0.02602
Hg1 -0.00027 -0.00042 -0.00116
Hg2 0.00011 -0.00038 0.00053
Hg3 0.02842 -0.01805 0.03354
Hg4 -0.00015 -0.00020 -0.00005
Hg5 0.00088 0.00028 -0.00202
Hg6 0.01186 -0.01676 0.01856
Hg7 0.00123 -0.00010 -0.00004
Au1 -0.00353 0.00468 -0.00029
Au2 0.06819 0.02152 -0.02185
Au3 0.06739 0.03027 0.00429
Au4 0.00517 -0.00549 -0.00433
Au5 -0.17016 -0.02634 -0.00602
Au6 -0.00313 0.00133 0.00227
Au7 -0.00151 0.00006 0.00074
F1 -0.00466 -0.00116 -0.00290
F2 -0.00018 0.00011 0.00028
F3 0.00003 -0.00008 0.00021
F4 0.00003 0.00008 0.00002
F5 -0.00033 0.00029 0.00045
F6 0.00007 -0.00015 -0.00006
F7 0.00053 0.00007 0.00235
F8 -0.00029 0.00364 -0.00144
F9 0.00057 -0.00017 -0.00039
F10 -0.00110 -0.00098 -0.00163
F11 -0.00017 -0.00031 -0.00018
F12 -0.00011 -0.00036 -0.00019
F13 0.00111 -0.00159 -0.00022
F14 -0.00100 0.00166 0.00383
F15 -0.00033 -0.00016 0.00029
F16 -0.00030 -0.00004 -0.00070
F17 -0.00246 -0.00144 0.00199
F18 0.00043 0.00114 -0.00029
F19 0.00033 -0.00030 -0.00025
F20 0.00025 0.00002 0.00034
F21 0.00022 0.00015 -0.00045
F22 -0.00020 0.00040 0.00008
F23 -0.00011 0.00055 0.00020
F24 0.00002 0.00004 0.00053
F25 0.00030 -0.00092 0.00018
F26 -0.00003 0.00004 -0.00035
F27 0.00068 -0.00111 -0.00005
F28 -0.00010 -0.00004 0.00055
F29 0.00015 -0.00031 0.00038
F30 0.00034 0.00075 0.00034
F31 -0.00009 0.00010 0.00020
F32 -0.00004 0.00004 0.00017

Au5 moved by -0.01500 -0.00001 0.00000; energy -312470.189197
K1 -0.00003 0.00003 0.00037
K2 0.00006 0.00003 0.00014
K3 0.00010 0.00013 0.00008
K4 -0.00027 -0.00011 -0.00014
K5 0.00013 0.00016 0.00035
K6 -0.00039 -0.00039 -0.00007
Rb1 -0.00049 0.00025 0.00010
Rb2 0.00030 -0.00002 -0.00004
Rb3 0.00041 0.00009 -0.00015
Rb4 0.00053 -0.00047 0.00011
Rb5 0.00008 -0.00003 -0.00042
Rb6 0.00012 -0.00005 0.00005
Tl1 0.00033 0.00070 -0.00013
Tl2 -0.00037 0.00022 -0.00085
Tl3 -0.00028 0.00013 0.00038
Tl4 0.00262 -0.00841 -0.00094
Tl5 -0.00003 -0.00138 -0.00051
Tl6 -0.00564 0.00057 0.02658
Hg1 -0.00008 0.00125 0.00055
Hg2 0.00053 0.00017 -0.00004
Hg3 -0.02724 0.01622 -0.03243
Hg4 0.00030 0.00037 0.00013
Hg5 -0.00096 -0.00141 0.00283
Hg6 -0.01228 0.01778 -0.01895
Hg7 -0.00135 0.00026 -0.00018
Au1 0.00318 -0.00470 0.00027
Au2 -0.06388 -0.01911 0.02114
Au3 -0.07182 -0.03254 -0.00399
Au4 -0.00427 0.00474 0.00419
Au5 0.16968 0.02770 0.00699
Au6 0.00336 -0.00115 -0.00235
Au7 0.00086 -0.00009 -0.00071
F1 0.00487 0.00166 0.00300
F2 -0.00009 0.00060 -0.00049
F3 -0.00005 0.00006 0.00011
F4 0.00011 0.00004 -0.00023
F5 0.00006 -0.00019 -0.00001
F6 0.00003 0.00021 -0.00038
F7 -0.00020 0.00047 -0.00236
F8 0.00036 -0.00371 0.00170
F9 -0.00046 -0.00010 0.00067
F10 0.00069 0.00159 0.00166
F11 -0.00006 -0.00036 -0.00016
F12 -0.00009 -0.00045 -0.00007
F13 -0.00070 0.00121 0.00085
F14 0.00164 -0.00240 -0.00398
F15 -0.00042 -0.00020 0.00005
F16 -0.00024 -0.00021 -0.00063
F17 0.00223 0.00163 -0.00249
F18 -0.00043 -0.00099 0.00090
F19 0.00001 -0.00001 -0.00006
F20 -0.00014 -0.00026 -0.00042
F21 0.00029 0.00007 -0.00045
F22 -0.00021 0.00047 0.00013
F23 0.00000 -0.00014 -0.00013
F24 -0.00001 -0.00001 0.00034
F25 -0.00018 0.00077 -0.00022
F26 0.00005 0.00011 -0.00043
F27 -0.00042 0.00015 -0.00001
F28 -0.00008 -0.00002 0.00034
F29 0.00019 -0.00043 0.00021
F30 -0.00041 -0.00109 0.00016
F31 -0.00005 0.00034 -0.00003
F32 0.00047 0.00033 0.00008

Au5 moved by 0.00119 0.01495 0.00000; energy -312470.189900
K1 -0.00004 0.00003 0.00029
K2 0.00008 -0.00001 0.00003
K3 0.00031 -0.00001 0.00045
K4 0.00021 0.00002 -0.00098
K5 0.00012 0.00007 0.00021
K6 -0.00022 0.00009 -0.00008
Rb1 -0.00024 -0.00002 -0.00024
Rb2 0.00028 0.00004 -0.00010
Rb3 0.00017 0.00013 -0.00032
Rb4 0.00031 -0.00015 0.00014
Rb5 -0.00005 0.00036 -0.00029
Rb6 0.00014 0.00002 -0.00010
Tl1 -0.00036 -0.00001 0.00016
Tl2 -0.00029 0.00009 -0.00086
Tl3 -0.00038 0.00028 -0.00029
Tl4 -0.00572 0.01650 0.00011
Tl5 0.00055 -0.00043 0.00036
Tl6 -0.00037 -0.00100 -0.00855
Hg1 -0.00028 0.00109 -0.00014
Hg2 0.00007 0.00012 0.00008
Hg3 -0.01219 0.00236 -0.01213
Hg4 0.00039 0.00357 0.00064
Hg5 -0.00087 -0.00242 0.00137
Hg6 -0.00915 0.00501 -0.00664
Hg7 0.00106 0.00120 -0.00004
Au1 0.00171 0.02027 -0.00315
Au2 0.02179 0.00187 -0.00554
Au3 0.03735 0.01134 0.00454
Au4 -0.00429 0.00130 0.00134
Au5 -0.03987 -0.06741 0.01531
Au6 0.00315 0.00475 0.01440
Au7 0.00114 -0.00023 0.00052
F1 0.00077 -0.00011 0.00272
F2 -0.00013 0.00074 -0.00040
F3 0.00000 -0.00003 0.00022
F4 0.00010 0.00004 -0.00001
F5 -0.00034 -0.00043 0.00027
F6 0.00004 0.00003 -0.00022
F7 0.00067 -0.00010 0.00064
F8 -0.00054 -0.00102 0.00017
F9 0.00173 0.00003 -0.00188
F10 0.00079 0.00108 0.00055
F11 -0.00054 -0.00102 0.00010
F12 -0.00020 -0.00034 -0.00031
F13 0.00109 0.00105 -0.00345
F14 0.00086 -0.00147 -0.00048
F15 -0.00038 -0.00015 0.00022
F16 -0.00025 -0.00013 -0.00062
F17 0.00109 0.00261 -0.00303
F18 -0.00042 0.00063 0.00010
F19 0.00018 -0.00016 0.00003
F20 0.00025 -0.00015 -0.00006
F21 0.00031 0.00007 -0.00050
F22 -0.00023 0.00039 0.00006
F23 -0.00025 0.00028 0.00021
F24 -0.00001 0.00004 0.00041
F25 0.00122 -0.00502 0.00246
F26 -0.00003 0.00003 -0.00024
F27 -0.00036 0.00310 -0.00019
F28 -0.00009 -0.00004 0.00041
F29 0.00026 -0.00032 0.00027
F30 -0.00001 0.00174 0.00131
F31 -0.00005 0.00015 0.00017
F32 -0.00004 -0.00026 0.00050

Au5 moved by -0.00119 -0.01495 0.00000; energy -312470.189937
K1 -0.00008 0.00000 0.00004
K2 0.00006 -0.00020 0.00006
K3 0.00006 0.00005 -0.00009
K4 -0.00002 0.00003 0.00042
K5 0.00014 0.00008 0.00020
K6 -0.00007 -0.00047 -0.00002
Rb1 -0.00046 0.00030 0.00022
Rb2 0.00030 0.00001 -0.00012
Rb3 0.00011 0.00028 0.00018
Rb4 0.00014 -0.00039 0.00006
Rb5 0.00001 -0.00030 -0.00035
Rb6 0.00012 0.00006 0.00003
Tl1 0.00062 0.00050 -0.00052
Tl2 -0.00034 0.00022 -0.00104
Tl3 -0.00024 0.00016 0.00029
Tl4 0.00555 -0.01497 -0.00025
Tl5 -0.00013 -0.00082 -0.00085
Tl6 -0.00071 0.00154 0.00826
Hg1 -0.00009 -0.00027 -0.00046
Hg2 0.00059 -0.00033 0.00042
Hg3 0.01214 -0.00304 0.01177
Hg4 -0.00022 -0.00343 -0.00058
Hg5 0.00082 0.00131 -0.00052
Hg6 0.00912 -0.00480 0.00703
Hg7 -0.00118 -0.00105 -0.00019
Au1 -0.00226 -0.02191 0.00326
Au2 -0.02135 -0.00116 0.00609
Au3 -0.03859 -0.01123 -0.00406
Au4 0.00522 -0.00184 -0.00141
Au5 0.04086 0.06854 -0.01379
Au6 -0.00304 -0.00482 -0.01514
Au7 -0.00184 0.00021 -0.00048
F1 -0.00053 0.00064 -0.00259
F2 -0.00014 -0.00003 0.00020
F3 -0.00002 0.00001 0.00010
F4 0.00004 0.00008 -0.00020
F5 0.00007 0.00053 0.00016
F6 0.00006 0.00003 -0.00023
F7 -0.00031 0.00065 -0.00064
F8 0.00062 0.00102 0.00005
F9 -0.00161 -0.00027 0.00216
F10 -0.00118 -0.00046 -0.00050
F11 0.00030 0.00035 -0.00043
F12 0.00000 -0.00047 0.00005
F13 -0.00070 -0.00143 0.00424
F14 -0.00022 0.00070 0.00027
F15 -0.00038 -0.00020 0.00012
F16 -0.00028 -0.00012 -0.00071
F17 -0.00140 -0.00241 0.00246
F18 0.00042 -0.00052 0.00051
F19 0.00016 -0.00016 -0.00034
F20 -0.00015 -0.00008 -0.00002
F21 0.00021 0.00015 -0.00041
F22 -0.00018 0.00048 0.00015
F23 0.00015 0.00012 -0.00015
F24 0.00002 -0.00001 0.00046
F25 -0.00109 0.00480 -0.00246
F26 0.00004 0.00011 -0.00055
F27 0.00054 -0.00402 0.00010
F28 -0.00009 -0.00003 0.00048
F29 0.00008 -0.00042 0.00032
F30 -0.00004 -0.00211 -0.00082
F31 -0.00009 0.00028 0.00000
F32 0.00049 0.00064 -0.00026

Au5 moved by 0.00262 0.00472 0.01400; energy -312470.189923
K1 -0.00001 0.00014 0.00043
K2 0.00009 -0.00009 0.00014
K3 0.00023 -0.00005 0.00011
K4 0.00041 -0.00028 -0.00024
K5 0.00011 0.00014 0.00025
K6 -0.00010 -0.00068 0.00006
Rb1 -0.00052 0.00046 0.00018
Rb2 0.00029 -0.00002 -0.00001
Rb3 0.00002 0.00007 0.00038
Rb4 0.00024 -0.00031 0.00010
Rb5 -0.00009 0.00006 -0.00036
Rb6 0.00012 -0.00006 0.00016
Tl1 0.00027 0.00000 -0.00016
Tl2 -0.00025 0.00010 -0.00084
Tl3 -0.00023 0.00006 0.00070
Tl4 -0.00192 0.00481 -0.00162
Tl5 0.00003 0.00110 0.00105
Tl6 -0.01071 -0.00126 0.02695
Hg1 -0.00063 -0.00074 -0.00108
Hg2 0.00000 -0.00037 0.00031
Hg3 0.01854 -0.01278 0.01533
Hg4 -0.00004 0.00129 0.00030
Hg5 -0.00143 -0.00229 0.00329
Hg6 0.00789 -0.01314 0.01177
Hg7 0.00067 0.00067 0.00002
Au1 0.00071 0.00689 -0.00375
Au2 0.00338 0.00026 -0.00231
Au3 0.02352 0.01008 -0.00948
Au4 -0.00331 0.00201 -0.00226
Au5 -0.04350 -0.01051 -0.06340
Au6 0.00461 0.00906 0.01558
Au7 0.00099 -0.00030 0.00044
F1 0.00350 0.00046 -0.00246
F2 -0.00023 0.00067 -0.00048
F3 -0.00005 0.00009 -0.00001
F4 0.00006 0.00009 -0.00029
F5 -0.00038 0.00034 0.00057
F6 0.00008 -0.00028 -0.00020
F7 -0.00139 0.00051 -0.00381
F8 -0.00004 0.00443 -0.00199
F9 0.00047 0.00011 0.00004
F10 -0.00014 -0.00054 -0.00133
F11 0.00000 0.00004 0.00006
F12 -0.00013 -0.00040 -0.00016
F13 -0.00095 -0.00099 0.00044
F14 0.00158 0.00407 0.01156
F15 -0.00041 -0.00021 0.00002
F16 -0.00029 -0.00012 -0.00083
F17 -0.00228 -0.00261 0.00435
F18 0.00061 0.00076 0.00036
F19 0.00016 0.00005 -0.00016
F20 0.00051 -0.00030 -0.00003
F21 0.00021 0.00024 -0.00047
F22 -0.00021 0.00057 0.00002
F23 -0.00035 0.00048 0.00037
F24 0.00002 -0.00002 0.00038
F25 0.00045 -0.00153 0.00077
F26 0.00001 0.00022 -0.00069
F27 0.00076 0.00037 0.00014
F28 -0.00010 -0.00004 0.00030
F29 0.00013 -0.00045 0.00029
F30 -0.00089 -0.00051 0.00098
F31 -0.00008 0.00032 -0.00017
F32 -0.00001 -0.00004 0.00037

Au5 moved by -0.00262 -0.00472 -0.01400; energy -312470.189924
K1 -0.00011 -0.00012 -0.00010
K2 0.00005 -0.00012 -0.00005
K3 0.00014 0.00009 0.00025
K4 -0.00023 0.00034 -0.00031
K5 0.00015 0.00001 0.00017
K6 -0.00018 0.00030 -0.00016
Rb1 -0.00018 -0.00016 -0.00020
Rb2 0.00029 0.00007 -0.00021
Rb3 0.00027 0.00034 -0.00051
Rb4 0.00020 -0.00023 0.00011
Rb5 0.00004 -0.00001 -0.00028
Rb6 0.00015 0.00013 -0.00023
Tl1 -0.00001 0.00050 -0.00018
Tl2 -0.00038 0.00020 -0.00107
Tl3 -0.00039 0.00038 -0.00069
Tl4 0.00162 -0.00416 0.00150
Tl5 0.00039 -0.00236 -0.00155
Tl6 0.00865 0.00143 -0.02598
Hg1 0.00027 0.00157 0.00047
Hg2 0.00065 0.00016 0.00019
Hg3 -0.01789 0.01134 -0.01549
Hg4 0.00018 -0.00113 -0.00023
Hg5 0.00143 0.00125 -0.00248
Hg6 -0.00809 0.01376 -0.01145
Hg7 -0.00077 -0.00052 -0.00024
Au1 -0.00106 -0.00699 0.00382
Au2 -0.00385 0.00049 0.00306
Au3 -0.02392 -0.01003 0.01025
Au4 0.00419 -0.00253 0.00231
Au5 0.04488 0.01220 0.06338
Au6 -0.00467 -0.00987 -0.01695
Au7 -0.00166 0.00026 -0.00040
F1 -0.00319 0.00006 0.00263
F2 -0.00004 0.00002 0.00029
F3 0.00003 -0.00010 0.00033
F4 0.00009 0.00003 0.00007
F5 0.00011 -0.00024 -0.00013
F6 0.00002 0.00035 -0.00025
F7 0.00173 0.00003 0.00379
F8 0.00012 -0.00447 0.00224
F9 -0.00038 -0.00038 0.00026
F10 -0.00027 0.00114 0.00135
F11 -0.00023 -0.00068 -0.00038
F12 -0.00008 -0.00041 -0.00010
F13 0.00135 0.00060 0.00020
F14 -0.00082 -0.00474 -0.01145
F15 -0.00034 -0.00015 0.00032
F16 -0.00025 -0.00013 -0.00051
F17 0.00201 0.00289 -0.00492
F18 -0.00061 -0.00062 0.00024
F19 0.00018 -0.00036 -0.00014
F20 -0.00042 0.00007 -0.00005
F21 0.00031 -0.00002 -0.00044
F22 -0.00020 0.00029 0.00019
F23 0.00025 -0.00008 -0.00031
F24 -0.00001 0.00005 0.00050
F25 -0.00034 0.00139 -0.00082
F26 0.00000 -0.00008 -0.00010
F27 -0.00049 -0.00141 -0.00021
F28 -0.00008 -0.00002 0.00059
F29 0.00022 -0.00029 0.00030
F30 0.00081 0.00021 -0.00044
F31 -0.00006 0.00012 0.00034
F32 0.00045 0.00041 -0.00012

Au6 moved by 0.01500 0.00001 0.00000; energy -312470.189242
K1 -0.00004 -0.00018 0.00068
K2 0.00016 0.00039 0.00004
K3 0.00018 0.00017 0.00021
K4 0.00005 0.00024 -0.00071
K5 0.00006 0.00031 0.00104
K6 -0.00013 -0.00039 0.00009
Rb1 -0.00039 0.00025 0.00042
Rb2 0.00032 -0.00011 0.00026
Rb3 0.00024 -0.00005 -0.00033
Rb4 0.00024 -0.00043 0.00039
Rb5 -0.00005 0.00021 -0.00027
Rb6 0.00011 -0.00008 0.00013
Tl1 0.00013 0.00045 0.00021
Tl2 -0.00033 0.00023 -0.00004
Tl3 -0.00030 0.00039 0.00068
Tl4 -0.00080 0.00057 -0.00052
Tl5 0.02994 -0.00960 0.04148
Tl6 -0.00042 -0.00015 0.00016
Hg1 0.00118 0.00052 -0.00077
Hg2 0.00069 0.00197 0.00069
Hg3 -0.00105 -0.00095 0.00010
Hg4 -0.00037 -0.00795 0.00001
Hg5 0.04025 0.03725 -0.03206
Hg6 -0.00071 -0.00075 0.00183
Hg7 0.00225 0.00187 -0.00079
Au1 -0.00589 -0.00207 0.00264
Au2 0.00297 0.00275 0.00229
Au3 0.00577 -0.00355 -0.00389
Au4 0.05763 -0.01143 0.02500
Au5 -0.00311 0.00345 0.00479
Au6 -0.16140 -0.05666 -0.03089
Au7 0.03914 0.04223 -0.00589
F1 0.00005 0.00044 -0.00069
F2 0.00070 0.00272 -0.00165
F3 -0.00005 0.00007 0.00003
F4 0.00007 0.00000 -0.00037
F5 0.00048 -0.00048 0.00070
F6 0.00083 0.00147 -0.00119
F7 0.00010 0.00043 -0.00071
F8 -0.00006 0.00081 0.00002
F9 0.00036 -0.00053 -0.00057
F10 -0.00478 0.00176 0.00212
F11 -0.00037 -0.00005 -0.00066
F12 -0.00021 -0.00054 -0.00042
F13 -0.00027 0.00058 0.00032
F14 -0.00005 -0.00027 -0.00025
F15 -0.00030 -0.00019 -0.00017
F16 -0.00025 -0.00058 -0.00088
F17 -0.00038 0.00014 0.00062
F18 -0.00002 0.00043 0.00023
F19 0.00006 -0.00030 -0.00009
F20 -0.00509 -0.00180 -0.00267
F21 0.00035 0.00005 -0.00067
F22 -0.00022 0.00052 -0.00010
F23 0.00116 -0.00143 -0.00025
F24 0.00007 0.00000 -0.00006
F25 0.00052 -0.00071 0.00052
F26 0.00000 0.00003 -0.00038
F27 0.00085 -0.00023 0.00040
F28 -0.00011 0.00000 0.00000
F29 0.00023 -0.00044 -0.00016
F30 0.00002 -0.00076 -0.00015
F31 -0.00007 0.00027 -0.00018
F32 0.00005 -0.00024 0.00035

Au6 moved by -0.01500 -0.00001 0.00000; energy -312470.189252
K1 -0.00008 0.00021 -0.00035
K2 -0.00001 -0.00059 0.00005
K3 0.00019 -0.00012 0.00015
K4 0.00013 -0.00018 0.00015
K5 0.00019 -0.00016 -0.00061
K6 -0.00015 0.00000 -0.00019
Rb1 -0.00031 0.00005 -0.00044
Rb2 0.00026 0.00016 -0.00048
Rb3 0.00004 0.00046 0.00019
Rb4 0.00021 -0.00011 -0.00018
Rb5 0.00000 -0.00016 -0.00038
Rb6 0.00015 0.00016 -0.00019
Tl1 0.00014 0.00005 -0.00056
Tl2 -0.00030 0.00007 -0.00185
Tl3 -0.00032 0.00005 -0.00065
Tl4 0.00043 0.00006 0.00047
Tl5 -0.03077 0.00852 -0.04388
Tl6 -0.00067 0.00062 -0.00030
Hg1 -0.00154 0.00033 0.00017
Hg2 -0.00005 -0.00218 -0.00020
Hg3 0.00073 0.00012 -0.00055
Hg4 0.00045 0.00795 0.00016
Hg5 -0.03856 -0.03630 0.03156
Hg6 0.00101 0.00106 -0.00126
Hg7 -0.00234 -0.00172 0.00061
Au1 0.00551 0.00208 -0.00304
Au2 -0.00315 -0.00185 -0.00171
Au3 -0.00591 0.00372 0.00471
Au4 -0.05300 0.01039 -0.02310
Au5 0.00338 -0.00326 -0.00410
Au6 0.15985 0.05761 0.03195
Au7 -0.04212 -0.04487 0.00610
F1 0.00018 0.00008 0.00078
F2 -0.00098 -0.00197 0.00141
F3 0.00003 -0.00009 0.00029
F4 0.00007 0.00011 0.00015
F5 -0.00076 0.00058 -0.00026
F6 -0.00073 -0.00141 0.00073
F7 0.00025 0.00011 0.00068
F8 0.00014 -0.00088 0.00024
F9 -0.00025 0.00025 0.00083
F10 0.00439 -0.00102 -0.00208
F11 0.00015 -0.00059 0.00035
F12 0.00001 -0.00027 0.00016
F13 0.00065 -0.00090 0.00036
F14 0.00069 -0.00048 0.00010
F15 -0.00045 -0.00017 0.00050
F16 -0.00028 0.00033 -0.00045
F17 0.00004 0.00005 -0.00112
F18 0.00002 -0.00027 0.00039
F19 0.00028 -0.00001 -0.00021
F20 0.00517 0.00156 0.00255
F21 0.00016 0.00017 -0.00024
F22 -0.00019 0.00035 0.00031
F23 -0.00124 0.00182 0.00032
F24 -0.00005 0.00002 0.00093
F25 -0.00040 0.00050 -0.00056
F26 0.00002 0.00012 -0.00041
F27 -0.00057 -0.00079 -0.00047
F28 -0.00007 -0.00007 0.00088
F29 0.00011 -0.00030 0.00074
F30 -0.00009 0.00038 0.00063
F31 -0.00007 0.00017 0.00034
F32 0.00038 0.00060 -0.00009

Au6 moved by 0.00119 0.01495 0.00000; energy -312470.189783
K1 -0.00029 0.00013 0.00011
K2 0.00006 0.00001 0.00004
K3 0.00010 0.00004 0.00034
K4 -0.00014 0.00011 -0.00038
K5 0.00016 0.00023 0.00027
K6 -0.00001 -0.00014 -0.00005
Rb1 -0.00033 0.00017 -0.00001
Rb2 0.00032 -0.00004 -0.00005
Rb3 0.00035 -0.00019 -0.00023
Rb4 0.00013 -0.00035 0.00003
Rb5 -0.00007 0.00035 -0.00053
Rb6 0.00013 -0.00009 -0.00009
Tl1 0.00012 0.00034 -0.00002
Tl2 -0.00036 0.00019 -0.00086
Tl3 -0.00033 0.00014 -0.00031
Tl4 0.00009 0.00106 -0.00017
Tl5 0.00007 -0.00527 0.00150
Tl6 -0.00013 0.00001 0.00061
Hg1 0.00067 0.00078 0.00021
Hg2 0.00125 0.00250 0.00070
Hg3 0.00079 -0.00041 0.00082
Hg4 -0.00659 0.01580 0.00165
Hg5 0.04034 0.03214 -0.02371
Hg6 -0.00028 0.00101 -0.00120
Hg7 -0.00029 0.00029 -0.00020
Au1 0.00248 -0.00046 -0.01819
Au2 0.00198 0.00167 0.00241
Au3 -0.00073 -0.00197 -0.00040
Au4 -0.00266 -0.00964 0.00406
Au5 0.00117 0.00514 0.00924
Au6 -0.06955 -0.08449 0.02399
Au7 0.03981 0.03396 -0.00213
F1 0.00038 0.00025 0.00017
F2 0.00059 0.00201 -0.00234
F3 -0.00003 0.00007 0.00024
F4 0.00010 0.00004 -0.00005
F5 0.00049 0.00013 0.00047
F6 0.00027 0.00047 -0.00146
F7 0.00010 0.00037 0.00000
F8 0.00030 0.00122 0.00055
F9 -0.00002 -0.00017 -0.00007
F10 -0.00928 0.00156 0.00163
F11 0.00267 -0.00136 0.00019
F12 -0.00008 -0.00044 -0.00017
F13 -0.00083 0.00184 0.00341
F14 0.00084 -0.00063 -0.00038
F15 -0.00040 -0.00019 0.00022
F16 -0.00016 -0.00029 -0.00042
F17 -0.00008 0.00342 -0.00015
F18 0.00035 0.00032 0.00001
F19 -0.00050 0.00018 0.00029
F20 -0.00069 -0.00050 -0.00019
F21 0.00025 0.00008 -0.00052
F22 -0.00018 0.00043 0.00011
F23 -0.00007 0.00018 0.00096
F24 0.00004 -0.00002 0.00037
F25 -0.00118 -0.00175 -0.00034
F26 0.00002 0.00010 -0.00021
F27 -0.00041 -0.00049 -0.00049
F28 -0.00010 -0.00002 0.00040
F29 0.00018 -0.00040 0.00027
F30 -0.00014 -0.00001 0.00032
F31 -0.00006 0.00028 0.00017
F32 -0.00065 0.00042 -0.00047

Au6 moved by -0.00119 -0.01495 0.00000; energy -312470.189766
K1 0.00016 -0.00011 0.00021
K2 0.00009 -0.00022 0.00006
K3 0.00027 0.00000 0.00003
K4 0.00031 -0.00005 -0.00017
K5 0.00010 -0.00008 0.00015
K6 -0.00026 -0.00025 -0.00006
Rb1 -0.00037 0.00013 -0.00001
Rb2 0.00026 0.00009 -0.00017
Rb3 -0.00006 0.00061 0.00009
Rb4 0.00031 -0.00018 0.00018
Rb5 0.00001 -0.00029 -0.00012
Rb6 0.00013 0.00017 0.00002
Tl1 0.00015 0.00015 -0.00033
Tl2 -0.00027 0.00011 -0.00104
Tl3 -0.00029 0.00031 0.00032
Tl4 -0.00041 -0.00042 0.00014
Tl5 0.00059 0.00397 -0.00171
Tl6 -0.00093 0.00046 -0.00075
Hg1 -0.00102 0.00001 -0.00081
Hg2 -0.00062 -0.00273 -0.00023
Hg3 -0.00109 -0.00042 -0.00127
Hg4 0.00709 -0.01637 -0.00138
Hg5 -0.03839 -0.03217 0.02365
Hg6 0.00057 -0.00068 0.00172
Hg7 0.00019 -0.00014 0.00000
Au1 -0.00280 0.00033 0.01862
Au2 -0.00215 -0.00081 -0.00182
Au3 0.00070 0.00205 0.00086
Au4 0.00335 0.00922 -0.00419
Au5 -0.00079 -0.00476 -0.00805
Au6 0.06976 0.08567 -0.02441
Au7 -0.04306 -0.03545 0.00230
F1 -0.00014 0.00027 -0.00007
F2 -0.00087 -0.00131 0.00213
F3 0.00001 -0.00009 0.00008
F4 0.00005 0.00007 -0.00017
F5 -0.00071 -0.00007 -0.00006
F6 -0.00016 -0.00040 0.00100
F7 0.00024 0.00017 -0.00003
F8 -0.00023 -0.00134 -0.00028
F9 0.00011 -0.00010 0.00035
F10 0.00885 -0.00093 -0.00159
F11 -0.00291 0.00073 -0.00055
F12 -0.00012 -0.00037 -0.00009
F13 0.00122 -0.00216 -0.00277
F14 -0.00018 -0.00013 0.00024
F15 -0.00036 -0.00017 0.00011
F16 -0.00038 0.00004 -0.00092
F17 -0.00024 -0.00313 -0.00039
F18 -0.00035 -0.00015 0.00059
F19 0.00085 -0.00050 -0.00060
F20 0.00071 0.00025 0.00008
F21 0.00027 0.00014 -0.00039
F22 -0.00023 0.00044 0.00011
F23 -0.00002 0.00020 -0.00091
F24 -0.00003 0.00005 0.00050
F25 0.00129 0.00158 0.00030
F26 0.00000 0.00004 -0.00058
F27 0.00065 -0.00054 0.00042
F28 -0.00009 -0.00004 0.00049
F29 0.00016 -0.00034 0.00032
F30 0.00007 -0.00037 0.00016
F31 -0.00008 0.00015 0.00000
F32 0.00107 -0.00005 0.00072

Au6 moved by 0.00262 0.00472 0.01400; energy -312470.189700
K1 0.00021 -0.00034 0.00002
K2 0.00027 0.00038 -0.00013
K3 0.00020 -0.00016 0.00034
K4 0.00006 -0.00015 -0.00036
K5 -0.00006 0.00029 0.00082
K6 -0.00012 -0.00017 0.00021
Rb1 -0.00032 0.00023 0.00009
Rb2 0.00028 -0.00012 0.00007
Rb3 0.00001 -0.00006 -0.00016
Rb4 0.00018 -0.00022 0.00033
Rb5 0.00006 -0.00043 0.00007
Rb6 0.00016 0.00000 -0.00008
Tl1 0.00008 0.00037 0.00011
Tl2 -0.00029 -0.00013 -0.00051
Tl3 -0.00034 0.00048 0.00007
Tl4 -0.00039 0.00003 0.00038
Tl5 0.03602 -0.00918 0.04457
Tl6 -0.00066 0.00160 0.00114
Hg1 0.00063 0.00077 -0.00012
Hg2 0.00054 0.00210 0.00006
Hg3 0.00192 0.00024 0.00167
Hg4 0.00138 -0.00438 -0.00090
Hg5 -0.00189 0.00270 -0.00358
Hg6 -0.00084 0.00144 -0.00145
Hg7 -0.00002 -0.00032 -0.00006
Au1 -0.00358 -0.01308 0.02938
Au2 0.00146 0.00222 0.00106
Au3 -0.00720 0.00023 0.00229
Au4 0.03618 -0.00637 0.01221
Au5 0.00224 0.01640 0.01561
Au6 -0.07427 -0.01024 -0.09207
Au7 0.01311 0.01680 -0.00936
F1 0.00035 0.00010 0.00038
F2 0.00007 -0.00066 0.00046
F3 0.00002 0.00001 0.00015
F4 0.00010 -0.00006 -0.00016
F5 -0.00016 0.00021 0.00068
F6 0.00155 0.00082 -0.00020
F7 0.00022 0.00006 0.00004
F8 0.00014 0.00055 0.00046
F9 -0.00003 0.00035 0.00027
F10 -0.00154 0.00252 0.00041
F11 0.00040 -0.00021 0.00005
F12 -0.00014 -0.00030 -0.00029
F13 0.00092 -0.00237 -0.00024
F14 0.00125 -0.00099 -0.00066
F15 -0.00037 -0.00031 0.00008
F16 -0.00008 -0.00059 -0.00045
F17 -0.00059 0.00125 -0.00035
F18 -0.00013 0.00000 -0.00016
F19 -0.00030 0.00017 0.00026
F20 -0.00776 -0.00271 -0.00413
F21 0.00033 0.00021 -0.00062
F22 -0.00024 0.00056 -0.00006
F23 0.00081 0.00077 0.00178
F24 0.00009 0.00010 0.00024
F25 -0.00009 -0.00018 -0.00002
F26 -0.00002 0.00003 -0.00027
F27 -0.00026 -0.00082 -0.00018
F28 -0.00013 0.00008 0.00029
F29 0.00009 -0.00029 0.00006
F30 -0.00021 0.00024 0.00045
F31 -0.00009 0.00019 0.00000
F32 0.00078 0.00044 0.00001

Au6 moved by -0.00262 -0.00472 -0.01400; energy -312470.189675
K1 -0.00033 0.00036 0.00031
K2 -0.00012 -0.00058 0.00022
K3 0.00017 0.00021 0.00001
K4 0.00011 0.00021 -0.00019
K5 0.00031 -0.00014 -0.00039
K6 -0.00016 -0.00022 -0.00031
Rb1 -0.00038 0.00007 -0.00010
Rb2 0.00030 0.00017 -0.00028
Rb3 0.00027 0.00046 0.00002
Rb4 0.00026 -0.00032 -0.00011
Rb5 -0.00011 0.00048 -0.00072
Rb6 0.00010 0.00007 0.00001
Tl1 0.00019 0.00013 -0.00046
Tl2 -0.00034 0.00043 -0.00138
Tl3 -0.00028 -0.00004 -0.00004
Tl4 0.00003 0.00061 -0.00042
Tl5 -0.03806 0.00825 -0.04720
Tl6 -0.00044 -0.00114 -0.00123
Hg1 -0.00097 0.00005 -0.00046
Hg2 0.00011 -0.00229 0.00044
Hg3 -0.00221 -0.00109 -0.00211
Hg4 -0.00127 0.00464 0.00097
Hg5 0.00152 -0.00407 0.00459
Hg6 0.00115 -0.00113 0.00198
Hg7 -0.00008 0.00047 -0.00018
Au1 0.00316 0.01205 -0.02806
Au2 -0.00160 -0.00132 -0.00049
Au3 0.00691 -0.00013 -0.00171
Au4 -0.03421 0.00553 -0.01220
Au5 -0.00172 -0.01506 -0.01369
Au6 0.07633 0.01051 0.09115
Au7 -0.01403 -0.01692 0.00961
F1 -0.00011 0.00043 -0.00030
F2 -0.00035 0.00135 -0.00064
F3 -0.00004 -0.00002 0.00017
F4 0.00005 0.00017 -0.00006
F5 -0.00008 -0.00013 -0.00026
F6 -0.00144 -0.00070 -0.00033
F7 0.00012 0.00049 -0.00008
F8 -0.00006 -0.00062 -0.00019
F9 0.00013 -0.00061 0.00002
F10 0.00119 -0.00185 -0.00035
F11 -0.00061 -0.00045 -0.00038
F12 -0.00006 -0.00051 0.00003
F13 -0.00054 0.00205 0.00098
F14 -0.00059 0.00023 0.00049
F15 -0.00039 -0.00005 0.00025
F16 -0.00046 0.00033 -0.00089
F17 0.00026 -0.00106 -0.00016
F18 0.00013 0.00017 0.00077
F19 0.00063 -0.00049 -0.00057
F20 0.00780 0.00249 0.00402
F21 0.00019 0.00000 -0.00029
F22 -0.00016 0.00031 0.00027
F23 -0.00085 -0.00048 -0.00182
F24 -0.00008 -0.00008 0.00062
F25 0.00020 0.00000 -0.00003
F26 0.00004 0.00011 -0.00052
F27 0.00052 -0.00021 0.00011
F28 -0.00005 -0.00014 0.00059
F29 0.00025 -0.00045 0.00052
F30 0.00015 -0.00063 0.00002
F31 -0.00005 0.00025 0.00016
F32 -0.00033 -0.00007 0.00025

Au7 moved by 0.01500 0.00001 0.00000; energy -312470.189942
K1 0.00001 0.00010 0.00012
K2 -0.00014 -0.00023 0.00024
K3 0.00027 -0.00012 0.00027
K4 -0.00005 0.00014 -0.00028
K5 0.00021 0.00004 -0.00013
K6 -0.00024 -0.00007 -0.00022
Rb1 -0.00028 0.00007 -0.00032
Rb2 0.00027 0.00009 -0.00029
Rb3 0.00031 0.00039 -0.00006
Rb4 0.00026 -0.00015 -0.00005
Rb5 -0.00002 0.00003 -0.00015
Rb6 0.00010 0.00007 -0.00006
Tl1 -0.00011 -0.00006 -0.00029
Tl2 -0.00029 0.00011 -0.00130
Tl3 -0.00043 -0.00018 -0.00072
Tl4 -0.00103 0.00005 -0.00045
Tl5 -0.00176 0.00270 -0.00531
Tl6 -0.00082 0.00145 -0.00095
Hg1 0.00106 0.01592 -0.00216
Hg2 0.00307 -0.01063 -0.01359
Hg3 0.00089 -0.00045 0.00011
Hg4 0.00446 -0.00322 -0.00107
Hg5 -0.00002 -0.00262 0.00170
Hg6 -0.00011 0.00023 0.00076
Hg7 0.00378 0.00496 -0.02187
Au1 -0.00516 -0.00014 0.00361
Au2 0.00042 0.00014 0.00075
Au3 -0.00100 -0.00219 0.00041
Au4 0.01253 -0.00757 -0.00188
Au5 -0.00104 0.00169 0.00147
Au6 0.04184 0.03965 -0.00616
Au7 -0.06651 -0.03779 0.04247
F1 -0.00027 0.00008 0.00042
F2 -0.00014 0.00066 -0.00037
F3 -0.00006 0.00001 0.00024
F4 0.00024 0.00006 0.00007
F5 0.00206 0.00048 0.00133
F6 -0.00033 -0.00029 0.00038
F7 0.00028 0.00006 0.00060
F8 -0.00048 0.00112 0.00007
F9 0.00046 -0.00027 -0.00075
F10 0.00134 -0.00175 -0.00077
F11 0.00022 0.00104 -0.00137
F12 -0.00011 -0.00029 -0.00007
F13 0.00189 -0.00135 -0.00109
F14 0.00106 -0.00049 0.00008
F15 -0.00050 -0.00019 0.00045
F16 0.00051 -0.00010 0.00113
F17 -0.00030 0.00045 -0.00006
F18 -0.00173 0.00047 0.00142
F19 -0.00014 -0.00129 -0.00119
F20 0.00253 0.00039 0.00153
F21 0.00026 0.00013 -0.00037
F22 -0.00023 0.00037 0.00019
F23 -0.00031 0.00178 -0.00103
F24 -0.00005 0.00003 0.00063
F25 0.00139 -0.00187 0.00085
F26 0.00013 0.00016 -0.00038
F27 0.00106 -0.00195 0.00136
F28 -0.00006 -0.00006 0.00058
F29 0.00020 -0.00034 0.00048
F30 -0.00004 0.00087 0.00092
F31 -0.00004 0.00019 0.00024
F32 0.00071 -0.00042 -0.00011

Au7 moved by -0.01500 -0.00001 0.00000; energy -312470.189978
K1 -0.00014 -0.00007 0.00022
K2 0.00028 0.00001 -0.00017
K3 0.00010 0.00016 0.00010
K4 0.00023 -0.00010 -0.00028
K5 0.00005 0.00012 0.00055
K6 -0.00005 -0.00032 0.00012
Rb1 -0.00042 0.00022 0.00030
Rb2 0.00031 -0.00004 0.00008
Rb3 -0.00002 0.00002 -0.00008
Rb4 0.00019 -0.00039 0.00026
Rb5 -0.00003 0.00002 -0.00049
Rb6 0.00016 0.00001 -0.00001
Tl1 0.00038 0.00054 -0.00006
Tl2 -0.00034 0.00020 -0.00059
Tl3 -0.00019 0.00061 0.00074
Tl4 0.00066 0.00056 0.00041
Tl5 0.00216 -0.00400 0.00497
Tl6 -0.00023 -0.00096 0.00081
Hg1 -0.00110 -0.01490 0.00144
Hg2 -0.00275 0.01041 0.01423
Hg3 -0.00122 -0.00039 -0.00055
Hg4 -0.00429 0.00323 0.00117
Hg5 -0.00001 0.00156 -0.00087
Hg6 0.00039 0.00003 -0.00019
Hg7 -0.00377 -0.00487 0.02200
Au1 0.00471 0.00010 -0.00354
Au2 -0.00057 0.00074 -0.00019
Au3 0.00095 0.00237 0.00017
Au4 -0.01252 0.00778 0.00230
Au5 0.00133 -0.00149 -0.00075
Au6 -0.03943 -0.03704 0.00574
Au7 0.06449 0.03464 -0.04315
F1 0.00050 0.00044 -0.00034
F2 -0.00013 0.00003 0.00019
F3 0.00004 -0.00003 0.00008
F4 -0.00009 0.00006 -0.00028
F5 -0.00232 -0.00039 -0.00091
F6 0.00045 0.00039 -0.00092
F7 0.00005 0.00048 -0.00062
F8 0.00052 -0.00123 0.00017
F9 -0.00036 0.00001 0.00102
F10 -0.00178 0.00242 0.00083
F11 -0.00044 -0.00170 0.00100
F12 -0.00009 -0.00052 -0.00020
F13 -0.00147 0.00099 0.00170
F14 -0.00039 -0.00027 -0.00022
F15 -0.00025 -0.00017 -0.00011
F16 -0.00105 -0.00014 -0.00246
F17 -0.00003 -0.00025 -0.00044
F18 0.00167 -0.00027 -0.00073
F19 0.00054 0.00094 0.00084
F20 -0.00246 -0.00064 -0.00162
F21 0.00026 0.00009 -0.00054
F22 -0.00018 0.00050 0.00002
F23 0.00021 -0.00144 0.00109
F24 0.00007 0.00000 0.00023
F25 -0.00126 0.00164 -0.00087
F26 -0.00011 -0.00001 -0.00041
F27 -0.00079 0.00097 -0.00142
F28 -0.00012 -0.00001 0.00031
F29 0.00015 -0.00040 0.00010
F30 -0.00003 -0.00124 -0.00044
F31 -0.00010 0.00025 -0.00008
F32 -0.00031 0.00082 0.00033

Au7 moved by 0.00119 0.01495 0.00000; energy -312470.189353
K1 0.00049 0.00007 0.00004
K2 0.00028 -0.00065 0.00018
K3 0.00026 -0.00022 0.00023
K4 0.00008 0.00034 -0.00031
K5 -0.00011 -0.00049 -0.00015
K6 -0.00016 -0.00008 -0.00002
Rb1 -0.00032 0.00003 -0.00008
Rb2 0.00020 0.00035 -0.00043
Rb3 0.00023 0.00137 0.00026
Rb4 0.00023 -0.00018 0.00014
Rb5 -0.00003 0.00004 -0.00026
Rb6 0.00009 0.00036 0.00017
Tl1 0.00002 0.00006 -0.00032
Tl2 -0.00023 0.00017 -0.00128
Tl3 -0.00022 0.00048 0.00082
Tl4 -0.00078 0.00050 -0.00041
Tl5 -0.00312 0.01504 -0.02704
Tl6 -0.00133 0.00079 -0.00085
Hg1 0.01717 0.07747 -0.01486
Hg2 -0.01624 0.01893 0.04265
Hg3 -0.00048 -0.00032 0.00019
Hg4 -0.00015 -0.00140 -0.00033
Hg5 -0.00137 -0.00141 0.00058
Hg6 -0.00004 0.00286 0.00042
Hg7 0.00283 -0.00619 -0.00676
Au1 0.00096 -0.00103 0.00245
Au2 -0.00005 0.00154 0.00084
Au3 0.00238 0.00230 0.00311
Au4 -0.00913 0.00533 0.00041
Au5 0.00014 0.00001 0.00021
Au6 0.04796 0.03507 -0.00126
Au7 -0.04241 -0.14189 0.00062
F1 -0.00017 0.00014 0.00009
F2 -0.00005 0.00036 -0.00059
F3 0.00000 -0.00030 0.00001
F4 -0.00005 0.00017 -0.00023
F5 0.00117 0.00106 0.00232
F6 -0.00074 -0.00261 0.00460
F7 0.00020 0.00027 -0.00022
F8 -0.00237 -0.00587 -0.00257
F9 0.00019 -0.00014 0.00022
F10 0.00142 -0.00188 -0.00075
F11 0.00277 -0.00017 -0.00286
F12 -0.00008 -0.00032 -0.00005
F13 0.00036 -0.00046 0.00026
F14 0.00030 -0.00034 0.00004
F15 -0.00028 -0.00003 0.00002
F16 -0.00104 0.00079 -0.00187
F17 -0.00039 -0.00011 0.00002
F18 -0.00065 0.00004 0.00103
F19 0.00374 -0.00322 -0.00191
F20 0.00029 0.00052 -0.00092
F21 0.00027 0.00014 -0.00040
F22 -0.00022 0.00031 0.00015
F23 -0.00174 0.00090 0.00171
F24 -0.00014 0.00006 0.00077
F25 -0.00037 0.00076 0.00046
F26 -0.00002 -0.00010 -0.00076
F27 0.00055 0.00031 0.00135
F28 -0.00005 -0.00020 0.00056
F29 0.00017 -0.00027 0.00042
F30 0.00006 0.00020 0.00058
F31 -0.00006 0.00001 -0.00005
F32 -0.00024 0.00081 -0.00043

Au7 moved by -0.00119 -0.01495 0.00000; energy -312470.189348
K1 -0.00061 -0.00004 0.00029
K2 -0.00014 0.00042 -0.00009
K3 0.00011 0.00026 0.00012
K4 0.00009 -0.00028 -0.00025
K5 0.00036 0.00063 0.00057
K6 -0.00012 -0.00031 -0.00007
Rb1 -0.00038 0.00027 0.00006
Rb2 0.00038 -0.00030 0.00021
Rb3 0.00005 -0.00094 -0.00039
Rb4 0.00022 -0.00036 0.00008
Rb5 -0.00002 0.00001 -0.00038
Rb6 0.00018 -0.00028 -0.00023
Tl1 0.00025 0.00042 -0.00003
Tl2 -0.00040 0.00014 -0.00061
Tl3 -0.00040 -0.00004 -0.00078
Tl4 0.00041 0.00012 0.00036
Tl5 0.00362 -0.01562 0.02549
Tl6 0.00024 -0.00032 0.00070
Hg1 -0.01856 -0.08257 0.01481
Hg2 0.01727 -0.01994 -0.04363
Hg3 0.00015 -0.00049 -0.00065
Hg4 0.00027 0.00156 0.00043
Hg5 0.00135 0.00031 0.00025
Hg6 0.00035 -0.00255 0.00013
Hg7 -0.00285 0.00645 0.00622
Au1 -0.00129 0.00092 -0.00252
Au2 -0.00013 -0.00067 -0.00027
Au3 -0.00238 -0.00194 -0.00234
Au4 0.00954 -0.00578 -0.00028
Au5 0.00017 0.00021 0.00051
Au6 -0.04528 -0.03351 0.00093
Au7 0.04009 0.14626 0.00148
F1 0.00040 0.00037 0.00000
F2 -0.00022 0.00033 0.00040
F3 -0.00002 0.00028 0.00030
F4 0.00019 -0.00005 0.00001
F5 -0.00149 -0.00092 -0.00188
F6 0.00083 0.00264 -0.00501
F7 0.00014 0.00028 0.00019
F8 0.00242 0.00574 0.00285
F9 -0.00009 -0.00014 0.00004
F10 -0.00181 0.00252 0.00079
F11 -0.00303 -0.00047 0.00259
F12 -0.00012 -0.00049 -0.00022
F13 0.00003 0.00012 0.00040
F14 0.00034 -0.00040 -0.00017
F15 -0.00047 -0.00033 0.00031
F16 0.00050 -0.00102 0.00051
F17 0.00006 0.00029 -0.00051
F18 0.00067 0.00012 -0.00044
F19 -0.00330 0.00286 0.00150
F20 -0.00020 -0.00077 0.00083
F21 0.00025 0.00008 -0.00051
F22 -0.00019 0.00056 0.00006
F23 0.00162 -0.00049 -0.00164
F24 0.00015 -0.00004 0.00010
F25 0.00053 -0.00095 -0.00047
F26 0.00003 0.00024 -0.00003
F27 -0.00027 -0.00136 -0.00140
F28 -0.00013 0.00013 0.00032
F29 0.00018 -0.00047 0.00017
F30 -0.00012 -0.00058 -0.00010
F31 -0.00008 0.00042 0.00021
F32 0.00066 -0.00044 0.00066

Au7 moved by 0.00262 0.00472 0.01400; energy -312470.189608
K1 -0.00025 0.00035 0.00027
K2 0.00008 -0.00053 0.00022
K3 0.00032 -0.00010 0.00010
K4 -0.00006 0.00016 -0.00046
K5 0.00009 0.00031 0.00011
K6 0.00006 -0.00030 0.00031
Rb1 -0.00034 0.00018 0.00002
Rb2 0.00033 -0.00001 0.00018
Rb3 0.00019 0.00034 0.00000
Rb4 0.00016 -0.00014 0.00043
Rb5 -0.00030 -0.00037 -0.00014
Rb6 0.00004 0.00013 0.00025
Tl1 0.00007 0.00024 -0.00018
Tl2 -0.00026 0.00011 -0.00067
Tl3 -0.00030 -0.00038 0.00040
Tl4 -0.00099 0.00045 -0.00055
Tl5 0.00142 -0.01210 0.01503
Tl6 -0.00110 0.00114 -0.00028
Hg1 0.00530 0.01999 -0.01258
Hg2 -0.02053 0.03716 0.05682
Hg3 -0.00056 0.00134 0.00015
Hg4 0.00054 -0.00276 -0.00207
Hg5 0.00041 -0.00078 0.00009
Hg6 0.00005 0.00167 0.00006
Hg7 -0.02004 -0.01046 0.04793
Au1 0.00035 -0.00040 0.00387
Au2 0.00011 0.00118 0.00077
Au3 0.00227 0.00566 0.00307
Au4 -0.01129 0.00683 -0.00191
Au5 0.00065 0.00074 0.00063
Au6 0.01539 0.01500 -0.00934
Au7 0.01667 -0.05316 -0.10212
F1 0.00001 -0.00018 0.00012
F2 -0.00007 0.00026 -0.00009
F3 -0.00011 0.00012 -0.00009
F4 0.00018 0.00016 -0.00019
F5 0.00092 0.00100 0.00182
F6 0.00059 0.00109 -0.00385
F7 0.00021 0.00018 -0.00021
F8 -0.00048 -0.00061 -0.00047
F9 0.00028 -0.00011 0.00006
F10 -0.00105 0.00112 0.00058
F11 -0.00064 -0.00154 -0.00145
F12 -0.00015 -0.00034 -0.00019
F13 0.00126 -0.00066 -0.00031
F14 0.00008 -0.00040 0.00006
F15 -0.00041 -0.00015 0.00012
F16 0.00008 0.00122 0.00084
F17 -0.00042 -0.00026 0.00023
F18 0.00274 -0.00193 -0.00402
F19 0.00525 -0.00455 -0.00343
F20 0.00212 -0.00033 0.00179
F21 0.00026 0.00015 -0.00050
F22 -0.00022 0.00058 -0.00015
F23 -0.00248 -0.00342 0.00310
F24 0.00008 -0.00007 0.00033
F25 0.00087 -0.00047 0.00082
F26 0.00006 0.00025 -0.00081
F27 0.00104 -0.00130 0.00177
F28 -0.00016 -0.00015 0.00028
F29 0.00019 -0.00042 0.00028
F30 0.00004 -0.00016 0.00036
F31 -0.00008 0.00020 -0.00016
F32 0.00150 -0.00067 0.00292

Au7 moved by -0.00262 -0.00472 -0.01400; energy -312470.189645
K1 0.00012 -0.00032 0.00006
K2 0.00007 0.00032 -0.00014
K3 0.00006 0.00015 0.00026
K4 0.00024 -0.00011 -0.00009
K5 0.00016 -0.00017 0.00031
K6 -0.00034 -0.00009 -0.00041
Rb1 -0.00036 0.00012 -0.00004
Rb2 0.00025 0.00006 -0.00040
Rb3 0.00009 0.00008 -0.00013
Rb4 0.00028 -0.00040 -0.00022
Rb5 0.00025 0.00042 -0.00050
Rb6 0.00022 -0.00005 -0.00032
Tl1 0.00020 0.00025 -0.00018
Tl2 -0.00037 0.00019 -0.00122
Tl3 -0.00031 0.00083 -0.00037
Tl4 0.00064 0.00015 0.00052
Tl5 -0.00092 0.01134 -0.01582
Tl6 0.00001 -0.00065 0.00013
Hg1 -0.00554 -0.01911 0.01215
Hg2 0.02243 -0.04036 -0.05970
Hg3 0.00023 -0.00214 -0.00060
Hg4 -0.00040 0.00292 0.00217
Hg5 -0.00047 -0.00032 0.00073
Hg6 0.00025 -0.00139 0.00050
Hg7 0.01864 0.01010 -0.04565
Au1 -0.00053 0.00033 -0.00374
Au2 -0.00026 -0.00031 -0.00019
Au3 -0.00226 -0.00523 -0.00236
Au4 0.01190 -0.00731 0.00179
Au5 -0.00034 -0.00051 0.00009
Au6 -0.01494 -0.01480 0.00891
Au7 -0.01767 0.05570 0.10335
F1 0.00022 0.00069 -0.00003
F2 -0.00021 0.00045 -0.00010
F3 0.00009 -0.00014 0.00041
F4 -0.00004 -0.00005 -0.00003
F5 -0.00120 -0.00089 -0.00138
F6 -0.00049 -0.00102 0.00341
F7 0.00013 0.00036 0.00018
F8 0.00052 0.00047 0.00070
F9 -0.00017 -0.00016 0.00020
F10 0.00065 -0.00050 -0.00053
F11 0.00042 0.00084 0.00107
F12 -0.00006 -0.00047 -0.00007
F13 -0.00085 0.00032 0.00097
F14 0.00056 -0.00035 -0.00019
F15 -0.00034 -0.00021 0.00021
F16 -0.00066 -0.00148 -0.00228
F17 0.00010 0.00045 -0.00073
F18 -0.00273 0.00208 0.00461
F19 -0.00492 0.00427 0.00314
F20 -0.00208 0.00009 -0.00191
F21 0.00025 0.00007 -0.00040
F22 -0.00019 0.00029 0.00036
F23 0.00243 0.00384 -0.00307
F24 -0.00006 0.00010 0.00053
F25 -0.00077 0.00032 -0.00087
F26 -0.00005 -0.00010 0.00002
F27 -0.00080 0.00035 -0.00186
F28 -0.00003 0.00008 0.00061
F29 0.00015 -0.00032 0.00031
F30 -0.00010 -0.00022 0.00012
F31 -0.00006 0.00023 0.00032
F32 -0.00103 0.00100 -0.00262

F1 moved by 0.01500 0.00001 0.00000; energy -312470.189831
K1 -0.00010 -0.00005 0.00030
K2 0.00004 -0.00013 0.00010
K3 0.00031 -0.00013 0.00001
K4 0.00007 0.00003 -0.00019
K5 0.00012 -0.00001 0.00042
K6 0.00308 -0.00438 0.00141
Rb1 0.00140 0.00011 0.00046
Rb2 0.00012 -0.00006 0.00010
Rb3 0.00013 0.00021 0.00011
Rb4 0.00217 0.00195 -0.00118
Rb5 -0.00056 -0.00039 -0.00058
Rb6 0.00035 0.00009 0.00018
Tl1 -0.00116 0.00087 -0.00005
Tl2 0.00009 0.00002 -0.00085
Tl3 -0.00148 0.00088 -0.00046
Tl4 -0.00036 -0.00010 -0.00061
Tl5 0.00049 -0.00083 -0.00005
Tl6 0.01225 0.00300 -0.00835
Hg1 -0.00013 0.00053 -0.00035
Hg2 0.00051 0.00018 0.00056
Hg3 0.02241 -0.00425 0.02689
Hg4 -0.00003 0.00013 0.00025
Hg5 0.00015 0.00020 0.00123
Hg6 0.00050 0.00008 -0.00048
Hg7 0.00155 -0.00045 -0.00262
Au1 -0.00101 0.00010 -0.00051
Au2 0.00049 0.00155 -0.00037
Au3 -0.00020 -0.00040 -0.00094
Au4 0.00121 -0.00089 -0.00136
Au5 -0.00465 0.00115 0.00450
Au6 0.00004 0.00033 0.00010
Au7 -0.00072 -0.00027 0.00007
F1 -0.07810 -0.00427 -0.03469
F2 -0.00011 0.00009 -0.00005
F3 0.00028 -0.00009 -0.00045
F4 -0.00014 0.00010 0.00008
F5 -0.00034 0.00022 0.00037
F6 0.00007 0.00015 -0.00052
F7 0.02217 0.00370 0.01102
F8 -0.00007 0.00020 0.00012
F9 0.00013 0.00002 0.00074
F10 -0.00015 0.00021 -0.00022
F11 -0.00044 -0.00054 0.00022
F12 -0.00022 -0.00034 -0.00005
F13 0.00099 0.00090 0.00073
F14 0.01721 -0.00738 0.00257
F15 0.00066 -0.00048 -0.00025
F16 -0.00035 -0.00021 -0.00101
F17 -0.00013 0.00019 -0.00043
F18 -0.00033 0.00939 0.00509
F19 0.00027 -0.00038 -0.00037
F20 -0.00011 -0.00004 -0.00006
F21 0.00042 -0.00060 -0.00029
F22 -0.00082 0.00120 -0.00010
F23 0.00014 0.00035 -0.00028
F24 0.00001 0.00010 0.00025
F25 0.00014 -0.00013 0.00008
F26 0.00001 0.00002 -0.00049
F27 -0.00001 -0.00065 0.00001
F28 -0.00017 -0.00009 0.00027
F29 0.00023 -0.00040 0.00009
F30 0.00086 -0.00014 -0.00075
F31 0.00072 -0.00018 0.00039
F32 0.00014 0.00007 0.00026

F1 moved by -0.01500 -0.00001 0.00000; energy -312470.189903
K1 -0.00003 0.00007 0.00005
K2 0.00011 -0.00008 0.00000
K3 0.00006 0.00017 0.00034
K4 0.00011 0.00002 -0.00035
K5 0.00014 0.00015 0.00000
K6 -0.00334 0.00381 -0.00147
Rb1 -0.00207 0.00018 -0.00048
Rb2 0.00046 0.00011 -0.00032
Rb3 0.00015 0.00020 -0.00024
Rb4 -0.00211 -0.00266 0.00161
Rb5 0.00051 0.00044 -0.00007
Rb6 -0.00009 -0.00002 -0.00024
Tl1 0.00142 -0.00041 -0.00033
Tl2 -0.00072 0.00029 -0.00105
Tl3 0.00088 -0.00043 0.00046
Tl4 0.00000 0.00070 0.00057
Tl5 -0.00006 -0.00040 -0.00041
Tl6 -0.01138 -0.00187 0.00720
Hg1 -0.00023 0.00030 -0.00026
Hg2 0.00013 -0.00039 -0.00005
Hg3 -0.02365 0.00347 -0.02937
Hg4 0.00016 0.00004 -0.00015
Hg5 -0.00021 -0.00132 -0.00037
Hg6 -0.00020 0.00017 0.00106
Hg7 -0.00166 0.00061 0.00237
Au1 0.00065 -0.00016 0.00042
Au2 -0.00064 -0.00069 0.00095
Au3 0.00017 0.00050 0.00141
Au4 -0.00042 0.00038 0.00134
Au5 0.00489 -0.00092 -0.00376
Au6 0.00017 -0.00019 -0.00024
Au7 0.00005 0.00024 -0.00003
F1 0.07738 0.00411 0.03688
F2 -0.00016 0.00062 -0.00015
F3 -0.00029 0.00007 0.00077
F4 0.00026 0.00002 -0.00031
F5 0.00007 -0.00013 0.00006
F6 0.00003 -0.00009 0.00006
F7 -0.02112 -0.00304 -0.01038
F8 0.00014 -0.00026 0.00013
F9 -0.00003 -0.00028 -0.00046
F10 -0.00024 0.00041 0.00026
F11 0.00022 -0.00011 -0.00054
F12 0.00002 -0.00048 -0.00020
F13 -0.00059 -0.00125 -0.00009
F14 -0.01697 0.00689 -0.00270
F15 -0.00139 0.00013 0.00060
F16 -0.00020 -0.00004 -0.00033
F17 -0.00020 0.00001 -0.00007
F18 0.00042 -0.00932 -0.00443
F19 0.00007 0.00007 0.00006
F20 0.00021 -0.00019 -0.00002
F21 0.00009 0.00083 -0.00061
F22 0.00043 -0.00033 0.00031
F23 -0.00025 0.00006 0.00034
F24 0.00001 -0.00008 0.00062
F25 -0.00004 -0.00003 -0.00013
F26 0.00000 0.00013 -0.00031
F27 0.00027 -0.00035 -0.00008
F28 -0.00002 0.00002 0.00061
F29 0.00010 -0.00036 0.00050
F30 -0.00094 -0.00020 0.00124
F31 -0.00088 0.00060 -0.00022
F32 0.00030 0.00030 0.00000

F1 moved by 0.00119 0.01495 0.00000; energy -312470.190143
K1 -0.00010 -0.00026 0.00022
K2 0.00002 0.00002 0.00002
K3 0.00017 -0.00114 0.00023
K4 0.00007 0.00005 -0.00013
K5 0.00022 -0.00002 0.00002
K6 -0.00291 0.00855 -0.00208
Rb1 -0.00037 0.00744 0.00533
Rb2 0.00038 -0.00068 0.00042
Rb3 0.00015 0.00015 0.00023
Rb4 0.00089 0.00324 -0.00049
Rb5 -0.00038 -0.00138 -0.00079
Rb6 0.00014 0.00016 0.00075
Tl1 -0.00010 -0.00117 -0.00066
Tl2 -0.00069 -0.00378 -0.00018
Tl3 -0.00065 0.00243 0.00098
Tl4 -0.00041 -0.00014 0.00009
Tl5 0.00019 -0.00084 -0.00002
Tl6 0.00558 0.00990 -0.00424
Hg1 -0.00009 0.00040 -0.00042
Hg2 0.00040 0.00013 0.00043
Hg3 -0.00143 0.00394 -0.00239
Hg4 -0.00007 0.00019 0.00008
Hg5 0.00005 -0.00075 0.00075
Hg6 0.00010 -0.00014 0.00042
Hg7 0.00142 -0.00050 -0.00493
Au1 -0.00021 0.00023 -0.00200
Au2 0.00011 0.00109 -0.00069
Au3 0.00028 -0.00037 0.00060
Au4 0.00023 -0.00003 0.00067
Au5 -0.00165 -0.00006 0.00124
Au6 0.00027 0.00007 -0.00026
Au7 -0.00054 -0.00014 -0.00037
F1 -0.01044 -0.03855 -0.00482
F2 -0.00014 0.00046 -0.00027
F3 0.00006 -0.00015 -0.00053
F4 0.00073 -0.00106 0.00038
F5 -0.00015 -0.00001 0.00014
F6 0.00005 0.00026 -0.00049
F7 0.00527 -0.00429 0.00307
F8 -0.00002 0.00015 0.00002
F9 0.00021 0.00053 -0.00004
F10 -0.00023 0.00035 -0.00017
F11 -0.00015 -0.00026 0.00046
F12 0.00015 0.00095 0.00011
F13 -0.00068 -0.00128 0.00324
F14 -0.00407 -0.00053 -0.00080
F15 -0.00067 -0.00133 0.00017
F16 -0.00030 -0.00031 -0.00080
F17 -0.00005 0.00021 -0.00046
F18 0.00547 0.01162 0.01097
F19 0.00027 -0.00043 -0.00039
F20 0.00001 -0.00007 -0.00011
F21 0.00024 0.00257 -0.00091
F22 0.00005 0.00256 -0.00082
F23 -0.00002 0.00025 0.00000
F24 0.00007 0.00108 0.00048
F25 0.00009 -0.00035 0.00007
F26 0.00003 -0.00008 -0.00074
F27 0.00010 -0.00038 -0.00005
F28 -0.00006 0.00043 0.00008
F29 0.00045 0.00087 0.00045
F30 0.00329 0.00054 -0.00119
F31 -0.00059 -0.00092 -0.00182
F32 -0.00004 0.00061 0.00191

F1 moved by -0.00119 -0.01495 0.00000; energy -312470.190161
K1 -0.00003 0.00029 0.00010
K2 0.00012 -0.00024 0.00006
K3 0.00020 0.00118 0.00014
K4 0.00010 0.00000 -0.00043
K5 0.00004 0.00016 0.00038
K6 0.00301 -0.00974 0.00223
Rb1 -0.00032 -0.00684 -0.00498
Rb2 0.00020 0.00073 -0.00065
Rb3 0.00014 0.00027 -0.00038
Rb4 -0.00053 -0.00382 0.00076
Rb5 0.00034 0.00144 0.00015
Rb6 0.00012 -0.00008 -0.00083
Tl1 0.00036 0.00168 0.00032
Tl2 0.00006 0.00409 -0.00174
Tl3 0.00003 -0.00200 -0.00098
Tl4 0.00004 0.00076 -0.00011
Tl5 0.00024 -0.00039 -0.00047
Tl6 -0.00654 -0.00942 0.00406
Hg1 -0.00026 0.00043 -0.00018
Hg2 0.00023 -0.00035 0.00006
Hg3 0.00146 -0.00485 0.00239
Hg4 0.00022 -0.00003 0.00001
Hg5 -0.00011 -0.00035 0.00010
Hg6 0.00021 0.00041 0.00014
Hg7 -0.00156 0.00065 0.00478
Au1 -0.00013 -0.00031 0.00195
Au2 -0.00028 -0.00022 0.00128
Au3 -0.00032 0.00047 -0.00003
Au4 0.00058 -0.00049 -0.00071
Au5 0.00192 0.00030 -0.00054
Au6 -0.00007 0.00007 0.00011
Au7 -0.00012 0.00011 0.00041
F1 0.01019 0.04002 0.00412
F2 -0.00013 0.00023 0.00009
F3 -0.00007 0.00013 0.00085
F4 -0.00058 0.00117 -0.00058
F5 -0.00012 0.00011 0.00030
F6 0.00004 -0.00021 0.00006
F7 -0.00499 0.00477 -0.00313
F8 0.00009 -0.00022 0.00023
F9 -0.00010 -0.00081 0.00028
F10 -0.00017 0.00027 0.00022
F11 -0.00007 -0.00040 -0.00080
F12 -0.00035 -0.00175 -0.00037
F13 0.00107 0.00097 -0.00262
F14 0.00469 -0.00030 0.00061
F15 -0.00009 0.00097 0.00017
F16 -0.00023 0.00006 -0.00053
F17 -0.00029 -0.00001 -0.00004
F18 -0.00569 -0.01180 -0.01066
F19 0.00007 0.00012 0.00009
F20 0.00011 -0.00015 0.00005
F21 0.00027 -0.00239 0.00001
F22 -0.00047 -0.00169 0.00104
F23 -0.00010 0.00016 0.00008
F24 -0.00006 -0.00105 0.00040
F25 0.00002 0.00018 -0.00012
F26 -0.00001 0.00023 -0.00004
F27 0.00017 -0.00063 -0.00003
F28 -0.00012 -0.00050 0.00082
F29 -0.00010 -0.00161 0.00014
F30 -0.00325 -0.00085 0.00165
F31 0.00046 0.00137 0.00201
F32 0.00047 -0.00023 -0.00170

F1 moved by 0.00262 0.00472 0.01400; energy -312470.189744
K1 -0.00006 -0.00016 -0.00138
K2 0.00017 -0.00048 -0.00172
K3 -0.00001 -0.00054 0.00181
K4 0.00014 0.00015 -0.00130
K5 0.00024 -0.00052 -0.00128
K6 -0.00080 0.00371 0.00257
Rb1 -0.00072 0.00445 0.00575
Rb2 0.00022 0.00058 -0.00077
Rb3 0.00003 0.00065 -0.00143
Rb4 0.00154 0.00129 0.00188
Rb5 -0.00013 -0.00039 0.00125
Rb6 0.00027 0.00078 -0.00183
Tl1 -0.00014 -0.00048 0.00185
Tl2 -0.00062 -0.00133 -0.00057
Tl3 -0.00113 0.00078 -0.00554
Tl4 -0.00088 0.00072 0.00143
Tl5 0.00039 -0.00077 -0.00285
Tl6 -0.01679 -0.00277 0.02075
Hg1 -0.00019 0.00062 -0.00058
Hg2 0.00022 -0.00051 -0.00219
Hg3 0.04339 -0.00369 0.06214
Hg4 0.00053 -0.00039 -0.00054
Hg5 0.00017 0.00054 -0.00054
Hg6 0.00019 0.00067 -0.00106
Hg7 0.00110 -0.00158 -0.00046
Au1 -0.00064 -0.00023 0.00179
Au2 -0.00045 0.00109 0.00059
Au3 -0.00270 0.00015 0.00631
Au4 0.00098 -0.00035 -0.00073
Au5 -0.00383 0.00288 -0.00168
Au6 -0.00054 0.00027 0.00030
Au7 -0.00010 -0.00007 -0.00009
F1 -0.04688 -0.01472 -0.08610
F2 0.00010 -0.00068 0.00184
F3 0.00013 -0.00063 0.00149
F4 0.00142 -0.00058 0.00248
F5 -0.00043 0.00048 0.00144
F6 -0.00015 -0.00048 0.00164
F7 0.01931 0.00311 0.00056
F8 0.00022 -0.00048 0.00092
F9 0.00058 -0.00017 -0.00291
F10 -0.00030 0.00000 0.00076
F11 -0.00051 -0.00013 -0.00049
F12 -0.00035 0.00048 -0.00135
F13 0.00056 0.00024 -0.00362
F14 0.00083 -0.00426 -0.00842
F15 -0.00170 -0.00016 0.00207
F16 0.00047 0.00072 0.00211
F17 -0.00047 -0.00011 0.00037
F18 0.00296 0.01142 0.00105
F19 -0.00030 0.00040 0.00128
F20 0.00072 0.00039 0.00151
F21 0.00072 -0.00011 -0.00112
F22 -0.00025 -0.00073 -0.00024
F23 -0.00054 0.00051 0.00160
F24 -0.00040 0.00113 0.00118
F25 0.00036 -0.00023 0.00052
F26 -0.00014 -0.00040 0.00152
F27 0.00031 -0.00119 -0.00053
F28 -0.00003 -0.00002 0.00133
F29 0.00140 0.00137 0.00066
F30 0.00245 -0.00044 -0.00340
F31 0.00024 -0.00058 0.00151
F32 -0.00021 0.00089 -0.00156

F1 moved by -0.00262 -0.00472 -0.01400; energy -312470.189738
K1 -0.00006 0.00018 0.00170
K2 -0.00003 0.00027 0.00180
K3 0.00038 0.00059 -0.00145
K4 0.00003 -0.00009 0.00074
K5 0.00002 0.00067 0.00168
K6 0.00050 -0.00406 -0.00266
Rb1 0.00002 -0.00358 -0.00525
Rb2 0.00036 -0.00054 0.00055
Rb3 0.00025 -0.00023 0.00129
Rb4 -0.00110 -0.00182 -0.00165
Rb5 0.00008 0.00043 -0.00189
Rb6 0.00000 -0.00069 0.00175
Tl1 0.00042 0.00097 -0.00218
Tl2 -0.00002 0.00158 -0.00132
Tl3 0.00049 -0.00031 0.00555
Tl4 0.00052 -0.00009 -0.00146
Tl5 0.00004 -0.00047 0.00238
Tl6 0.01588 0.00337 -0.02073
Hg1 -0.00017 0.00021 -0.00002
Hg2 0.00041 0.00029 0.00268
Hg3 -0.04703 0.00335 -0.06641
Hg4 -0.00040 0.00056 0.00064
Hg5 -0.00023 -0.00165 0.00138
Hg6 0.00012 -0.00040 0.00165
Hg7 -0.00123 0.00174 0.00024
Au1 0.00032 0.00016 -0.00188
Au2 0.00028 -0.00022 -0.00005
Au3 0.00276 -0.00004 -0.00592
Au4 -0.00019 -0.00018 0.00067
Au5 0.00424 -0.00273 0.00241
Au6 0.00075 -0.00014 -0.00046
Au7 -0.00056 0.00006 0.00013
F1 0.04975 0.01435 0.08929
F2 -0.00037 0.00139 -0.00204
F3 -0.00014 0.00061 -0.00117
F4 -0.00125 0.00067 -0.00267
F5 0.00016 -0.00038 -0.00100
F6 0.00024 0.00054 -0.00208
F7 -0.01857 -0.00258 -0.00054
F8 -0.00015 0.00040 -0.00067
F9 -0.00048 -0.00010 0.00317
F10 -0.00010 0.00063 -0.00070
F11 0.00030 -0.00052 0.00016
F12 0.00014 -0.00128 0.00108
F13 -0.00018 -0.00060 0.00429
F14 -0.00015 0.00353 0.00836
F15 0.00093 -0.00021 -0.00173
F16 -0.00100 -0.00097 -0.00343
F17 0.00014 0.00030 -0.00087
F18 -0.00302 -0.01156 -0.00042
F19 0.00064 -0.00071 -0.00158
F20 -0.00061 -0.00062 -0.00158
F21 -0.00021 0.00035 0.00020
F22 -0.00016 0.00162 0.00045
F23 0.00042 -0.00011 -0.00152
F24 0.00041 -0.00108 -0.00030
F25 -0.00026 0.00006 -0.00057
F26 0.00016 0.00054 -0.00230
F27 -0.00004 0.00019 0.00045
F28 -0.00015 -0.00004 -0.00044
F29 -0.00103 -0.00208 -0.00007
F30 -0.00252 0.00008 0.00387
F31 -0.00038 0.00100 -0.00136
F32 0.00064 -0.00052 0.00182

F2 moved by 0.01500 0.00001 0.00000; energy -312470.190226
K1 0.00243 0.00059 0.00082
K2 0.00019 -0.00011 0.00031
K3 0.00021 0.00003 0.00010
K4 0.00220 0.00100 0.00066
K5 -0.00007 -0.00005 0.00019
K6 -0.00015 -0.00015 -0.00027
Rb1 -0.00032 0.00011 -0.00022
Rb2 -0.00057 -0.00009 -0.00053
Rb3 0.00599 -0.00293 0.00000
Rb4 0.00023 -0.00020 -0.00021
Rb5 -0.00005 0.00007 -0.00047
Rb6 0.00220 0.00019 -0.00023
Tl1 0.00011 0.00015 -0.00040
Tl2 0.00006 0.00030 -0.00140
Tl3 -0.00095 0.00112 -0.00033
Tl4 0.00010 0.00042 0.00036
Tl5 -0.00330 -0.00018 0.00229
Tl6 -0.00052 0.00011 -0.00052
Hg1 -0.00027 0.00057 -0.00012
Hg2 -0.00003 0.00048 0.00094
Hg3 -0.00012 -0.00046 -0.00031
Hg4 0.00005 0.00011 0.00014
Hg5 0.00630 -0.00816 0.00872
Hg6 -0.00146 -0.00107 0.00059
Hg7 -0.00015 0.00025 -0.00013
Au1 -0.00025 -0.00019 -0.00007
Au2 -0.00010 0.00041 0.00065
Au3 -0.00024 0.00010 0.00020
Au4 -0.00017 0.00033 -0.00033
Au5 0.00010 0.00012 0.00027
Au6 0.00096 0.00074 -0.00024
Au7 -0.00033 0.00008 0.00006
F1 0.00014 0.00025 0.00030
F2 -0.03007 0.01082 -0.01054
F3 0.00035 -0.00099 0.00119
F4 0.00003 -0.00004 -0.00006
F5 -0.00001 0.00030 0.00015
F6 0.00394 0.00282 -0.00069
F7 0.00021 0.00024 0.00033
F8 0.00079 -0.00003 -0.00072
F9 0.00004 -0.00011 0.00031
F10 0.01084 -0.00215 0.00472
F11 -0.00003 -0.00042 -0.00021
F12 -0.00004 -0.00037 0.00009
F13 0.00023 -0.00019 0.00053
F14 0.00036 -0.00027 0.00013
F15 -0.00046 -0.00036 0.00036
F16 -0.00023 -0.00030 -0.00092
F17 0.00031 -0.00048 -0.00599
F18 -0.00002 -0.00002 0.00050
F19 -0.00021 -0.00142 -0.00068
F20 0.00044 -0.00094 -0.00032
F21 0.00031 0.00013 -0.00035
F22 -0.00034 0.00052 0.00030
F23 0.00022 0.00037 -0.00045
F24 -0.00011 0.00008 0.00095
F25 -0.00013 -0.00015 -0.00001
F26 0.00188 -0.00003 -0.00036
F27 0.00011 -0.00046 -0.00016
F28 -0.00093 -0.00035 -0.00042
F29 0.00012 -0.00043 0.00048
F30 -0.00002 -0.00003 0.00040
F31 0.00003 0.00028 0.00038
F32 0.00018 0.00011 0.00020

F2 moved by -0.01500 -0.00001 0.00000; energy -312470.190224
K1 -0.00255 -0.00050 -0.00044
K2 -0.00004 -0.00010 -0.00022
K3 0.00017 0.00002 0.00026
K4 -0.00202 -0.00092 -0.00121
K5 0.00033 0.00021 0.00023
K6 -0.00013 -0.00024 0.00017
Rb1 -0.00038 0.00018 0.00020
Rb2 0.00115 0.00014 0.00034
Rb3 -0.00641 0.00368 -0.00013
Rb4 0.00022 -0.00034 0.00043
Rb5 0.00000 -0.00002 -0.00018
Rb6 -0.00194 -0.00012 0.00018
Tl1 0.00016 0.00034 0.00005
Tl2 -0.00069 0.00001 -0.00050
Tl3 0.00033 -0.00070 0.00039
Tl4 -0.00047 0.00020 -0.00041
Tl5 0.00373 -0.00097 -0.00281
Tl6 -0.00056 0.00036 0.00037
Hg1 -0.00009 0.00025 -0.00051
Hg2 0.00067 -0.00071 -0.00045
Hg3 -0.00020 -0.00036 -0.00015
Hg4 0.00009 0.00005 -0.00006
Hg5 -0.00654 0.00720 -0.00813
Hg6 0.00177 0.00135 -0.00006
Hg7 0.00005 -0.00010 -0.00009
Au1 -0.00010 0.00012 -0.00001
Au2 -0.00006 0.00046 -0.00006
Au3 0.00022 0.00001 0.00032
Au4 0.00096 -0.00091 0.00037
Au5 0.00020 0.00010 0.00046
Au6 -0.00072 -0.00059 0.00008
Au7 -0.00033 -0.00009 -0.00003
F1 0.00010 0.00027 -0.00021
F2 0.03048 -0.01064 0.01032
F3 -0.00037 0.00098 -0.00089
F4 0.00011 0.00016 -0.00017
F5 -0.00027 -0.00020 0.00029
F6 -0.00389 -0.00283 0.00024
F7 0.00013 0.00031 -0.00037
F8 -0.00072 -0.00003 0.00100
F9 0.00006 -0.00016 -0.00005
F10 -0.01104 0.00267 -0.00448
F11 -0.00019 -0.00023 -0.00012
F12 -0.00016 -0.00045 -0.00035
F13 0.00016 -0.00014 0.00012
F14 0.00029 -0.00048 -0.00026
F15 -0.00029 0.00001 -0.00004
F16 -0.00030 0.00006 -0.00041
F17 -0.00060 0.00068 0.00553
F18 0.00002 0.00018 0.00010
F19 0.00056 0.00112 0.00038
F20 -0.00034 0.00070 0.00025
F21 0.00021 0.00009 -0.00056
F22 -0.00007 0.00035 -0.00009
F23 -0.00033 0.00004 0.00053
F24 0.00013 -0.00006 -0.00008
F25 0.00024 -0.00001 -0.00004
F26 -0.00189 0.00022 -0.00047
F27 0.00017 -0.00054 0.00009
F28 0.00073 0.00029 0.00132
F29 0.00022 -0.00031 0.00010
F30 -0.00005 -0.00035 0.00007
F31 -0.00018 0.00015 -0.00022
F32 0.00025 0.00027 0.00005

F2 moved by 0.00119 0.01495 0.00000; energy -312470.190068
K1 0.00127 0.01341 0.00658
K2 0.00007 -0.00227 -0.00021
K3 0.00015 0.00005 0.00034
K4 0.00006 0.00185 -0.00132
K5 0.00002 -0.00068 -0.00003
K6 -0.00011 -0.00020 0.00112
Rb1 -0.00037 -0.00035 0.00068
Rb2 0.00012 0.00150 0.00053
Rb3 -0.00166 0.00289 -0.00078
Rb4 0.00029 -0.00055 0.00152
Rb5 0.00006 0.00001 0.00013
Rb6 0.00014 0.00132 0.00139
Tl1 0.00009 0.00036 0.00030
Tl2 0.00005 0.00193 -0.00053
Tl3 -0.00126 -0.00371 0.00305
Tl4 -0.00108 0.00094 -0.00207
Tl5 -0.00007 -0.00013 -0.00025
Tl6 -0.00070 0.00028 0.00149
Hg1 -0.00073 -0.00069 -0.00169
Hg2 0.00154 -0.00344 -0.00200
Hg3 -0.00015 -0.00033 0.00040
Hg4 0.00035 -0.00153 -0.00152
Hg5 -0.00728 0.02917 -0.03597
Hg6 0.00140 0.00242 -0.00219
Hg7 0.00004 -0.00055 0.00029
Au1 -0.00059 0.00053 -0.00020
Au2 0.00110 0.00149 0.00232
Au3 0.00039 0.00011 -0.00023
Au4 0.00040 -0.00320 0.00175
Au5 -0.00009 0.00051 0.00061
Au6 0.00249 0.00158 -0.00208
Au7 -0.00002 -0.00002 -0.00013
F1 -0.00014 0.00039 -0.00104
F2 0.00801 -0.04917 0.02316
F3 -0.00128 0.00066 -0.00127
F4 0.00010 0.00167 -0.00072
F5 0.00004 0.00260 0.00209
F6 0.00153 -0.00129 0.00057
F7 0.00006 0.00062 -0.00139
F8 0.00168 -0.00004 0.00299
F9 0.00024 -0.00033 -0.00042
F10 -0.00336 -0.00348 0.00169
F11 -0.00027 0.00024 0.00027
F12 -0.00022 -0.00056 -0.00040
F13 0.00025 -0.00025 -0.00053
F14 0.00036 -0.00059 -0.00084
F15 -0.00008 0.00082 -0.00062
F16 0.00019 0.00161 0.00042
F17 -0.00338 -0.00209 0.00675
F18 0.00004 0.00036 -0.00049
F19 -0.00243 0.00497 0.00133
F20 -0.00099 0.00089 -0.00036
F21 0.00040 -0.00014 -0.00096
F22 -0.00019 -0.00021 -0.00064
F23 0.00029 0.00171 -0.00004
F24 0.00029 -0.00045 0.00151
F25 0.00001 0.00016 0.00170
F26 0.00186 0.00322 -0.00267
F27 0.00055 -0.00083 0.00056
F28 -0.00050 -0.00262 -0.00008
F29 0.00019 -0.00053 0.00048
F30 0.00002 -0.00046 -0.00018
F31 0.00069 0.00001 -0.00183
F32 0.00012 0.00051 -0.00035

F2 moved by -0.00119 -0.01495 0.00000; energy -312470.190099
K1 -0.00151 -0.01427 -0.00686
K2 0.00007 0.00205 0.00030
K3 0.00022 0.00000 0.00002
K4 0.00027 -0.00134 0.00103
K5 0.00024 0.00083 0.00045
K6 -0.00017 -0.00019 -0.00122
Rb1 -0.00033 0.00064 -0.00070
Rb2 0.00046 -0.00144 -0.00076
Rb3 0.00186 -0.00244 0.00063
Rb4 0.00015 0.00002 -0.00130
Rb5 -0.00011 0.00004 -0.00078
Rb6 0.00014 -0.00110 -0.00161
Tl1 0.00018 0.00012 -0.00065
Tl2 -0.00069 -0.00164 -0.00137
Tl3 0.00062 0.00414 -0.00301
Tl4 0.00073 -0.00032 0.00203
Tl5 0.00051 -0.00114 -0.00024
Tl6 -0.00038 0.00019 -0.00164
Hg1 0.00036 0.00151 0.00107
Hg2 -0.00088 0.00320 0.00248
Hg3 -0.00017 -0.00048 -0.00086
Hg4 -0.00021 0.00168 0.00160
Hg5 0.00767 -0.03071 0.03841
Hg6 -0.00110 -0.00213 0.00278
Hg7 -0.00015 0.00071 -0.00050
Au1 0.00024 -0.00059 0.00012
Au2 -0.00128 -0.00065 -0.00178
Au3 -0.00041 0.00000 0.00075
Au4 0.00041 0.00266 -0.00171
Au5 0.00040 -0.00030 0.00012
Au6 -0.00232 -0.00147 0.00195
Au7 -0.00065 -0.00001 0.00017
F1 0.00039 0.00012 0.00113
F2 -0.00863 0.05057 -0.02442
F3 0.00125 -0.00069 0.00159
F4 0.00005 -0.00155 0.00050
F5 -0.00030 -0.00247 -0.00163
F6 -0.00144 0.00137 -0.00102
F7 0.00028 -0.00007 0.00135
F8 -0.00158 -0.00004 -0.00273
F9 -0.00014 0.00006 0.00069
F10 0.00289 0.00414 -0.00169
F11 0.00005 -0.00089 -0.00060
F12 0.00001 -0.00025 0.00014
F13 0.00014 -0.00009 0.00118
F14 0.00028 -0.00016 0.00071
F15 -0.00067 -0.00118 0.00095
F16 -0.00072 -0.00185 -0.00176
F17 0.00307 0.00224 -0.00731
F18 -0.00004 -0.00020 0.00109
F19 0.00274 -0.00524 -0.00163
F20 0.00112 -0.00112 0.00030
F21 0.00012 0.00036 0.00006
F22 -0.00022 0.00108 0.00085
F23 -0.00041 -0.00130 0.00012
F24 -0.00028 0.00048 -0.00065
F25 0.00009 -0.00032 -0.00173
F26 -0.00181 -0.00307 0.00186
F27 -0.00028 -0.00017 -0.00063
F28 0.00032 0.00257 0.00101
F29 0.00016 -0.00021 0.00010
F30 -0.00008 0.00007 0.00066
F31 -0.00083 0.00043 0.00199
F32 0.00032 -0.00013 0.00060

F2 moved by 0.00262 0.00472 0.01400; energy -312470.189954
K1 0.00043 0.00521 0.00641
K2 0.00011 -0.00073 0.00164
K3 0.00035 -0.00002 -0.00093
K4 0.00138 0.00464 0.00541
K5 0.00007 -0.00101 0.00031
K6 -0.00008 0.00045 -0.00187
Rb1 -0.00029 -0.00038 -0.00136
Rb2 0.00024 0.00007 -0.00179
Rb3 -0.00177 0.00194 0.00377
Rb4 0.00004 0.00035 -0.00161
Rb5 -0.00024 0.00038 -0.00164
Rb6 0.00072 0.00295 0.00094
Tl1 0.00007 -0.00070 -0.00217
Tl2 -0.00074 -0.00191 -0.00795
Tl3 0.00011 0.00303 0.00002
Tl4 0.00010 -0.00044 -0.00189
Tl5 -0.00053 -0.00094 0.00788
Tl6 -0.00059 -0.00049 -0.00305
Hg1 -0.00023 -0.00017 0.00007
Hg2 -0.00006 0.00003 0.00312
Hg3 -0.00031 -0.00085 -0.00168
Hg4 -0.00016 0.00033 0.00088
Hg5 0.00759 -0.02960 0.05338
Hg6 0.00154 -0.00007 -0.00015
Hg7 -0.00059 0.00099 -0.00079
Au1 0.00011 -0.00069 -0.00037
Au2 0.00010 0.00042 0.00042
Au3 -0.00050 0.00018 0.00031
Au4 0.00033 0.00331 -0.00444
Au5 0.00043 -0.00007 0.00009
Au6 -0.00044 -0.00134 0.00074
Au7 -0.00049 -0.00044 0.00018
F1 0.00008 0.00013 0.00173
F2 -0.01207 0.01041 -0.07455
F3 0.00159 -0.00183 0.00058
F4 -0.00048 -0.00067 0.00001
F5 0.00026 0.00055 -0.00067
F6 0.00399 0.00348 -0.00438
F7 0.00032 0.00004 0.00215
F8 0.00050 0.00026 -0.00068
F9 -0.00027 0.00012 0.00218
F10 0.00881 -0.00094 -0.00137
F11 0.00018 -0.00073 -0.00007
F12 0.00031 -0.00004 0.00146
F13 0.00020 -0.00036 0.00190
F14 0.00041 0.00063 0.00150
F15 -0.00051 -0.00057 0.00080
F16 -0.00088 -0.00051 -0.00248
F17 -0.00644 0.00275 0.00724
F18 -0.00013 -0.00056 0.00190
F19 0.00053 -0.00146 -0.00245
F20 -0.00275 0.00078 -0.00337
F21 -0.00073 0.00011 0.00147
F22 0.00034 -0.00038 0.00195
F23 0.00179 0.00146 -0.00281
F24 0.00096 0.00091 0.00260
F25 -0.00031 0.00012 -0.00005
F26 -0.00028 -0.00101 -0.00200
F27 -0.00025 0.00004 0.00028
F28 -0.00079 0.00179 0.00743
F29 -0.00076 0.00098 0.00166
F30 0.00013 0.00108 0.00161
F31 -0.00082 -0.00056 0.00148
F32 0.00033 -0.00039 0.00108

F2 moved by -0.00262 -0.00472 -0.01400; energy -312470.189933
K1 -0.00063 -0.00589 -0.00646
K2 0.00003 0.00053 -0.00155
K3 0.00002 0.00007 0.00129
K4 -0.00108 -0.00417 -0.00576
K5 0.00019 0.00116 0.00010
K6 -0.00021 -0.00084 0.00177
Rb1 -0.00041 0.00068 0.00134
Rb2 0.00034 -0.00003 0.00157
Rb3 0.00209 -0.00155 -0.00392
Rb4 0.00040 -0.00090 0.00183
Rb5 0.00019 -0.00032 0.00100
Rb6 -0.00046 -0.00282 -0.00112
Tl1 0.00019 0.00120 0.00183
Tl2 0.00012 0.00222 0.00611
Tl3 -0.00073 -0.00258 -0.00003
Tl4 -0.00046 0.00105 0.00184
Tl5 0.00096 -0.00031 -0.00838
Tl6 -0.00049 0.00097 0.00290
Hg1 -0.00012 0.00101 -0.00067
Hg2 0.00069 -0.00023 -0.00262
Hg3 -0.00001 0.00002 0.00122
Hg4 0.00029 -0.00016 -0.00078
Hg5 -0.00718 0.02643 -0.05019
Hg6 -0.00121 0.00035 0.00074
Hg7 0.00048 -0.00083 0.00059
Au1 -0.00045 0.00061 0.00029
Au2 -0.00025 0.00046 0.00019
Au3 0.00048 -0.00007 0.00021
Au4 0.00047 -0.00381 0.00437
Au5 -0.00012 0.00029 0.00065
Au6 0.00065 0.00145 -0.00090
Au7 -0.00017 0.00043 -0.00014
F1 0.00015 0.00039 -0.00164
F2 0.01126 -0.00745 0.07224
F3 -0.00162 0.00183 -0.00025
F4 0.00063 0.00078 -0.00022
F5 -0.00053 -0.00045 0.00111
F6 -0.00393 -0.00342 0.00396
F7 0.00002 0.00050 -0.00219
F8 -0.00043 -0.00032 0.00092
F9 0.00037 -0.00039 -0.00192
F10 -0.00910 0.00158 0.00137
F11 -0.00039 0.00007 -0.00026
F12 -0.00051 -0.00077 -0.00173
F13 0.00019 0.00002 -0.00125
F14 0.00023 -0.00139 -0.00164
F15 -0.00024 0.00021 -0.00046
F16 0.00034 0.00025 0.00115
F17 0.00593 -0.00247 -0.00756
F18 0.00013 0.00072 -0.00129
F19 -0.00019 0.00112 0.00214
F20 0.00287 -0.00101 0.00331
F21 0.00126 0.00011 -0.00238
F22 -0.00076 0.00126 -0.00175
F23 -0.00192 -0.00107 0.00290
F24 -0.00096 -0.00089 -0.00174
F25 0.00041 -0.00029 0.00000
F26 0.00030 0.00112 0.00124
F27 0.00052 -0.00104 -0.00036
F28 0.00063 -0.00187 -0.00663
F29 0.00112 -0.00174 -0.00108
F30 -0.00020 -0.00147 -0.00113
F31 0.00068 0.00101 -0.00131
F32 0.00010 0.00076 -0.00084

F3 moved by 0.01500 0.00001 0.00000; energy -312470.189564
K1 -0.00012 0.00107 -0.00012
K2 -0.00101 0.00021 0.00030
K3 0.00012 0.00007 0.00022
K4 -0.00090 -0.00036 -0.00055
K5 0.00031 0.00100 0.00033
K6 -0.00121 -0.00059 -0.00073
Rb1 -0.00041 0.00022 -0.00017
Rb2 0.00463 0.00442 0.00239
Rb3 0.00265 0.00026 -0.00219
Rb4 0.00258 -0.00151 0.00135
Rb5 0.00023 0.00007 -0.00020
Rb6 0.03273 -0.00421 0.00587
Tl1 0.00015 0.00048 -0.00045
Tl2 -0.00130 0.00264 0.00025
Tl3 0.05339 -0.05335 0.00224
Tl4 -0.00017 0.00027 -0.00007
Tl5 0.00032 -0.00015 -0.00029
Tl6 -0.00053 0.00032 -0.00093
Hg1 -0.00017 0.00040 -0.00016
Hg2 0.00229 -0.00127 0.00087
Hg3 -0.00021 -0.00052 -0.00022
Hg4 0.00002 0.00013 0.00019
Hg5 -0.00023 -0.00003 -0.00046
Hg6 0.00023 0.00009 0.00017
Hg7 -0.00011 0.00010 -0.00009
Au1 -0.00017 -0.00008 -0.00003
Au2 -0.00009 0.00040 0.00027
Au3 -0.00006 0.00005 0.00023
Au4 0.00039 -0.00019 -0.00005
Au5 0.00019 0.00011 0.00031
Au6 0.00007 0.00005 -0.00003
Au7 -0.00038 0.00000 -0.00008
F1 0.00040 0.00030 0.00012
F2 0.00022 -0.00096 0.00200
F3 -0.11852 0.05487 -0.01648
F4 -0.00005 0.00050 -0.00054
F5 -0.00001 -0.00007 -0.00013
F6 -0.00039 -0.00044 -0.00009
F7 0.00007 -0.00019 0.00149
F8 -0.00009 0.00013 0.00011
F9 0.00000 -0.00021 0.00032
F10 -0.00017 0.00014 0.00020
F11 -0.00012 -0.00032 -0.00018
F12 -0.00022 -0.00079 -0.00037
F13 -0.00007 -0.00018 0.00030
F14 0.00022 -0.00017 0.00002
F15 -0.00730 -0.00377 0.00341
F16 -0.00106 -0.00328 -0.00372
F17 -0.00024 0.00013 -0.00009
F18 0.00018 0.00012 0.00017
F19 -0.00012 0.00245 0.00289
F20 0.00012 -0.00054 -0.00017
F21 0.00099 0.00037 -0.00066
F22 0.00043 -0.00158 -0.00204
F23 -0.00018 0.00004 -0.00013
F24 -0.00070 -0.00055 0.00053
F25 0.00005 -0.00003 -0.00006
F26 0.01100 0.00232 -0.00985
F27 0.00012 -0.00047 -0.00005
F28 0.00096 -0.00199 -0.00080
F29 0.00053 -0.00101 0.00036
F30 0.00002 -0.00027 0.00040
F31 0.02052 0.00519 0.01463
F32 0.00021 0.00023 0.00022

F3 moved by -0.01500 -0.00001 0.00000; energy -312470.189561
K1 0.00000 -0.00103 0.00044
K2 0.00115 -0.00043 -0.00021
K3 0.00025 -0.00002 0.00013
K4 0.00108 0.00041 -0.00002
K5 -0.00005 -0.00085 0.00008
K6 0.00093 0.00020 0.00065
Rb1 -0.00028 0.00007 0.00015
Rb2 -0.00408 -0.00449 -0.00266
Rb3 -0.00236 0.00016 0.00204
Rb4 -0.00213 0.00097 -0.00117
Rb5 -0.00028 -0.00001 -0.00045
Rb6 -0.03004 0.00405 -0.00551
Tl1 0.00011 0.00001 0.00009
Tl2 0.00068 -0.00231 -0.00213
Tl3 -0.05629 0.05740 -0.00232
Tl4 -0.00019 0.00034 0.00003
Tl5 0.00010 -0.00109 -0.00017
Tl6 -0.00055 0.00015 0.00077
Hg1 -0.00019 0.00043 -0.00045
Hg2 -0.00164 0.00105 -0.00036
Hg3 -0.00010 -0.00029 -0.00026
Hg4 0.00012 0.00004 -0.00010
Hg5 0.00017 -0.00107 0.00130
Hg6 0.00009 0.00017 0.00041
Hg7 -0.00001 0.00007 -0.00012
Au1 -0.00017 0.00000 -0.00006
Au2 -0.00007 0.00046 0.00030
Au3 0.00003 0.00006 0.00030
Au4 0.00042 -0.00033 0.00003
Au5 0.00011 0.00010 0.00041
Au6 0.00014 0.00008 -0.00012
Au7 -0.00028 -0.00002 0.00012
F1 -0.00017 0.00022 -0.00003
F2 -0.00050 0.00164 -0.00217
F3 0.11875 -0.05817 0.01690
F4 0.00028 -0.00034 0.00032
F5 -0.00026 0.00017 0.00057
F6 0.00049 0.00051 -0.00038
F7 0.00028 0.00074 -0.00152
F8 0.00017 -0.00020 0.00013
F9 0.00010 -0.00006 -0.00004
F10 -0.00022 0.00048 -0.00015
F11 -0.00010 -0.00033 -0.00015
F12 0.00002 -0.00002 0.00011
F13 0.00047 -0.00016 0.00036
F14 0.00043 -0.00058 -0.00015
F15 0.00658 0.00339 -0.00308
F16 0.00052 0.00304 0.00236
F17 -0.00010 0.00007 -0.00042
F18 -0.00019 0.00004 0.00044
F19 0.00043 -0.00275 -0.00319
F20 0.00000 0.00030 0.00009
F21 -0.00047 -0.00016 -0.00025
F22 -0.00087 0.00245 0.00224
F23 0.00006 0.00037 0.00020
F24 0.00070 0.00058 0.00035
F25 0.00006 -0.00013 0.00001
F26 -0.01102 -0.00211 0.00928
F27 0.00015 -0.00053 -0.00002
F28 -0.00113 0.00187 0.00166
F29 -0.00018 0.00026 0.00022
F30 -0.00008 -0.00012 0.00009
F31 -0.02111 -0.00480 -0.01499
F32 0.00022 0.00014 0.00002

F3 moved by 0.00119 0.01495 0.00000; energy -312470.189845
K1 0.00043 -0.00184 0.00110
K2 0.00082 -0.00104 -0.00077
K3 0.00029 -0.00017 -0.00021
K4 0.00051 0.00088 -0.00060
K5 0.00008 -0.00389 0.00025
K6 0.00017 0.00097 -0.00011
Rb1 -0.00117 -0.00115 0.00096
Rb2 0.00233 0.00847 0.00214
Rb3 -0.00031 0.00281 0.00017
Rb4 -0.00022 0.00361 0.00019
Rb5 -0.00019 0.00018 -0.00122
Rb6 0.00311 0.00171 0.00090
Tl1 0.00017 -0.00132 -0.00005
Tl2 0.00057 -0.00384 -0.00322
Tl3 -0.05405 0.07300 -0.00357
Tl4 -0.00015 0.00042 -0.00012
Tl5 -0.00018 -0.00300 0.00144
Tl6 -0.00045 -0.00002 0.00127
Hg1 0.00002 0.00102 -0.00061
Hg2 -0.00107 -0.00059 -0.00303
Hg3 -0.00011 -0.00022 0.00020
Hg4 0.00015 -0.00010 -0.00041
Hg5 0.00000 -0.00133 0.00160
Hg6 -0.00005 0.00001 0.00102
Hg7 -0.00015 0.00028 -0.00032
Au1 -0.00015 0.00012 -0.00012
Au2 -0.00006 0.00045 0.00030
Au3 0.00008 -0.00001 0.00031
Au4 0.00040 -0.00032 0.00005
Au5 0.00008 0.00009 0.00048
Au6 0.00018 0.00014 -0.00009
Au7 -0.00031 -0.00030 0.00024
F1 0.00006 0.00012 -0.00054
F2 -0.00109 0.00101 -0.00196
F3 0.04904 -0.08526 -0.00057
F4 0.00327 -0.00163 0.00023
F5 -0.00023 0.00020 0.00096
F6 0.00051 0.00310 -0.00339
F7 -0.00029 0.00031 -0.00203
F8 0.00045 -0.00058 -0.00050
F9 0.00012 0.00012 0.00003
F10 0.00021 0.00096 -0.00083
F11 -0.00016 -0.00036 0.00010
F12 0.00026 0.00045 0.00068
F13 0.00012 -0.00050 0.00010
F14 0.00025 -0.00002 -0.00045
F15 0.00514 0.01296 -0.00803
F16 -0.00009 0.00572 0.00635
F17 -0.00048 0.00018 -0.00119
F18 -0.00006 -0.00030 0.00047
F19 0.00080 -0.00077 0.00205
F20 0.00008 0.00105 -0.00003
F21 0.00067 0.00064 0.00111
F22 -0.00216 0.00124 0.00312
F23 0.00003 0.00156 0.00045
F24 -0.00058 0.00247 0.00059
F25 0.00012 -0.00022 0.00019
F26 -0.00549 -0.00640 0.00736
F27 0.00012 -0.00062 0.00006
F28 0.00079 0.00072 0.00091
F29 -0.00025 0.00162 0.00021
F30 0.00009 0.00021 0.00009
F31 -0.00236 -0.01288 -0.00414
F32 0.00032 -0.00003 0.00042

F3 moved by -0.00119 -0.01495 0.00000; energy -312470.189860
K1 -0.00057 0.00188 -0.00078
K2 -0.00068 0.00085 0.00087
K3 0.00008 0.00022 0.00057
K4 -0.00034 -0.00083 0.00007
K5 0.00018 0.00405 0.00015
K6 -0.00046 -0.00138 -0.00001
Rb1 0.00046 0.00147 -0.00098
Rb2 -0.00210 -0.00921 -0.00266
Rb3 0.00060 -0.00243 -0.00025
Rb4 0.00067 -0.00412 -0.00004
Rb5 0.00014 -0.00013 0.00058
Rb6 -0.00307 -0.00166 -0.00100
Tl1 0.00011 0.00182 -0.00029
Tl2 -0.00120 0.00414 0.00135
Tl3 0.04941 -0.06921 0.00339
Tl4 -0.00021 0.00019 0.00009
Tl5 0.00062 0.00178 -0.00194
Tl6 -0.00063 0.00051 -0.00144
Hg1 -0.00038 -0.00018 0.00000
Hg2 0.00168 0.00040 0.00353
Hg3 -0.00021 -0.00059 -0.00068
Hg4 -0.00002 0.00027 0.00051
Hg5 -0.00006 0.00021 -0.00074
Hg6 0.00036 0.00026 -0.00044
Hg7 0.00004 -0.00012 0.00010
Au1 -0.00019 -0.00020 0.00003
Au2 -0.00011 0.00041 0.00028
Au3 -0.00010 0.00012 0.00022
Au4 0.00040 -0.00020 -0.00007
Au5 0.00022 0.00012 0.00025
Au6 0.00003 -0.00001 -0.00006
Au7 -0.00035 0.00028 -0.00020
F1 0.00018 0.00039 0.00064
F2 0.00082 -0.00029 0.00176
F3 -0.04489 0.08262 0.00140
F4 -0.00295 0.00164 -0.00043
F5 -0.00004 -0.00011 -0.00054
F6 -0.00042 -0.00306 0.00298
F7 0.00063 0.00022 0.00201
F8 -0.00038 0.00052 0.00074
F9 -0.00001 -0.00039 0.00023
F10 -0.00060 -0.00033 0.00087
F11 -0.00005 -0.00029 -0.00043
F12 -0.00047 -0.00127 -0.00095
F13 0.00027 0.00016 0.00057
F14 0.00039 -0.00075 0.00031
F15 -0.00577 -0.01304 0.00817
F16 -0.00045 -0.00590 -0.00758
F17 0.00016 0.00002 0.00068
F18 0.00006 0.00046 0.00015
F19 -0.00045 0.00042 -0.00238
F20 0.00003 -0.00128 -0.00004
F21 -0.00017 -0.00042 -0.00204
F22 0.00176 -0.00034 -0.00293
F23 -0.00014 -0.00116 -0.00037
F24 0.00061 -0.00246 0.00028
F25 -0.00001 0.00006 -0.00024
F26 0.00549 0.00645 -0.00810
F27 0.00015 -0.00038 -0.00014
F28 -0.00100 -0.00076 -0.00001
F29 0.00059 -0.00238 0.00037
F30 -0.00016 -0.00061 0.00038
F31 0.00237 0.01324 0.00437
F32 0.00011 0.00041 -0.00018

F3 moved by 0.00262 0.00472 0.01400; energy -312470.190176
K1 -0.00009 -0.00010 0.00122
K2 0.00014 -0.00107 0.00026
K3 0.00029 -0.00012 -0.00057
K4 -0.00004 0.00016 -0.00143
K5 0.00007 -0.00109 0.00130
K6 -0.00019 -0.00003 -0.00161
Rb1 -0.00026 0.00020 0.00017
Rb2 0.00287 0.00545 0.00443
Rb3 -0.00045 -0.00032 0.00740
Rb4 0.00012 0.00192 -0.00068
Rb5 -0.00024 -0.00028 -0.00156
Rb6 0.01116 0.00001 0.00328
Tl1 0.00001 -0.00025 -0.00082
Tl2 0.00054 -0.00288 -0.00080
Tl3 -0.00772 0.01229 0.01041
Tl4 -0.00025 0.00030 -0.00125
Tl5 0.00012 -0.00035 0.00006
Tl6 -0.00080 0.00065 -0.00232
Hg1 -0.00022 0.00021 -0.00117
Hg2 0.00099 -0.00258 -0.00202
Hg3 -0.00017 -0.00013 -0.00186
Hg4 0.00021 -0.00034 -0.00056
Hg5 0.00008 0.00029 -0.00031
Hg6 0.00042 0.00079 -0.00099
Hg7 0.00001 0.00021 -0.00116
Au1 -0.00005 -0.00011 -0.00084
Au2 -0.00008 0.00042 0.00029
Au3 -0.00011 -0.00001 0.00012
Au4 0.00037 -0.00017 -0.00002
Au5 0.00018 0.00015 0.00020
Au6 0.00000 0.00017 -0.00009
Au7 -0.00026 -0.00024 -0.00015
F1 -0.00042 -0.00038 0.00151
F2 0.00059 -0.00105 0.00033
F3 -0.01844 -0.01718 -0.03056
F4 0.00096 -0.00051 -0.00168
F5 -0.00025 0.00059 0.00098
F6 -0.00014 -0.00033 -0.00188
F7 0.00075 -0.00076 0.00131
F8 0.00001 0.00003 0.00162
F9 -0.00004 0.00016 0.00118
F10 -0.00097 -0.00080 0.00076
F11 -0.00022 -0.00024 0.00048
F12 0.00017 0.00027 0.00070
F13 0.00058 -0.00058 0.00223
F14 0.00049 -0.00048 0.00122
F15 0.00033 -0.00095 -0.00277
F16 -0.00021 0.00298 0.00077
F17 0.00012 -0.00044 0.00122
F18 -0.00036 -0.00016 0.00199
F19 0.00140 0.00336 0.00371
F20 0.00003 0.00023 -0.00022
F21 0.00045 0.00078 0.00037
F22 -0.00240 0.00333 0.00191
F23 -0.00002 0.00102 -0.00014
F24 -0.00031 0.00116 -0.00007
F25 0.00015 -0.00006 0.00044
F26 -0.00570 0.00097 0.00125
F27 0.00024 -0.00062 0.00047
F28 0.00051 -0.00032 -0.00100
F29 0.00003 0.00032 0.00005
F30 0.00006 0.00037 0.00089
F31 0.01552 -0.00373 0.00296
F32 0.00043 -0.00004 0.00103

F3 moved by -0.00262 -0.00472 -0.01400; energy -312470.190166
K1 -0.00004 0.00013 -0.00089
K2 0.00000 0.00087 -0.00016
K3 0.00008 0.00016 0.00092
K4 0.00021 -0.00011 0.00089
K5 0.00019 0.00127 -0.00088
K6 -0.00010 -0.00036 0.00150
Rb1 -0.00044 0.00010 -0.00021
Rb2 -0.00244 -0.00577 -0.00472
Rb3 0.00068 0.00053 -0.00703
Rb4 0.00035 -0.00243 0.00069
Rb5 0.00020 0.00034 0.00092
Rb6 -0.01090 0.00002 -0.00347
Tl1 0.00026 0.00075 0.00045
Tl2 -0.00117 0.00320 -0.00111
Tl3 0.00752 -0.01240 -0.01053
Tl4 -0.00010 0.00031 0.00120
Tl5 0.00031 -0.00088 -0.00052
Tl6 -0.00028 -0.00018 0.00215
Hg1 -0.00014 0.00062 0.00056
Hg2 -0.00033 0.00234 0.00253
Hg3 -0.00015 -0.00070 0.00140
Hg4 -0.00008 0.00051 0.00065
Hg5 -0.00013 -0.00140 0.00117
Hg6 -0.00011 -0.00052 0.00155
Hg7 -0.00012 -0.00005 0.00095
Au1 -0.00029 0.00004 0.00076
Au2 -0.00009 0.00044 0.00029
Au3 0.00009 0.00012 0.00040
Au4 0.00044 -0.00035 0.00000
Au5 0.00012 0.00006 0.00053
Au6 0.00021 -0.00004 -0.00006
Au7 -0.00041 0.00022 0.00018
F1 0.00067 0.00090 -0.00142
F2 -0.00086 0.00176 -0.00054
F3 0.01856 0.01821 0.03090
F4 -0.00084 0.00062 0.00146
F5 -0.00002 -0.00049 -0.00055
F6 0.00023 0.00038 0.00142
F7 -0.00041 0.00130 -0.00131
F8 0.00006 -0.00009 -0.00136
F9 0.00014 -0.00043 -0.00091
F10 0.00056 0.00141 -0.00071
F11 0.00000 -0.00041 -0.00081
F12 -0.00037 -0.00109 -0.00096
F13 -0.00020 0.00024 -0.00158
F14 0.00015 -0.00025 -0.00136
F15 -0.00114 0.00050 0.00317
F16 -0.00034 -0.00326 -0.00217
F17 -0.00044 0.00063 -0.00172
F18 0.00036 0.00032 -0.00138
F19 -0.00101 -0.00361 -0.00395
F20 0.00008 -0.00046 0.00014
F21 0.00007 -0.00057 -0.00127
F22 0.00203 -0.00250 -0.00172
F23 -0.00009 -0.00061 0.00020
F24 0.00032 -0.00114 0.00095
F25 -0.00004 -0.00010 -0.00049
F26 0.00568 -0.00080 -0.00212
F27 0.00003 -0.00038 -0.00054
F28 -0.00069 0.00027 0.00190
F29 0.00031 -0.00107 0.00054
F30 -0.00013 -0.00075 -0.00040
F31 -0.01598 0.00430 -0.00278
F32 0.00000 0.00041 -0.00079

F4 moved by 0.01500 0.00001 0.00000; energy -312470.189532
K1 0.00000 0.00085 0.00069
K2 0.00270 -0.00029 0.00278
K3 0.00029 0.00022 -0.00011
K4 0.00086 -0.00013 -0.00049
K5 -0.00152 -0.00146 0.00050
K6 0.00058 -0.00039 0.00046
Rb1 0.00246 -0.00235 0.00273
Rb2 -0.00028 0.00125 -0.00023
Rb3 -0.00101 0.00096 -0.00041
Rb4 -0.00174 -0.00033 0.00059
Rb5 -0.00014 0.00027 -0.00034
Rb6 0.00239 -0.00270 0.00039
Tl1 0.00000 0.00010 -0.00020
Tl2 0.00035 0.00210 -0.00137
Tl3 0.11005 -0.05672 0.00627
Tl4 -0.00020 0.00035 -0.00034
Tl5 0.00000 -0.00042 -0.00004
Tl6 0.00014 -0.00078 -0.00036
Hg1 0.00006 0.00048 -0.00061
Hg2 -0.00364 0.00048 -0.00191
Hg3 -0.00042 -0.00065 -0.00074
Hg4 -0.00006 0.00006 0.00016
Hg5 0.00007 -0.00048 0.00054
Hg6 0.00015 0.00033 0.00007
Hg7 -0.00004 0.00010 -0.00013
Au1 -0.00014 -0.00001 0.00003
Au2 -0.00009 0.00043 0.00030
Au3 -0.00003 0.00004 0.00025
Au4 0.00042 -0.00027 -0.00001
Au5 0.00011 0.00014 0.00034
Au6 0.00011 0.00009 -0.00006
Au7 -0.00017 -0.00014 0.00015
F1 -0.00008 0.00093 0.00128
F2 -0.00018 0.00038 -0.00070
F3 -0.00026 0.00324 0.00010
F4 -0.12409 0.06228 -0.01777
F5 -0.00041 0.00051 -0.00059
F6 0.00024 -0.00018 -0.00026
F7 -0.00099 0.00108 -0.00188
F8 0.00013 -0.00016 0.00056
F9 0.00000 -0.00017 0.00040
F10 -0.00028 0.00010 0.00013
F11 -0.00015 -0.00033 -0.00005
F12 -0.00006 -0.00114 0.00015
F13 0.00025 -0.00015 0.00015
F14 0.00069 -0.00005 0.00014
F15 0.01484 0.00511 -0.00508
F16 0.00695 0.00689 0.01251
F17 -0.00015 -0.00001 -0.00010
F18 -0.00005 0.00016 0.00030
F19 0.00259 -0.00023 -0.00244
F20 -0.00061 -0.00002 -0.00011
F21 -0.00012 -0.00046 -0.00040
F22 0.00002 0.00007 0.00029
F23 0.00180 0.00004 -0.00113
F24 0.00052 -0.00114 0.00045
F25 0.00019 -0.00010 0.00012
F26 -0.00492 -0.00600 0.00987
F27 0.00019 -0.00062 0.00015
F28 -0.00067 0.00011 0.00081
F29 -0.00096 -0.00100 0.00020
F30 -0.00092 0.00022 0.00130
F31 -0.00497 -0.01049 -0.00743
F32 0.00022 0.00008 0.00010

F4 moved by -0.01500 -0.00001 0.00000; energy -312470.189568
K1 -0.00014 -0.00082 -0.00036
K2 -0.00257 0.00004 -0.00277
K3 0.00009 -0.00018 0.00047
K4 -0.00069 0.00018 -0.00005
K5 0.00182 0.00159 -0.00009
K6 -0.00086 0.00000 -0.00056
Rb1 -0.00319 0.00271 -0.00287
Rb2 0.00085 -0.00120 0.00001
Rb3 0.00129 -0.00054 0.00028
Rb4 0.00219 -0.00019 -0.00035
Rb5 0.00009 -0.00021 -0.00031
Rb6 -0.00216 0.00273 -0.00045
Tl1 0.00028 0.00038 -0.00016
Tl2 -0.00099 -0.00178 -0.00054
Tl3 -0.10267 0.05216 -0.00553
Tl4 -0.00016 0.00026 0.00030
Tl5 0.00044 -0.00082 -0.00043
Tl6 -0.00122 0.00125 0.00018
Hg1 -0.00041 0.00035 0.00000
Hg2 0.00425 -0.00070 0.00237
Hg3 0.00010 -0.00017 0.00027
Hg4 0.00019 0.00011 -0.00006
Hg5 -0.00013 -0.00063 0.00031
Hg6 0.00017 -0.00006 0.00051
Hg7 -0.00007 0.00007 -0.00009
Au1 -0.00020 -0.00007 -0.00011
Au2 -0.00008 0.00043 0.00028
Au3 0.00001 0.00007 0.00028
Au4 0.00038 -0.00024 -0.00001
Au5 0.00019 0.00008 0.00038
Au6 0.00010 0.00004 -0.00009
Au7 -0.00050 0.00012 -0.00011
F1 0.00032 -0.00041 -0.00119
F2 -0.00009 0.00032 0.00050
F3 0.00008 -0.00303 0.00023
F4 0.11647 -0.05748 0.01682
F5 0.00014 -0.00040 0.00100
F6 -0.00015 0.00024 -0.00019
F7 0.00131 -0.00054 0.00188
F8 -0.00006 0.00010 -0.00031
F9 0.00010 -0.00010 -0.00013
F10 -0.00012 0.00053 -0.00009
F11 -0.00006 -0.00032 -0.00028
F12 -0.00014 0.00033 -0.00041
F13 0.00014 -0.00018 0.00051
F14 -0.00005 -0.00070 -0.00027
F15 -0.01537 -0.00532 0.00525
F16 -0.00739 -0.00696 -0.01354
F17 -0.00018 0.00021 -0.00041
F18 0.00005 0.00000 0.00031
F19 -0.00224 -0.00009 0.00215
F20 0.00070 -0.00022 0.00002
F21 0.00063 0.00068 -0.00050
F22 -0.00043 0.00079 -0.00008
F23 -0.00189 0.00037 0.00121
F24 -0.00050 0.00117 0.00042
F25 -0.00008 -0.00006 -0.00016
F26 0.00477 0.00610 -0.01050
F27 0.00008 -0.00038 -0.00022
F28 0.00049 -0.00019 0.00008
F29 0.00130 0.00022 0.00041
F30 0.00085 -0.00060 -0.00082
F31 0.00467 0.01077 0.00747
F32 0.00021 0.00029 0.00015

F4 moved by 0.00119 0.01495 0.00000; energy -312470.190124
K1 0.00018 -0.00237 -0.00052
K2 -0.00059 0.00473 0.00519
K3 0.00013 -0.00027 0.00046
K4 -0.00034 0.00031 0.00114
K5 -0.00161 -0.00130 -0.00044
K6 -0.00055 -0.00066 -0.00198
Rb1 -0.00353 0.00607 -0.00594
Rb2 0.00079 -0.00250 -0.00023
Rb3 0.00062 -0.00071 0.00125
Rb4 0.00054 0.00062 -0.00146
Rb5 0.00002 -0.00046 -0.00052
Rb6 -0.00068 0.00136 0.00000
Tl1 -0.00004 0.00009 0.00089
Tl2 0.00004 -0.00547 -0.00071
Tl3 -0.04015 0.03361 -0.00090
Tl4 -0.00020 0.00035 0.00052
Tl5 -0.00006 -0.00189 -0.00097
Tl6 -0.00086 0.00161 0.00024
Hg1 -0.00014 0.00075 -0.00015
Hg2 0.00030 0.00143 -0.00002
Hg3 -0.00013 0.00001 -0.00014
Hg4 0.00023 0.00009 -0.00025
Hg5 0.00008 -0.00133 0.00112
Hg6 0.00007 -0.00014 0.00077
Hg7 -0.00006 0.00006 -0.00037
Au1 -0.00014 -0.00004 -0.00030
Au2 -0.00008 0.00047 0.00027
Au3 0.00003 0.00003 0.00032
Au4 0.00038 -0.00031 0.00004
Au5 0.00017 0.00009 0.00040
Au6 0.00005 0.00006 -0.00019
Au7 -0.00032 0.00009 0.00010
F1 0.00014 -0.00080 -0.00015
F2 -0.00024 0.00196 -0.00144
F3 0.00040 -0.00142 0.00004
F4 0.04973 -0.04774 0.00583
F5 0.00011 -0.00067 0.00146
F6 0.00003 0.00107 -0.00034
F7 0.00060 -0.00176 0.00052
F8 -0.00017 -0.00011 -0.00063
F9 0.00016 0.00006 -0.00060
F10 -0.00019 0.00091 -0.00030
F11 -0.00006 -0.00032 -0.00020
F12 -0.00019 0.00049 -0.00055
F13 0.00017 -0.00036 0.00095
F14 0.00005 -0.00109 -0.00040
F15 -0.00266 -0.00369 0.00079
F16 0.00194 -0.00514 -0.00074
F17 -0.00010 0.00032 -0.00081
F18 0.00004 0.00000 0.00076
F19 0.00070 -0.00221 -0.00133
F20 0.00106 0.00083 0.00111
F21 0.00066 0.00143 -0.00045
F22 -0.00035 0.00183 0.00059
F23 -0.00146 0.00051 0.00153
F24 -0.00038 0.00193 0.00015
F25 0.00005 -0.00022 -0.00015
F26 -0.00243 0.00378 -0.00964
F27 0.00010 -0.00049 -0.00020
F28 0.00028 0.00289 0.00168
F29 0.00022 0.00400 -0.00187
F30 0.00048 -0.00079 -0.00086
F31 -0.00307 0.01018 0.00730
F32 0.00022 0.00034 0.00035

F4 moved by -0.00119 -0.01495 0.00000; energy -312470.190122
K1 -0.00030 0.00238 0.00084
K2 0.00072 -0.00497 -0.00499
K3 0.00024 0.00031 -0.00010
K4 0.00051 -0.00026 -0.00169
K5 0.00184 0.00146 0.00085
K6 0.00027 0.00026 0.00188
Rb1 0.00272 -0.00572 0.00570
Rb2 -0.00021 0.00255 0.00001
Rb3 -0.00033 0.00112 -0.00139
Rb4 -0.00010 -0.00117 0.00166
Rb5 -0.00007 0.00051 -0.00012
Rb6 0.00081 -0.00165 0.00002
Tl1 0.00031 0.00041 -0.00124
Tl2 -0.00066 0.00575 -0.00117
Tl3 0.04058 -0.03297 0.00099
Tl4 -0.00016 0.00027 -0.00055
Tl5 0.00048 0.00066 0.00049
Tl6 -0.00022 -0.00112 -0.00042
Hg1 -0.00022 0.00008 -0.00045
Hg2 0.00035 -0.00164 0.00055
Hg3 -0.00018 -0.00083 -0.00033
Hg4 -0.00009 0.00008 0.00035
Hg5 -0.00014 0.00022 -0.00027
Hg6 0.00025 0.00040 -0.00019
Hg7 -0.00005 0.00010 0.00016
Au1 -0.00020 -0.00004 0.00022
Au2 -0.00009 0.00040 0.00031
Au3 -0.00005 0.00008 0.00021
Au4 0.00042 -0.00020 -0.00006
Au5 0.00013 0.00013 0.00033
Au6 0.00016 0.00007 0.00004
Au7 -0.00035 -0.00011 -0.00007
F1 0.00010 0.00132 0.00025
F2 -0.00003 -0.00127 0.00126
F3 -0.00040 0.00141 0.00029
F4 -0.05050 0.04824 -0.00608
F5 -0.00038 0.00077 -0.00103
F6 0.00007 -0.00102 -0.00010
F7 -0.00027 0.00230 -0.00049
F8 0.00024 0.00005 0.00088
F9 -0.00006 -0.00033 0.00086
F10 -0.00021 -0.00029 0.00035
F11 -0.00015 -0.00033 -0.00013
F12 -0.00002 -0.00130 0.00028
F13 0.00022 0.00003 -0.00029
F14 0.00059 0.00034 0.00027
F15 0.00184 0.00326 -0.00040
F16 -0.00250 0.00481 -0.00066
F17 -0.00022 -0.00012 0.00031
F18 -0.00004 0.00016 -0.00015
F19 -0.00035 0.00191 0.00101
F20 -0.00094 -0.00106 -0.00118
F21 -0.00014 -0.00120 -0.00047
F22 -0.00007 -0.00095 -0.00038
F23 0.00134 -0.00012 -0.00146
F24 0.00039 -0.00190 0.00071
F25 0.00006 0.00006 0.00010
F26 0.00251 -0.00362 0.00892
F27 0.00017 -0.00050 0.00013
F28 -0.00046 -0.00296 -0.00080
F29 0.00013 -0.00469 0.00242
F30 -0.00055 0.00039 0.00134
F31 0.00305 -0.00987 -0.00723
F32 0.00021 0.00003 -0.00011

F4 moved by 0.00262 0.00472 0.01400; energy -312470.190045
K1 0.00012 -0.00139 0.00084
K2 -0.00085 0.00860 0.02233
K3 0.00027 0.00022 -0.00048
K4 0.00040 0.00100 -0.00107
K5 -0.00087 -0.00109 0.00202
K6 -0.00024 -0.00117 -0.00156
Rb1 0.00486 -0.00542 0.01130
Rb2 0.00049 -0.00063 0.00057
Rb3 -0.00027 0.00080 0.00016
Rb4 -0.00017 -0.00083 -0.00080
Rb5 -0.00007 0.00006 -0.00085
Rb6 0.00044 0.00056 0.00302
Tl1 0.00007 0.00072 -0.00071
Tl2 -0.00007 0.00036 -0.00003
Tl3 0.01113 -0.00113 0.01225
Tl4 -0.00020 0.00053 -0.00104
Tl5 -0.00013 -0.00193 -0.00121
Tl6 -0.00032 0.00031 -0.00492
Hg1 -0.00028 0.00088 -0.00122
Hg2 -0.00026 -0.00022 -0.00301
Hg3 -0.00049 -0.00065 -0.00195
Hg4 0.00065 -0.00054 -0.00150
Hg5 0.00016 -0.00047 0.00018
Hg6 0.00014 0.00044 -0.00009
Hg7 -0.00008 0.00010 -0.00084
Au1 0.00005 -0.00023 -0.00059
Au2 -0.00009 0.00037 0.00033
Au3 -0.00020 -0.00007 0.00004
Au4 0.00034 -0.00022 0.00003
Au5 0.00026 0.00019 0.00014
Au6 -0.00016 0.00014 -0.00014
Au7 -0.00014 -0.00012 0.00000
F1 0.00027 0.00046 0.00256
F2 -0.00012 0.00029 -0.00032
F3 -0.00030 0.00034 -0.00150
F4 -0.01779 0.00012 -0.05555
F5 0.00004 -0.00017 0.00371
F6 0.00009 0.00044 -0.00070
F7 -0.00137 0.00014 0.00649
F8 0.00026 -0.00056 0.00062
F9 -0.00010 -0.00010 0.00119
F10 -0.00034 0.00032 0.00029
F11 -0.00011 -0.00028 0.00043
F12 -0.00015 -0.00109 0.00011
F13 0.00011 -0.00015 0.00161
F14 0.00039 -0.00015 0.00126
F15 0.00116 -0.00063 -0.00230
F16 0.00723 0.00067 0.00385
F17 -0.00028 -0.00013 0.00007
F18 -0.00011 0.00014 0.00128
F19 -0.00105 -0.00122 0.00053
F20 0.00132 0.00154 0.00080
F21 0.00027 0.00023 -0.00036
F22 -0.00016 0.00091 0.00012
F23 -0.00187 0.00177 0.00092
F24 0.00025 -0.00007 -0.00056
F25 0.00010 -0.00032 0.00050
F26 0.00218 -0.00651 0.00189
F27 0.00024 -0.00075 0.00042
F28 -0.00003 0.00035 -0.00016
F29 -0.00038 -0.00059 -0.00111
F30 -0.00065 0.00017 0.00179
F31 -0.00394 0.00573 0.00019
F32 0.00034 0.00003 0.00075

F4 moved by -0.00262 -0.00472 -0.01400; energy -312470.190046
K1 -0.00025 0.00140 -0.00049
K2 0.00081 -0.00815 -0.02053
K3 0.00010 -0.00017 0.00083
K4 -0.00023 -0.00094 0.00053
K5 0.00113 0.00126 -0.00159
K6 -0.00004 0.00079 0.00145
Rb1 -0.00580 0.00611 -0.01177
Rb2 0.00010 0.00066 -0.00079
Rb3 0.00057 -0.00040 -0.00027
Rb4 0.00063 0.00029 0.00099
Rb5 0.00002 0.00000 0.00020
Rb6 -0.00019 -0.00050 -0.00309
Tl1 0.00021 -0.00023 0.00034
Tl2 -0.00057 -0.00007 -0.00189
Tl3 -0.01247 0.00188 -0.01239
Tl4 -0.00016 0.00008 0.00099
Tl5 0.00056 0.00069 0.00075
Tl6 -0.00076 0.00016 0.00477
Hg1 -0.00008 -0.00005 0.00061
Hg2 0.00091 0.00002 0.00352
Hg3 0.00018 -0.00016 0.00148
Hg4 -0.00050 0.00070 0.00158
Hg5 -0.00022 -0.00065 0.00068
Hg6 0.00017 -0.00018 0.00067
Hg7 -0.00003 0.00006 0.00062
Au1 -0.00039 0.00016 0.00050
Au2 -0.00007 0.00049 0.00025
Au3 0.00018 0.00017 0.00049
Au4 0.00046 -0.00029 -0.00005
Au5 0.00004 0.00003 0.00059
Au6 0.00037 -0.00001 -0.00001
Au7 -0.00053 0.00010 0.00004
F1 -0.00004 0.00006 -0.00247
F2 -0.00015 0.00042 0.00011
F3 0.00030 -0.00038 0.00182
F4 0.01882 -0.00119 0.05423
F5 -0.00030 0.00025 -0.00322
F6 0.00001 -0.00037 0.00024
F7 0.00175 0.00040 -0.00659
F8 -0.00019 0.00050 -0.00037
F9 0.00020 -0.00017 -0.00091
F10 -0.00006 0.00031 -0.00024
F11 -0.00010 -0.00037 -0.00075
F12 -0.00005 0.00029 -0.00037
F13 0.00028 -0.00019 -0.00095
F14 0.00026 -0.00059 -0.00138
F15 -0.00202 0.00023 0.00268
F16 -0.00764 -0.00099 -0.00521
F17 -0.00005 0.00033 -0.00058
F18 0.00010 0.00002 -0.00067
F19 0.00138 0.00089 -0.00085
F20 -0.00120 -0.00175 -0.00088
F21 0.00025 0.00000 -0.00054
F22 -0.00025 -0.00004 0.00010
F23 0.00173 -0.00135 -0.00086
F24 -0.00024 0.00010 0.00144
F25 0.00001 0.00015 -0.00055
F26 -0.00211 0.00662 -0.00276
F27 0.00003 -0.00025 -0.00049
F28 -0.00015 -0.00041 0.00105
F29 0.00073 -0.00016 0.00171
F30 0.00059 -0.00055 -0.00131
F31 0.00391 -0.00529 0.00007
F32 0.00009 0.00035 -0.00050

F5 moved by 0.01500 0.00001 0.00000; energy -312470.190140
K1 -0.00014 -0.00004 0.00019
K2 0.00114 -0.00193 0.00528
K3 0.00020 0.00000 0.00006
K4 0.00305 0.00406 0.00028
K5 0.00015 -0.00002 0.00049
K6 -0.00014 -0.00023 0.00011
Rb1 -0.00036 0.00017 0.00011
Rb2 0.00030 0.00003 0.00004
Rb3 -0.00029 0.00048 0.00006
Rb4 0.00021 -0.00025 0.00034
Rb5 0.00001 -0.00016 -0.00001
Rb6 0.00019 0.00003 -0.00011
Tl1 0.00009 0.00029 0.00000
Tl2 -0.00032 0.00010 -0.00067
Tl3 -0.00016 0.00043 0.00107
Tl4 -0.00064 -0.00170 0.00200
Tl5 0.00033 -0.00090 -0.00018
Tl6 -0.00067 0.00058 0.00004
Hg1 0.00284 -0.00016 0.00123
Hg2 -0.00141 0.00166 0.00240
Hg3 -0.00026 -0.00064 0.00009
Hg4 0.02258 -0.02460 -0.03171
Hg5 0.00049 -0.00044 0.00020
Hg6 -0.00033 0.00141 -0.00036
Hg7 0.00083 -0.00027 -0.00066
Au1 -0.00333 0.00386 0.00224
Au2 -0.00009 0.00019 -0.00008
Au3 0.00005 -0.00017 -0.00021
Au4 0.00055 -0.00133 -0.00070
Au5 -0.00005 -0.00008 0.00020
Au6 0.00072 0.00063 -0.00042
Au7 0.00188 0.00119 0.00036
F1 -0.00009 0.00026 -0.00023
F2 -0.00001 0.00052 0.00025
F3 0.00012 -0.00011 0.00004
F4 -0.00021 0.00033 0.00004
F5 -0.04087 0.01412 0.02934
F6 0.00013 0.00023 -0.00067
F7 0.00017 0.00022 -0.00016
F8 0.00097 -0.00430 0.00062
F9 0.00012 -0.00001 0.00010
F10 -0.00061 0.00070 0.00021
F11 -0.00171 0.00081 0.00026
F12 -0.00015 -0.00038 -0.00023
F13 0.00064 -0.00080 0.00002
F14 0.00055 -0.00053 -0.00034
F15 -0.00026 -0.00016 -0.00009
F16 -0.00025 -0.00024 -0.00136
F17 0.00028 0.00014 -0.00021
F18 -0.00026 0.00005 0.00019
F19 0.00284 -0.00136 -0.00030
F20 -0.00005 0.00023 -0.00019
F21 0.00030 0.00014 -0.00056
F22 -0.00022 0.00047 -0.00001
F23 0.00085 0.00131 -0.00098
F24 0.00007 0.00004 0.00030
F25 0.00879 0.00841 -0.00817
F26 -0.00028 -0.00041 -0.00120
F27 0.00114 -0.00166 0.00084
F28 -0.00012 -0.00004 0.00035
F29 0.00015 -0.00036 0.00018
F30 -0.00004 -0.00015 0.00025
F31 -0.00012 0.00015 -0.00012
F32 0.00069 0.00028 0.00013

F5 moved by -0.01500 -0.00001 0.00000; energy -312470.190154
K1 0.00001 0.00007 0.00015
K2 -0.00092 0.00169 -0.00511
K3 0.00017 0.00004 0.00029
K4 -0.00286 -0.00410 -0.00086
K5 0.00011 0.00017 -0.00007
K6 -0.00014 -0.00016 -0.00021
Rb1 -0.00034 0.00012 -0.00014
Rb2 0.00028 0.00002 -0.00026
Rb3 0.00058 -0.00007 -0.00019
Rb4 0.00023 -0.00029 -0.00013
Rb5 -0.00006 0.00021 -0.00064
Rb6 0.00007 0.00004 0.00003
Tl1 0.00017 0.00019 -0.00036
Tl2 -0.00031 0.00021 -0.00123
Tl3 -0.00043 0.00002 -0.00105
Tl4 0.00026 0.00231 -0.00203
Tl5 0.00012 -0.00033 -0.00029
Tl6 -0.00041 -0.00011 -0.00021
Hg1 -0.00277 0.00081 -0.00149
Hg2 0.00216 -0.00184 -0.00188
Hg3 -0.00006 -0.00019 -0.00056
Hg4 -0.02273 0.02556 0.03317
Hg5 -0.00055 -0.00068 0.00065
Hg6 0.00064 -0.00113 0.00094
Hg7 -0.00093 0.00044 0.00044
Au1 0.00298 -0.00385 -0.00228
Au2 -0.00008 0.00067 0.00066
Au3 -0.00007 0.00027 0.00073
Au4 0.00023 0.00078 0.00068
Au5 0.00035 0.00030 0.00052
Au6 -0.00052 -0.00048 0.00027
Au7 -0.00250 -0.00113 -0.00031
F1 0.00033 0.00026 0.00032
F2 -0.00026 0.00019 -0.00044
F3 -0.00014 0.00010 0.00027
F4 0.00034 -0.00021 -0.00024
F5 0.04034 -0.01447 -0.03082
F6 -0.00003 -0.00016 0.00021
F7 0.00017 0.00033 0.00013
F8 -0.00092 0.00414 -0.00039
F9 -0.00002 -0.00026 0.00018
F10 0.00020 -0.00007 -0.00016
F11 0.00147 -0.00146 -0.00059
F12 -0.00005 -0.00043 -0.00003
F13 -0.00025 0.00046 0.00067
F14 0.00010 -0.00023 0.00020
F15 -0.00049 -0.00020 0.00043
F16 -0.00031 -0.00001 -0.00002
F17 -0.00059 0.00006 -0.00030
F18 0.00026 0.00010 0.00042
F19 -0.00248 0.00099 -0.00006
F20 0.00014 -0.00047 0.00011
F21 0.00021 0.00008 -0.00035
F22 -0.00019 0.00040 0.00023
F23 -0.00094 -0.00087 0.00101
F24 -0.00006 -0.00001 0.00057
F25 -0.00877 -0.00870 0.00829
F26 0.00028 0.00056 0.00042
F27 -0.00087 0.00066 -0.00091
F28 -0.00007 -0.00003 0.00054
F29 0.00019 -0.00039 0.00041
F30 -0.00002 -0.00023 0.00024
F31 -0.00002 0.00028 0.00029
F32 -0.00026 0.00010 0.00011

F5 moved by 0.00119 0.01495 0.00000; energy -312470.190103
K1 0.00004 -0.00041 0.00034
K2 -0.00175 0.00402 -0.00934
K3 0.00020 0.00009 0.00036
K4 0.00284 0.01062 0.00180
K5 0.00007 0.00026 0.00024
K6 -0.00013 -0.00014 -0.00048
Rb1 -0.00034 0.00018 -0.00030
Rb2 0.00030 -0.00026 -0.00037
Rb3 0.00038 -0.00084 -0.00047
Rb4 0.00022 -0.00023 -0.00043
Rb5 -0.00012 0.00036 -0.00069
Rb6 -0.00005 -0.00031 -0.00105
Tl1 0.00014 0.00010 -0.00038
Tl2 -0.00033 -0.00005 -0.00144
Tl3 -0.00005 0.00139 -0.00228
Tl4 0.00022 -0.00137 0.00263
Tl5 -0.00047 -0.00175 0.00016
Tl6 -0.00041 -0.00018 -0.00066
Hg1 0.00509 0.00190 0.00270
Hg2 -0.00040 0.00247 0.00077
Hg3 -0.00011 -0.00011 -0.00060
Hg4 -0.02256 0.03199 0.03721
Hg5 -0.00026 -0.00271 0.00178
Hg6 0.00014 -0.00270 0.00225
Hg7 -0.00048 0.00078 -0.00033
Au1 0.00197 -0.00466 -0.00195
Au2 0.00037 0.00044 0.00033
Au3 -0.00023 0.00019 0.00061
Au4 0.00139 0.00173 0.00097
Au5 0.00038 -0.00041 0.00078
Au6 -0.00038 0.00025 0.00013
Au7 0.00028 0.00104 0.00065
F1 0.00028 0.00019 0.00048
F2 0.00012 0.00285 -0.00043
F3 -0.00012 0.00015 0.00069
F4 0.00050 -0.00067 -0.00015
F5 0.01146 -0.04782 -0.02791
F6 0.00018 0.00056 -0.00045
F7 0.00019 0.00027 0.00045
F8 -0.00458 0.00504 -0.00273
F9 -0.00002 -0.00029 0.00001
F10 -0.00023 0.00143 -0.00045
F11 0.00031 -0.00201 -0.00154
F12 -0.00003 -0.00040 0.00000
F13 -0.00017 0.00055 0.00111
F14 0.00006 -0.00009 0.00045
F15 -0.00048 -0.00039 0.00053
F16 -0.00023 -0.00096 -0.00058
F17 0.00076 0.00171 -0.00173
F18 0.00019 0.00023 0.00070
F19 0.00282 -0.00201 0.00050
F20 0.00050 0.00051 -0.00065
F21 0.00017 0.00010 -0.00024
F22 -0.00019 0.00046 0.00037
F23 -0.00056 -0.00050 0.00009
F24 -0.00001 0.00008 0.00052
F25 0.00442 -0.00069 -0.00701
F26 -0.00112 0.00000 0.00277
F27 0.00002 -0.00012 -0.00044
F28 -0.00004 0.00031 0.00073
F29 0.00013 -0.00033 0.00039
F30 -0.00003 -0.00001 0.00038
F31 -0.00002 0.00042 0.00077
F32 -0.00025 -0.00013 0.00041

F5 moved by -0.00119 -0.01495 0.00000; energy -312470.190088
K1 -0.00016 0.00044 -0.00001
K2 0.00189 -0.00436 0.00942
K3 0.00017 -0.00005 0.00000
K4 -0.00303 -0.01167 -0.00263
K5 0.00019 -0.00011 0.00018
K6 -0.00015 -0.00024 0.00038
Rb1 -0.00036 0.00011 0.00027
Rb2 0.00028 0.00031 0.00015
Rb3 -0.00010 0.00126 0.00034
Rb4 0.00022 -0.00031 0.00064
Rb5 0.00006 -0.00031 0.00005
Rb6 0.00031 0.00038 0.00099
Tl1 0.00013 0.00039 0.00002
Tl2 -0.00030 0.00036 -0.00046
Tl3 -0.00057 -0.00097 0.00232
Tl4 -0.00058 0.00198 -0.00268
Tl5 0.00088 0.00053 -0.00064
Tl6 -0.00067 0.00065 0.00050
Hg1 -0.00553 -0.00112 -0.00336
Hg2 0.00103 -0.00270 -0.00029
Hg3 -0.00021 -0.00071 0.00014
Hg4 0.02208 -0.03187 -0.03612
Hg5 0.00020 0.00163 -0.00095
Hg6 0.00017 0.00300 -0.00171
Hg7 0.00037 -0.00061 0.00012
Au1 -0.00238 0.00461 0.00192
Au2 -0.00054 0.00043 0.00025
Au3 0.00021 -0.00008 -0.00009
Au4 -0.00058 -0.00222 -0.00099
Au5 -0.00008 0.00062 -0.00006
Au6 0.00058 -0.00012 -0.00027
Au7 -0.00093 -0.00105 -0.00062
F1 -0.00004 0.00033 -0.00039
F2 -0.00040 -0.00220 0.00023
F3 0.00010 -0.00016 -0.00038
F4 -0.00036 0.00079 -0.00006
F5 -0.01061 0.04923 0.02758
F6 -0.00009 -0.00051 0.00000
F7 0.00015 0.00028 -0.00048
F8 0.00476 -0.00523 0.00304
F9 0.00012 0.00002 0.00026
F10 -0.00017 -0.00083 0.00050
F11 -0.00053 0.00136 0.00121
F12 -0.00017 -0.00041 -0.00026
F13 0.00056 -0.00088 -0.00043
F14 0.00059 -0.00066 -0.00059
F15 -0.00027 0.00004 -0.00019
F16 -0.00031 0.00072 -0.00074
F17 -0.00111 -0.00153 0.00124
F18 -0.00019 -0.00007 -0.00009
F19 -0.00250 0.00174 -0.00081
F20 -0.00039 -0.00074 0.00057
F21 0.00034 0.00012 -0.00067
F22 -0.00022 0.00041 -0.00016
F23 0.00045 0.00090 -0.00002
F24 0.00002 -0.00005 0.00036
F25 -0.00438 0.00059 0.00700
F26 0.00115 0.00016 -0.00360
F27 0.00026 -0.00087 0.00037
F28 -0.00015 -0.00038 0.00016
F29 0.00021 -0.00041 0.00020
F30 -0.00004 -0.00037 0.00010
F31 -0.00012 0.00002 -0.00060
F32 0.00068 0.00050 -0.00016

F5 moved by 0.00262 0.00472 0.01400; energy -312470.189652
K1 -0.00030 0.00115 0.00026
K2 0.00375 -0.00607 0.01981
K3 0.00015 0.00025 -0.00038
K4 0.00077 0.00223 0.00323
K5 0.00037 0.00112 -0.00047
K6 -0.00020 -0.00015 -0.00119
Rb1 -0.00038 0.00035 -0.00158
Rb2 0.00035 -0.00045 -0.00059
Rb3 0.00048 -0.00153 0.00071
Rb4 0.00027 -0.00029 -0.00131
Rb5 -0.00012 0.00035 -0.00130
Rb6 -0.00030 -0.00136 -0.00125
Tl1 0.00014 0.00001 -0.00138
Tl2 -0.00039 0.00025 -0.00285
Tl3 0.00202 -0.00084 -0.00525
Tl4 0.00035 0.00118 -0.00015
Tl5 0.00106 0.00104 0.00349
Tl6 -0.00054 -0.00031 -0.00213
Hg1 0.00821 -0.00219 0.00749
Hg2 -0.00126 0.00268 0.00493
Hg3 -0.00009 -0.00003 -0.00142
Hg4 -0.04348 0.05151 0.07456
Hg5 -0.00036 -0.00242 0.00279
Hg6 0.00003 -0.00163 0.00201
Hg7 -0.00086 -0.00005 -0.00091
Au1 0.00357 -0.00702 -0.00431
Au2 0.00009 0.00075 0.00061
Au3 -0.00064 0.00061 0.00053
Au4 0.00209 0.00262 0.00084
Au5 0.00041 -0.00005 0.00077
Au6 0.00049 0.00042 0.00025
Au7 0.00125 0.00240 0.00105
F1 0.00029 0.00015 0.00136
F2 -0.00010 0.00291 -0.00161
F3 -0.00035 0.00075 0.00089
F4 -0.00057 0.00108 0.00307
F5 0.02698 -0.04272 -0.10682
F6 0.00026 0.00054 -0.00169
F7 0.00025 0.00017 0.00182
F8 -0.00231 0.00138 -0.00339
F9 -0.00009 -0.00033 0.00104
F10 -0.00033 0.00158 -0.00108
F11 0.00207 -0.00096 0.00131
F12 0.00011 -0.00041 0.00068
F13 -0.00023 0.00045 0.00083
F14 -0.00003 0.00027 0.00123
F15 -0.00080 -0.00052 0.00152
F16 -0.00304 -0.00053 -0.00081
F17 0.00095 0.00135 -0.00224
F18 0.00022 0.00014 0.00120
F19 0.00621 -0.00079 -0.00082
F20 -0.00251 -0.00262 -0.00183
F21 -0.00001 0.00006 0.00028
F22 -0.00017 0.00048 0.00080
F23 0.00347 -0.00223 -0.00204
F24 -0.00006 -0.00024 0.00103
F25 -0.00460 -0.00742 -0.00042
F26 -0.00181 0.00218 0.00333
F27 -0.00066 -0.00010 -0.00037
F28 -0.00003 0.00039 0.00103
F29 0.00010 -0.00075 0.00119
F30 0.00002 0.00027 0.00103
F31 0.00005 0.00113 0.00172
F32 -0.00021 -0.00010 0.00086

F5 moved by -0.00262 -0.00472 -0.01400; energy -312470.189644
K1 0.00017 -0.00114 0.00006
K2 -0.00384 0.00644 -0.02114
K3 0.00022 -0.00021 0.00074
K4 -0.00069 -0.00252 -0.00384
K5 -0.00011 -0.00098 0.00088
K6 -0.00008 -0.00024 0.00110
Rb1 -0.00032 -0.00006 0.00157
Rb2 0.00022 0.00051 0.00037
Rb3 -0.00019 0.00195 -0.00086
Rb4 0.00017 -0.00025 0.00153
Rb5 0.00007 -0.00030 0.00066
Rb6 0.00057 0.00145 0.00118
Tl1 0.00013 0.00048 0.00103
Tl2 -0.00024 0.00005 0.00096
Tl3 -0.00267 0.00129 0.00532
Tl4 -0.00071 -0.00060 0.00013
Tl5 -0.00063 -0.00227 -0.00399
Tl6 -0.00054 0.00078 0.00199
Hg1 -0.00823 0.00285 -0.00796
Hg2 0.00189 -0.00294 -0.00454
Hg3 -0.00023 -0.00079 0.00097
Hg4 0.04039 -0.04858 -0.07035
Hg5 0.00029 0.00131 -0.00195
Hg6 0.00028 0.00187 -0.00144
Hg7 0.00075 0.00022 0.00072
Au1 -0.00394 0.00687 0.00420
Au2 -0.00025 0.00012 -0.00003
Au3 0.00061 -0.00050 -0.00001
Au4 -0.00125 -0.00305 -0.00086
Au5 -0.00011 0.00026 -0.00004
Au6 -0.00029 -0.00028 -0.00040
Au7 -0.00186 -0.00237 -0.00100
F1 -0.00005 0.00037 -0.00128
F2 -0.00017 -0.00222 0.00142
F3 0.00034 -0.00077 -0.00057
F4 0.00072 -0.00098 -0.00332
F5 -0.02403 0.04007 0.10456
F6 -0.00017 -0.00049 0.00125
F7 0.00009 0.00038 -0.00186
F8 0.00235 -0.00139 0.00364
F9 0.00020 0.00006 -0.00079
F10 -0.00007 -0.00096 0.00113
F11 -0.00225 0.00028 -0.00156
F12 -0.00031 -0.00040 -0.00095
F13 0.00062 -0.00078 -0.00018
F14 0.00068 -0.00102 -0.00136
F15 0.00005 0.00017 -0.00119
F16 0.00253 0.00029 -0.00052
F17 -0.00128 -0.00115 0.00175
F18 -0.00022 0.00002 -0.00059
F19 -0.00593 0.00048 0.00052
F20 0.00263 0.00239 0.00177
F21 0.00053 0.00016 -0.00119
F22 -0.00024 0.00039 -0.00059
F23 -0.00362 0.00265 0.00214
F24 0.00007 0.00027 -0.00017
F25 0.00470 0.00719 0.00028
F26 0.00185 -0.00207 -0.00416
F27 0.00093 -0.00087 0.00028
F28 -0.00015 -0.00046 -0.00015
F29 0.00025 0.00001 -0.00061
F30 -0.00008 -0.00066 -0.00055
F31 -0.00019 -0.00071 -0.00157
F32 0.00064 0.00047 -0.00062

F6 moved by 0.01500 0.00001 0.00000; energy -312470.190179
K1 0.00927 -0.00334 -0.00199
K2 -0.00057 0.00002 -0.00034
K3 0.00014 -0.00001 0.00038
K4 -0.00019 -0.00008 -0.00055
K5 0.00241 0.00001 0.00000
K6 -0.00020 -0.00028 0.00013
Rb1 -0.00041 0.00043 0.00025
Rb2 0.00242 -0.00075 0.00169
Rb3 0.00241 -0.00017 -0.00050
Rb4 0.00029 -0.00032 0.00027
Rb5 0.00005 -0.00007 -0.00016
Rb6 -0.00067 -0.00058 0.00013
Tl1 0.00025 0.00040 0.00008
Tl2 -0.00187 -0.00044 0.00108
Tl3 -0.00026 -0.00023 0.00000
Tl4 -0.00020 0.00029 0.00004
Tl5 0.01107 0.00619 -0.01395
Tl6 -0.00056 0.00037 0.00032
Hg1 -0.00013 0.00013 -0.00053
Hg2 0.00108 0.00014 -0.00043
Hg3 -0.00017 -0.00041 0.00001
Hg4 0.00005 -0.00008 -0.00004
Hg5 -0.00270 0.00034 -0.00143
Hg6 0.00062 0.00052 0.00049
Hg7 -0.00017 0.00010 0.00022
Au1 -0.00035 -0.00004 0.00004
Au2 -0.00008 0.00045 0.00021
Au3 0.00002 0.00009 0.00024
Au4 0.00054 -0.00013 -0.00020
Au5 0.00017 0.00010 0.00040
Au6 0.00089 0.00022 0.00132
Au7 -0.00072 -0.00079 0.00096
F1 0.00014 0.00026 -0.00017
F2 0.00380 0.00154 0.00306
F3 -0.00045 0.00050 -0.00013
F4 0.00027 0.00002 -0.00009
F5 -0.00006 0.00018 0.00039
F6 -0.03683 -0.00347 0.01963
F7 0.00018 0.00026 -0.00026
F8 -0.00008 -0.00013 0.00040
F9 0.00006 -0.00014 -0.00011
F10 0.00198 -0.00148 -0.00543
F11 -0.00004 -0.00026 -0.00032
F12 -0.00020 -0.00045 -0.00069
F13 0.00022 -0.00013 0.00013
F14 0.00028 -0.00053 -0.00027
F15 -0.00043 0.00010 0.00021
F16 -0.00037 0.00028 -0.00056
F17 -0.00030 0.00006 0.00032
F18 0.00000 0.00014 0.00017
F19 0.00009 0.00010 0.00011
F20 0.00759 0.00537 -0.00288
F21 0.00050 0.00019 -0.00061
F22 -0.00043 0.00076 -0.00019
F23 -0.00177 -0.00411 0.00254
F24 0.00040 -0.00062 -0.00299
F25 0.00003 0.00000 0.00003
F26 -0.00010 0.00009 -0.00040
F27 0.00008 -0.00045 -0.00012
F28 0.00190 0.00057 0.00002
F29 0.00103 -0.00060 0.00025
F30 -0.00006 -0.00044 0.00000
F31 0.00001 0.00010 -0.00006
F32 0.00013 0.00030 -0.00011

F6 moved by -0.01500 -0.00001 0.00000; energy -312470.190181
K1 -0.00827 0.00302 0.00215
K2 0.00072 -0.00022 0.00042
K3 0.00023 0.00005 -0.00002
K4 0.00037 0.00013 -0.00001
K5 -0.00217 0.00012 0.00041
K6 -0.00008 -0.00012 -0.00022
Rb1 -0.00029 -0.00013 -0.00027
Rb2 -0.00183 0.00079 -0.00188
Rb3 -0.00212 0.00055 0.00035
Rb4 0.00016 -0.00022 -0.00006
Rb5 -0.00009 0.00012 -0.00048
Rb6 0.00094 0.00063 -0.00020
Tl1 0.00002 0.00009 -0.00043
Tl2 0.00124 0.00074 -0.00292
Tl3 -0.00036 0.00067 0.00002
Tl4 -0.00016 0.00032 -0.00008
Tl5 -0.01045 -0.00731 0.01329
Tl6 -0.00052 0.00011 -0.00046
Hg1 -0.00024 0.00068 -0.00009
Hg2 -0.00044 -0.00035 0.00092
Hg3 -0.00015 -0.00041 -0.00047
Hg4 0.00009 0.00025 0.00013
Hg5 0.00264 -0.00143 0.00221
Hg6 -0.00030 -0.00026 0.00007
Hg7 0.00005 0.00007 -0.00042
Au1 0.00001 -0.00002 -0.00012
Au2 -0.00009 0.00042 0.00037
Au3 -0.00005 0.00002 0.00029
Au4 0.00027 -0.00038 0.00017
Au5 0.00013 0.00012 0.00033
Au6 -0.00068 -0.00009 -0.00148
Au7 0.00006 0.00073 -0.00087
F1 0.00010 0.00026 0.00026
F2 -0.00403 -0.00081 -0.00318
F3 0.00043 -0.00051 0.00045
F4 -0.00012 0.00009 -0.00013
F5 -0.00021 -0.00008 0.00005
F6 0.03568 0.00393 -0.01987
F7 0.00016 0.00028 0.00023
F8 0.00016 0.00008 -0.00015
F9 0.00004 -0.00013 0.00037
F10 -0.00237 0.00214 0.00556
F11 -0.00016 -0.00039 -0.00002
F12 -0.00001 -0.00036 0.00042
F13 0.00017 -0.00021 0.00052
F14 0.00036 -0.00023 0.00013
F15 -0.00033 -0.00046 0.00013
F16 -0.00016 -0.00054 -0.00077
F17 -0.00003 0.00014 -0.00082
F18 0.00000 0.00002 0.00043
F19 0.00024 -0.00041 -0.00041
F20 -0.00754 -0.00577 0.00293
F21 0.00003 0.00003 -0.00030
F22 0.00001 0.00012 0.00039
F23 0.00160 0.00450 -0.00246
F24 -0.00042 0.00064 0.00383
F25 0.00008 -0.00016 -0.00008
F26 0.00013 0.00006 -0.00038
F27 0.00018 -0.00054 0.00004
F28 -0.00208 -0.00062 0.00081
F29 -0.00068 -0.00015 0.00032
F30 -0.00001 0.00004 0.00048
F31 -0.00014 0.00034 0.00022
F32 0.00030 0.00008 0.00034

F6 moved by 0.00119 0.01495 0.00000; energy -312470.190046
K1 -0.00449 0.00522 0.00007
K2 0.00039 -0.00154 -0.00048
K3 0.00013 0.00003 0.00073
K4 0.00000 -0.00100 -0.00156
K5 0.00009 0.00200 -0.00074
K6 -0.00006 -0.00058 0.00101
Rb1 -0.00033 0.00009 0.00015
Rb2 0.00060 0.00233 -0.00071
Rb3 0.00064 0.00229 -0.00066
Rb4 0.00021 -0.00097 0.00113
Rb5 0.00004 -0.00007 0.00058
Rb6 -0.00043 -0.00159 0.00052
Tl1 0.00021 0.00077 0.00030
Tl2 -0.00020 0.00291 0.00087
Tl3 0.00002 -0.00525 0.00063
Tl4 -0.00024 0.00023 -0.00013
Tl5 0.00757 0.03483 -0.04063
Tl6 -0.00061 0.00026 0.00129
Hg1 -0.00054 -0.00130 -0.00100
Hg2 0.00016 -0.00338 0.00004
Hg3 -0.00014 -0.00048 0.00051
Hg4 0.00011 -0.00042 -0.00018
Hg5 0.00023 0.00241 -0.00304
Hg6 0.00081 0.00070 -0.00210
Hg7 -0.00027 0.00022 0.00099
Au1 -0.00041 0.00037 0.00004
Au2 -0.00032 0.00051 0.00035
Au3 -0.00001 0.00010 -0.00004
Au4 0.00101 -0.00012 -0.00032
Au5 -0.00003 0.00012 0.00006
Au6 0.00160 0.00041 0.00048
Au7 -0.00070 -0.00268 0.00217
F1 0.00024 0.00049 -0.00062
F2 0.00301 -0.00113 0.00385
F3 -0.00052 0.00316 -0.00121
F4 -0.00012 0.00112 0.00000
F5 0.00007 0.00058 0.00057
F6 -0.00626 -0.05384 0.04007
F7 0.00007 0.00061 -0.00098
F8 -0.00007 0.00062 0.00242
F9 0.00005 -0.00025 -0.00036
F10 -0.00332 -0.00152 0.00557
F11 0.00013 0.00002 -0.00062
F12 -0.00024 -0.00076 -0.00061
F13 0.00020 -0.00001 -0.00067
F14 0.00024 -0.00069 -0.00076
F15 -0.00009 0.00141 0.00013
F16 0.00024 0.00193 0.00033
F17 0.00005 -0.00046 0.00197
F18 0.00005 0.00019 -0.00035
F19 0.00014 0.00296 0.00077
F20 0.00576 0.00203 -0.00212
F21 -0.00015 -0.00049 -0.00163
F22 0.00039 0.00037 -0.00098
F23 -0.00274 0.00865 -0.00387
F24 -0.00061 -0.00215 0.00131
F25 -0.00012 0.00032 0.00018
F26 -0.00082 0.00237 -0.00082
F27 -0.00004 -0.00022 -0.00023
F28 -0.00097 -0.00144 -0.00080
F29 0.00087 -0.00147 0.00079
F30 -0.00007 -0.00070 -0.00027
F31 -0.00038 0.00146 -0.00069
F32 -0.00003 0.00051 -0.00073

F6 moved by -0.00119 -0.01495 0.00000; energy -312470.190040
K1 0.00437 -0.00514 0.00027
K2 -0.00025 0.00132 0.00057
K3 0.00024 0.00001 -0.00037
K4 0.00018 0.00105 0.00100
K5 0.00009 -0.00214 0.00099
K6 -0.00022 0.00019 -0.00111
Rb1 -0.00037 0.00020 -0.00017
Rb2 -0.00004 -0.00223 0.00040
Rb3 -0.00030 -0.00139 0.00071
Rb4 0.00024 0.00043 -0.00091
Rb5 -0.00009 0.00012 -0.00122
Rb6 0.00069 0.00166 -0.00058
Tl1 0.00006 -0.00029 -0.00066
Tl2 -0.00041 -0.00259 -0.00279
Tl3 -0.00063 0.00566 -0.00059
Tl4 -0.00012 0.00038 0.00008
Tl5 -0.00755 -0.03659 0.04208
Tl6 -0.00047 0.00021 -0.00144
Hg1 0.00018 0.00211 0.00037
Hg2 0.00050 0.00316 0.00043
Hg3 -0.00018 -0.00033 -0.00098
Hg4 0.00003 0.00058 0.00026
Hg5 -0.00030 -0.00350 0.00388
Hg6 -0.00049 -0.00042 0.00265
Hg7 0.00015 -0.00005 -0.00119
Au1 0.00006 -0.00044 -0.00012
Au2 0.00016 0.00036 0.00022
Au3 -0.00001 0.00001 0.00056
Au4 -0.00020 -0.00040 0.00030
Au5 0.00033 0.00010 0.00067
Au6 -0.00140 -0.00026 -0.00062
Au7 0.00003 0.00265 -0.00211
F1 0.00000 0.00003 0.00071
F2 -0.00325 0.00180 -0.00402
F3 0.00050 -0.00315 0.00151
F4 0.00026 -0.00100 -0.00023
F5 -0.00034 -0.00048 -0.00013
F6 0.00683 0.05442 -0.04253
F7 0.00027 -0.00006 0.00094
F8 0.00014 -0.00068 -0.00214
F9 0.00005 -0.00002 0.00063
F10 0.00291 0.00212 -0.00554
F11 -0.00034 -0.00067 0.00029
F12 0.00004 -0.00006 0.00036
F13 0.00019 -0.00033 0.00132
F14 0.00041 -0.00006 0.00062
F15 -0.00066 -0.00177 0.00019
F16 -0.00077 -0.00218 -0.00165
F17 -0.00037 0.00064 -0.00245
F18 -0.00005 -0.00003 0.00096
F19 0.00021 -0.00324 -0.00107
F20 -0.00579 -0.00228 0.00207
F21 0.00066 0.00071 0.00072
F22 -0.00080 0.00049 0.00119
F23 0.00275 -0.00852 0.00402
F24 0.00061 0.00219 -0.00040
F25 0.00023 -0.00048 -0.00022
F26 0.00082 -0.00220 0.00002
F27 0.00031 -0.00077 0.00015
F28 0.00079 0.00135 0.00169
F29 -0.00054 0.00074 -0.00020
F30 0.00000 0.00031 0.00075
F31 0.00023 -0.00103 0.00084
F32 0.00046 -0.00013 0.00097

F6 moved by 0.00262 0.00472 0.01400; energy -312470.189990
K1 0.00189 0.00002 0.00411
K2 -0.00003 -0.00067 0.00171
K3 0.00040 0.00013 -0.00153
K4 0.00008 -0.00017 0.00066
K5 -0.00065 -0.00421 0.00120
K6 -0.00020 0.00076 -0.00189
Rb1 -0.00008 -0.00107 -0.00139
Rb2 0.00055 0.00086 0.00430
Rb3 0.00101 0.00463 0.00488
Rb4 0.00021 0.00055 -0.00144
Rb5 -0.00026 0.00061 -0.00231
Rb6 -0.00009 0.00134 0.00134
Tl1 -0.00019 -0.00127 -0.00324
Tl2 0.00140 0.00077 -0.00692
Tl3 -0.00086 0.00090 0.00205
Tl4 -0.00018 0.00012 -0.00171
Tl5 -0.00837 -0.02855 0.06537
Tl6 -0.00059 -0.00077 -0.00358
Hg1 0.00004 0.00141 0.00033
Hg2 -0.00030 -0.00099 0.00383
Hg3 -0.00018 -0.00050 -0.00221
Hg4 -0.00014 0.00036 0.00070
Hg5 0.00039 -0.00054 0.00163
Hg6 -0.00017 -0.00011 -0.00028
Hg7 0.00039 -0.00018 -0.00229
Au1 0.00005 -0.00102 -0.00017
Au2 0.00010 0.00028 0.00036
Au3 -0.00008 0.00013 0.00027
Au4 -0.00018 -0.00014 0.00019
Au5 0.00025 0.00010 0.00027
Au6 -0.00017 -0.00089 0.00093
Au7 0.00009 0.00350 -0.00443
F1 -0.00011 0.00009 0.00179
F2 0.00100 0.00084 -0.00276
F3 -0.00010 -0.00193 -0.00097
F4 0.00000 0.00028 -0.00049
F5 -0.00047 0.00006 -0.00098
F6 0.01150 0.02034 -0.07541
F7 0.00033 0.00019 0.00226
F8 -0.00014 -0.00007 -0.00004
F9 -0.00018 -0.00001 0.00282
F10 -0.00399 0.00088 0.00447
F11 -0.00060 -0.00073 0.00095
F12 0.00048 0.00004 0.00254
F13 0.00022 -0.00041 0.00228
F14 0.00042 0.00116 0.00198
F15 -0.00031 0.00106 0.00069
F16 -0.00071 0.00081 -0.00350
F17 0.00009 0.00016 -0.00028
F18 -0.00006 -0.00045 0.00168
F19 0.00104 -0.00023 -0.00176
F20 -0.00139 0.00057 -0.00702
F21 0.00040 0.00027 0.00185
F22 -0.00081 -0.00097 0.00193
F23 0.00020 0.00346 -0.00537
F24 -0.00466 0.00152 0.00667
F25 0.00034 -0.00040 -0.00004
F26 -0.00010 0.00034 -0.00236
F27 0.00047 -0.00099 0.00088
F28 0.00125 -0.00083 0.00105
F29 0.00022 0.00070 0.00203
F30 0.00039 0.00162 0.00212
F31 0.00042 -0.00201 0.00025
F32 0.00074 -0.00064 0.00203

F6 moved by -0.00262 -0.00472 -0.01400; energy -312470.189994
K1 -0.00207 0.00002 -0.00380
K2 0.00018 0.00045 -0.00162
K3 -0.00004 -0.00008 0.00190
K4 0.00010 0.00023 -0.00120
K5 0.00085 0.00416 -0.00094
K6 -0.00008 -0.00115 0.00180
Rb1 -0.00062 0.00137 0.00137
Rb2 -0.00005 -0.00060 -0.00496
Rb3 -0.00070 -0.00392 -0.00493
Rb4 0.00024 -0.00110 0.00165
Rb5 0.00021 -0.00056 0.00168
Rb6 0.00036 -0.00126 -0.00143
Tl1 0.00046 0.00177 0.00290
Tl2 -0.00205 -0.00048 0.00502
Tl3 0.00025 -0.00045 -0.00206
Tl4 -0.00018 0.00050 0.00168
Tl5 0.00794 0.02537 -0.06361
Tl6 -0.00049 0.00124 0.00343
Hg1 -0.00039 -0.00058 -0.00093
Hg2 0.00092 0.00076 -0.00331
Hg3 -0.00014 -0.00032 0.00175
Hg4 0.00027 -0.00020 -0.00060
Hg5 -0.00045 -0.00057 -0.00075
Hg6 0.00048 0.00038 0.00085
Hg7 -0.00051 0.00033 0.00208
Au1 -0.00039 0.00094 0.00010
Au2 -0.00026 0.00059 0.00022
Au3 0.00006 -0.00002 0.00024
Au4 0.00099 -0.00038 -0.00022
Au5 0.00005 0.00011 0.00045
Au6 0.00043 0.00101 -0.00102
Au7 -0.00076 -0.00349 0.00442
F1 0.00034 0.00043 -0.00170
F2 -0.00127 -0.00014 0.00253
F3 0.00008 0.00191 0.00131
F4 0.00014 -0.00016 0.00028
F5 0.00020 0.00004 0.00141
F6 -0.01034 -0.01881 0.07330
F7 0.00001 0.00036 -0.00229
F8 0.00022 0.00001 0.00028
F9 0.00029 -0.00026 -0.00256
F10 0.00346 -0.00019 -0.00432
F11 0.00038 0.00008 -0.00128
F12 -0.00068 -0.00086 -0.00282
F13 0.00016 0.00008 -0.00163
F14 0.00023 -0.00192 -0.00212
F15 -0.00045 -0.00144 -0.00036
F16 0.00017 -0.00107 0.00218
F17 -0.00042 0.00004 -0.00023
F18 0.00007 0.00061 -0.00108
F19 -0.00070 -0.00008 0.00145
F20 0.00150 -0.00075 0.00689
F21 0.00010 -0.00005 -0.00276
F22 0.00042 0.00185 -0.00172
F23 -0.00031 -0.00296 0.00541
F24 0.00477 -0.00152 -0.00589
F25 -0.00023 0.00024 -0.00001
F26 0.00011 -0.00020 0.00158
F27 -0.00020 -0.00002 -0.00096
F28 -0.00145 0.00077 -0.00013
F29 0.00011 -0.00145 -0.00145
F30 -0.00045 -0.00202 -0.00165
F31 -0.00057 0.00247 -0.00007
F32 -0.00031 0.00102 -0.00179

F7 moved by 0.01500 0.00001 0.00000; energy -312470.190043
K1 -0.00006 0.00013 0.00015
K2 0.00014 -0.00018 0.00005
K3 0.00023 0.00024 0.00017
K4 0.00009 0.00004 -0.00042
K5 0.00004 -0.00029 0.00002
K6 0.00038 -0.00213 -0.00008
Rb1 0.00451 -0.00279 -0.00073
Rb2 0.00044 0.00046 -0.00033
Rb3 0.00014 0.00030 -0.00036
Rb4 0.01142 -0.00653 0.00145
Rb5 0.00003 0.00040 0.00006
Rb6 -0.00021 -0.00007 -0.00017
Tl1 0.00071 -0.00234 0.00016
Tl2 -0.00042 0.00181 -0.00097
Tl3 0.00371 0.00073 -0.00370
Tl4 -0.00023 0.00042 0.00031
Tl5 0.00024 -0.00062 -0.00052
Tl6 0.00719 -0.00250 0.00807
Hg1 -0.00018 0.00050 -0.00035
Hg2 0.00021 -0.00021 -0.00019
Hg3 -0.00386 0.00063 -0.00103
Hg4 0.00010 0.00009 -0.00009
Hg5 -0.00006 -0.00054 0.00023
Hg6 0.00022 0.00016 0.00018
Hg7 -0.00008 -0.00004 0.00001
Au1 -0.00018 0.00005 0.00104
Au2 -0.00014 0.00051 0.00037
Au3 -0.00036 0.00037 0.00117
Au4 0.00047 -0.00025 -0.00001
Au5 0.00053 0.00057 -0.00155
Au6 0.00003 0.00000 0.00002
Au7 -0.00021 0.00001 0.00003
F1 0.02143 0.00362 0.01488
F2 -0.00010 0.00024 0.00010
F3 -0.00012 -0.00046 0.00096
F4 -0.00107 0.00058 -0.00174
F5 -0.00014 0.00007 0.00029
F6 0.00006 -0.00007 -0.00002
F7 -0.05507 0.00970 -0.00898
F8 0.00008 -0.00022 0.00029
F9 -0.00002 -0.00017 -0.00056
F10 -0.00017 0.00033 0.00019
F11 -0.00011 -0.00032 -0.00020
F12 0.00013 -0.00096 -0.00023
F13 -0.00060 -0.00188 -0.00342
F14 0.01224 0.00439 -0.01165
F15 0.00221 0.00093 0.00469
F16 -0.00035 0.00017 0.00006
F17 -0.00022 0.00007 -0.00013
F18 0.00069 0.00079 -0.00023
F19 0.00016 -0.00002 0.00010
F20 0.00006 -0.00007 0.00008
F21 0.00000 0.00035 -0.00057
F22 0.00069 -0.00139 0.00026
F23 -0.00003 0.00023 0.00016
F24 0.00018 -0.00074 0.00037
F25 0.00008 -0.00011 0.00004
F26 -0.00019 0.00011 -0.00018
F27 0.00009 -0.00062 -0.00005
F28 -0.00008 -0.00020 0.00056
F29 -0.00045 -0.00093 0.00019
F30 -0.00171 -0.00293 0.00189
F31 -0.00251 0.00052 -0.00024
F32 -0.00002 0.00020 0.00006

F7 moved by -0.01500 -0.00001 0.00000; energy -312470.190034
K1 -0.00007 -0.00010 0.00017
K2 0.00001 -0.00003 0.00003
K3 0.00014 -0.00019 0.00019
K4 0.00009 0.00002 -0.00013
K5 0.00022 0.00043 0.00038
K6 -0.00071 0.00171 -0.00001
Rb1 -0.00560 0.00339 0.00086
Rb2 0.00014 -0.00040 0.00011
Rb3 0.00015 0.00011 0.00021
Rb4 -0.01017 0.00545 -0.00115
Rb5 -0.00008 -0.00034 -0.00070
Rb6 0.00047 0.00015 0.00009
Tl1 -0.00040 0.00283 -0.00049
Tl2 -0.00023 -0.00150 -0.00093
Tl3 -0.00429 -0.00028 0.00368
Tl4 -0.00012 0.00020 -0.00034
Tl5 0.00019 -0.00061 0.00004
Tl6 -0.00814 0.00291 -0.00755
Hg1 -0.00018 0.00033 -0.00026
Hg2 0.00042 -0.00001 0.00067
Hg3 0.00357 -0.00143 0.00068
Hg4 0.00004 0.00007 0.00018
Hg5 -0.00001 -0.00057 0.00061
Hg6 0.00010 0.00011 0.00040
Hg7 -0.00004 0.00021 -0.00020
Au1 -0.00017 -0.00012 -0.00112
Au2 -0.00002 0.00035 0.00021
Au3 0.00032 -0.00027 -0.00070
Au4 0.00033 -0.00026 -0.00001
Au5 -0.00020 -0.00035 0.00224
Au6 0.00018 0.00013 -0.00016
Au7 -0.00045 -0.00004 0.00001
F1 -0.02186 -0.00322 -0.01533
F2 -0.00017 0.00046 -0.00029
F3 0.00009 0.00044 -0.00063
F4 0.00122 -0.00047 0.00154
F5 -0.00013 0.00003 0.00014
F6 0.00004 0.00013 -0.00042
F7 0.05517 -0.00885 0.00876
F8 -0.00001 0.00015 -0.00004
F9 0.00012 -0.00011 0.00081
F10 -0.00024 0.00029 -0.00013
F11 -0.00010 -0.00032 -0.00013
F12 -0.00033 0.00015 -0.00005
F13 0.00095 0.00156 0.00407
F14 -0.01135 -0.00497 0.01121
F15 -0.00293 -0.00126 -0.00426
F16 -0.00018 -0.00041 -0.00137
F17 -0.00011 0.00012 -0.00037
F18 -0.00069 -0.00065 0.00081
F19 0.00017 -0.00029 -0.00040
F20 0.00006 -0.00015 -0.00014
F21 0.00052 -0.00013 -0.00034
F22 -0.00108 0.00221 -0.00005
F23 -0.00009 0.00018 -0.00008
F24 -0.00017 0.00078 0.00051
F25 0.00002 -0.00005 -0.00009
F26 0.00021 0.00004 -0.00060
F27 0.00018 -0.00038 -0.00003
F28 -0.00009 0.00014 0.00033
F29 0.00080 0.00019 0.00040
F30 0.00167 0.00249 -0.00139
F31 0.00237 -0.00006 0.00036
F32 0.00045 0.00018 0.00017

F7 moved by 0.00119 0.01495 0.00000; energy -312470.190233
K1 -0.00006 -0.00029 0.00003
K2 0.00001 0.00020 0.00009
K3 0.00022 -0.00113 0.00078
K4 0.00005 0.00002 0.00004
K5 0.00002 -0.00001 -0.00059
K6 -0.00238 -0.00424 -0.00198
Rb1 -0.00319 0.00501 0.00012
Rb2 0.00053 -0.00160 0.00018
Rb3 0.00019 0.00002 0.00042
Rb4 -0.00507 0.00490 -0.00052
Rb5 0.00006 -0.00158 -0.00066
Rb6 -0.00024 -0.00013 0.00098
Tl1 -0.00286 -0.00379 0.00065
Tl2 -0.00018 -0.00420 -0.00147
Tl3 0.00130 0.00605 0.00431
Tl4 -0.00043 0.00031 0.00091
Tl5 0.00017 -0.00087 -0.00010
Tl6 -0.00248 0.01452 -0.01788
Hg1 -0.00012 0.00033 -0.00012
Hg2 0.00033 0.00025 0.00057
Hg3 -0.00115 0.00144 -0.00127
Hg4 0.00013 -0.00002 0.00028
Hg5 -0.00004 -0.00084 0.00071
Hg6 0.00006 0.00012 0.00052
Hg7 -0.00008 0.00002 -0.00142
Au1 -0.00023 -0.00005 -0.00284
Au2 -0.00018 0.00062 0.00011
Au3 0.00057 0.00017 0.00211
Au4 0.00059 -0.00020 -0.00005
Au5 -0.00001 -0.00021 0.00061
Au6 0.00026 0.00015 -0.00035
Au7 -0.00054 0.00000 -0.00004
F1 0.00525 -0.00423 0.00530
F2 -0.00017 0.00069 -0.00044
F3 -0.00048 0.00004 -0.00082
F4 0.00079 -0.00199 0.00017
F5 -0.00019 0.00005 0.00012
F6 0.00004 0.00035 -0.00040
F7 0.00504 -0.02982 0.02345
F8 -0.00002 0.00007 -0.00012
F9 0.00049 0.00043 -0.00158
F10 -0.00018 0.00042 -0.00017
F11 -0.00018 -0.00024 -0.00018
F12 0.00042 0.00106 0.00025
F13 -0.00185 0.00242 0.00970
F14 0.00724 -0.00206 -0.00569
F15 -0.00005 -0.00300 0.00177
F16 -0.00042 -0.00058 -0.00081
F17 -0.00014 0.00015 -0.00048
F18 -0.00010 0.00004 0.00204
F19 0.00032 -0.00054 -0.00053
F20 0.00002 -0.00010 -0.00001
F21 0.00010 0.00228 -0.00042
F22 -0.00045 0.00292 -0.00024
F23 0.00000 0.00014 0.00009
F24 0.00009 0.00105 0.00089
F25 0.00009 -0.00011 -0.00009
F26 0.00012 -0.00008 -0.00131
F27 0.00015 -0.00044 -0.00036
F28 0.00014 0.00098 0.00060
F29 -0.00016 0.00118 0.00089
F30 -0.00144 0.00730 -0.00718
F31 -0.00020 0.00592 -0.00968
F32 0.00050 0.00084 0.00107

F7 moved by -0.00119 -0.01495 0.00000; energy -312470.190224
K1 -0.00006 0.00032 0.00030
K2 0.00013 -0.00041 0.00000
K3 0.00015 0.00117 -0.00040
K4 0.00013 0.00003 -0.00059
K5 0.00024 0.00017 0.00099
K6 0.00207 0.00376 0.00187
Rb1 0.00232 -0.00461 -0.00009
Rb2 0.00005 0.00166 -0.00040
Rb3 0.00009 0.00039 -0.00057
Rb4 0.00573 -0.00552 0.00076
Rb5 -0.00011 0.00163 0.00003
Rb6 0.00050 0.00020 -0.00106
Tl1 0.00308 0.00426 -0.00098
Tl2 -0.00044 0.00450 -0.00045
Tl3 -0.00193 -0.00566 -0.00428
Tl4 0.00006 0.00031 -0.00093
Tl5 0.00026 -0.00036 -0.00038
Tl6 0.00137 -0.01429 0.01819
Hg1 -0.00024 0.00050 -0.00049
Hg2 0.00031 -0.00048 -0.00007
Hg3 0.00082 -0.00227 0.00081
Hg4 0.00001 0.00019 -0.00019
Hg5 -0.00002 -0.00027 0.00014
Hg6 0.00026 0.00016 0.00006
Hg7 -0.00003 0.00013 0.00122
Au1 -0.00011 -0.00003 0.00280
Au2 0.00002 0.00025 0.00047
Au3 -0.00060 -0.00007 -0.00162
Au4 0.00021 -0.00031 0.00003
Au5 0.00033 0.00043 0.00007
Au6 -0.00005 -0.00002 0.00021
Au7 -0.00013 -0.00003 0.00008
F1 -0.00491 0.00482 -0.00515
F2 -0.00010 0.00001 0.00025
F3 0.00047 -0.00006 0.00114
F4 -0.00065 0.00211 -0.00039
F5 -0.00008 0.00005 0.00031
F6 0.00006 -0.00030 -0.00003
F7 -0.00473 0.03074 -0.02389
F8 0.00009 -0.00015 0.00037
F9 -0.00038 -0.00070 0.00181
F10 -0.00022 0.00020 0.00022
F11 -0.00003 -0.00041 -0.00015
F12 -0.00062 -0.00187 -0.00052
F13 0.00229 -0.00280 -0.00920
F14 -0.00655 0.00123 0.00552
F15 -0.00071 0.00263 -0.00145
F16 -0.00012 0.00033 -0.00052
F17 -0.00020 0.00005 -0.00003
F18 0.00010 0.00014 -0.00145
F19 0.00001 0.00023 0.00022
F20 0.00010 -0.00013 -0.00006
F21 0.00042 -0.00207 -0.00049
F22 0.00003 -0.00205 0.00045
F23 -0.00012 0.00026 -0.00001
F24 -0.00007 -0.00103 -0.00001
F25 0.00002 -0.00005 0.00005
F26 -0.00010 0.00023 0.00053
F27 0.00012 -0.00057 0.00028
F28 -0.00032 -0.00105 0.00030
F29 0.00051 -0.00191 -0.00030
F30 0.00130 -0.00746 0.00745
F31 0.00005 -0.00563 0.01009
F32 -0.00007 -0.00046 -0.00084

F7 moved by 0.00262 0.00472 0.01400; energy -312470.189641
K1 0.00002 -0.00022 -0.00158
K2 0.00045 -0.00095 -0.00286
K3 0.00005 0.00002 0.00172
K4 0.00019 0.00035 -0.00192
K5 -0.00025 -0.00186 -0.00205
K6 0.00008 0.00001 0.00408
Rb1 0.00092 -0.00117 0.00331
Rb2 -0.00002 0.00122 -0.00056
Rb3 -0.00008 0.00109 -0.00227
Rb4 -0.00233 0.00262 0.00442
Rb5 0.00024 -0.00079 0.00140
Rb6 0.00083 0.00149 -0.00189
Tl1 -0.00092 -0.00225 0.00498
Tl2 -0.00003 -0.00133 0.00084
Tl3 -0.00406 0.00627 -0.01978
Tl4 -0.00063 0.00141 0.00165
Tl5 0.00012 -0.00074 -0.00385
Tl6 0.00543 -0.00785 0.11302
Hg1 -0.00002 0.00071 -0.00086
Hg2 -0.00023 -0.00120 -0.00406
Hg3 -0.00079 -0.00050 0.00161
Hg4 0.00061 -0.00080 -0.00094
Hg5 -0.00005 0.00010 -0.00174
Hg6 0.00087 0.00090 0.00008
Hg7 -0.00023 -0.00067 0.00151
Au1 0.00000 -0.00039 0.00018
Au2 -0.00027 0.00047 0.00118
Au3 -0.00110 -0.00107 -0.00330
Au4 -0.00019 -0.00033 -0.00003
Au5 0.00232 0.00050 -0.00416
Au6 -0.00051 0.00015 0.00001
Au7 0.00019 -0.00024 -0.00022
F1 0.01476 0.00144 0.00196
F2 0.00019 -0.00087 0.00237
F3 0.00123 -0.00208 0.00169
F4 -0.00167 0.00010 0.00645
F5 -0.00029 0.00050 0.00192
F6 -0.00018 -0.00076 0.00236
F7 -0.01444 0.01402 -0.11897
F8 0.00039 -0.00144 0.00147
F9 0.00042 -0.00016 -0.00390
F10 -0.00030 0.00013 0.00160
F11 0.00000 0.00030 -0.00049
F12 0.00001 0.00012 -0.00179
F13 -0.00226 0.00453 0.00299
F14 -0.00311 -0.00440 -0.00400
F15 0.00535 0.00036 0.00670
F16 0.00118 0.00173 0.00473
F17 -0.00059 -0.00034 0.00065
F18 0.00014 0.00097 -0.00159
F19 -0.00062 0.00078 0.00227
F20 0.00117 0.00069 0.00207
F21 0.00043 0.00073 -0.00169
F22 0.00008 -0.00027 -0.00073
F23 -0.00099 0.00080 0.00257
F24 -0.00003 0.00081 0.00087
F25 0.00024 -0.00017 0.00048
F26 -0.00051 -0.00110 0.00310
F27 0.00024 -0.00111 -0.00040
F28 -0.00027 -0.00036 0.00109
F29 0.00016 0.00198 -0.00002
F30 -0.00021 -0.00433 -0.00397
F31 -0.00114 -0.00848 0.00355
F32 0.00003 0.00103 -0.00124

F7 moved by -0.00262 -0.00472 -0.01400; energy -312470.189569
K1 -0.00014 0.00024 0.00192
K2 -0.00030 0.00073 0.00294
K3 0.00032 0.00003 -0.00137
K4 -0.00001 -0.00029 0.00136
K5 0.00050 0.00198 0.00246
K6 -0.00041 -0.00052 -0.00422
Rb1 -0.00166 0.00151 -0.00327
Rb2 0.00060 -0.00117 0.00035
Rb3 0.00036 -0.00067 0.00214
Rb4 0.00274 -0.00313 -0.00418
Rb5 -0.00029 0.00084 -0.00205
Rb6 -0.00056 -0.00140 0.00183
Tl1 0.00121 0.00277 -0.00530
Tl2 -0.00059 0.00162 -0.00272
Tl3 0.00340 -0.00566 0.01963
Tl4 0.00027 -0.00080 -0.00171
Tl5 0.00031 -0.00050 0.00338
Tl6 -0.00689 0.01029 -0.12168
Hg1 -0.00033 0.00012 0.00025
Hg2 0.00086 0.00098 0.00454
Hg3 0.00048 -0.00033 -0.00214
Hg4 -0.00048 0.00097 0.00103
Hg5 0.00000 -0.00121 0.00259
Hg6 -0.00056 -0.00063 0.00048
Hg7 0.00012 0.00083 -0.00174
Au1 -0.00035 0.00033 -0.00027
Au2 0.00010 0.00040 -0.00060
Au3 0.00110 0.00120 0.00382
Au4 0.00099 -0.00019 0.00000
Au5 -0.00207 -0.00028 0.00495
Au6 0.00072 -0.00002 -0.00016
Au7 -0.00085 0.00022 0.00025
F1 -0.01488 -0.00095 -0.00180
F2 -0.00046 0.00157 -0.00257
F3 -0.00124 0.00203 -0.00138
F4 0.00173 0.00001 -0.00656
F5 0.00002 -0.00039 -0.00148
F6 0.00028 0.00082 -0.00281
F7 0.01559 -0.01534 0.12713
F8 -0.00031 0.00138 -0.00122
F9 -0.00032 -0.00011 0.00418
F10 -0.00010 0.00049 -0.00156
F11 -0.00021 -0.00095 0.00018
F12 -0.00022 -0.00093 0.00153
F13 0.00273 -0.00505 -0.00239
F14 0.00371 0.00364 0.00403
F15 -0.00589 -0.00069 -0.00626
F16 -0.00171 -0.00197 -0.00604
F17 0.00026 0.00053 -0.00115
F18 -0.00014 -0.00081 0.00223
F19 0.00096 -0.00110 -0.00257
F20 -0.00106 -0.00091 -0.00214
F21 0.00008 -0.00050 0.00078
F22 -0.00049 0.00117 0.00093
F23 0.00088 -0.00039 -0.00249
F24 0.00004 -0.00078 -0.00001
F25 -0.00014 0.00001 -0.00052
F26 0.00053 0.00123 -0.00387
F27 0.00003 0.00010 0.00033
F28 0.00009 0.00029 -0.00021
F29 0.00018 -0.00271 0.00059
F30 0.00014 0.00396 0.00457
F31 0.00095 0.00881 -0.00350
F32 0.00040 -0.00066 0.00150

F8 moved by 0.01500 0.00001 0.00000; energy -312470.190026
K1 -0.00019 -0.00007 0.00017
K2 -0.00004 0.00074 -0.00041
K3 0.00043 -0.00006 -0.00010
K4 0.01975 -0.00190 0.00968
K5 0.00019 0.00017 0.00025
K6 -0.00016 -0.00017 -0.00025
Rb1 -0.00034 0.00018 -0.00019
Rb2 0.00036 -0.00007 -0.00010
Rb3 0.00393 -0.00236 -0.00498
Rb4 0.00023 -0.00025 -0.00008
Rb5 -0.00005 0.00007 -0.00035
Rb6 -0.00020 -0.00022 -0.00076
Tl1 0.00007 0.00017 -0.00029
Tl2 -0.00035 0.00005 -0.00121
Tl3 0.00030 0.00061 -0.00114
Tl4 -0.00350 0.00007 0.00126
Tl5 0.00099 -0.00137 0.00005
Tl6 -0.00074 0.00025 -0.00030
Hg1 0.01286 0.02660 0.00810
Hg2 0.00004 0.00209 0.00080
Hg3 -0.00002 -0.00048 -0.00035
Hg4 -0.00077 0.00188 0.00167
Hg5 -0.00129 -0.00174 0.00152
Hg6 0.00913 -0.01629 0.01210
Hg7 0.00048 0.00039 -0.00033
Au1 -0.00031 0.00002 0.00005
Au2 0.00008 0.00085 -0.00002
Au3 0.00031 0.00128 -0.00086
Au4 0.00020 -0.00006 -0.00002
Au5 -0.00015 -0.00045 0.00055
Au6 0.00000 0.00033 -0.00004
Au7 -0.00084 -0.00235 0.00037
F1 0.00002 0.00021 0.00028
F2 0.00061 0.00190 -0.00027
F3 -0.00014 0.00042 0.00002
F4 0.00017 -0.00015 0.00018
F5 0.00082 -0.00468 -0.00085
F6 -0.00007 -0.00007 -0.00036
F7 0.00022 0.00022 0.00037
F8 -0.05575 -0.00135 -0.03506
F9 0.00044 -0.00044 -0.00023
F10 -0.00143 0.00419 0.00024
F11 -0.00098 -0.00109 -0.00045
F12 -0.00012 -0.00039 -0.00002
F13 0.00029 -0.00023 0.00042
F14 0.00035 -0.00027 0.00010
F15 -0.00039 -0.00024 0.00030
F16 -0.00061 -0.00065 -0.00107
F17 0.00835 -0.00320 -0.00033
F18 -0.00022 0.00007 0.00056
F19 0.00234 -0.00189 0.00064
F20 -0.00018 -0.00016 -0.00020
F21 0.00023 0.00012 -0.00035
F22 -0.00020 0.00046 0.00020
F23 0.00056 0.00069 -0.00066
F24 0.00003 0.00003 0.00046
F25 0.00132 -0.00006 -0.00133
F26 -0.00119 -0.00035 0.00184
F27 0.00488 -0.00115 0.00874
F28 -0.00007 0.00014 0.00060
F29 0.00016 -0.00038 0.00036
F30 0.00000 -0.00005 0.00043
F31 -0.00010 0.00036 0.00043
F32 0.00026 0.00017 0.00022

F8 moved by -0.01500 -0.00001 0.00000; energy -312470.190030
K1 0.00007 0.00010 0.00016
K2 0.00018 -0.00096 0.00050
K3 -0.00006 0.00010 0.00045
K4 -0.02105 0.00210 -0.01107
K5 0.00007 -0.00003 0.00016
K6 -0.00012 -0.00022 0.00015
Rb1 -0.00036 0.00011 0.00018
Rb2 0.00022 0.00012 -0.00012
Rb3 -0.00359 0.00271 0.00469
Rb4 0.00022 -0.00029 0.00030
Rb5 0.00000 -0.00002 -0.00030
Rb6 0.00047 0.00030 0.00071
Tl1 0.00020 0.00032 -0.00006
Tl2 -0.00028 0.00025 -0.00068
Tl3 -0.00092 -0.00018 0.00117
Tl4 0.00316 0.00055 -0.00136
Tl5 -0.00057 0.00015 -0.00053
Tl6 -0.00034 0.00023 0.00014
Hg1 -0.01339 -0.02545 -0.00850
Hg2 0.00062 -0.00234 -0.00034
Hg3 -0.00029 -0.00034 -0.00012
Hg4 0.00091 -0.00175 -0.00159
Hg5 0.00121 0.00068 -0.00068
Hg6 -0.00896 0.01625 -0.01135
Hg7 -0.00060 -0.00023 0.00012
Au1 -0.00004 -0.00010 -0.00014
Au2 -0.00023 0.00003 0.00058
Au3 -0.00033 -0.00117 0.00139
Au4 0.00059 -0.00046 -0.00001
Au5 0.00049 0.00066 0.00021
Au6 0.00021 -0.00021 -0.00011
Au7 0.00016 0.00237 -0.00034
F1 0.00022 0.00031 -0.00019
F2 -0.00089 -0.00124 0.00007
F3 0.00012 -0.00043 0.00030
F4 -0.00002 0.00027 -0.00041
F5 -0.00108 0.00484 0.00129
F6 0.00017 0.00012 -0.00009
F7 0.00012 0.00033 -0.00040
F8 0.05734 0.00117 0.03583
F9 -0.00034 0.00017 0.00052
F10 0.00106 -0.00356 -0.00019
F11 0.00079 0.00043 0.00011
F12 -0.00008 -0.00042 -0.00024
F13 0.00010 -0.00011 0.00024
F14 0.00030 -0.00048 -0.00023
F15 -0.00036 -0.00012 0.00003
F16 0.00007 0.00041 -0.00026
F17 -0.00849 0.00323 -0.00014
F18 0.00022 0.00010 0.00004
F19 -0.00205 0.00164 -0.00096
F20 0.00030 -0.00007 0.00013
F21 0.00028 0.00010 -0.00056
F22 -0.00021 0.00041 0.00000
F23 -0.00068 -0.00028 0.00074
F24 -0.00001 0.00000 0.00041
F25 -0.00123 -0.00009 0.00131
F26 0.00122 0.00051 -0.00265
F27 -0.00463 0.00019 -0.00868
F28 -0.00011 -0.00021 0.00029
F29 0.00018 -0.00037 0.00023
F30 -0.00007 -0.00034 0.00005
F31 -0.00004 0.00007 -0.00027
F32 0.00017 0.00020 0.00002

F8 moved by 0.00119 0.01495 0.00000; energy -312470.189735
K1 -0.00021 -0.00048 0.00017
K2 0.00006 -0.00032 0.00096
K3 0.00018 0.00027 -0.00091
K4 0.00040 0.00135 -0.00016
K5 0.00023 -0.00023 0.00066
K6 -0.00012 -0.00050 -0.00002
Rb1 -0.00040 0.00029 0.00038
Rb2 0.00027 -0.00004 -0.00018
Rb3 -0.00098 0.00266 0.00191
Rb4 0.00025 -0.00044 0.00039
Rb5 0.00003 -0.00011 -0.00063
Rb6 0.00023 0.00041 -0.00002
Tl1 0.00012 0.00065 -0.00008
Tl2 -0.00036 0.00005 -0.00093
Tl3 -0.00041 0.00118 0.00152
Tl4 -0.00234 0.00283 -0.00006
Tl5 0.00171 -0.00333 0.00035
Tl6 -0.00029 0.00108 -0.00072
Hg1 0.01568 0.06267 0.01162
Hg2 0.00067 0.00242 0.00266
Hg3 0.00073 -0.00091 0.00008
Hg4 0.00169 -0.00240 -0.00184
Hg5 -0.00111 -0.00202 0.00068
Hg6 -0.01345 0.02945 -0.01548
Hg7 -0.00024 -0.00244 -0.00178
Au1 -0.00005 0.00001 -0.00071
Au2 0.00386 0.00259 -0.00271
Au3 -0.00022 -0.00282 0.00186
Au4 -0.00078 -0.00050 -0.00012
Au5 0.00376 -0.00123 0.00484
Au6 0.00094 0.00131 -0.00001
Au7 0.00082 -0.00608 0.00126
F1 0.00034 0.00042 -0.00050
F2 -0.00008 0.00051 0.00018
F3 0.00015 -0.00054 0.00038
F4 -0.00005 -0.00003 -0.00060
F5 -0.00432 0.00517 0.00053
F6 -0.00006 0.00070 -0.00049
F7 -0.00001 0.00039 -0.00149
F8 -0.00715 -0.09761 -0.01058
F9 0.00063 -0.00043 0.00008
F10 0.00097 0.01226 0.00254
F11 -0.00203 0.00170 0.00281
F12 -0.00018 -0.00048 0.00002
F13 0.00002 0.00073 0.00117
F14 0.00050 -0.00122 -0.00088
F15 -0.00025 -0.00020 -0.00032
F16 -0.00070 -0.00063 -0.00222
F17 -0.00641 -0.00039 0.00073
F18 -0.00062 0.00148 0.00079
F19 0.00039 -0.00148 -0.00058
F20 0.00020 0.00060 0.00006
F21 0.00031 0.00011 -0.00040
F22 -0.00021 0.00055 0.00008
F23 0.00087 0.00315 -0.00140
F24 0.00004 0.00010 0.00029
F25 0.00073 -0.00091 0.00085
F26 0.00002 -0.00078 -0.00116
F27 0.00599 -0.00810 0.00635
F28 -0.00006 0.00001 0.00046
F29 0.00017 -0.00034 0.00012
F30 0.00001 -0.00107 0.00022
F31 -0.00007 0.00014 -0.00020
F32 0.00019 0.00094 0.00016

F8 moved by -0.00119 -0.01495 0.00000; energy -312470.189721
K1 0.00009 0.00050 0.00017
K2 0.00008 0.00014 -0.00086
K3 0.00019 -0.00022 0.00127
K4 -0.00014 -0.00129 -0.00034
K5 0.00003 0.00038 -0.00024
K6 -0.00016 0.00011 -0.00010
Rb1 -0.00030 0.00001 -0.00041
Rb2 0.00030 0.00008 -0.00005
Rb3 0.00132 -0.00229 -0.00213
Rb4 0.00020 -0.00009 -0.00020
Rb5 -0.00008 0.00017 -0.00002
Rb6 0.00003 -0.00034 -0.00007
Tl1 0.00015 -0.00017 -0.00028
Tl2 -0.00027 0.00025 -0.00098
Tl3 -0.00020 -0.00070 -0.00155
Tl4 0.00198 -0.00223 0.00007
Tl5 -0.00130 0.00210 -0.00079
Tl6 -0.00079 -0.00061 0.00056
Hg1 -0.01417 -0.05707 -0.01016
Hg2 0.00001 -0.00251 -0.00219
Hg3 -0.00105 0.00009 -0.00057
Hg4 -0.00155 0.00260 0.00195
Hg5 0.00108 0.00086 0.00019
Hg6 0.01484 -0.03136 0.01768
Hg7 0.00014 0.00257 0.00152
Au1 -0.00028 -0.00008 0.00062
Au2 -0.00410 -0.00173 0.00331
Au3 0.00021 0.00289 -0.00131
Au4 0.00160 0.00001 0.00012
Au5 -0.00353 0.00148 -0.00420
Au6 -0.00073 -0.00116 -0.00014
Au7 -0.00145 0.00608 -0.00117
F1 -0.00010 0.00009 0.00061
F2 -0.00021 0.00025 -0.00041
F3 -0.00017 0.00052 -0.00004
F4 0.00020 0.00013 0.00039
F5 0.00395 -0.00501 -0.00016
F6 0.00017 -0.00061 0.00002
F7 0.00035 0.00015 0.00148
F8 0.00428 0.09513 0.00745
F9 -0.00053 0.00016 0.00018
F10 -0.00145 -0.01197 -0.00271
F11 0.00176 -0.00236 -0.00307
F12 -0.00002 -0.00033 -0.00028
F13 0.00037 -0.00107 -0.00050
F14 0.00014 0.00048 0.00076
F15 -0.00051 -0.00016 0.00066
F16 0.00015 0.00035 0.00087
F17 0.00616 0.00070 -0.00133
F18 0.00063 -0.00132 -0.00016
F19 -0.00003 0.00111 0.00028
F20 -0.00010 -0.00083 -0.00015
F21 0.00020 0.00011 -0.00050
F22 -0.00020 0.00032 0.00014
F23 -0.00096 -0.00273 0.00144
F24 -0.00002 -0.00007 0.00058
F25 -0.00061 0.00073 -0.00093
F26 -0.00001 0.00090 0.00044
F27 -0.00576 0.00697 -0.00644
F28 -0.00012 -0.00006 0.00044
F29 0.00017 -0.00040 0.00047
F30 -0.00007 0.00069 0.00027
F31 -0.00007 0.00031 0.00039
F32 0.00025 -0.00057 0.00010

F8 moved by 0.00262 0.00472 0.01400; energy -312470.189881
K1 -0.00008 -0.00069 0.00021
K2 -0.00019 0.00119 0.00035
K3 0.00044 -0.00005 -0.00114
K4 0.01088 -0.00019 0.00626
K5 0.00020 0.00017 0.00022
K6 -0.00021 -0.00019 -0.00080
Rb1 -0.00032 0.00029 -0.00062
Rb2 0.00022 -0.00063 -0.00098
Rb3 -0.00160 0.00162 0.00529
Rb4 0.00027 -0.00014 -0.00078
Rb5 -0.00004 -0.00008 -0.00087
Rb6 0.00015 -0.00006 -0.00139
Tl1 0.00009 0.00020 -0.00097
Tl2 -0.00037 -0.00043 -0.00238
Tl3 0.00017 0.00302 -0.00328
Tl4 -0.00349 0.00112 0.00118
Tl5 0.00187 -0.00411 0.00168
Tl6 -0.00068 0.00042 -0.00105
Hg1 0.01579 0.05056 0.01520
Hg2 0.00007 0.00398 0.00312
Hg3 0.00001 -0.00056 -0.00073
Hg4 0.00000 0.00026 0.00116
Hg5 -0.00175 -0.00374 0.00317
Hg6 0.00880 -0.01718 0.01923
Hg7 0.00003 -0.00080 -0.00080
Au1 -0.00016 0.00017 -0.00021
Au2 -0.00157 -0.00026 0.00082
Au3 0.00029 0.00058 -0.00059
Au4 0.00052 -0.00029 -0.00002
Au5 -0.00019 -0.00024 -0.00007
Au6 0.00026 0.00089 0.00016
Au7 -0.00009 -0.00484 0.00073
F1 0.00017 0.00021 0.00073
F2 -0.00080 0.00335 -0.00159
F3 0.00001 -0.00069 0.00188
F4 0.00045 -0.00074 0.00044
F5 -0.00083 -0.00180 -0.00251
F6 0.00025 0.00232 -0.00124
F7 0.00027 0.00006 0.00096
F8 -0.04383 -0.03740 -0.06082
F9 0.00066 -0.00026 0.00096
F10 0.00112 0.01197 0.00034
F11 -0.00146 0.00178 0.00151
F12 -0.00004 -0.00032 0.00053
F13 0.00022 -0.00027 0.00077
F14 0.00030 -0.00023 0.00044
F15 -0.00057 -0.00068 0.00072
F16 -0.00097 -0.00150 -0.00204
F17 0.00039 0.00156 -0.00422
F18 -0.00022 0.00010 0.00094
F19 0.00174 -0.00393 -0.00054
F20 -0.00053 0.00003 -0.00076
F21 0.00015 0.00022 0.00012
F22 -0.00025 0.00059 0.00065
F23 0.00068 0.00046 -0.00120
F24 -0.00004 0.00020 0.00074
F25 0.00100 -0.00010 -0.00127
F26 0.00008 -0.00201 0.00415
F27 0.01210 -0.00398 0.01389
F28 0.00006 0.00058 0.00113
F29 0.00006 -0.00028 0.00063
F30 0.00004 -0.00014 0.00078
F31 0.00009 0.00053 0.00130
F32 0.00038 0.00046 0.00045

F8 moved by -0.00262 -0.00472 -0.01400; energy -312470.189886
K1 -0.00004 0.00073 0.00012
K2 0.00033 -0.00141 -0.00026
K3 -0.00006 0.00010 0.00148
K4 -0.01116 0.00034 -0.00691
K5 0.00005 -0.00002 0.00020
K6 -0.00008 -0.00020 0.00071
Rb1 -0.00038 0.00000 0.00060
Rb2 0.00036 0.00069 0.00078
Rb3 0.00216 -0.00138 -0.00588
Rb4 0.00018 -0.00040 0.00100
Rb5 -0.00001 0.00013 0.00022
Rb6 0.00011 0.00013 0.00133
Tl1 0.00018 0.00029 0.00062
Tl2 -0.00026 0.00074 0.00050
Tl3 -0.00079 -0.00262 0.00334
Tl4 0.00306 -0.00048 -0.00121
Tl5 -0.00146 0.00293 -0.00216
Tl6 -0.00040 0.00007 0.00090
Hg1 -0.01522 -0.04711 -0.01538
Hg2 0.00057 -0.00422 -0.00264
Hg3 -0.00031 -0.00026 0.00027
Hg4 0.00014 -0.00010 -0.00106
Hg5 0.00172 0.00265 -0.00236
Hg6 -0.00846 0.01714 -0.01878
Hg7 -0.00016 0.00094 0.00059
Au1 -0.00018 -0.00025 0.00013
Au2 0.00143 0.00114 -0.00027
Au3 -0.00031 -0.00050 0.00113
Au4 0.00028 -0.00023 0.00000
Au5 0.00053 0.00044 0.00083
Au6 -0.00004 -0.00076 -0.00031
Au7 -0.00057 0.00477 -0.00070
F1 0.00007 0.00031 -0.00065
F2 0.00055 -0.00268 0.00142
F3 -0.00003 0.00068 -0.00159
F4 -0.00031 0.00086 -0.00067
F5 0.00055 0.00189 0.00295
F6 -0.00015 -0.00229 0.00080
F7 0.00007 0.00048 -0.00101
F8 0.04283 0.03534 0.06081
F9 -0.00054 -0.00001 -0.00070
F10 -0.00155 -0.01156 -0.00031
F11 0.00121 -0.00240 -0.00179
F12 -0.00016 -0.00049 -0.00079
F13 0.00017 -0.00006 -0.00012
F14 0.00035 -0.00053 -0.00058
F15 -0.00018 0.00032 -0.00039
F16 0.00044 0.00126 0.00071
F17 -0.00079 -0.00134 0.00375
F18 0.00022 0.00008 -0.00033
F19 -0.00141 0.00366 0.00024
F20 0.00064 -0.00026 0.00069
F21 0.00037 0.00000 -0.00103
F22 -0.00016 0.00028 -0.00045
F23 -0.00080 -0.00005 0.00128
F24 0.00005 -0.00017 0.00012
F25 -0.00087 -0.00006 0.00123
F26 -0.00007 0.00219 -0.00500
F27 -0.01140 0.00291 -0.01348
F28 -0.00025 -0.00065 -0.00025
F29 0.00028 -0.00047 -0.00005
F30 -0.00010 -0.00026 -0.00031
F31 -0.00024 -0.00010 -0.00115
F32 0.00005 -0.00008 -0.00021

F9 moved by 0.01500 0.00001 0.00000; energy -312470.190225
K1 -0.00003 0.00007 0.00052
K2 0.00006 -0.00008 0.00024
K3 0.00643 -0.00097 0.00080
K4 -0.00006 -0.00020 -0.00001
K5 0.00009 0.00008 0.00074
K6 -0.00012 0.00020 -0.00004
Rb1 -0.00036 -0.00013 0.00013
Rb2 0.00041 0.00022 0.00004
Rb3 0.00024 0.00010 0.00015
Rb4 0.00023 -0.00057 -0.00016
Rb5 0.00367 0.00844 0.00332
Rb6 0.00010 0.00003 0.00013
Tl1 0.00373 -0.00117 0.00244
Tl2 -0.00167 0.00039 -0.00045
Tl3 -0.00041 -0.00007 0.00045
Tl4 0.01115 -0.00804 -0.01800
Tl5 0.00002 -0.00051 0.00022
Tl6 -0.00038 -0.00318 -0.00143
Hg1 -0.00125 0.00188 -0.00208
Hg2 0.00039 -0.00018 0.00031
Hg3 -0.00009 -0.00052 -0.00086
Hg4 -0.00013 0.00037 0.00037
Hg5 -0.00036 -0.00106 0.00076
Hg6 0.00016 -0.00100 -0.00066
Hg7 -0.00133 0.00119 -0.00108
Au1 0.00012 0.00000 -0.00028
Au2 -0.00094 0.00139 -0.00024
Au3 -0.00002 -0.00003 0.00039
Au4 0.00025 -0.00051 -0.00043
Au5 0.00067 0.00175 0.00017
Au6 0.00041 -0.00002 -0.00019
Au7 0.00008 0.00010 0.00015
F1 0.00020 0.00041 0.00055
F2 -0.00015 0.00054 -0.00050
F3 -0.00006 0.00006 0.00005
F4 0.00002 0.00017 -0.00029
F5 -0.00007 -0.00003 0.00007
F6 0.00006 0.00003 -0.00048
F7 0.00011 0.00071 0.00025
F8 0.00042 0.00052 0.00051
F9 -0.03067 0.00088 0.00814
F10 0.00005 0.00032 -0.00007
F11 0.00131 -0.00089 0.00004
F12 0.00237 -0.00015 0.00132
F13 -0.00015 0.00011 0.00033
F14 0.00002 0.00038 0.00095
F15 -0.00022 0.00029 -0.00014
F16 -0.00031 -0.00014 -0.00094
F17 -0.00193 -0.00043 -0.00213
F18 0.00063 -0.00009 0.00028
F19 0.00017 -0.00010 -0.00027
F20 0.00005 -0.00025 -0.00035
F21 0.00079 -0.00058 -0.00217
F22 0.00019 0.00027 0.00037
F23 -0.00004 0.00014 -0.00015
F24 -0.00041 -0.00036 0.00027
F25 -0.00009 -0.00089 0.00084
F26 0.00004 0.00016 -0.00060
F27 0.00361 0.00039 0.00926
F28 -0.00008 -0.00022 0.00004
F29 0.00023 -0.00040 0.00030
F30 0.00197 0.00449 -0.00211
F31 -0.00009 0.00021 0.00005
F32 0.00097 -0.00341 0.00119

F9 moved by -0.01500 -0.00001 0.00000; energy -312470.190207
K1 -0.00009 -0.00005 -0.00019
K2 0.00008 -0.00013 -0.00014
K3 -0.00712 0.00119 -0.00043
K4 0.00024 0.00026 -0.00055
K5 0.00017 0.00007 -0.00031
K6 -0.00016 -0.00059 -0.00007
Rb1 -0.00034 0.00044 -0.00016
Rb2 0.00017 -0.00017 -0.00026
Rb3 0.00004 0.00031 -0.00028
Rb4 0.00022 0.00003 0.00037
Rb5 -0.00376 -0.00831 -0.00392
Rb6 0.00016 0.00005 -0.00020
Tl1 -0.00351 0.00172 -0.00292
Tl2 0.00102 -0.00009 -0.00152
Tl3 -0.00021 0.00051 -0.00044
Tl4 -0.01184 0.00875 0.01804
Tl5 0.00041 -0.00072 -0.00069
Tl6 -0.00071 0.00369 0.00129
Hg1 0.00089 -0.00106 0.00150
Hg2 0.00024 -0.00004 0.00020
Hg3 -0.00023 -0.00030 0.00040
Hg4 0.00027 -0.00021 -0.00027
Hg5 0.00030 -0.00005 0.00009
Hg6 0.00015 0.00129 0.00124
Hg7 0.00122 -0.00106 0.00088
Au1 -0.00047 -0.00007 0.00021
Au2 0.00081 -0.00059 0.00081
Au3 0.00000 0.00013 0.00014
Au4 0.00056 0.00000 0.00041
Au5 -0.00036 -0.00153 0.00056
Au6 -0.00020 0.00015 0.00004
Au7 -0.00075 -0.00012 -0.00011
F1 0.00004 0.00011 -0.00046
F2 -0.00013 0.00016 0.00031
F3 0.00004 -0.00008 0.00027
F4 0.00012 -0.00005 0.00008
F5 -0.00020 0.00012 0.00036
F6 0.00004 0.00003 0.00003
F7 0.00024 -0.00017 -0.00027
F8 -0.00035 -0.00059 -0.00026
F9 0.03225 -0.00153 -0.00785
F10 -0.00045 0.00030 0.00012
F11 -0.00152 0.00028 -0.00042
F12 -0.00255 -0.00064 -0.00148
F13 0.00054 -0.00044 0.00032
F14 0.00063 -0.00113 -0.00108
F15 -0.00054 -0.00064 0.00047
F16 -0.00023 -0.00011 -0.00040
F17 0.00162 0.00062 0.00163
F18 -0.00063 0.00025 0.00033
F19 0.00017 -0.00021 -0.00004
F20 0.00006 0.00002 0.00028
F21 -0.00026 0.00081 0.00129
F22 -0.00061 0.00061 -0.00016
F23 -0.00007 0.00027 0.00022
F24 0.00041 0.00038 0.00061
F25 0.00021 0.00072 -0.00089
F26 -0.00003 -0.00001 -0.00018
F27 -0.00339 -0.00138 -0.00949
F28 -0.00010 0.00015 0.00086
F29 0.00014 -0.00036 0.00029
F30 -0.00206 -0.00498 0.00265
F31 -0.00005 0.00023 0.00012
F32 -0.00053 0.00383 -0.00096

F9 moved by 0.00119 0.01495 0.00000; energy -312470.190136
K1 -0.00008 0.00014 -0.00009
K2 0.00007 -0.00017 0.00006
K3 0.00018 0.00326 0.00013
K4 0.00012 0.00028 -0.00072
K5 0.00016 0.00014 0.00075
K6 0.00012 -0.00147 -0.00055
Rb1 -0.00029 0.00007 0.00016
Rb2 0.00035 0.00034 -0.00091
Rb3 0.00010 0.00025 -0.00030
Rb4 0.00029 -0.00175 -0.00031
Rb5 0.00626 0.01802 0.00762
Rb6 0.00012 -0.00015 -0.00037
Tl1 -0.00014 0.00663 -0.00413
Tl2 -0.00069 0.00269 -0.00408
Tl3 -0.00046 -0.00065 -0.00019
Tl4 -0.00824 0.01604 0.02488
Tl5 0.00038 -0.00052 -0.00046
Tl6 -0.00112 -0.00266 0.00009
Hg1 -0.00016 0.00065 0.00076
Hg2 0.00028 -0.00021 0.00044
Hg3 0.00038 -0.00247 -0.00001
Hg4 0.00032 -0.00057 0.00072
Hg5 0.00012 0.00002 0.00019
Hg6 -0.00027 0.00051 0.00020
Hg7 0.00089 -0.00209 0.00276
Au1 -0.00048 -0.00057 0.00124
Au2 0.00027 -0.00100 0.00103
Au3 -0.00028 0.00012 -0.00018
Au4 0.00046 -0.00054 0.00042
Au5 0.00015 0.00037 0.00056
Au6 -0.00026 0.00006 0.00050
Au7 -0.00045 0.00001 0.00008
F1 0.00027 0.00093 -0.00020
F2 -0.00011 0.00017 0.00020
F3 -0.00009 0.00026 0.00039
F4 0.00003 0.00027 -0.00015
F5 0.00000 -0.00012 0.00002
F6 0.00005 -0.00008 -0.00007
F7 0.00013 0.00088 -0.00020
F8 -0.00024 -0.00026 0.00017
F9 -0.00154 -0.04171 -0.02704
F10 -0.00045 0.00032 0.00006
F11 0.00108 0.00059 -0.00262
F12 0.00071 -0.00204 0.00189
F13 -0.00036 0.00229 -0.00094
F14 0.00056 0.00097 -0.00081
F15 -0.00028 0.00056 -0.00007
F16 -0.00026 -0.00004 -0.00074
F17 0.00056 0.00031 0.00028
F18 0.00129 0.00301 -0.00139
F19 0.00021 -0.00018 -0.00012
F20 0.00002 -0.00007 0.00009
F21 -0.00102 -0.00087 0.00185
F22 0.00072 0.00042 0.00173
F23 -0.00009 0.00022 0.00002
F24 -0.00077 -0.00086 0.00066
F25 0.00081 -0.00192 -0.00094
F26 0.00000 0.00010 -0.00020
F27 0.00029 -0.00274 -0.00028
F28 -0.00004 -0.00021 0.00106
F29 0.00194 -0.00169 -0.00001
F30 0.00199 0.00111 -0.00126
F31 0.00003 0.00076 0.00058
F32 -0.00356 0.00493 -0.00227

F9 moved by -0.00119 -0.01495 0.00000; energy -312470.190155
K1 -0.00004 -0.00012 0.00042
K2 0.00007 -0.00004 0.00003
K3 0.00024 -0.00320 0.00024
K4 0.00006 -0.00022 0.00016
K5 0.00010 0.00001 -0.00033
K6 -0.00040 0.00107 0.00045
Rb1 -0.00041 0.00022 -0.00018
Rb2 0.00023 -0.00028 0.00068
Rb3 0.00018 0.00016 0.00016
Rb4 0.00015 0.00119 0.00051
Rb5 -0.00580 -0.01678 -0.00768
Rb6 0.00014 0.00023 0.00029
Tl1 0.00039 -0.00616 0.00393
Tl2 0.00005 -0.00234 0.00217
Tl3 -0.00016 0.00108 0.00021
Tl4 0.00791 -0.01508 -0.02513
Tl5 0.00005 -0.00072 -0.00001
Tl6 0.00006 0.00313 -0.00025
Hg1 -0.00020 0.00020 -0.00137
Hg2 0.00036 0.00000 0.00007
Hg3 -0.00070 0.00165 -0.00045
Hg4 -0.00018 0.00074 -0.00062
Hg5 -0.00018 -0.00113 0.00066
Hg6 0.00057 -0.00025 0.00037
Hg7 -0.00100 0.00224 -0.00294
Au1 0.00013 0.00048 -0.00130
Au2 -0.00039 0.00181 -0.00046
Au3 0.00027 -0.00002 0.00071
Au4 0.00035 0.00003 -0.00044
Au5 0.00014 -0.00019 0.00016
Au6 0.00047 0.00007 -0.00065
Au7 -0.00023 -0.00003 -0.00004
F1 -0.00004 -0.00041 0.00029
F2 -0.00016 0.00053 -0.00040
F3 0.00007 -0.00027 -0.00007
F4 0.00011 -0.00015 -0.00007
F5 -0.00027 0.00022 0.00041
F6 0.00005 0.00014 -0.00038
F7 0.00021 -0.00033 0.00018
F8 0.00031 0.00020 0.00008
F9 0.00104 0.03993 0.02665
F10 0.00005 0.00030 -0.00001
F11 -0.00128 -0.00125 0.00228
F12 -0.00091 0.00120 -0.00216
F13 0.00074 -0.00259 0.00158
F14 0.00009 -0.00175 0.00071
F15 -0.00048 -0.00091 0.00040
F16 -0.00028 -0.00021 -0.00060
F17 -0.00086 -0.00010 -0.00076
F18 -0.00126 -0.00281 0.00197
F19 0.00013 -0.00013 -0.00019
F20 0.00008 -0.00016 -0.00016
F21 0.00151 0.00107 -0.00274
F22 -0.00110 0.00044 -0.00149
F23 -0.00003 0.00019 0.00005
F24 0.00078 0.00088 0.00021
F25 -0.00071 0.00179 0.00087
F26 0.00002 0.00005 -0.00059
F27 0.00001 0.00175 0.00026
F28 -0.00014 0.00015 -0.00016
F29 -0.00158 0.00094 0.00059
F30 -0.00209 -0.00150 0.00178
F31 -0.00017 -0.00032 -0.00041
F32 0.00392 -0.00449 0.00248

F9 moved by 0.00262 0.00472 0.01400; energy -312470.189745
K1 -0.00003 -0.00014 -0.00249
K2 0.00021 -0.00006 -0.00158
K3 0.00200 0.00015 0.00529
K4 0.00032 0.00056 -0.00246
K5 -0.00005 0.00041 -0.00388
K6 0.00009 -0.00206 0.00110
Rb1 -0.00094 0.00236 0.00013
Rb2 0.00018 -0.00124 -0.00211
Rb3 -0.00005 0.00038 -0.00188
Rb4 0.00022 -0.00074 0.00087
Rb5 0.00465 0.01050 0.00748
Rb6 0.00022 -0.00037 -0.00152
Tl1 0.00531 0.00373 0.00794
Tl2 0.00042 -0.00291 -0.00468
Tl3 0.00062 0.00137 -0.00373
Tl4 -0.01993 0.02724 0.06060
Tl5 0.00032 -0.00094 -0.00388
Tl6 0.00062 0.00409 0.00785
Hg1 -0.00103 0.00249 -0.00093
Hg2 0.00045 0.00021 -0.00223
Hg3 -0.00091 -0.00015 0.00439
Hg4 0.00085 0.00041 -0.00042
Hg5 0.00061 0.00067 -0.00143
Hg6 -0.00135 -0.00091 -0.00028
Hg7 0.00049 -0.00125 0.00321
Au1 -0.00044 -0.00015 0.00222
Au2 0.00364 -0.00598 0.00126
Au3 0.00032 -0.00023 0.00026
Au4 0.00043 -0.00003 0.00087
Au5 -0.00026 -0.00142 0.00099
Au6 -0.00061 -0.00010 0.00038
Au7 -0.00113 0.00017 0.00009
F1 0.00074 0.00030 -0.00303
F2 0.00004 -0.00020 0.00213
F3 0.00013 -0.00002 0.00127
F4 0.00030 -0.00057 0.00109
F5 -0.00012 -0.00013 0.00110
F6 -0.00017 -0.00045 0.00267
F7 -0.00049 -0.00101 -0.00344
F8 -0.00034 -0.00004 0.00109
F9 0.00153 -0.03794 -0.08569
F10 -0.00058 0.00018 0.00078
F11 0.00032 0.00042 -0.00280
F12 0.00261 0.00010 0.00148
F13 -0.00065 0.00263 -0.00268
F14 0.00026 -0.00567 -0.00610
F15 -0.00118 -0.00309 0.00243
F16 0.00029 0.00008 0.00215
F17 0.00267 0.00105 0.00298
F18 0.00152 0.00344 -0.00303
F19 -0.00015 0.00009 0.00127
F20 0.00073 0.00042 0.00212
F21 -0.00148 0.00217 0.00135
F22 -0.00006 0.00232 0.00084
F23 -0.00055 0.00020 0.00213
F24 0.00054 0.00076 0.00299
F25 0.00002 0.00027 -0.00099
F26 -0.00021 -0.00030 0.00141
F27 0.00613 -0.00096 0.00662
F28 0.00014 0.00125 0.00297
F29 -0.00308 0.00080 0.00335
F30 -0.00217 -0.00593 -0.00457
F31 -0.00017 0.00083 0.00056
F32 -0.00177 0.00304 -0.00386

F9 moved by -0.00262 -0.00472 -0.01400; energy -312470.189747
K1 -0.00009 0.00016 0.00282
K2 -0.00006 -0.00015 0.00168
K3 -0.00165 -0.00008 -0.00490
K4 -0.00014 -0.00051 0.00192
K5 0.00031 -0.00027 0.00428
K6 -0.00037 0.00168 -0.00120
Rb1 0.00024 -0.00207 -0.00013
Rb2 0.00039 0.00129 0.00190
Rb3 0.00034 0.00003 0.00174
Rb4 0.00022 0.00020 -0.00065
Rb5 -0.00442 -0.00969 -0.00795
Rb6 0.00005 0.00045 0.00146
Tl1 -0.00505 -0.00353 -0.00755
Tl2 -0.00103 0.00322 0.00283
Tl3 -0.00122 -0.00091 0.00375
Tl4 0.02134 -0.02834 -0.06624
Tl5 0.00011 -0.00029 0.00341
Tl6 -0.00172 -0.00370 -0.00800
Hg1 0.00067 -0.00168 0.00031
Hg2 0.00018 -0.00043 0.00272
Hg3 0.00059 -0.00068 -0.00488
Hg4 -0.00073 -0.00022 0.00051
Hg5 -0.00067 -0.00181 0.00227
Hg6 0.00165 0.00117 0.00086
Hg7 -0.00063 0.00146 -0.00345
Au1 0.00010 0.00006 -0.00230
Au2 -0.00381 0.00688 -0.00075
Au3 -0.00032 0.00033 0.00027
Au4 0.00037 -0.00049 -0.00091
Au5 0.00057 0.00161 -0.00029
Au6 0.00083 0.00022 -0.00055
Au7 0.00047 -0.00018 -0.00005
F1 -0.00050 0.00022 0.00313
F2 -0.00031 0.00092 -0.00233
F3 -0.00014 0.00000 -0.00095
F4 -0.00016 0.00068 -0.00131
F5 -0.00015 0.00023 -0.00066
F6 0.00027 0.00051 -0.00312
F7 0.00083 0.00155 0.00341
F8 0.00042 -0.00002 -0.00085
F9 -0.00322 0.03893 0.09094
F10 0.00019 0.00044 -0.00074
F11 -0.00055 -0.00111 0.00254
F12 -0.00280 -0.00092 -0.00178
F13 0.00103 -0.00297 0.00334
F14 0.00039 0.00497 0.00595
F15 0.00043 0.00271 -0.00208
F16 -0.00083 -0.00033 -0.00349
F17 -0.00300 -0.00083 -0.00346
F18 -0.00151 -0.00329 0.00364
F19 0.00049 -0.00040 -0.00158
F20 -0.00062 -0.00065 -0.00220
F21 0.00198 -0.00194 -0.00224
F22 -0.00035 -0.00146 -0.00064
F23 0.00044 0.00020 -0.00206
F24 -0.00052 -0.00073 -0.00213
F25 0.00009 -0.00045 0.00092
F26 0.00023 0.00044 -0.00220
F27 -0.00615 0.00000 -0.00687
F28 -0.00032 -0.00131 -0.00208
F29 0.00341 -0.00153 -0.00277
F30 0.00214 0.00564 0.00500
F31 0.00003 -0.00040 -0.00039
F32 0.00224 -0.00276 0.00413

F10 moved by 0.01500 0.00001 0.00000; energy -312470.189981
K1 -0.00107 -0.00090 -0.00064
K2 -0.00002 -0.00018 0.00003
K3 0.00014 0.00005 -0.00004
K4 -0.00023 0.00222 -0.00015
K5 0.00038 0.00028 0.00062
K6 -0.00015 -0.00025 0.00007
Rb1 -0.00038 0.00014 0.00018
Rb2 0.00052 -0.00001 0.00044
Rb3 0.00564 0.00587 -0.00449
Rb4 0.00022 -0.00033 0.00031
Rb5 0.00005 0.00006 -0.00031
Rb6 -0.00020 0.00062 -0.00038
Tl1 0.00012 0.00030 -0.00005
Tl2 -0.00049 0.00008 -0.00088
Tl3 0.00014 -0.00023 0.00074
Tl4 -0.00131 0.00072 -0.00051
Tl5 0.00552 -0.00746 0.00064
Tl6 -0.00100 0.00027 0.00087
Hg1 -0.00030 0.00073 -0.00019
Hg2 0.00049 0.00036 -0.00007
Hg3 -0.00042 -0.00056 -0.00043
Hg4 0.00034 -0.00030 0.00006
Hg5 0.03423 0.01741 -0.01150
Hg6 0.00206 -0.00147 -0.00052
Hg7 0.00003 -0.00080 -0.00079
Au1 0.00080 -0.00025 0.00039
Au2 -0.00052 0.00036 -0.00156
Au3 0.00114 0.00004 0.00065
Au4 0.00080 0.00177 -0.00254
Au5 -0.00074 0.00116 0.00024
Au6 -0.00442 -0.00861 0.00227
Au7 0.00121 0.00148 -0.00168
F1 0.00016 0.00023 -0.00005
F2 0.01067 -0.00357 0.00862
F3 0.00001 0.00040 -0.00080
F4 -0.00001 0.00007 -0.00025
F5 -0.00054 0.00005 0.00015
F6 0.00221 -0.00328 -0.00356
F7 0.00020 0.00029 -0.00013
F8 -0.00123 0.00126 0.00132
F9 0.00030 -0.00041 -0.00023
F10 -0.05831 -0.00751 0.01319
F11 -0.00051 -0.00030 0.00052
F12 -0.00017 -0.00047 -0.00022
F13 -0.00020 0.00013 0.00040
F14 -0.00012 -0.00017 -0.00008
F15 -0.00030 -0.00009 -0.00007
F16 -0.00040 -0.00014 -0.00070
F17 0.00200 -0.00070 0.00042
F18 0.00011 0.00007 0.00022
F19 0.00083 0.00056 0.00009
F20 -0.00038 0.00157 0.00078
F21 0.00022 0.00006 -0.00051
F22 -0.00010 0.00041 0.00003
F23 0.00171 -0.00057 -0.00142
F24 0.00030 0.00001 0.00016
F25 0.00050 -0.00051 0.00023
F26 -0.00087 0.00020 -0.00051
F27 0.00107 -0.00004 0.00037
F28 -0.00017 0.00006 0.00084
F29 0.00016 -0.00034 0.00017
F30 0.00007 -0.00042 0.00008
F31 -0.00027 0.00018 -0.00012
F32 0.00047 0.00048 0.00026

F10 moved by -0.01500 -0.00001 0.00000; energy -312470.190025
K1 0.00094 0.00095 0.00097
K2 0.00016 -0.00003 0.00007
K3 0.00023 0.00000 0.00040
K4 0.00035 -0.00215 -0.00040
K5 -0.00013 -0.00013 -0.00021
K6 -0.00013 -0.00014 -0.00018
Rb1 -0.00032 0.00015 -0.00021
Rb2 0.00007 0.00006 -0.00066
Rb3 -0.00505 -0.00512 0.00410
Rb4 0.00022 -0.00021 -0.00010
Rb5 -0.00010 -0.00001 -0.00034
Rb6 0.00046 -0.00055 0.00032
Tl1 0.00015 0.00018 -0.00031
Tl2 -0.00014 0.00022 -0.00102
Tl3 -0.00076 0.00067 -0.00073
Tl4 0.00095 -0.00012 0.00046
Tl5 -0.00488 0.00557 -0.00128
Tl6 -0.00008 0.00020 -0.00104
Hg1 -0.00005 0.00010 -0.00041
Hg2 0.00015 -0.00059 0.00058
Hg3 0.00011 -0.00025 -0.00005
Hg4 -0.00020 0.00047 0.00004
Hg5 -0.03781 -0.01991 0.01354
Hg6 -0.00165 0.00180 0.00130
Hg7 -0.00014 0.00096 0.00057
Au1 -0.00116 0.00018 -0.00048
Au2 0.00039 0.00052 0.00218
Au3 -0.00116 0.00006 -0.00012
Au4 0.00001 -0.00235 0.00259
Au5 0.00105 -0.00096 0.00049
Au6 0.00474 0.00885 -0.00241
Au7 -0.00192 -0.00151 0.00172
F1 0.00008 0.00029 0.00015
F2 -0.01121 0.00445 -0.00919
F3 -0.00004 -0.00041 0.00111
F4 0.00015 0.00004 0.00003
F5 0.00028 0.00004 0.00028
F6 -0.00215 0.00333 0.00302
F7 0.00013 0.00026 0.00010
F8 0.00125 -0.00138 -0.00113
F9 -0.00020 0.00014 0.00051
F10 0.06114 0.00953 -0.01378
F11 0.00031 -0.00036 -0.00085
F12 -0.00003 -0.00034 -0.00003
F13 0.00059 -0.00046 0.00026
F14 0.00077 -0.00058 -0.00005
F15 -0.00045 -0.00027 0.00041
F16 -0.00014 -0.00011 -0.00064
F17 -0.00231 0.00092 -0.00089
F18 -0.00011 0.00009 0.00039
F19 -0.00048 -0.00086 -0.00040
F20 0.00047 -0.00178 -0.00088
F21 0.00029 0.00016 -0.00039
F22 -0.00031 0.00046 0.00018
F23 -0.00184 0.00103 0.00153
F24 -0.00029 0.00002 0.00071
F25 -0.00040 0.00036 -0.00028
F26 0.00088 -0.00006 -0.00027
F27 -0.00081 -0.00097 -0.00046
F28 -0.00001 -0.00013 0.00005
F29 0.00018 -0.00041 0.00042
F30 -0.00014 0.00003 0.00040
F31 0.00013 0.00026 0.00029
F32 -0.00004 -0.00011 0.00000

F10 moved by 0.00119 0.01495 0.00000; energy -312470.190006
K1 0.00001 0.00104 -0.00007
K2 0.00012 -0.00115 -0.00024
K3 0.00017 -0.00014 0.00031
K4 0.00302 -0.00407 -0.00098
K5 0.00009 -0.00010 -0.00041
K6 -0.00016 -0.00018 0.00041
Rb1 -0.00035 0.00001 0.00020
Rb2 0.00024 0.00068 0.00048
Rb3 0.00445 0.00511 -0.00342
Rb4 0.00023 -0.00037 0.00062
Rb5 0.00004 -0.00006 0.00001
Rb6 0.00015 -0.00022 0.00110
Tl1 0.00015 0.00029 0.00001
Tl2 -0.00024 0.00075 -0.00039
Tl3 -0.00040 -0.00219 0.00165
Tl4 -0.00057 -0.00016 -0.00106
Tl5 -0.01109 0.03162 -0.00074
Tl6 -0.00097 0.00009 0.00111
Hg1 -0.00177 -0.00381 -0.00243
Hg2 0.00104 -0.00238 -0.00101
Hg3 -0.00059 -0.00044 -0.00003
Hg4 0.00011 -0.00075 -0.00081
Hg5 0.02517 0.01451 -0.00899
Hg6 -0.00075 -0.00031 -0.00742
Hg7 -0.00037 0.00038 0.00060
Au1 -0.00031 0.00068 -0.00009
Au2 -0.00108 0.00044 0.00105
Au3 0.00030 0.00058 0.00036
Au4 0.00053 0.00062 -0.00160
Au5 -0.00120 0.00107 -0.00060
Au6 0.00110 0.00047 0.00183
Au7 -0.00227 -0.00193 0.00183
F1 0.00002 0.00031 -0.00030
F2 -0.00162 -0.00362 0.00096
F3 -0.00018 0.00068 -0.00130
F4 -0.00015 0.00067 -0.00028
F5 0.00021 0.00115 0.00113
F6 -0.00158 -0.00188 0.00098
F7 0.00020 0.00038 -0.00026
F8 0.00385 0.01209 0.00818
F9 0.00008 -0.00015 -0.00003
F10 -0.01397 -0.05795 0.00785
F11 -0.00006 0.00025 -0.00055
F12 -0.00015 -0.00046 -0.00031
F13 0.00021 -0.00041 -0.00033
F14 0.00003 -0.00024 -0.00025
F15 -0.00025 0.00027 -0.00005
F16 0.00011 0.00104 0.00021
F17 0.00095 -0.00119 0.00164
F18 0.00003 -0.00024 0.00017
F19 -0.00055 0.00268 0.00055
F20 0.00024 0.00132 0.00029
F21 0.00033 0.00004 -0.00074
F22 -0.00018 0.00029 -0.00019
F23 -0.00232 0.00311 0.00324
F24 -0.00009 -0.00022 0.00053
F25 -0.00028 0.00056 0.00048
F26 -0.00011 0.00218 -0.00227
F27 0.00031 0.00029 0.00014
F28 -0.00026 -0.00063 -0.00006
F29 0.00030 -0.00052 0.00031
F30 0.00005 -0.00035 -0.00001
F31 -0.00015 0.00010 -0.00064
F32 0.00020 0.00041 -0.00038

F10 moved by -0.00119 -0.01495 0.00000; energy -312470.189999
K1 -0.00014 -0.00103 0.00039
K2 0.00003 0.00093 0.00034
K3 0.00020 0.00018 0.00005
K4 -0.00281 0.00413 0.00044
K5 0.00016 0.00024 0.00082
K6 -0.00012 -0.00021 -0.00051
Rb1 -0.00035 0.00028 -0.00022
Rb2 0.00034 -0.00063 -0.00070
Rb3 -0.00384 -0.00443 0.00305
Rb4 0.00021 -0.00017 -0.00041
Rb5 -0.00009 0.00011 -0.00066
Rb6 0.00012 0.00030 -0.00117
Tl1 0.00012 0.00020 -0.00037
Tl2 -0.00039 -0.00045 -0.00152
Tl3 -0.00022 0.00262 -0.00161
Tl4 0.00021 0.00078 0.00101
Tl5 0.01283 -0.03520 -0.00032
Tl6 -0.00011 0.00039 -0.00128
Hg1 0.00138 0.00457 0.00177
Hg2 -0.00041 0.00216 0.00152
Hg3 0.00028 -0.00037 -0.00044
Hg4 0.00004 0.00091 0.00090
Hg5 -0.02585 -0.01545 0.00997
Hg6 0.00103 0.00067 0.00795
Hg7 0.00026 -0.00022 -0.00081
Au1 -0.00002 -0.00075 0.00001
Au2 0.00092 0.00042 -0.00053
Au3 -0.00031 -0.00048 0.00016
Au4 0.00029 -0.00115 0.00159
Au5 0.00151 -0.00085 0.00133
Au6 -0.00094 -0.00041 -0.00193
Au7 0.00164 0.00190 -0.00178
F1 0.00022 0.00021 0.00039
F2 0.00144 0.00426 -0.00110
F3 0.00016 -0.00070 0.00160
F4 0.00029 -0.00056 0.00006
F5 -0.00049 -0.00104 -0.00069
F6 0.00168 0.00200 -0.00145
F7 0.00014 0.00016 0.00023
F8 -0.00368 -0.01174 -0.00776
F9 0.00002 -0.00012 0.00031
F10 0.01238 0.06022 -0.00721
F11 -0.00015 -0.00090 0.00023
F12 -0.00005 -0.00035 0.00005
F13 0.00018 0.00008 0.00100
F14 0.00062 -0.00051 0.00012
F15 -0.00050 -0.00063 0.00038
F16 -0.00065 -0.00129 -0.00155
F17 -0.00127 0.00137 -0.00215
F18 -0.00003 0.00040 0.00044
F19 0.00088 -0.00298 -0.00086
F20 -0.00016 -0.00163 -0.00041
F21 0.00019 0.00018 -0.00017
F22 -0.00023 0.00058 0.00041
F23 0.00221 -0.00270 -0.00319
F24 0.00010 0.00025 0.00034
F25 0.00039 -0.00072 -0.00052
F26 0.00013 -0.00203 0.00147
F27 -0.00004 -0.00132 -0.00020
F28 0.00008 0.00056 0.00095
F29 0.00005 -0.00022 0.00028
F30 -0.00012 -0.00004 0.00050
F31 0.00001 0.00033 0.00080
F32 0.00023 -0.00003 0.00062

F10 moved by 0.00262 0.00472 0.01400; energy -312470.190222
K1 -0.00057 -0.00081 -0.00022
K2 -0.00012 -0.00048 0.00043
K3 0.00023 -0.00021 -0.00025
K4 0.00057 0.00027 0.00139
K5 0.00022 -0.00077 -0.00048
K6 -0.00018 0.00012 -0.00064
Rb1 -0.00028 -0.00009 -0.00065
Rb2 0.00036 0.00035 -0.00154
Rb3 -0.00056 0.00047 0.00202
Rb4 0.00021 -0.00001 -0.00060
Rb5 -0.00006 0.00012 -0.00070
Rb6 -0.00008 0.00078 -0.00061
Tl1 0.00004 -0.00026 -0.00109
Tl2 -0.00033 -0.00015 -0.00293
Tl3 -0.00029 0.00100 -0.00099
Tl4 -0.00049 -0.00051 -0.00065
Tl5 0.00129 0.00096 0.00444
Tl6 -0.00091 -0.00014 -0.00064
Hg1 -0.00069 -0.00148 -0.00041
Hg2 0.00038 -0.00020 0.00151
Hg3 -0.00080 -0.00034 -0.00125
Hg4 -0.00020 0.00010 0.00016
Hg5 -0.00295 -0.00084 0.00550
Hg6 0.00728 -0.00211 0.00734
Hg7 -0.00009 0.00036 -0.00014
Au1 -0.00056 0.00077 -0.00040
Au2 -0.00237 0.00079 0.00575
Au3 -0.00022 0.00061 0.00042
Au4 0.00086 0.00001 0.00025
Au5 -0.00196 0.00120 -0.00124
Au6 0.00168 0.00023 0.00045
Au7 -0.00147 -0.00106 0.00126
F1 -0.00013 0.00010 0.00075
F2 0.00529 -0.00023 -0.00101
F3 0.00011 -0.00054 0.00054
F4 0.00010 -0.00006 0.00017
F5 0.00009 -0.00007 -0.00049
F6 -0.00519 0.00452 0.00305
F7 0.00034 0.00011 0.00151
F8 0.00124 0.00648 0.00228
F9 0.00001 -0.00014 0.00079
F10 -0.00110 -0.01354 -0.02713
F11 -0.00009 -0.00007 -0.00036
F12 0.00003 -0.00026 0.00048
F13 0.00033 -0.00095 0.00045
F14 0.00022 0.00046 0.00080
F15 -0.00047 -0.00020 0.00060
F16 -0.00052 0.00003 -0.00111
F17 0.00171 0.00026 -0.00195
F18 0.00016 -0.00072 0.00075
F19 0.00015 -0.00088 -0.00069
F20 -0.00056 0.00347 -0.00081
F21 0.00009 0.00013 0.00015
F22 -0.00018 0.00015 0.00068
F23 -0.00014 0.00119 -0.00001
F24 -0.00021 0.00025 0.00130
F25 -0.00012 0.00028 -0.00043
F26 0.00005 -0.00074 -0.00029
F27 0.00010 0.00175 -0.00002
F28 0.00028 0.00013 0.00167
F29 0.00008 -0.00009 0.00091
F30 0.00014 0.00056 0.00085
F31 -0.00006 -0.00004 0.00067
F32 0.00032 0.00005 0.00039

F10 moved by -0.00262 -0.00472 -0.01400; energy -312470.190238
K1 0.00047 0.00084 0.00056
K2 0.00027 0.00028 -0.00033
K3 0.00014 0.00025 0.00061
K4 -0.00041 -0.00019 -0.00192
K5 0.00004 0.00093 0.00090
K6 -0.00011 -0.00051 0.00054
Rb1 -0.00041 0.00039 0.00062
Rb2 0.00021 -0.00031 0.00133
Rb3 0.00083 -0.00008 -0.00213
Rb4 0.00024 -0.00053 0.00081
Rb5 0.00001 -0.00007 0.00006
Rb6 0.00035 -0.00071 0.00053
Tl1 0.00023 0.00075 0.00074
Tl2 -0.00030 0.00045 0.00104
Tl3 -0.00033 -0.00055 0.00099
Tl4 0.00013 0.00111 0.00061
Tl5 -0.00069 -0.00251 -0.00497
Tl6 -0.00018 0.00061 0.00049
Hg1 0.00032 0.00229 -0.00021
Hg2 0.00026 0.00000 -0.00100
Hg3 0.00048 -0.00047 0.00076
Hg4 0.00033 0.00007 -0.00007
Hg5 0.00306 -0.00018 -0.00476
Hg6 -0.00641 0.00251 -0.00606
Hg7 -0.00002 -0.00020 -0.00008
Au1 0.00023 -0.00082 0.00032
Au2 0.00208 0.00007 -0.00506
Au3 0.00021 -0.00053 0.00014
Au4 -0.00005 -0.00050 -0.00028
Au5 0.00222 -0.00094 0.00193
Au6 -0.00151 -0.00015 -0.00055
Au7 0.00079 0.00102 -0.00120
F1 0.00037 0.00041 -0.00065
F2 -0.00560 0.00098 0.00086
F3 -0.00012 0.00052 -0.00021
F4 0.00005 0.00017 -0.00038
F5 -0.00035 0.00016 0.00092
F6 0.00545 -0.00449 -0.00366
F7 0.00001 0.00043 -0.00153
F8 -0.00116 -0.00631 -0.00203
F9 0.00009 -0.00013 -0.00052
F10 -0.00006 0.01414 0.02660
F11 -0.00013 -0.00058 0.00002
F12 -0.00024 -0.00055 -0.00074
F13 0.00005 0.00062 0.00020
F14 0.00042 -0.00121 -0.00093
F15 -0.00028 -0.00017 -0.00027
F16 -0.00002 -0.00029 -0.00023
F17 -0.00199 -0.00006 0.00140
F18 -0.00016 0.00087 -0.00014
F19 0.00018 0.00055 0.00038
F20 0.00064 -0.00381 0.00070
F21 0.00043 0.00009 -0.00106
F22 -0.00023 0.00072 -0.00047
F23 0.00000 -0.00076 0.00011
F24 0.00022 -0.00022 -0.00043
F25 0.00022 -0.00043 0.00037
F26 -0.00003 0.00088 -0.00048
F27 0.00014 -0.00274 -0.00007
F28 -0.00046 -0.00020 -0.00078
F29 0.00026 -0.00065 -0.00032
F30 -0.00020 -0.00094 -0.00037
F31 -0.00008 0.00048 -0.00050
F32 0.00012 0.00032 -0.00014

F11 moved by 0.01500 0.00001 0.00000; energy -312470.190224
K1 -0.00015 0.00001 0.00014
K2 0.00007 -0.00022 -0.00041
K3 0.00363 -0.00125 0.00213
K4 0.00017 -0.00036 -0.00107
K5 0.00014 0.00001 0.00031
K6 -0.00016 -0.00030 -0.00041
Rb1 -0.00031 0.00011 0.00000
Rb2 0.00026 0.00005 0.00007
Rb3 0.00005 0.00050 0.00002
Rb4 0.00021 -0.00013 0.00021
Rb5 -0.00125 0.00075 0.00215
Rb6 0.00009 0.00015 0.00003
Tl1 -0.00025 -0.00003 0.00011
Tl2 -0.00005 0.00007 -0.00085
Tl3 -0.00020 0.00034 0.00032
Tl4 -0.00657 -0.00592 -0.00003
Tl5 0.00099 -0.00024 -0.00027
Tl6 -0.00044 0.00073 -0.00008
Hg1 0.00787 0.00141 -0.00964
Hg2 -0.00158 -0.00246 0.00321
Hg3 -0.00036 -0.00074 0.00022
Hg4 0.00198 0.00137 -0.00249
Hg5 0.00031 -0.00050 0.00025
Hg6 -0.00039 0.00096 0.00084
Hg7 0.00903 0.01625 0.00209
Au1 0.00012 -0.00158 -0.00020
Au2 0.00043 -0.00002 -0.00029
Au3 -0.00017 -0.00260 0.00031
Au4 0.00015 0.00016 -0.00018
Au5 0.00009 -0.00031 0.00064
Au6 -0.00016 0.00287 -0.00044
Au7 0.00000 0.00289 -0.00159
F1 -0.00021 0.00024 -0.00032
F2 -0.00005 0.00018 0.00025
F3 -0.00002 -0.00006 0.00006
F4 0.00003 0.00011 -0.00012
F5 -0.00171 0.00059 0.00263
F6 0.00011 0.00026 -0.00085
F7 0.00016 0.00020 0.00012
F8 -0.00085 -0.00187 -0.00052
F9 0.00146 0.00093 -0.00002
F10 -0.00061 0.00039 0.00010
F11 -0.02923 -0.00916 -0.00307
F12 -0.00065 -0.00020 -0.00028
F13 0.00056 -0.00038 0.00032
F14 0.00061 -0.00019 0.00006
F15 -0.00033 -0.00014 0.00004
F16 -0.00044 -0.00003 -0.00112
F17 0.00041 0.00002 0.00019
F18 -0.00157 0.00010 0.00126
F19 0.00135 -0.00085 -0.00100
F20 -0.00012 -0.00017 0.00008
F21 0.00055 0.00015 -0.00030
F22 -0.00044 0.00038 -0.00012
F23 0.00006 -0.00011 0.00001
F24 0.00005 0.00005 0.00033
F25 0.00621 0.00277 0.00328
F26 -0.00010 0.00004 -0.00039
F27 0.00625 -0.00578 0.00008
F28 -0.00012 -0.00008 0.00038
F29 0.00018 -0.00034 0.00023
F30 0.00012 -0.00041 0.00063
F31 -0.00005 0.00017 0.00003
F32 0.00484 0.00128 0.00291

F11 moved by -0.01500 -0.00001 0.00000; energy -312470.190247
K1 0.00003 0.00001 0.00019
K2 0.00007 0.00001 0.00051
K3 -0.00315 0.00118 -0.00161
K4 0.00000 0.00041 0.00052
K5 0.00012 0.00013 0.00010
K6 -0.00012 -0.00009 0.00031
Rb1 -0.00039 0.00018 -0.00002
Rb2 0.00031 0.00000 -0.00028
Rb3 0.00023 -0.00008 -0.00015
Rb4 0.00024 -0.00041 0.00000
Rb5 0.00116 -0.00070 -0.00279
Rb6 0.00018 -0.00008 -0.00010
Tl1 0.00052 0.00052 -0.00047
Tl2 -0.00058 0.00023 -0.00104
Tl3 -0.00042 0.00011 -0.00028
Tl4 0.00620 0.00664 -0.00003
Tl5 -0.00057 -0.00099 -0.00020
Tl6 -0.00063 -0.00026 -0.00008
Hg1 -0.00768 -0.00061 0.00836
Hg2 0.00221 0.00222 -0.00269
Hg3 0.00004 -0.00007 -0.00070
Hg4 -0.00207 -0.00100 0.00243
Hg5 -0.00037 -0.00062 0.00060
Hg6 0.00071 -0.00069 -0.00027
Hg7 -0.00895 -0.01540 -0.00222
Au1 -0.00048 0.00153 0.00014
Au2 -0.00060 0.00089 0.00088
Au3 0.00015 0.00272 0.00022
Au4 0.00066 -0.00067 0.00017
Au5 0.00021 0.00052 0.00008
Au6 0.00037 -0.00277 0.00028
Au7 -0.00065 -0.00287 0.00161
F1 0.00045 0.00027 0.00042
F2 -0.00022 0.00051 -0.00044
F3 0.00000 0.00005 0.00026
F4 0.00012 0.00001 -0.00010
F5 0.00146 -0.00050 -0.00222
F6 -0.00001 -0.00020 0.00039
F7 0.00018 0.00035 -0.00015
F8 0.00092 0.00179 0.00077
F9 -0.00137 -0.00122 0.00030
F10 0.00021 0.00024 -0.00005
F11 0.02849 0.00789 0.00337
F12 0.00045 -0.00061 0.00001
F13 -0.00017 0.00004 0.00035
F14 0.00003 -0.00056 -0.00020
F15 -0.00042 -0.00022 0.00029
F16 -0.00010 -0.00022 -0.00023
F17 -0.00073 0.00017 -0.00070
F18 0.00157 0.00003 -0.00065
F19 -0.00100 0.00053 0.00068
F20 0.00023 -0.00006 -0.00016
F21 -0.00004 0.00007 -0.00061
F22 0.00003 0.00049 0.00033
F23 -0.00017 0.00052 0.00006
F24 -0.00004 -0.00002 0.00053
F25 -0.00628 -0.00302 -0.00347
F26 0.00012 0.00010 -0.00040
F27 -0.00590 0.00464 -0.00013
F28 -0.00006 0.00001 0.00051
F29 0.00016 -0.00040 0.00036
F30 -0.00019 0.00003 -0.00015
F31 -0.00009 0.00027 0.00013
F32 -0.00436 -0.00088 -0.00259

F11 moved by 0.00119 0.01495 0.00000; energy -312470.190109
K1 -0.00010 0.00000 0.00041
K2 0.00004 0.00012 0.00010
K3 0.00124 0.00099 0.00176
K4 -0.00026 -0.00035 -0.00126
K5 0.00015 0.00009 0.00042
K6 -0.00024 0.00017 -0.00074
Rb1 -0.00031 -0.00022 -0.00003
Rb2 0.00029 0.00009 0.00005
Rb3 0.00025 -0.00011 -0.00036
Rb4 0.00023 -0.00019 -0.00024
Rb5 -0.00085 0.00219 0.00082
Rb6 0.00014 0.00002 -0.00010
Tl1 0.00006 -0.00061 0.00047
Tl2 -0.00005 0.00060 0.00044
Tl3 -0.00033 0.00026 -0.00037
Tl4 -0.00350 -0.00504 -0.00106
Tl5 0.00045 -0.00063 0.00001
Tl6 -0.00022 -0.00052 -0.00123
Hg1 0.00818 0.00228 -0.01082
Hg2 0.00081 0.00111 -0.00088
Hg3 0.00005 -0.00147 -0.00044
Hg4 -0.00782 0.01156 -0.00708
Hg5 -0.00034 -0.00063 0.00059
Hg6 -0.00008 -0.00358 0.00009
Hg7 0.01519 0.03486 0.00391
Au1 -0.00180 0.00009 -0.00014
Au2 0.00135 -0.00059 -0.00010
Au3 -0.00125 -0.00451 0.00061
Au4 -0.00003 0.00275 -0.00117
Au5 0.00017 -0.00059 0.00100
Au6 0.00035 -0.00078 0.00033
Au7 0.00108 0.00025 -0.00169
F1 -0.00012 0.00035 0.00024
F2 -0.00023 0.00092 -0.00068
F3 0.00000 -0.00005 0.00026
F4 0.00007 0.00007 -0.00006
F5 0.00088 -0.00169 0.00013
F6 0.00012 0.00038 -0.00083
F7 0.00017 0.00035 0.00065
F8 -0.00078 0.00192 0.00173
F9 -0.00042 0.00092 0.00073
F10 -0.00020 0.00089 0.00010
F11 -0.01153 -0.04521 0.00703
F12 0.00003 -0.00042 -0.00179
F13 0.00049 -0.00052 0.00041
F14 0.00080 0.00038 0.00066
F15 -0.00037 -0.00008 0.00024
F16 -0.00028 -0.00022 -0.00062
F17 -0.00021 0.00108 0.00040
F18 -0.00138 0.00191 0.00259
F19 0.00006 -0.00019 0.00015
F20 -0.00024 -0.00023 -0.00032
F21 0.00006 -0.00029 -0.00081
F22 -0.00017 -0.00009 0.00007
F23 0.00003 -0.00023 -0.00020
F24 0.00016 0.00009 0.00007
F25 0.00203 -0.00004 0.00105
F26 -0.00004 0.00002 -0.00015
F27 -0.00560 0.00329 0.00130
F28 -0.00011 -0.00008 0.00025
F29 0.00010 -0.00022 0.00005
F30 -0.00046 0.00249 0.00040
F31 -0.00005 0.00017 0.00028
F32 0.00434 -0.00321 0.00336

F11 moved by -0.00119 -0.01495 0.00000; energy -312470.190128
K1 -0.00002 0.00003 -0.00008
K2 0.00011 -0.00033 -0.00001
K3 -0.00080 -0.00103 -0.00132
K4 0.00044 0.00039 0.00071
K5 0.00011 0.00006 -0.00001
K6 -0.00004 -0.00056 0.00063
Rb1 -0.00038 0.00051 0.00000
Rb2 0.00029 -0.00005 -0.00027
Rb3 0.00004 0.00051 0.00023
Rb4 0.00021 -0.00035 0.00044
Rb5 0.00077 -0.00213 -0.00144
Rb6 0.00013 0.00006 0.00003
Tl1 0.00020 0.00109 -0.00083
Tl2 -0.00058 -0.00030 -0.00234
Tl3 -0.00029 0.00018 0.00037
Tl4 0.00326 0.00565 0.00105
Tl5 -0.00003 -0.00060 -0.00047
Tl6 -0.00086 0.00099 0.00106
Hg1 -0.00853 -0.00162 0.01024
Hg2 -0.00015 -0.00129 0.00134
Hg3 -0.00036 0.00063 -0.00003
Hg4 0.00759 -0.01119 0.00684
Hg5 0.00027 -0.00049 0.00027
Hg6 0.00039 0.00384 0.00051
Hg7 -0.01390 -0.03233 -0.00371
Au1 0.00141 -0.00015 0.00005
Au2 -0.00152 0.00145 0.00068
Au3 0.00121 0.00452 -0.00006
Au4 0.00081 -0.00317 0.00110
Au5 0.00013 0.00084 -0.00027
Au6 -0.00015 0.00091 -0.00048
Au7 -0.00170 -0.00029 0.00165
F1 0.00036 0.00017 -0.00014
F2 -0.00005 -0.00020 0.00047
F3 -0.00002 0.00003 0.00006
F4 0.00008 0.00005 -0.00015
F5 -0.00114 0.00177 0.00030
F6 -0.00002 -0.00033 0.00039
F7 0.00017 0.00019 -0.00066
F8 0.00087 -0.00197 -0.00150
F9 0.00052 -0.00118 -0.00045
F10 -0.00019 -0.00027 -0.00006
F11 0.01004 0.04220 -0.00759
F12 -0.00024 -0.00038 0.00153
F13 -0.00010 0.00017 0.00025
F14 -0.00014 -0.00113 -0.00079
F15 -0.00039 -0.00028 0.00010
F16 -0.00026 -0.00003 -0.00070
F17 -0.00012 -0.00087 -0.00092
F18 0.00134 -0.00174 -0.00191
F19 0.00026 -0.00010 -0.00045
F20 0.00035 -0.00001 0.00024
F21 0.00046 0.00051 -0.00010
F22 -0.00024 0.00096 0.00014
F23 -0.00014 0.00063 0.00027
F24 -0.00014 -0.00006 0.00080
F25 -0.00193 -0.00010 -0.00112
F26 0.00005 0.00013 -0.00064
F27 0.00592 -0.00428 -0.00139
F28 -0.00007 0.00002 0.00064
F29 0.00024 -0.00052 0.00054
F30 0.00040 -0.00285 0.00010
F31 -0.00009 0.00026 -0.00011
F32 -0.00384 0.00350 -0.00305

F11 moved by 0.00262 0.00472 0.01400; energy -312470.190247
K1 0.00003 0.00021 -0.00040
K2 0.00012 0.00016 -0.00083
K3 0.00087 0.00102 0.00346
K4 -0.00018 -0.00097 -0.00115
K5 0.00010 0.00035 -0.00055
K6 -0.00042 -0.00125 -0.00112
Rb1 -0.00034 0.00052 -0.00044
Rb2 0.00028 -0.00010 -0.00094
Rb3 0.00025 -0.00028 -0.00068
Rb4 0.00041 -0.00091 -0.00045
Rb5 0.00211 -0.00023 -0.00209
Rb6 0.00019 -0.00037 -0.00075
Tl1 0.00008 0.00113 -0.00057
Tl2 -0.00055 0.00058 -0.00391
Tl3 -0.00030 -0.00030 -0.00199
Tl4 -0.00126 -0.00142 0.00518
Tl5 -0.00006 -0.00064 -0.00086
Tl6 -0.00050 0.00086 0.00099
Hg1 -0.00054 -0.00049 0.00963
Hg2 0.00113 0.00212 -0.00337
Hg3 -0.00005 -0.00256 0.00090
Hg4 0.00169 0.00155 0.00372
Hg5 -0.00045 -0.00101 0.00054
Hg6 0.00036 -0.00182 0.00138
Hg7 0.00271 0.00650 0.00429
Au1 -0.00095 -0.00124 0.00072
Au2 0.00025 0.00024 0.00008
Au3 -0.00026 -0.00327 0.00077
Au4 -0.00012 0.00053 -0.00082
Au5 0.00014 0.00007 0.00074
Au6 -0.00033 0.00061 0.00017
Au7 -0.00095 -0.00195 -0.00097
F1 0.00035 0.00085 -0.00053
F2 -0.00019 0.00091 -0.00026
F3 -0.00002 0.00022 0.00074
F4 0.00017 0.00003 0.00049
F5 0.00033 -0.00171 0.00230
F6 -0.00006 -0.00024 0.00077
F7 0.00014 0.00028 -0.00012
F8 -0.00061 0.00305 0.00129
F9 0.00033 -0.00196 -0.00164
F10 0.00037 0.00008 -0.00011
F11 -0.01115 -0.00857 -0.02401
F12 -0.00010 -0.00107 0.00168
F13 0.00016 0.00120 -0.00065
F14 0.00041 -0.00077 -0.00061
F15 -0.00060 -0.00029 0.00078
F16 -0.00002 -0.00007 0.00067
F17 -0.00029 0.00088 -0.00049
F18 -0.00068 0.00538 0.00145
F19 -0.00062 0.00065 0.00119
F20 0.00027 -0.00030 0.00026
F21 0.00005 -0.00020 0.00076
F22 -0.00012 0.00066 0.00107
F23 -0.00013 -0.00013 0.00056
F24 -0.00032 -0.00027 0.00124
F25 0.00395 0.00169 -0.00001
F26 -0.00007 0.00017 0.00045
F27 -0.00168 0.00138 -0.00319
F28 0.00001 0.00019 0.00129
F29 0.00039 -0.00080 0.00093
F30 0.00020 -0.00194 0.00039
F31 0.00005 0.00070 0.00085
F32 0.00604 0.00246 0.00176

F11 moved by -0.00262 -0.00472 -0.01400; energy -312470.190254
K1 -0.00016 -0.00019 0.00073
K2 0.00002 -0.00037 0.00093
K3 -0.00036 -0.00110 -0.00293
K4 0.00037 0.00103 0.00061
K5 0.00016 -0.00021 0.00096
K6 0.00013 0.00085 0.00102
Rb1 -0.00036 -0.00022 0.00042
Rb2 0.00030 0.00016 0.00071
Rb3 0.00004 0.00070 0.00054
Rb4 0.00004 0.00036 0.00065
Rb5 -0.00215 0.00031 0.00148
Rb6 0.00008 0.00045 0.00067
Tl1 0.00019 -0.00063 0.00022
Tl2 -0.00008 -0.00027 0.00199
Tl3 -0.00032 0.00074 0.00201
Tl4 0.00088 0.00201 -0.00526
Tl5 0.00048 -0.00060 0.00038
Tl6 -0.00058 -0.00040 -0.00113
Hg1 0.00061 0.00133 -0.01076
Hg2 -0.00048 -0.00235 0.00389
Hg3 -0.00027 0.00171 -0.00136
Hg4 -0.00170 -0.00122 -0.00378
Hg5 0.00039 -0.00010 0.00031
Hg6 -0.00005 0.00210 -0.00081
Hg7 -0.00256 -0.00582 -0.00452
Au1 0.00060 0.00115 -0.00078
Au2 -0.00041 0.00062 0.00050
Au3 0.00024 0.00337 -0.00024
Au4 0.00093 -0.00104 0.00080
Au5 0.00016 0.00015 -0.00002
Au6 0.00054 -0.00048 -0.00032
Au7 0.00028 0.00194 0.00101
F1 -0.00010 -0.00032 0.00061
F2 -0.00008 -0.00022 0.00008
F3 0.00001 -0.00023 -0.00042
F4 -0.00003 0.00009 -0.00070
F5 -0.00062 0.00185 -0.00197
F6 0.00016 0.00029 -0.00121
F7 0.00020 0.00027 0.00008
F8 0.00070 -0.00317 -0.00106
F9 -0.00022 0.00169 0.00190
F10 -0.00078 0.00053 0.00016
F11 0.01029 0.00736 0.02418
F12 -0.00010 0.00025 -0.00194
F13 0.00022 -0.00152 0.00130
F14 0.00024 0.00002 0.00047
F15 -0.00015 -0.00007 -0.00045
F16 -0.00052 -0.00018 -0.00201
F17 -0.00003 -0.00069 -0.00001
F18 0.00066 -0.00513 -0.00079
F19 0.00096 -0.00097 -0.00151
F20 -0.00016 0.00007 -0.00033
F21 0.00046 0.00042 -0.00165
F22 -0.00029 0.00021 -0.00085
F23 0.00001 0.00055 -0.00049
F24 0.00033 0.00029 -0.00036
F25 -0.00396 -0.00189 -0.00005
F26 0.00009 -0.00002 -0.00124
F27 0.00192 -0.00238 0.00316
F28 -0.00019 -0.00026 -0.00039
F29 -0.00005 0.00005 -0.00034
F30 -0.00027 0.00154 0.00009
F31 -0.00018 -0.00026 -0.00068
F32 -0.00549 -0.00207 -0.00147

F12 moved by 0.01500 0.00001 0.00000; energy -312470.190013
K1 0.00000 -0.00006 -0.00078
K2 0.00010 -0.00002 -0.00023
K3 0.00944 0.00121 -0.00947
K4 0.00010 0.00004 -0.00046
K5 -0.00024 0.00052 0.00012
K6 -0.00046 -0.00169 0.00066
Rb1 0.00089 0.00046 0.00078
Rb2 -0.00030 0.00017 -0.00001
Rb3 0.00013 0.00019 -0.00033
Rb4 0.00049 -0.00079 0.00060
Rb5 0.00256 -0.00249 0.00207
Rb6 0.00010 -0.00026 -0.00042
Tl1 -0.00596 -0.00023 -0.00151
Tl2 0.03696 0.02385 0.05024
Tl3 -0.00061 -0.00031 0.00000
Tl4 -0.00065 0.00010 -0.00186
Tl5 0.00018 -0.00058 -0.00097
Tl6 -0.00115 0.00030 -0.00030
Hg1 -0.00008 0.00029 -0.00018
Hg2 0.00034 -0.00011 -0.00010
Hg3 0.00013 -0.00078 -0.00042
Hg4 0.00015 0.00004 -0.00010
Hg5 0.00003 -0.00033 0.00010
Hg6 0.00019 0.00033 0.00023
Hg7 0.00031 -0.00022 0.00013
Au1 -0.00019 -0.00004 -0.00021
Au2 -0.00002 0.00030 0.00029
Au3 -0.00003 0.00004 0.00022
Au4 0.00042 -0.00024 0.00001
Au5 0.00014 0.00001 0.00037
Au6 0.00000 0.00010 -0.00011
Au7 -0.00035 0.00001 -0.00003
F1 -0.00001 0.00052 -0.00028
F2 -0.00008 0.00023 0.00037
F3 -0.00013 0.00036 0.00034
F4 0.00011 -0.00003 -0.00014
F5 -0.00019 0.00012 0.00042
F6 -0.00005 -0.00010 0.00045
F7 0.00040 0.00077 -0.00010
F8 0.00001 -0.00011 0.00022
F9 0.00249 0.00048 0.00234
F10 -0.00027 0.00026 0.00019
F11 -0.00066 -0.00015 -0.00012
F12 -0.05845 -0.01897 -0.04197
F13 0.00060 -0.00085 0.00031
F14 0.00001 0.00096 0.00088
F15 -0.00028 0.00032 -0.00036
F16 -0.00017 -0.00022 -0.00044
F17 -0.00011 0.00004 -0.00007
F18 -0.00066 -0.00017 0.00011
F19 0.00009 -0.00005 0.00004
F20 0.00028 -0.00006 0.00045
F21 0.01224 0.00411 -0.00247
F22 -0.00592 0.00515 -0.00130
F23 -0.00019 0.00012 0.00045
F24 -0.00579 -0.00231 0.00035
F25 0.00012 -0.00009 0.00008
F26 0.00002 0.00009 -0.00017
F27 0.00085 -0.00092 -0.00096
F28 -0.00119 -0.00123 -0.00130
F29 0.00669 -0.00644 0.00334
F30 0.00629 -0.00327 0.00119
F31 0.00010 0.00073 0.00026
F32 0.00120 0.00098 -0.00047

F12 moved by -0.01500 -0.00001 0.00000; energy -312470.190020
K1 -0.00012 0.00008 0.00113
K2 0.00004 -0.00019 0.00033
K3 -0.00873 -0.00112 0.00925
K4 0.00007 0.00002 -0.00008
K5 0.00048 -0.00038 0.00030
K6 0.00020 0.00131 -0.00078
Rb1 -0.00157 -0.00020 -0.00079
Rb2 0.00087 -0.00012 -0.00021
Rb3 0.00015 0.00022 0.00020
Rb4 -0.00006 0.00027 -0.00039
Rb5 -0.00277 0.00277 -0.00287
Rb6 0.00017 0.00034 0.00036
Tl1 0.00616 0.00071 0.00121
Tl2 -0.03709 -0.02256 -0.04989
Tl3 0.00000 0.00076 0.00003
Tl4 0.00029 0.00052 0.00184
Tl5 0.00025 -0.00066 0.00052
Tl6 0.00008 0.00019 0.00014
Hg1 -0.00028 0.00053 -0.00043
Hg2 0.00030 -0.00010 0.00061
Hg3 -0.00045 -0.00004 -0.00005
Hg4 -0.00002 0.00014 0.00019
Hg5 -0.00009 -0.00079 0.00076
Hg6 0.00013 -0.00006 0.00035
Hg7 -0.00042 0.00039 -0.00035
Au1 -0.00015 -0.00004 0.00013
Au2 -0.00015 0.00057 0.00029
Au3 0.00000 0.00007 0.00031
Au4 0.00038 -0.00028 -0.00003
Au5 0.00016 0.00020 0.00036
Au6 0.00021 0.00004 -0.00004
Au7 -0.00032 -0.00003 0.00007
F1 0.00024 0.00000 0.00038
F2 -0.00020 0.00047 -0.00057
F3 0.00012 -0.00039 -0.00003
F4 0.00003 0.00014 -0.00008
F5 -0.00008 -0.00003 0.00001
F6 0.00015 0.00016 -0.00092
F7 -0.00006 -0.00024 0.00008
F8 0.00006 0.00005 0.00003
F9 -0.00242 -0.00076 -0.00212
F10 -0.00013 0.00036 -0.00015
F11 0.00044 -0.00051 -0.00021
F12 0.05763 0.01711 0.04033
F13 -0.00022 0.00052 0.00035
F14 0.00065 -0.00173 -0.00103
F15 -0.00047 -0.00069 0.00070
F16 -0.00037 -0.00003 -0.00091
F17 -0.00022 0.00015 -0.00044
F18 0.00066 0.00032 0.00052
F19 0.00025 -0.00027 -0.00036
F20 -0.00017 -0.00017 -0.00053
F21 -0.01163 -0.00382 0.00157
F22 0.00551 -0.00436 0.00147
F23 0.00008 0.00028 -0.00039
F24 0.00586 0.00235 0.00046
F25 -0.00001 -0.00007 -0.00013
F26 0.00000 0.00005 -0.00063
F27 -0.00058 -0.00008 0.00088
F28 0.00096 0.00113 0.00213
F29 -0.00637 0.00566 -0.00270
F30 -0.00640 0.00280 -0.00079
F31 -0.00024 -0.00030 -0.00009
F32 -0.00078 -0.00061 0.00072

F12 moved by 0.00119 0.01495 0.00000; energy -312470.190136
K1 -0.00011 0.00041 -0.00039
K2 0.00008 -0.00014 0.00015
K3 0.00234 0.00275 -0.00230
K4 0.00009 0.00000 -0.00045
K5 0.00018 0.00055 0.00065
K6 -0.00099 -0.00256 0.00047
Rb1 0.00048 -0.00255 0.00273
Rb2 0.00095 0.00030 -0.00153
Rb3 0.00014 0.00016 -0.00042
Rb4 0.00071 -0.00272 0.00026
Rb5 -0.00343 0.00699 -0.00159
Rb6 -0.00010 -0.00074 -0.00083
Tl1 -0.00215 0.00158 -0.00090
Tl2 0.02436 0.02758 0.03761
Tl3 0.00005 -0.00197 0.00009
Tl4 -0.00032 0.00068 -0.00093
Tl5 0.00028 -0.00034 -0.00072
Tl6 0.00018 -0.00449 -0.00193
Hg1 -0.00031 0.00050 -0.00021
Hg2 0.00035 -0.00025 0.00017
Hg3 -0.00011 -0.00207 -0.00061
Hg4 0.00019 0.00002 0.00010
Hg5 -0.00003 -0.00030 0.00008
Hg6 0.00016 0.00022 0.00006
Hg7 -0.00004 -0.00069 0.00168
Au1 -0.00020 -0.00040 0.00087
Au2 -0.00004 0.00027 0.00034
Au3 -0.00020 0.00007 0.00003
Au4 0.00041 -0.00029 0.00002
Au5 0.00019 0.00016 0.00034
Au6 -0.00004 0.00004 0.00007
Au7 -0.00022 0.00006 0.00004
F1 0.00018 0.00162 0.00049
F2 -0.00009 0.00018 0.00037
F3 -0.00040 0.00091 0.00068
F4 -0.00065 0.00100 -0.00102
F5 -0.00011 0.00005 0.00023
F6 0.00000 -0.00033 0.00043
F7 -0.00037 0.00182 0.00013
F8 0.00005 -0.00012 0.00025
F9 0.00049 -0.00172 0.00137
F10 -0.00027 0.00026 0.00022
F11 0.00006 -0.00035 -0.00088
F12 -0.02281 -0.04043 -0.04073
F13 -0.00002 0.00124 -0.00073
F14 0.00046 0.00093 0.00065
F15 0.00015 0.00090 -0.00036
F16 -0.00030 -0.00007 -0.00078
F17 -0.00017 0.00007 -0.00005
F18 0.00037 0.00200 -0.00139
F19 0.00010 0.00008 0.00000
F20 0.00013 -0.00020 0.00012
F21 0.00710 -0.00062 -0.00136
F22 -0.00210 0.01238 0.00566
F23 -0.00012 0.00007 0.00012
F24 -0.00261 -0.00508 0.00077
F25 0.00005 -0.00014 0.00003
F26 0.00004 0.00034 -0.00022
F27 0.00034 -0.00069 -0.00009
F28 -0.00023 -0.00179 0.00007
F29 0.00176 -0.00345 -0.00043
F30 -0.00339 0.00613 0.00463
F31 0.00012 0.00143 0.00069
F32 -0.00063 0.00079 -0.00175

F12 moved by -0.00119 -0.01495 0.00000; energy -312470.190143
K1 -0.00001 -0.00038 0.00074
K2 0.00006 -0.00008 -0.00005
K3 -0.00202 -0.00276 0.00271
K4 0.00008 0.00005 -0.00010
K5 0.00008 -0.00042 -0.00022
K6 0.00070 0.00218 -0.00057
Rb1 -0.00118 0.00276 -0.00274
Rb2 -0.00037 -0.00023 0.00132
Rb3 0.00014 0.00025 0.00029
Rb4 -0.00026 0.00218 -0.00005
Rb5 0.00312 -0.00669 0.00077
Rb6 0.00036 0.00082 0.00076
Tl1 0.00244 -0.00112 0.00053
Tl2 -0.02444 -0.02759 -0.03853
Tl3 -0.00067 0.00241 -0.00007
Tl4 -0.00003 -0.00007 0.00088
Tl5 0.00015 -0.00089 0.00026
Tl6 -0.00127 0.00498 0.00179
Hg1 -0.00005 0.00033 -0.00040
Hg2 0.00029 0.00003 0.00033
Hg3 -0.00021 0.00126 0.00015
Hg4 -0.00005 0.00015 0.00000
Hg5 -0.00003 -0.00082 0.00078
Hg6 0.00016 0.00004 0.00052
Hg7 -0.00008 0.00086 -0.00190
Au1 -0.00015 0.00033 -0.00095
Au2 -0.00012 0.00060 0.00024
Au3 0.00018 0.00003 0.00050
Au4 0.00039 -0.00023 -0.00004
Au5 0.00011 0.00005 0.00038
Au6 0.00025 0.00009 -0.00022
Au7 -0.00045 -0.00009 0.00000
F1 0.00006 -0.00111 -0.00040
F2 -0.00018 0.00052 -0.00057
F3 0.00038 -0.00093 -0.00036
F4 0.00081 -0.00089 0.00082
F5 -0.00016 0.00004 0.00021
F6 0.00010 0.00039 -0.00089
F7 0.00071 -0.00128 -0.00016
F8 0.00003 0.00005 0.00000
F9 -0.00039 0.00146 -0.00109
F10 -0.00013 0.00036 -0.00017
F11 -0.00027 -0.00031 0.00057
F12 0.02233 0.03959 0.03949
F13 0.00040 -0.00157 0.00139
F14 0.00018 -0.00167 -0.00077
F15 -0.00091 -0.00126 0.00070
F16 -0.00024 -0.00017 -0.00056
F17 -0.00016 0.00013 -0.00046
F18 -0.00037 -0.00184 0.00200
F19 0.00024 -0.00039 -0.00031
F20 -0.00003 -0.00003 -0.00020
F21 -0.00660 0.00082 0.00046
F22 0.00169 -0.01131 -0.00527
F23 0.00001 0.00034 -0.00006
F24 0.00266 0.00515 0.00001
F25 0.00006 -0.00003 -0.00008
F26 -0.00002 -0.00020 -0.00057
F27 -0.00008 -0.00031 0.00004
F28 0.00006 0.00170 0.00083
F29 -0.00149 0.00281 0.00100
F30 0.00342 -0.00657 -0.00419
F31 -0.00026 -0.00100 -0.00052
F32 0.00106 -0.00043 0.00200

F12 moved by 0.00262 0.00472 0.01400; energy -312470.189329
K1 -0.00060 -0.00017 -0.00310
K2 0.00011 0.00016 -0.00106
K3 -0.00392 0.00094 0.00748
K4 0.00012 0.00001 -0.00114
K5 0.00048 0.00169 -0.00130
K6 -0.00087 -0.00180 0.00242
Rb1 0.00003 0.00055 0.00402
Rb2 0.00141 -0.00146 -0.00138
Rb3 0.00010 0.00011 -0.00129
Rb4 0.00090 -0.00197 0.00159
Rb5 -0.00027 0.00209 0.00284
Rb6 -0.00005 -0.00098 -0.00137
Tl1 -0.00442 0.00020 0.00588
Tl2 0.06209 0.04658 0.10920
Tl3 -0.00025 -0.00089 -0.00092
Tl4 0.00003 -0.00040 -0.00381
Tl5 0.00016 -0.00042 -0.00350
Tl6 0.00001 -0.00300 0.00080
Hg1 -0.00009 0.00106 -0.00181
Hg2 0.00050 -0.00002 -0.00166
Hg3 -0.00010 -0.00097 0.00044
Hg4 0.00003 0.00040 -0.00075
Hg5 0.00014 0.00007 -0.00101
Hg6 -0.00007 -0.00026 -0.00058
Hg7 -0.00007 0.00148 -0.00038
Au1 0.00002 0.00001 0.00021
Au2 0.00020 0.00003 0.00020
Au3 -0.00009 0.00006 0.00019
Au4 0.00032 -0.00007 0.00003
Au5 0.00011 -0.00005 0.00039
Au6 -0.00023 0.00004 -0.00014
Au7 -0.00024 0.00009 -0.00008
F1 0.00019 0.00095 -0.00116
F2 0.00009 0.00001 0.00176
F3 -0.00038 0.00112 0.00096
F4 0.00010 -0.00007 -0.00008
F5 -0.00023 0.00019 0.00104
F6 -0.00050 -0.00051 0.00301
F7 -0.00005 0.00121 -0.00175
F8 0.00014 0.00006 0.00077
F9 0.00183 0.00125 0.00162
F10 -0.00032 0.00013 0.00080
F11 -0.00027 -0.00185 0.00197
F12 -0.05729 -0.05208 -0.13382
F13 0.00037 -0.00059 -0.00065
F14 0.00050 -0.00033 -0.00090
F15 -0.00037 -0.00008 -0.00029
F16 0.00009 -0.00030 0.00081
F17 -0.00019 0.00013 0.00059
F18 -0.00024 -0.00032 -0.00095
F19 -0.00020 0.00032 0.00082
F20 0.00092 0.00004 0.00177
F21 0.01287 0.00322 -0.00758
F22 -0.00604 0.01778 -0.00111
F23 -0.00068 -0.00017 0.00198
F24 -0.01090 -0.00671 0.01515
F25 0.00002 -0.00027 0.00038
F26 -0.00002 0.00013 0.00059
F27 -0.00030 -0.00013 0.00236
F28 -0.00077 -0.00190 -0.00239
F29 0.00956 -0.00854 0.00388
F30 -0.00371 0.00460 -0.00008
F31 0.00003 0.00150 0.00015
F32 0.00020 -0.00180 -0.00008

F12 moved by -0.00262 -0.00472 -0.01400; energy -312470.189382
K1 0.00047 0.00018 0.00343
K2 0.00003 -0.00037 0.00115
K3 0.00468 -0.00083 -0.00749
K4 0.00006 0.00005 0.00060
K5 -0.00021 -0.00153 0.00171
K6 0.00059 0.00142 -0.00251
Rb1 -0.00072 -0.00031 -0.00401
Rb2 -0.00082 0.00151 0.00117
Rb3 0.00018 0.00030 0.00115
Rb4 -0.00045 0.00142 -0.00138
Rb5 0.00019 -0.00203 -0.00350
Rb6 0.00031 0.00106 0.00130
Tl1 0.00470 0.00029 -0.00630
Tl2 -0.05705 -0.04262 -0.10298
Tl3 -0.00036 0.00134 0.00095
Tl4 -0.00038 0.00102 0.00381
Tl5 0.00026 -0.00082 0.00302
Tl6 -0.00109 0.00344 -0.00099
Hg1 -0.00027 -0.00023 0.00121
Hg2 0.00014 -0.00020 0.00217
Hg3 -0.00022 0.00015 -0.00091
Hg4 0.00010 -0.00024 0.00085
Hg5 -0.00020 -0.00119 0.00186
Hg6 0.00038 0.00053 0.00116
Hg7 -0.00005 -0.00132 0.00016
Au1 -0.00037 -0.00009 -0.00029
Au2 -0.00037 0.00084 0.00037
Au3 0.00006 0.00005 0.00033
Au4 0.00048 -0.00044 -0.00005
Au5 0.00019 0.00027 0.00033
Au6 0.00044 0.00009 -0.00001
Au7 -0.00043 -0.00011 0.00011
F1 0.00005 -0.00043 0.00126
F2 -0.00036 0.00069 -0.00196
F3 0.00036 -0.00114 -0.00064
F4 0.00003 0.00018 -0.00015
F5 -0.00004 -0.00009 -0.00061
F6 0.00060 0.00058 -0.00345
F7 0.00039 -0.00065 0.00172
F8 -0.00006 -0.00012 -0.00052
F9 -0.00179 -0.00152 -0.00138
F10 -0.00008 0.00049 -0.00075
F11 0.00006 0.00120 -0.00230
F12 0.05124 0.04763 0.12582
F13 0.00002 0.00025 0.00131
F14 0.00014 -0.00040 0.00079
F15 -0.00038 -0.00028 0.00061
F16 -0.00063 0.00005 -0.00215
F17 -0.00013 0.00007 -0.00110
F18 0.00023 0.00047 0.00156
F19 0.00054 -0.00064 -0.00114
F20 -0.00081 -0.00027 -0.00184
F21 -0.01215 -0.00295 0.00653
F22 0.00547 -0.01656 0.00123
F23 0.00056 0.00057 -0.00191
F24 0.01061 0.00655 -0.01394
F25 0.00008 0.00011 -0.00043
F26 0.00003 0.00002 -0.00138
F27 0.00056 -0.00087 -0.00244
F28 0.00052 0.00168 0.00301
F29 -0.00904 0.00762 -0.00321
F30 0.00367 -0.00492 0.00064
F31 -0.00018 -0.00106 0.00002
F32 0.00024 0.00218 0.00034

F13 moved by 0.01500 0.00001 0.00000; energy -312470.190227
K1 -0.00008 0.00001 0.00011
K2 0.00011 -0.00011 0.00004
K3 -0.00003 -0.00017 0.00036
K4 0.00011 0.00009 -0.00034
K5 0.00014 0.00004 0.00013
K6 0.00601 0.00197 -0.00433
Rb1 -0.00075 0.00021 0.00005
Rb2 0.00051 0.00008 -0.00019
Rb3 0.00014 0.00023 -0.00019
Rb4 0.00442 0.00024 0.00404
Rb5 0.00233 -0.00113 0.00010
Rb6 -0.00007 0.00010 -0.00008
Tl1 0.00058 0.00017 -0.00017
Tl2 -0.00098 -0.00009 -0.00090
Tl3 0.00063 0.00024 -0.00015
Tl4 -0.00012 0.00049 0.00034
Tl5 0.00004 -0.00049 -0.00058
Tl6 0.00350 -0.00395 0.00069
Hg1 -0.00037 0.00047 -0.00054
Hg2 0.00007 -0.00020 0.00003
Hg3 -0.00261 -0.00354 0.00267
Hg4 -0.00037 -0.00029 -0.00112
Hg5 -0.00034 -0.00056 -0.00006
Hg6 -0.00018 0.00005 0.00032
Hg7 -0.00275 0.00089 0.00059
Au1 0.00145 0.00117 -0.00262
Au2 -0.00021 -0.00027 0.00104
Au3 0.00032 -0.00087 0.00256
Au4 0.00096 0.00004 -0.00013
Au5 0.00105 0.00092 -0.00132
Au6 -0.00036 -0.00090 0.00112
Au7 0.00135 0.00003 0.00083
F1 0.00090 -0.00066 0.00061
F2 -0.00010 0.00040 -0.00011
F3 -0.00028 -0.00006 0.00064
F4 0.00013 0.00003 -0.00020
F5 0.00031 -0.00035 -0.00019
F6 0.00008 0.00003 -0.00019
F7 -0.00059 -0.00174 -0.00186
F8 0.00013 -0.00021 0.00020
F9 -0.00029 -0.00066 -0.00053
F10 -0.00060 0.00035 0.00023
F11 0.00026 -0.00006 -0.00035
F12 0.00031 -0.00065 0.00006
F13 -0.03200 0.00570 0.00048
F14 0.00076 0.00160 -0.00088
F15 -0.00085 0.00034 0.00070
F16 -0.00026 -0.00006 -0.00052
F17 -0.00019 0.00009 -0.00015
F18 0.01298 -0.00259 -0.00293
F19 0.00011 -0.00004 0.00001
F20 0.00004 -0.00010 0.00000
F21 0.00006 0.00092 -0.00071
F22 0.00103 0.00018 0.00025
F23 -0.00012 0.00014 0.00018
F24 0.00002 -0.00002 0.00051
F25 0.00001 -0.00012 0.00011
F26 -0.00002 0.00005 -0.00035
F27 0.00018 -0.00046 0.00002
F28 -0.00002 0.00002 0.00045
F29 0.00011 -0.00033 0.00031
F30 0.00049 -0.00161 -0.00083
F31 -0.00082 -0.00008 -0.00062
F32 0.00373 0.00520 0.00333

F13 moved by -0.01500 -0.00001 0.00000; energy -312470.190194
K1 -0.00005 0.00002 0.00022
K2 0.00003 -0.00010 0.00005
K3 0.00040 0.00023 0.00000
K4 0.00006 -0.00004 -0.00021
K5 0.00012 0.00011 0.00028
K6 -0.00675 -0.00255 0.00461
Rb1 0.00005 0.00008 -0.00008
Rb2 0.00006 -0.00003 -0.00003
Rb3 0.00014 0.00019 0.00005
Rb4 -0.00386 -0.00074 -0.00361
Rb5 -0.00236 0.00113 -0.00073
Rb6 0.00034 -0.00003 0.00001
Tl1 -0.00031 0.00032 -0.00018
Tl2 0.00035 0.00041 -0.00101
Tl3 -0.00125 0.00020 0.00015
Tl4 -0.00025 0.00012 -0.00037
Tl5 0.00038 -0.00074 0.00010
Tl6 -0.00456 0.00459 -0.00081
Hg1 0.00001 0.00036 -0.00007
Hg2 0.00058 -0.00002 0.00047
Hg3 0.00230 0.00264 -0.00310
Hg4 0.00055 0.00042 0.00123
Hg5 0.00028 -0.00056 0.00091
Hg6 0.00049 0.00022 0.00026
Hg7 0.00261 -0.00071 -0.00073
Au1 -0.00193 -0.00113 0.00277
Au2 0.00005 0.00113 -0.00045
Au3 -0.00034 0.00098 -0.00209
Au4 -0.00016 -0.00056 0.00011
Au5 -0.00076 -0.00073 0.00204
Au6 0.00056 0.00107 -0.00129
Au7 -0.00201 -0.00005 -0.00078
F1 -0.00068 0.00123 -0.00052
F2 -0.00017 0.00029 -0.00008
F3 0.00026 0.00004 -0.00032
F4 0.00002 0.00009 -0.00002
F5 -0.00058 0.00045 0.00062
F6 0.00002 0.00003 -0.00025
F7 0.00096 0.00228 0.00184
F8 -0.00006 0.00016 0.00005
F9 0.00039 0.00039 0.00079
F10 0.00020 0.00026 -0.00019
F11 -0.00048 -0.00059 0.00002
F12 -0.00051 -0.00017 -0.00033
F13 0.03238 -0.00576 -0.00065
F14 -0.00013 -0.00231 0.00076
F15 0.00009 -0.00069 -0.00036
F16 -0.00028 -0.00019 -0.00081
F17 -0.00013 0.00011 -0.00036
F18 -0.01254 0.00259 0.00345
F19 0.00023 -0.00027 -0.00031
F20 0.00008 -0.00013 -0.00007
F21 0.00046 -0.00071 -0.00020
F22 -0.00145 0.00067 -0.00003
F23 0.00000 0.00027 -0.00011
F24 0.00000 0.00004 0.00036
F25 0.00010 -0.00003 -0.00016
F26 0.00004 0.00009 -0.00043
F27 0.00009 -0.00054 -0.00009
F28 -0.00016 -0.00008 0.00045
F29 0.00023 -0.00041 0.00028
F30 -0.00057 0.00118 0.00129
F31 0.00068 0.00053 0.00079
F32 -0.00327 -0.00494 -0.00313

F13 moved by 0.00119 0.01495 0.00000; energy -312470.190078
K1 -0.00005 -0.00018 0.00067
K2 0.00002 -0.00007 0.00023
K3 0.00023 -0.00141 -0.00061
K4 0.00006 -0.00005 0.00004
K5 0.00014 -0.00021 0.00056
K6 0.00106 0.00254 -0.00049
Rb1 -0.00002 -0.00050 -0.00031
Rb2 0.00034 -0.00013 0.00094
Rb3 0.00013 0.00026 0.00038
Rb4 0.00180 0.00284 0.00319
Rb5 -0.00134 0.00358 -0.00114
Rb6 0.00007 0.00039 0.00049
Tl1 -0.00019 -0.00190 -0.00077
Tl2 -0.00030 -0.00178 0.00118
Tl3 -0.00029 0.00144 0.00027
Tl4 0.00049 -0.00098 -0.00185
Tl5 -0.00017 -0.00150 0.00057
Tl6 -0.00681 0.01634 -0.00219
Hg1 0.00002 0.00022 -0.00066
Hg2 0.00056 0.00037 0.00074
Hg3 -0.00107 0.00238 -0.00103
Hg4 -0.00070 -0.00060 0.00146
Hg5 0.00029 -0.00098 0.00144
Hg6 -0.00037 -0.00034 0.00052
Hg7 -0.00214 0.00262 -0.00601
Au1 -0.00008 0.00195 -0.00581
Au2 0.00045 0.00084 0.00016
Au3 0.00061 0.00089 0.00074
Au4 0.00039 0.00046 -0.00053
Au5 -0.00117 0.00155 -0.00087
Au6 0.00081 0.00194 -0.00314
Au7 -0.00138 -0.00021 -0.00016
F1 0.00127 -0.00103 0.00075
F2 -0.00016 0.00028 -0.00028
F3 -0.00004 -0.00034 -0.00013
F4 0.00009 -0.00014 -0.00003
F5 -0.00072 0.00078 0.00069
F6 0.00009 0.00019 -0.00054
F7 -0.00162 0.00286 0.00443
F8 -0.00001 0.00086 -0.00028
F9 0.00029 0.00223 0.00220
F10 0.00007 0.00004 -0.00076
F11 -0.00029 -0.00064 0.00142
F12 -0.00074 0.00103 -0.00092
F13 0.00380 -0.04599 0.00088
F14 -0.00010 0.00265 0.00011
F15 -0.00024 -0.00034 0.00020
F16 -0.00043 -0.00024 -0.00112
F17 0.00013 -0.00002 -0.00063
F18 -0.00315 -0.00299 0.00294
F19 0.00030 -0.00046 -0.00050
F20 -0.00027 -0.00008 -0.00052
F21 0.00106 0.00178 -0.00151
F22 -0.00042 0.00076 -0.00114
F23 0.00021 0.00056 -0.00048
F24 0.00027 0.00053 -0.00005
F25 -0.00013 -0.00015 -0.00025
F26 0.00000 0.00000 -0.00076
F27 -0.00016 -0.00006 0.00048
F28 -0.00014 -0.00004 -0.00035
F29 -0.00015 0.00040 -0.00001
F30 0.00048 0.00274 0.00194
F31 -0.00041 -0.00107 -0.00104
F32 0.00975 0.00617 0.00725

F13 moved by -0.00119 -0.01495 0.00000; energy -312470.190149
K1 -0.00007 0.00020 -0.00034
K2 0.00012 -0.00013 -0.00013
K3 0.00014 0.00147 0.00096
K4 0.00012 0.00010 -0.00059
K5 0.00012 0.00036 -0.00014
K6 -0.00143 -0.00296 0.00045
Rb1 -0.00068 0.00079 0.00029
Rb2 0.00024 0.00017 -0.00116
Rb3 0.00015 0.00015 -0.00051
Rb4 -0.00135 -0.00339 -0.00293
Rb5 0.00152 -0.00413 0.00054
Rb6 0.00020 -0.00031 -0.00056
Tl1 0.00048 0.00240 0.00041
Tl2 -0.00033 0.00208 -0.00310
Tl3 -0.00034 -0.00099 -0.00023
Tl4 -0.00085 0.00160 0.00182
Tl5 0.00059 0.00027 -0.00103
Tl6 0.00497 -0.01425 0.00206
Hg1 -0.00038 0.00061 0.00006
Hg2 0.00009 -0.00058 -0.00023
Hg3 0.00079 -0.00315 0.00050
Hg4 0.00089 0.00071 -0.00135
Hg5 -0.00034 -0.00014 -0.00058
Hg6 0.00067 0.00061 0.00006
Hg7 0.00206 -0.00250 0.00577
Au1 -0.00037 -0.00195 0.00577
Au2 -0.00060 0.00003 0.00043
Au3 -0.00061 -0.00079 -0.00023
Au4 0.00040 -0.00099 0.00051
Au5 0.00148 -0.00130 0.00149
Au6 -0.00059 -0.00178 0.00298
Au7 0.00068 0.00018 0.00019
F1 -0.00100 0.00154 -0.00065
F2 -0.00011 0.00043 0.00007
F3 0.00002 0.00033 0.00044
F4 0.00005 0.00025 -0.00019
F5 0.00046 -0.00069 -0.00028
F6 0.00001 -0.00013 0.00009
F7 0.00193 -0.00230 -0.00430
F8 0.00009 -0.00092 0.00052
F9 -0.00021 -0.00252 -0.00194
F10 -0.00046 0.00058 0.00081
F11 0.00007 -0.00002 -0.00176
F12 0.00056 -0.00186 0.00068
F13 -0.00258 0.04470 -0.00028
F14 0.00077 -0.00330 -0.00024
F15 -0.00051 -0.00003 0.00013
F16 -0.00011 -0.00001 -0.00022
F17 -0.00045 0.00021 0.00011
F18 0.00307 0.00320 -0.00228
F19 0.00004 0.00014 0.00018
F20 0.00038 -0.00015 0.00044
F21 -0.00055 -0.00156 0.00061
F22 0.00002 0.00013 0.00136
F23 -0.00032 -0.00015 0.00055
F24 -0.00025 -0.00050 0.00092
F25 0.00024 -0.00001 0.00019
F26 0.00002 0.00015 -0.00003
F27 0.00042 -0.00094 -0.00056
F28 -0.00004 -0.00002 0.00124
F29 0.00050 -0.00115 0.00060
F30 -0.00053 -0.00323 -0.00151
F31 0.00027 0.00150 0.00119
F32 -0.00954 -0.00598 -0.00712

F13 moved by 0.00262 0.00472 0.01400; energy -312470.189913
K1 0.00003 0.00014 -0.00095
K2 0.00016 -0.00042 -0.00117
K3 -0.00004 0.00002 0.00125
K4 0.00015 -0.00002 -0.00100
K5 0.00009 -0.00027 -0.00082
K6 -0.00017 0.00086 0.00308
Rb1 -0.00027 -0.00112 0.00015
Rb2 0.00025 0.00126 -0.00143
Rb3 0.00002 0.00059 -0.00121
Rb4 0.00441 0.00046 0.00678
Rb5 -0.00028 0.00394 0.00172
Rb6 0.00008 0.00026 -0.00169
Tl1 0.00042 -0.00037 0.00080
Tl2 -0.00040 0.00259 -0.00150
Tl3 0.00027 -0.00159 -0.00558
Tl4 -0.00084 0.00027 0.00145
Tl5 -0.00018 -0.00101 -0.00186
Tl6 0.00479 -0.01309 0.01000
Hg1 -0.00033 0.00000 0.00024
Hg2 0.00092 -0.00007 -0.00154
Hg3 -0.00360 -0.00370 0.00619
Hg4 0.00339 -0.00445 0.00221
Hg5 0.00023 -0.00073 -0.00035
Hg6 -0.00038 0.00066 0.00050
Hg7 -0.00105 0.00075 0.00167
Au1 -0.00969 0.01539 0.04537
Au2 0.00041 0.00060 0.00018
Au3 0.00451 -0.00254 0.00360
Au4 -0.00044 -0.00021 0.00037
Au5 -0.00062 -0.00286 0.00115
Au6 0.00024 0.00338 -0.00246
Au7 -0.00172 -0.00003 -0.00034
F1 0.00096 0.00241 -0.00460
F2 0.00005 -0.00048 0.00166
F3 -0.00009 -0.00034 0.00213
F4 -0.00008 0.00059 0.00102
F5 -0.00055 0.00095 0.00062
F6 -0.00011 -0.00084 0.00197
F7 -0.00406 0.01001 0.00146
F8 0.00012 0.00099 0.00018
F9 0.00009 -0.00064 -0.00193
F10 -0.00011 -0.00039 0.00014
F11 -0.00012 -0.00031 -0.00068
F12 -0.00027 -0.00097 -0.00101
F13 -0.00345 -0.01298 -0.06781
F14 -0.00004 0.00246 -0.00371
F15 -0.00097 0.00135 0.00207
F16 0.00033 0.00065 0.00173
F17 -0.00003 -0.00032 -0.00015
F18 0.00188 -0.00069 -0.00517
F19 -0.00041 0.00055 0.00111
F20 0.00064 0.00016 0.00094
F21 0.00007 -0.00128 -0.00072
F22 0.00038 -0.00242 0.00078
F23 -0.00051 0.00073 0.00110
F24 -0.00022 -0.00034 0.00102
F25 0.00011 0.00006 0.00008
F26 -0.00018 -0.00005 0.00126
F27 0.00028 -0.00037 -0.00040
F28 -0.00008 -0.00037 0.00147
F29 0.00036 -0.00042 0.00052
F30 0.00034 -0.00212 -0.00172
F31 -0.00045 0.00076 0.00297
F32 0.00575 0.00504 -0.00110

F13 moved by -0.00262 -0.00472 -0.01400; energy -312470.189940
K1 -0.00016 -0.00011 0.00128
K2 -0.00001 0.00021 0.00127
K3 0.00041 0.00001 -0.00089
K4 0.00002 0.00008 0.00045
K5 0.00017 0.00041 0.00124
K6 -0.00019 -0.00126 -0.00312
Rb1 -0.00043 0.00139 -0.00017
Rb2 0.00033 -0.00120 0.00122
Rb3 0.00026 -0.00018 0.00106
Rb4 -0.00349 -0.00084 -0.00590
Rb5 0.00024 -0.00393 -0.00233
Rb6 0.00018 -0.00017 0.00161
Tl1 -0.00015 0.00083 -0.00114
Tl2 -0.00023 -0.00229 -0.00037
Tl3 -0.00088 0.00203 0.00555
Tl4 0.00048 0.00034 -0.00150
Tl5 0.00061 -0.00021 0.00137
Tl6 -0.00584 0.01367 -0.00992
Hg1 -0.00002 0.00084 -0.00086
Hg2 -0.00029 -0.00017 0.00203
Hg3 0.00333 0.00298 -0.00662
Hg4 -0.00328 0.00469 -0.00222
Hg5 -0.00029 -0.00036 0.00119
Hg6 0.00070 -0.00040 0.00007
Hg7 0.00087 -0.00060 -0.00196
Au1 0.00991 -0.01621 -0.05006
Au2 -0.00058 0.00026 0.00041
Au3 -0.00458 0.00269 -0.00312
Au4 0.00126 -0.00031 -0.00043
Au5 0.00094 0.00312 -0.00043
Au6 -0.00002 -0.00330 0.00228
Au7 0.00104 0.00000 0.00035
F1 -0.00075 -0.00192 0.00467
F2 -0.00033 0.00118 -0.00185
F3 0.00007 0.00032 -0.00179
F4 0.00023 -0.00047 -0.00123
F5 0.00030 -0.00088 -0.00019
F6 0.00021 0.00090 -0.00243
F7 0.00429 -0.00926 -0.00129
F8 -0.00004 -0.00107 0.00008
F9 0.00002 0.00039 0.00220
F10 -0.00029 0.00102 -0.00008
F11 -0.00009 -0.00035 0.00036
F12 0.00005 0.00017 0.00073
F13 0.00313 0.01292 0.07217
F14 0.00075 -0.00316 0.00356
F15 0.00021 -0.00169 -0.00172
F16 -0.00086 -0.00089 -0.00306
F17 -0.00031 0.00051 -0.00034
F18 -0.00199 0.00085 0.00581
F19 0.00076 -0.00086 -0.00141
F20 -0.00053 -0.00040 -0.00101
F21 0.00046 0.00152 -0.00020
F22 -0.00078 0.00327 -0.00059
F23 0.00040 -0.00032 -0.00102
F24 0.00024 0.00037 -0.00015
F25 0.00000 -0.00024 -0.00012
F26 0.00020 0.00020 -0.00204
F27 0.00000 -0.00063 0.00033
F28 -0.00011 0.00030 -0.00058
F29 -0.00002 -0.00031 0.00006
F30 -0.00040 0.00171 0.00215
F31 0.00029 -0.00034 -0.00280
F32 -0.00539 -0.00474 0.00141

F14 moved by 0.01500 0.00001 0.00000; energy -312470.190055
K1 -0.00003 0.00002 0.00009
K2 0.00009 -0.00013 -0.00002
K3 0.00000 0.00002 0.00017
K4 0.00009 0.00004 -0.00027
K5 0.00014 -0.00005 0.00014
K6 -0.00084 0.00008 -0.00025
Rb1 -0.00324 -0.00045 -0.00241
Rb2 0.00033 0.00022 -0.00009
Rb3 0.00016 0.00025 -0.00007
Rb4 0.00229 0.00016 -0.00048
Rb5 0.00018 0.00022 -0.00032
Rb6 0.00005 0.00009 -0.00015
Tl1 0.00337 -0.00344 -0.00237
Tl2 -0.00042 0.00002 -0.00100
Tl3 0.00028 0.00025 0.00039
Tl4 0.00000 -0.00036 0.00057
Tl5 0.00019 -0.00033 -0.00048
Tl6 0.01437 0.00379 0.00794
Hg1 -0.00022 0.00011 -0.00039
Hg2 0.00019 -0.00056 -0.00009
Hg3 0.01030 -0.00786 -0.01132
Hg4 0.00047 -0.00003 -0.00026
Hg5 -0.00025 -0.00094 -0.00006
Hg6 -0.00007 -0.00033 0.00102
Hg7 -0.00056 0.00057 0.00147
Au1 -0.00004 -0.00022 0.00053
Au2 0.00014 0.00033 -0.00007
Au3 -0.00220 -0.00040 -0.00330
Au4 -0.00042 0.00081 0.00258
Au5 -0.00116 0.00075 0.00166
Au6 -0.00026 0.00061 0.00079
Au7 0.00039 -0.00009 -0.00034
F1 0.01743 -0.00561 -0.00065
F2 -0.00010 0.00039 -0.00003
F3 -0.00011 -0.00007 0.00037
F4 0.00044 -0.00024 0.00000
F5 0.00009 -0.00023 -0.00011
F6 0.00001 -0.00005 -0.00010
F7 0.01185 0.00614 -0.00768
F8 0.00006 0.00015 0.00003
F9 -0.00026 0.00012 0.00007
F10 -0.00064 0.00005 0.00008
F11 0.00018 0.00012 -0.00027
F12 -0.00042 -0.00024 0.00007
F13 0.00065 -0.00064 -0.00001
F14 -0.05539 0.00857 0.01367
F15 -0.00125 -0.00032 0.00074
F16 -0.00019 0.00001 -0.00034
F17 0.00041 0.00027 -0.00073
F18 0.00003 -0.00142 -0.00020
F19 0.00015 -0.00005 -0.00006
F20 0.00036 -0.00010 0.00007
F21 0.00072 -0.00014 -0.00048
F22 -0.00009 0.00003 0.00022
F23 -0.00031 0.00014 0.00028
F24 -0.00040 0.00008 0.00037
F25 0.00000 0.00009 -0.00003
F26 0.00002 0.00006 -0.00035
F27 0.00018 -0.00016 -0.00004
F28 -0.00005 -0.00002 0.00052
F29 0.00034 0.00008 0.00056
F30 0.00293 -0.00091 0.00074
F31 -0.00022 0.00061 -0.00021
F32 0.00025 0.00024 -0.00010

F14 moved by -0.01500 -0.00001 0.00000; energy -312470.189997
K1 -0.00010 0.00001 0.00026
K2 0.00005 -0.00008 0.00012
K3 0.00036 0.00001 0.00018
K4 0.00009 0.00001 -0.00028
K5 0.00012 0.00020 0.00030
K6 0.00056 -0.00044 0.00014
Rb1 0.00258 0.00072 0.00236
Rb2 0.00025 -0.00016 -0.00011
Rb3 0.00013 0.00017 -0.00006
Rb4 -0.00184 -0.00071 0.00069
Rb5 -0.00022 -0.00016 -0.00034
Rb6 0.00022 0.00000 0.00009
Tl1 -0.00315 0.00398 0.00200
Tl2 -0.00023 0.00029 -0.00090
Tl3 -0.00094 0.00019 -0.00037
Tl4 -0.00035 0.00097 -0.00065
Tl5 0.00023 -0.00091 0.00003
Tl6 -0.01794 -0.00399 -0.00896
Hg1 -0.00013 0.00072 -0.00022
Hg2 0.00045 0.00035 0.00061
Hg3 -0.01032 0.00647 0.01009
Hg4 -0.00035 0.00021 0.00036
Hg5 0.00019 -0.00018 0.00093
Hg6 0.00039 0.00060 -0.00044
Hg7 0.00044 -0.00040 -0.00170
Au1 -0.00031 0.00015 -0.00064
Au2 -0.00030 0.00055 0.00063
Au3 0.00224 0.00050 0.00383
Au4 0.00121 -0.00134 -0.00260
Au5 0.00149 -0.00054 -0.00098
Au6 0.00048 -0.00048 -0.00095
Au7 -0.00106 0.00006 0.00039
F1 -0.01676 0.00590 0.00081
F2 -0.00017 0.00031 -0.00018
F3 0.00010 0.00005 -0.00007
F4 -0.00030 0.00036 -0.00020
F5 -0.00036 0.00033 0.00055
F6 0.00009 0.00011 -0.00037
F7 -0.01174 -0.00581 0.00808
F8 0.00001 -0.00021 0.00022
F9 0.00035 -0.00040 0.00026
F10 0.00025 0.00058 -0.00004
F11 -0.00040 -0.00078 -0.00005
F12 0.00021 -0.00056 -0.00032
F13 -0.00025 0.00030 0.00069
F14 0.05804 -0.00778 -0.01261
F15 0.00051 -0.00003 -0.00043
F16 -0.00035 -0.00026 -0.00102
F17 -0.00075 -0.00007 0.00022
F18 -0.00003 0.00156 0.00082
F19 0.00019 -0.00026 -0.00026
F20 -0.00026 -0.00013 -0.00016
F21 -0.00017 0.00031 -0.00042
F22 -0.00033 0.00085 -0.00001
F23 0.00020 0.00027 -0.00022
F24 0.00040 -0.00005 0.00049
F25 0.00010 -0.00027 -0.00001
F26 0.00000 0.00008 -0.00044
F27 0.00008 -0.00083 -0.00003
F28 -0.00014 -0.00005 0.00036
F29 0.00005 -0.00082 0.00000
F30 -0.00310 0.00068 -0.00023
F31 0.00009 -0.00019 0.00038
F32 0.00019 0.00012 0.00036

F14 moved by 0.00119 0.01495 0.00000; energy -312470.190141
K1 0.00003 -0.00010 -0.00145
K2 0.00013 0.00005 -0.00074
K3 0.00051 -0.00097 0.00252
K4 0.00007 0.00007 -0.00060
K5 -0.00007 0.00096 -0.00243
K6 -0.00007 -0.00220 0.00081
Rb1 -0.00148 0.00310 -0.00083
Rb2 0.00000 -0.00205 -0.00137
Rb3 0.00012 0.00019 -0.00074
Rb4 0.00023 0.00469 -0.00195
Rb5 -0.00046 -0.00300 0.00115
Rb6 0.00031 -0.00048 -0.00037
Tl1 0.00233 0.01137 0.00650
Tl2 0.00197 -0.00421 -0.00280
Tl3 -0.00039 0.00132 0.00002
Tl4 -0.00055 0.00097 0.00501
Tl5 0.00009 -0.00055 -0.00219
Tl6 0.00966 0.01242 0.00594
Hg1 0.00000 0.00029 0.00002
Hg2 0.00022 -0.00018 -0.00082
Hg3 -0.01434 0.01354 0.01684
Hg4 0.00008 -0.00059 0.00002
Hg5 0.00006 -0.00029 -0.00034
Hg6 0.00100 0.00127 0.00014
Hg7 0.00025 -0.00111 0.00048
Au1 -0.00007 -0.00081 -0.00076
Au2 -0.00060 0.00109 0.00023
Au3 0.00178 -0.00087 -0.00221
Au4 0.00041 -0.00071 -0.00112
Au5 0.00207 -0.00107 0.00523
Au6 0.00018 -0.00015 -0.00059
Au7 -0.00038 0.00002 -0.00003
F1 -0.00560 0.00029 -0.00298
F2 -0.00003 0.00013 0.00105
F3 0.00018 0.00034 -0.00009
F4 0.00043 -0.00071 0.00032
F5 -0.00027 0.00033 0.00081
F6 -0.00011 -0.00029 0.00157
F7 0.00578 -0.00123 -0.00512
F8 0.00015 -0.00088 0.00055
F9 0.00077 0.00120 -0.00616
F10 -0.00003 0.00041 0.00085
F11 0.00010 0.00045 -0.00089
F12 0.00121 0.00080 -0.00074
F13 0.00214 0.00257 0.00195
F14 0.00398 -0.04265 -0.02094
F15 -0.00076 -0.00221 0.00045
F16 -0.00003 -0.00032 0.00046
F17 -0.00097 -0.00030 0.00001
F18 -0.00019 0.00183 0.00046
F19 -0.00005 0.00008 0.00039
F20 0.00062 0.00005 0.00121
F21 -0.00274 0.00528 -0.00044
F22 -0.00117 0.00361 -0.00030
F23 -0.00037 0.00011 0.00137
F24 0.00108 0.00072 0.00234
F25 0.00017 0.00025 -0.00018
F26 0.00001 -0.00002 0.00010
F27 -0.00009 -0.00094 -0.00114
F28 -0.00003 0.00129 0.00207
F29 -0.00349 -0.00018 0.00366
F30 -0.00374 -0.00447 -0.00260
F31 0.00018 0.00086 -0.00051
F32 -0.00021 0.00168 -0.00110

F14 moved by -0.00119 -0.01495 0.00000; energy -312470.190137
K1 -0.00015 0.00013 0.00176
K2 0.00001 -0.00026 0.00082
K3 -0.00013 0.00101 -0.00213
K4 0.00010 -0.00002 0.00005
K5 0.00033 -0.00079 0.00281
K6 -0.00021 0.00179 -0.00090
Rb1 0.00080 -0.00277 0.00084
Rb2 0.00057 0.00208 0.00113
Rb3 0.00017 0.00022 0.00059
Rb4 0.00026 -0.00566 0.00248
Rb5 0.00040 0.00304 -0.00177
Rb6 -0.00004 0.00055 0.00029
Tl1 -0.00225 -0.00996 -0.00636
Tl2 -0.00257 0.00449 0.00088
Tl3 -0.00023 -0.00090 0.00000
Tl4 0.00019 -0.00035 -0.00500
Tl5 0.00034 -0.00068 0.00169
Tl6 -0.01106 -0.01189 -0.00617
Hg1 -0.00035 0.00054 -0.00062
Hg2 0.00042 -0.00004 0.00131
Hg3 0.01456 -0.01465 -0.01808
Hg4 0.00006 0.00076 0.00007
Hg5 -0.00013 -0.00082 0.00118
Hg6 -0.00068 -0.00099 0.00043
Hg7 -0.00037 0.00126 -0.00067
Au1 -0.00028 0.00072 0.00071
Au2 0.00044 -0.00022 0.00036
Au3 -0.00184 0.00097 0.00271
Au4 0.00039 0.00020 0.00109
Au5 -0.00177 0.00131 -0.00446
Au6 0.00003 0.00028 0.00044
Au7 -0.00027 -0.00004 0.00007
F1 0.00590 0.00029 0.00309
F2 -0.00024 0.00057 -0.00123
F3 -0.00020 -0.00035 0.00043
F4 -0.00028 0.00082 -0.00054
F5 0.00000 -0.00023 -0.00037
F6 0.00020 0.00034 -0.00200
F7 -0.00542 0.00186 0.00510
F8 -0.00007 0.00081 -0.00030
F9 -0.00067 -0.00144 0.00638
F10 -0.00037 0.00021 -0.00079
F11 -0.00031 -0.00110 0.00055
F12 -0.00142 -0.00162 0.00046
F13 -0.00183 -0.00300 -0.00137
F14 -0.00337 0.04158 0.02076
F15 0.00001 0.00185 -0.00013
F16 -0.00050 0.00007 -0.00179
F17 0.00064 0.00049 -0.00051
F18 0.00022 -0.00169 0.00012
F19 0.00038 -0.00039 -0.00069
F20 -0.00050 -0.00028 -0.00127
F21 0.00322 -0.00500 -0.00047
F22 0.00076 -0.00272 0.00051
F23 0.00026 0.00029 -0.00128
F24 -0.00105 -0.00070 -0.00145
F25 -0.00006 -0.00041 0.00013
F26 0.00001 0.00016 -0.00088
F27 0.00035 -0.00007 0.00105
F28 -0.00015 -0.00134 -0.00116
F29 0.00378 -0.00058 -0.00302
F30 0.00365 0.00404 0.00308
F31 -0.00032 -0.00041 0.00068
F32 0.00063 -0.00129 0.00132

F14 moved by 0.00262 0.00472 0.01400; energy -312470.189995
K1 0.00004 -0.00005 -0.00219
K2 0.00025 -0.00029 -0.00172
K3 0.00036 -0.00066 0.00323
K4 0.00015 0.00016 -0.00125
K5 -0.00002 0.00025 -0.00299
K6 -0.00010 -0.00103 0.00199
Rb1 -0.00339 0.00078 -0.00170
Rb2 0.00013 -0.00105 -0.00187
Rb3 0.00002 0.00052 -0.00169
Rb4 0.00020 0.00148 0.00209
Rb5 -0.00022 -0.00214 0.00223
Rb6 0.00017 -0.00007 -0.00148
Tl1 0.00313 0.00518 0.00736
Tl2 0.00153 -0.00290 -0.00277
Tl3 0.00104 0.00145 -0.00469
Tl4 -0.00074 0.00224 0.00416
Tl5 -0.00007 -0.00043 -0.00361
Tl6 0.02140 0.01013 0.02085
Hg1 -0.00004 0.00034 -0.00017
Hg2 0.00005 -0.00062 -0.00239
Hg3 -0.02541 0.02321 0.03531
Hg4 0.00011 -0.00086 -0.00021
Hg5 0.00022 0.00049 -0.00108
Hg6 0.00087 0.00198 -0.00078
Hg7 0.00012 -0.00158 0.00215
Au1 0.00005 -0.00134 0.00168
Au2 -0.00069 0.00060 0.00119
Au3 0.00204 -0.00101 -0.00390
Au4 0.00037 -0.00067 -0.00113
Au5 0.00414 -0.00079 0.01293
Au6 -0.00009 -0.00019 -0.00055
Au7 -0.00009 0.00007 0.00002
F1 0.00327 -0.00144 -0.00955
F2 0.00009 -0.00045 0.00205
F3 0.00012 -0.00027 0.00150
F4 0.00043 -0.00057 0.00144
F5 -0.00039 0.00060 0.00152
F6 -0.00019 -0.00071 0.00265
F7 -0.00693 -0.00372 -0.00338
F8 0.00023 -0.00105 0.00099
F9 0.00119 -0.00049 -0.00780
F10 -0.00022 0.00013 0.00122
F11 0.00012 0.00065 -0.00120
F12 0.00116 0.00059 -0.00151
F13 0.00013 0.00087 -0.00276
F14 0.00514 -0.03236 -0.05598
F15 -0.00203 -0.00184 0.00372
F16 0.00039 0.00048 0.00254
F17 -0.00123 -0.00059 0.00072
F18 0.00079 0.00158 -0.00256
F19 -0.00036 0.00056 0.00138
F20 0.00094 0.00032 0.00201
F21 -0.00262 0.00492 -0.00063
F22 -0.00021 0.00113 -0.00020
F23 -0.00063 0.00035 0.00230
F24 0.00072 0.00065 0.00251
F25 0.00026 0.00028 -0.00007
F26 -0.00019 -0.00025 0.00135
F27 0.00008 -0.00124 -0.00120
F28 0.00001 0.00097 0.00255
F29 -0.00239 0.00016 0.00328
F30 -0.00224 -0.00440 -0.00431
F31 -0.00046 0.00032 0.00054
F32 -0.00050 0.00169 -0.00217

F14 moved by -0.00262 -0.00472 -0.01400; energy -312470.189973
K1 -0.00016 0.00007 0.00252
K2 -0.00011 0.00008 0.00181
K3 0.00001 0.00072 -0.00287
K4 0.00002 -0.00011 0.00070
K5 0.00028 -0.00010 0.00340
K6 -0.00018 0.00062 -0.00209
Rb1 0.00268 -0.00047 0.00171
Rb2 0.00045 0.00109 0.00164
Rb3 0.00026 -0.00011 0.00155
Rb4 0.00025 -0.00207 -0.00183
Rb5 0.00017 0.00218 -0.00287
Rb6 0.00010 0.00014 0.00141
Tl1 -0.00296 -0.00418 -0.00747
Tl2 -0.00213 0.00319 0.00086
Tl3 -0.00164 -0.00099 0.00472
Tl4 0.00037 -0.00161 -0.00422
Tl5 0.00050 -0.00080 0.00313
Tl6 -0.02363 -0.00987 -0.02111
Hg1 -0.00032 0.00049 -0.00044
Hg2 0.00059 0.00040 0.00289
Hg3 0.02675 -0.02546 -0.03726
Hg4 0.00002 0.00103 0.00030
Hg5 -0.00029 -0.00161 0.00193
Hg6 -0.00054 -0.00174 0.00137
Hg7 -0.00024 0.00175 -0.00236
Au1 -0.00041 0.00125 -0.00177
Au2 0.00054 0.00030 -0.00065
Au3 -0.00211 0.00111 0.00445
Au4 0.00044 0.00014 0.00108
Au5 -0.00397 0.00105 -0.01259
Au6 0.00030 0.00034 0.00042
Au7 -0.00056 -0.00010 0.00002
F1 -0.00313 0.00199 0.00970
F2 -0.00036 0.00115 -0.00225
F3 -0.00013 0.00026 -0.00119
F4 -0.00029 0.00067 -0.00165
F5 0.00012 -0.00050 -0.00109
F6 0.00029 0.00077 -0.00310
F7 0.00734 0.00426 0.00328
F8 -0.00015 0.00098 -0.00074
F9 -0.00107 0.00018 0.00805
F10 -0.00018 0.00049 -0.00117
F11 -0.00033 -0.00130 0.00087
F12 -0.00136 -0.00141 0.00124
F13 0.00027 -0.00120 0.00344
F14 -0.00477 0.03277 0.05753
F15 0.00126 0.00146 -0.00335
F16 -0.00093 -0.00073 -0.00387
F17 0.00092 0.00080 -0.00124
F18 -0.00080 -0.00142 0.00319
F19 0.00070 -0.00087 -0.00169
F20 -0.00083 -0.00055 -0.00208
F21 0.00310 -0.00464 -0.00027
F22 -0.00021 -0.00023 0.00041
F23 0.00052 0.00005 -0.00222
F24 -0.00071 -0.00063 -0.00163
F25 -0.00015 -0.00045 0.00003
F26 0.00021 0.00040 -0.00213
F27 0.00019 0.00024 0.00113
F28 -0.00019 -0.00103 -0.00165
F29 0.00273 -0.00092 -0.00268
F30 0.00222 0.00398 0.00477
F31 0.00032 0.00012 -0.00039
F32 0.00094 -0.00131 0.00241

F15 moved by 0.01500 0.00001 0.00000; energy -312470.189946
K1 -0.00026 -0.00026 -0.00020
K2 -0.00164 0.00044 0.00045
K3 0.00016 -0.00017 0.00053
K4 -0.00001 -0.00008 0.00000
K5 0.00334 -0.00197 -0.00218
K6 -0.00073 -0.00015 -0.00063
Rb1 -0.00381 0.00006 0.00059
Rb2 0.00053 -0.00133 -0.00048
Rb3 0.00031 -0.00019 0.00066
Rb4 0.00221 0.00090 0.00048
Rb5 0.00008 -0.00004 -0.00015
Rb6 -0.00148 0.00103 -0.00051
Tl1 0.00131 -0.00027 0.00055
Tl2 -0.00128 -0.00153 -0.00148
Tl3 0.05421 0.03978 -0.03376
Tl4 -0.00018 0.00027 0.00060
Tl5 0.00046 -0.00058 -0.00011
Tl6 -0.00078 0.00143 -0.00046
Hg1 -0.00032 0.00019 0.00005
Hg2 0.00251 -0.00017 0.00190
Hg3 -0.00011 -0.00014 0.00099
Hg4 0.00000 0.00024 0.00035
Hg5 -0.00009 -0.00074 0.00062
Hg6 0.00016 -0.00001 0.00054
Hg7 -0.00013 0.00008 0.00018
Au1 -0.00024 0.00000 0.00016
Au2 -0.00009 0.00046 0.00031
Au3 0.00000 0.00009 0.00028
Au4 0.00039 -0.00027 -0.00001
Au5 0.00020 0.00010 0.00032
Au6 0.00018 0.00004 -0.00007
Au7 -0.00045 0.00009 -0.00003
F1 0.00114 -0.00012 -0.00144
F2 -0.00022 0.00066 -0.00033
F3 -0.00694 0.00602 0.00021
F4 0.01510 -0.00338 -0.00005
F5 -0.00002 -0.00006 -0.00023
F6 0.00000 0.00032 -0.00024
F7 0.00274 0.00039 0.00544
F8 0.00003 0.00010 -0.00012
F9 0.00021 -0.00005 -0.00078
F10 -0.00012 0.00043 -0.00014
F11 -0.00006 -0.00032 -0.00041
F12 -0.00001 0.00012 -0.00032
F13 -0.00027 0.00000 -0.00027
F14 -0.00056 -0.00069 -0.00156
F15 -0.06655 -0.04187 0.03776
F16 -0.00323 -0.00527 -0.01189
F17 -0.00016 0.00019 -0.00049
F18 0.00027 -0.00005 -0.00022
F19 -0.00017 -0.00025 0.00036
F20 -0.00003 -0.00060 -0.00012
F21 0.00027 0.00070 -0.00022
F22 -0.00010 0.00035 0.00045
F23 -0.00042 0.00003 0.00084
F24 0.00023 0.00157 0.00058
F25 -0.00005 0.00000 -0.00023
F26 -0.00013 0.00000 0.00052
F27 0.00007 -0.00037 -0.00029
F28 0.00030 0.00061 0.00086
F29 0.00093 -0.00025 0.00107
F30 0.00033 -0.00101 -0.00102
F31 0.00283 0.00529 0.00277
F32 0.00017 0.00031 0.00001

F15 moved by -0.01500 -0.00001 0.00000; energy -312470.189948
K1 0.00014 0.00029 0.00053
K2 0.00177 -0.00065 -0.00038
K3 0.00021 0.00022 -0.00017
K4 0.00018 0.00013 -0.00055
K5 -0.00305 0.00212 0.00260
K6 0.00045 -0.00023 0.00053
Rb1 0.00326 0.00028 -0.00065
Rb2 0.00004 0.00138 0.00026
Rb3 -0.00002 0.00060 -0.00079
Rb4 -0.00175 -0.00140 -0.00023
Rb5 -0.00013 0.00009 -0.00050
Rb6 0.00174 -0.00093 0.00043
Tl1 -0.00105 0.00077 -0.00093
Tl2 0.00065 0.00181 -0.00042
Tl3 -0.05724 -0.04229 0.03634
Tl4 -0.00017 0.00034 -0.00065
Tl5 -0.00003 -0.00065 -0.00035
Tl6 -0.00032 -0.00095 0.00031
Hg1 -0.00004 0.00064 -0.00066
Hg2 -0.00187 -0.00004 -0.00140
Hg3 -0.00020 -0.00068 -0.00146
Hg4 0.00013 -0.00007 -0.00025
Hg5 0.00002 -0.00037 0.00023
Hg6 0.00016 0.00028 0.00004
Hg7 0.00002 0.00008 -0.00040
Au1 -0.00010 -0.00007 -0.00024
Au2 -0.00007 0.00041 0.00027
Au3 -0.00002 0.00002 0.00025
Au4 0.00041 -0.00025 -0.00001
Au5 0.00010 0.00011 0.00041
Au6 0.00003 0.00009 -0.00008
Au7 -0.00021 -0.00011 0.00007
F1 -0.00091 0.00063 0.00152
F2 -0.00006 0.00004 0.00013
F3 0.00696 -0.00605 0.00010
F4 -0.01511 0.00355 -0.00014
F5 -0.00025 0.00016 0.00066
F6 0.00010 -0.00026 -0.00022
F7 -0.00241 0.00013 -0.00555
F8 0.00005 -0.00016 0.00037
F9 -0.00011 -0.00022 0.00107
F10 -0.00028 0.00019 0.00018
F11 -0.00015 -0.00033 0.00009
F12 -0.00020 -0.00092 0.00006
F13 0.00066 -0.00034 0.00094
F14 0.00120 -0.00006 0.00144
F15 0.06802 0.04430 -0.03980
F16 0.00279 0.00508 0.01059
F17 -0.00017 0.00000 -0.00002
F18 -0.00027 0.00021 0.00084
F19 0.00050 -0.00007 -0.00066
F20 0.00015 0.00037 0.00004
F21 0.00025 -0.00048 -0.00068
F22 -0.00032 0.00054 -0.00024
F23 0.00030 0.00038 -0.00077
F24 -0.00022 -0.00154 0.00029
F25 0.00016 -0.00016 0.00018
F26 0.00020 0.00017 -0.00140
F27 0.00020 -0.00063 0.00021
F28 -0.00048 -0.00067 0.00003
F29 -0.00056 -0.00047 -0.00048
F30 -0.00037 0.00063 0.00148
F31 -0.00299 -0.00495 -0.00265
F32 0.00027 0.00007 0.00024

F15 moved by 0.00119 0.01495 0.00000; energy -312470.189913
K1 -0.00024 -0.00109 -0.00052
K2 -0.00061 0.00127 0.00014
K3 0.00033 -0.00044 0.00077
K4 0.00006 -0.00002 0.00050
K5 -0.00009 0.00447 0.00004
K6 -0.00033 -0.00082 -0.00153
Rb1 -0.00223 0.00265 0.00083
Rb2 0.00004 -0.00393 -0.00038
Rb3 0.00014 -0.00077 0.00181
Rb4 -0.00023 0.01078 0.00580
Rb5 -0.00023 -0.00134 -0.00051
Rb6 0.00123 -0.00129 0.00128
Tl1 0.00118 -0.00080 0.00446
Tl2 -0.00018 -0.00563 -0.00080
Tl3 0.04321 0.04816 -0.02873
Tl4 -0.00034 0.00048 0.00151
Tl5 0.00013 -0.00143 -0.00173
Tl6 -0.00057 0.00281 0.00005
Hg1 -0.00015 0.00039 0.00007
Hg2 0.00083 0.00127 0.00091
Hg3 -0.00031 0.00054 -0.00050
Hg4 0.00002 0.00019 0.00031
Hg5 0.00004 -0.00113 0.00082
Hg6 0.00010 -0.00005 0.00074
Hg7 0.00011 -0.00010 -0.00050
Au1 -0.00020 -0.00006 -0.00056
Au2 -0.00015 0.00059 0.00024
Au3 0.00004 0.00004 0.00038
Au4 0.00038 -0.00031 0.00000
Au5 0.00017 0.00013 0.00031
Au6 0.00010 0.00005 -0.00021
Au7 -0.00035 0.00015 0.00000
F1 -0.00010 -0.00089 0.00039
F2 -0.00033 0.00139 -0.00084
F3 -0.00411 0.01364 -0.00437
F4 0.00647 -0.00411 -0.00022
F5 -0.00011 -0.00018 -0.00012
F6 0.00032 0.00162 0.00055
F7 0.00149 -0.00261 0.00179
F8 -0.00002 -0.00003 -0.00042
F9 0.00053 0.00057 -0.00337
F10 -0.00011 0.00077 -0.00017
F11 -0.00006 -0.00023 -0.00035
F12 0.00041 0.00068 -0.00049
F13 0.00067 -0.00035 0.00187
F14 0.00011 -0.00243 -0.00124
F15 -0.04725 -0.06776 0.02119
F16 -0.00282 -0.00839 -0.00381
F17 -0.00022 0.00029 -0.00078
F18 -0.00032 0.00021 0.00156
F19 0.00033 -0.00139 -0.00135
F20 -0.00007 -0.00004 0.00133
F21 0.00002 0.00213 -0.00015
F22 -0.00114 0.00332 0.00041
F23 0.00004 -0.00030 0.00218
F24 0.00132 0.00294 -0.00009
F25 0.00004 -0.00008 -0.00027
F26 0.00015 -0.00096 -0.00065
F27 0.00002 -0.00045 -0.00043
F28 0.00034 0.00223 0.00130
F29 -0.00129 0.00187 -0.00043
F30 -0.00076 -0.00202 -0.00143
F31 0.00438 0.00528 0.00317
F32 0.00015 0.00058 0.00024

F15 moved by -0.00119 -0.01495 0.00000; energy -312470.189912
K1 0.00012 0.00111 0.00084
K2 0.00075 -0.00147 -0.00003
K3 0.00004 0.00049 -0.00041
K4 0.00012 0.00007 -0.00104
K5 0.00025 -0.00373 0.00068
K6 0.00005 0.00042 0.00143
Rb1 0.00157 -0.00230 -0.00089
Rb2 0.00054 0.00397 0.00016
Rb3 0.00014 0.00117 -0.00195
Rb4 0.00075 -0.01180 -0.00612
Rb5 0.00018 0.00139 -0.00013
Rb6 -0.00097 0.00133 -0.00135
Tl1 -0.00089 0.00130 -0.00477
Tl2 -0.00045 0.00591 -0.00109
Tl3 -0.04667 -0.04913 0.03087
Tl4 -0.00002 0.00014 -0.00153
Tl5 0.00030 0.00020 0.00123
Tl6 -0.00052 -0.00232 -0.00024
Hg1 -0.00021 0.00044 -0.00067
Hg2 -0.00017 -0.00147 -0.00036
Hg3 -0.00001 -0.00136 0.00003
Hg4 0.00011 -0.00002 -0.00021
Hg5 -0.00010 0.00002 0.00003
Hg6 0.00021 0.00032 -0.00016
Hg7 -0.00023 0.00026 0.00029
Au1 -0.00015 -0.00002 0.00048
Au2 -0.00001 0.00028 0.00034
Au3 -0.00006 0.00007 0.00014
Au4 0.00042 -0.00021 -0.00002
Au5 0.00013 0.00008 0.00041
Au6 0.00011 0.00008 0.00006
Au7 -0.00032 -0.00017 0.00004
F1 0.00034 0.00141 -0.00029
F2 0.00006 -0.00068 0.00064
F3 0.00415 -0.01388 0.00479
F4 -0.00633 0.00421 0.00002
F5 -0.00016 0.00027 0.00055
F6 -0.00022 -0.00155 -0.00097
F7 -0.00111 0.00317 -0.00174
F8 0.00009 -0.00003 0.00066
F9 -0.00042 -0.00083 0.00360
F10 -0.00029 -0.00015 0.00022
F11 -0.00015 -0.00043 0.00002
F12 -0.00061 -0.00149 0.00022
F13 -0.00029 0.00002 -0.00122
F14 0.00053 0.00167 0.00112
F15 0.04924 0.06889 -0.02271
F16 0.00232 0.00811 0.00236
F17 -0.00011 -0.00009 0.00027
F18 0.00033 -0.00005 -0.00096
F19 0.00001 0.00109 0.00102
F20 0.00017 -0.00020 -0.00139
F21 0.00049 -0.00190 -0.00076
F22 0.00073 -0.00244 -0.00021
F23 -0.00015 0.00068 -0.00209
F24 -0.00129 -0.00290 0.00095
F25 0.00007 -0.00008 0.00021
F26 -0.00012 0.00115 -0.00021
F27 0.00025 -0.00055 0.00035
F28 -0.00052 -0.00229 -0.00040
F29 0.00162 -0.00261 0.00100
F30 0.00068 0.00161 0.00191
F31 -0.00458 -0.00490 -0.00304
F32 0.00028 -0.00020 0.00000

F15 moved by 0.00262 0.00472 0.01400; energy -312470.190142
K1 -0.00022 -0.00070 0.00014
K2 0.00028 -0.00031 -0.00115
K3 0.00015 0.00009 -0.00015
K4 0.00010 0.00040 -0.00091
K5 -0.00038 0.00273 0.00453
K6 -0.00005 -0.00092 -0.00035
Rb1 -0.00032 0.00114 0.00238
Rb2 0.00031 -0.00064 0.00088
Rb3 0.00004 0.00079 -0.00053
Rb4 -0.00009 0.00780 0.00852
Rb5 -0.00013 -0.00047 -0.00079
Rb6 0.00000 0.00109 0.00097
Tl1 -0.00017 0.00225 -0.00047
Tl2 -0.00031 -0.00118 0.00114
Tl3 -0.00896 -0.00240 0.01586
Tl4 -0.00025 0.00050 -0.00090
Tl5 0.00013 -0.00173 -0.00238
Tl6 -0.00143 0.00124 -0.00476
Hg1 0.00006 0.00089 -0.00106
Hg2 -0.00121 -0.00019 -0.00474
Hg3 0.00002 -0.00054 -0.00252
Hg4 0.00028 -0.00032 -0.00069
Hg5 0.00014 -0.00027 -0.00020
Hg6 0.00017 0.00044 -0.00014
Hg7 0.00013 -0.00002 -0.00095
Au1 0.00002 -0.00024 -0.00083
Au2 -0.00010 0.00039 0.00029
Au3 -0.00015 -0.00010 0.00003
Au4 0.00034 -0.00022 0.00001
Au5 0.00028 0.00015 0.00016
Au6 -0.00020 0.00014 -0.00017
Au7 -0.00009 -0.00010 -0.00004
F1 -0.00019 -0.00013 0.00190
F2 -0.00002 -0.00002 0.00047
F3 0.00066 -0.00253 -0.00219
F4 -0.00043 -0.00085 -0.00206
F5 -0.00035 0.00032 0.00132
F6 0.00017 0.00055 0.00054
F7 0.00508 0.00055 0.00662
F8 0.00014 -0.00048 0.00060
F9 -0.00006 -0.00009 0.00127
F10 -0.00038 0.00029 0.00047
F11 -0.00020 -0.00022 0.00036
F12 -0.00042 -0.00045 -0.00047
F13 0.00077 -0.00021 0.00252
F14 0.00067 -0.00083 0.00268
F15 0.01050 -0.01047 -0.04314
F16 -0.00492 0.00114 0.01402
F17 -0.00027 -0.00012 0.00018
F18 -0.00066 0.00036 0.00211
F19 0.00030 -0.00064 0.00145
F20 0.00030 0.00090 0.00137
F21 0.00059 0.00012 -0.00085
F22 -0.00091 0.00231 -0.00071
F23 -0.00017 0.00130 0.00229
F24 0.00090 0.00102 -0.00092
F25 0.00024 -0.00023 0.00041
F26 -0.00070 -0.00126 -0.00042
F27 0.00029 -0.00078 0.00035
F28 -0.00016 0.00005 -0.00030
F29 -0.00036 -0.00014 -0.00125
F30 0.00008 -0.00018 0.00083
F31 0.00084 0.00099 -0.00123
F32 0.00033 0.00016 0.00057

F15 moved by -0.00262 -0.00472 -0.01400; energy -312470.190131
K1 0.00010 0.00073 0.00020
K2 -0.00015 0.00011 0.00126
K3 0.00022 -0.00004 0.00050
K4 0.00008 -0.00035 0.00037
K5 0.00056 -0.00222 -0.00394
K6 -0.00024 0.00053 0.00023
Rb1 -0.00038 -0.00084 -0.00242
Rb2 0.00027 0.00066 -0.00111
Rb3 0.00024 -0.00038 0.00042
Rb4 0.00063 -0.00902 -0.00888
Rb5 0.00009 0.00053 0.00014
Rb6 0.00027 -0.00103 -0.00103
Tl1 0.00044 -0.00177 0.00010
Tl2 -0.00033 0.00150 -0.00306
Tl3 0.00863 0.00303 -0.01624
Tl4 -0.00010 0.00011 0.00086
Tl5 0.00030 0.00049 0.00192
Tl6 0.00036 -0.00078 0.00463
Hg1 -0.00042 -0.00006 0.00045
Hg2 0.00184 -0.00002 0.00524
Hg3 -0.00034 -0.00028 0.00206
Hg4 -0.00015 0.00049 0.00079
Hg5 -0.00020 -0.00084 0.00106
Hg6 0.00014 -0.00018 0.00072
Hg7 -0.00024 0.00018 0.00074
Au1 -0.00036 0.00017 0.00075
Au2 -0.00007 0.00047 0.00029
Au3 0.00013 0.00021 0.00050
Au4 0.00047 -0.00029 -0.00002
Au5 0.00002 0.00006 0.00057
Au6 0.00041 0.00000 0.00002
Au7 -0.00057 0.00008 0.00008
F1 0.00043 0.00065 -0.00181
F2 -0.00025 0.00073 -0.00068
F3 -0.00072 0.00264 0.00248
F4 0.00066 0.00094 0.00182
F5 0.00008 -0.00022 -0.00089
F6 -0.00007 -0.00048 -0.00099
F7 -0.00486 -0.00002 -0.00675
F8 -0.00007 0.00042 -0.00036
F9 0.00016 -0.00018 -0.00100
F10 -0.00001 0.00033 -0.00043
F11 -0.00001 -0.00043 -0.00068
F12 0.00022 -0.00037 0.00021
F13 -0.00039 -0.00013 -0.00188
F14 -0.00003 0.00010 -0.00285
F15 -0.01128 0.01020 0.04412
F16 0.00417 -0.00144 -0.01511
F17 -0.00005 0.00032 -0.00069
F18 0.00067 -0.00021 -0.00152
F19 0.00005 0.00031 -0.00177
F20 -0.00020 -0.00113 -0.00145
F21 -0.00008 0.00010 -0.00005
F22 0.00052 -0.00146 0.00094
F23 0.00006 -0.00090 -0.00222
F24 -0.00089 -0.00099 0.00179
F25 -0.00013 0.00007 -0.00046
F26 0.00071 0.00139 -0.00038
F27 -0.00002 -0.00022 -0.00043
F28 -0.00002 -0.00010 0.00119
F29 0.00070 -0.00061 0.00184
F30 -0.00014 -0.00019 -0.00034
F31 -0.00095 -0.00048 0.00146
F32 0.00010 0.00021 -0.00033

F16 moved by 0.01500 0.00001 0.00000; energy -312470.190039
K1 -0.00081 0.00048 0.00053
K2 0.01480 -0.00168 -0.00257
K3 0.00023 0.00005 -0.00022
K4 -0.00112 -0.00025 0.00076
K5 0.00293 0.00512 -0.00248
K6 -0.00022 -0.00027 -0.00079
Rb1 -0.00087 0.00070 -0.00141
Rb2 0.00046 -0.00056 -0.00016
Rb3 0.00118 0.00018 0.00070
Rb4 0.00034 -0.00033 -0.00077
Rb5 -0.00005 0.00009 -0.00070
Rb6 -0.00140 -0.00071 0.00027
Tl1 0.00017 0.00018 -0.00077
Tl2 -0.00061 0.00029 -0.00164
Tl3 0.01054 0.00660 0.00461
Tl4 -0.00029 0.00047 -0.00044
Tl5 0.00244 -0.00145 0.00069
Tl6 -0.00055 0.00024 -0.00175
Hg1 0.00190 0.00197 -0.00098
Hg2 0.00471 0.00084 0.01626
Hg3 -0.00022 -0.00050 -0.00084
Hg4 -0.00068 0.00020 0.00083
Hg5 -0.00019 -0.00085 0.00112
Hg6 0.00013 0.00013 0.00058
Hg7 -0.00011 0.00027 -0.00043
Au1 -0.00009 0.00015 -0.00030
Au2 -0.00002 0.00047 0.00034
Au3 0.00003 -0.00020 0.00010
Au4 0.00042 -0.00037 -0.00001
Au5 0.00012 0.00012 0.00034
Au6 0.00012 0.00017 0.00009
Au7 0.00044 -0.00085 0.00056
F1 0.00004 0.00023 0.00086
F2 -0.00010 0.00081 -0.00092
F3 -0.00082 0.00027 0.00030
F4 0.00722 0.00167 0.00589
F5 -0.00011 0.00009 -0.00277
F6 -0.00006 0.00055 -0.00086
F7 0.00009 0.00013 0.00161
F8 -0.00030 -0.00043 -0.00043
F9 0.00001 -0.00012 0.00074
F10 -0.00033 0.00070 -0.00035
F11 -0.00027 -0.00032 0.00014
F12 0.00000 -0.00044 0.00025
F13 0.00020 -0.00033 0.00102
F14 0.00040 -0.00014 0.00056
F15 -0.00343 -0.00254 -0.00334
F16 -0.05470 -0.01833 -0.01766
F17 -0.00008 0.00008 -0.00051
F18 -0.00021 0.00010 0.00099
F19 0.00920 -0.00625 0.00142
F20 -0.00158 -0.00318 -0.00201
F21 0.00011 0.00011 -0.00010
F22 -0.00019 0.00057 0.00039
F23 0.00693 0.00535 0.00170
F24 0.00032 0.00004 0.00035
F25 0.00082 -0.00031 0.00031
F26 0.00300 0.01140 -0.00321
F27 0.00023 -0.00090 0.00030
F28 0.00000 0.00022 0.00053
F29 -0.00005 -0.00107 0.00084
F30 -0.00011 0.00021 0.00091
F31 -0.00028 0.00112 0.00110
F32 0.00031 0.00009 0.00044

F16 moved by -0.01500 -0.00001 0.00000; energy -312470.190040
K1 0.00068 -0.00048 -0.00019
K2 -0.01614 0.00168 0.00310
K3 0.00014 -0.00001 0.00058
K4 0.00128 0.00032 -0.00131
K5 -0.00273 -0.00498 0.00292
K6 -0.00006 -0.00012 0.00068
Rb1 0.00018 -0.00041 0.00138
Rb2 0.00012 0.00060 -0.00005
Rb3 -0.00088 0.00022 -0.00082
Rb4 0.00010 -0.00021 0.00097
Rb5 0.00000 -0.00003 0.00005
Rb6 0.00166 0.00080 -0.00033
Tl1 0.00010 0.00031 0.00040
Tl2 -0.00002 0.00001 -0.00027
Tl3 -0.01106 -0.00604 -0.00446
Tl4 -0.00007 0.00014 0.00039
Tl5 -0.00199 0.00020 -0.00115
Tl6 -0.00053 0.00023 0.00156
Hg1 -0.00226 -0.00113 0.00036
Hg2 -0.00395 -0.00104 -0.01507
Hg3 -0.00009 -0.00032 0.00036
Hg4 0.00082 -0.00003 -0.00075
Hg5 0.00013 -0.00026 -0.00027
Hg6 0.00018 0.00014 -0.00001
Hg7 -0.00001 -0.00010 0.00021
Au1 -0.00025 -0.00023 0.00021
Au2 -0.00014 0.00040 0.00024
Au3 -0.00006 0.00030 0.00043
Au4 0.00039 -0.00015 -0.00001
Au5 0.00018 0.00009 0.00039
Au6 0.00009 -0.00004 -0.00024
Au7 -0.00111 0.00082 -0.00051
F1 0.00019 0.00029 -0.00076
F2 -0.00017 -0.00010 0.00072
F3 0.00076 -0.00022 0.00002
F4 -0.00713 -0.00165 -0.00625
F5 -0.00016 0.00001 0.00324
F6 0.00015 -0.00048 0.00039
F7 0.00026 0.00042 -0.00162
F8 0.00038 0.00037 0.00068
F9 0.00009 -0.00015 -0.00046
F10 -0.00007 -0.00008 0.00040
F11 0.00006 -0.00033 -0.00046
F12 -0.00020 -0.00037 -0.00051
F13 0.00019 -0.00001 -0.00036
F14 0.00024 -0.00060 -0.00068
F15 0.00258 0.00215 0.00371
F16 0.05531 0.01790 0.01505
F17 -0.00025 0.00012 0.00000
F18 0.00020 0.00006 -0.00037
F19 -0.00872 0.00575 -0.00167
F20 0.00171 0.00295 0.00193
F21 0.00040 0.00010 -0.00080
F22 -0.00022 0.00030 -0.00018
F23 -0.00697 -0.00475 -0.00157
F24 -0.00031 -0.00002 0.00053
F25 -0.00071 0.00015 -0.00036
F26 -0.00291 -0.01135 0.00238
F27 0.00004 -0.00010 -0.00037
F28 -0.00018 -0.00029 0.00036
F29 0.00040 0.00032 -0.00025
F30 0.00004 -0.00059 -0.00042
F31 0.00015 -0.00069 -0.00093
F32 0.00013 0.00029 -0.00019

F16 moved by 0.00119 0.01495 0.00000; energy -312470.189832
K1 0.00013 -0.00164 0.00056
K2 0.00048 0.00353 0.00099
K3 0.00020 0.00000 -0.00002
K4 -0.00078 -0.00005 0.00189
K5 0.00402 0.01674 -0.00811
K6 -0.00024 -0.00050 -0.00104
Rb1 -0.00017 0.00154 -0.00081
Rb2 0.00017 -0.00262 -0.00024
Rb3 0.00133 -0.00242 0.00218
Rb4 0.00047 -0.00061 -0.00205
Rb5 -0.00006 -0.00014 -0.00068
Rb6 -0.00053 -0.00175 -0.00045
Tl1 0.00004 0.00068 -0.00005
Tl2 -0.00037 -0.00216 -0.00030
Tl3 0.00883 0.04283 0.03072
Tl4 -0.00020 0.00036 -0.00001
Tl5 -0.00154 -0.00496 -0.00397
Tl6 -0.00056 0.00063 -0.00208
Hg1 0.00103 0.00144 -0.00095
Hg2 -0.00381 0.00586 -0.00343
Hg3 -0.00022 -0.00039 -0.00109
Hg4 -0.00007 0.00027 0.00005
Hg5 0.00032 -0.00171 0.00094
Hg6 -0.00007 -0.00033 0.00089
Hg7 -0.00004 0.00015 -0.00055
Au1 -0.00002 -0.00006 -0.00035
Au2 -0.00004 0.00038 0.00024
Au3 -0.00008 -0.00005 0.00023
Au4 0.00030 -0.00031 0.00010
Au5 0.00024 0.00010 0.00036
Au6 -0.00035 -0.00006 -0.00043
Au7 -0.00026 0.00084 0.00119
F1 0.00003 0.00008 0.00109
F2 -0.00032 0.00213 -0.00111
F3 -0.00319 0.00602 0.00204
F4 0.00751 -0.00530 0.00184
F5 -0.00024 -0.00078 -0.00017
F6 0.00045 0.00209 -0.00001
F7 0.00046 -0.00022 0.00219
F8 -0.00052 -0.00051 -0.00114
F9 0.00003 -0.00004 0.00036
F10 -0.00023 0.00151 -0.00022
F11 -0.00003 -0.00043 -0.00007
F12 -0.00019 -0.00035 -0.00030
F13 0.00026 -0.00030 0.00123
F14 0.00047 -0.00057 0.00067
F15 -0.00575 -0.00817 0.00489
F16 -0.02238 -0.08097 -0.02440
F17 -0.00011 0.00052 -0.00103
F18 -0.00015 0.00012 0.00107
F19 -0.00209 -0.00210 -0.00365
F20 -0.00068 0.00662 0.00413
F21 0.00037 0.00053 -0.00033
F22 -0.00051 0.00156 0.00052
F23 0.00535 0.00350 0.00392
F24 0.00149 0.00130 -0.00095
F25 0.00051 -0.00045 0.00009
F26 0.01196 0.01676 -0.00663
F27 0.00016 -0.00066 0.00012
F28 0.00010 0.00164 0.00072
F29 -0.00099 0.00012 -0.00123
F30 -0.00022 -0.00013 0.00068
F31 0.00003 0.00085 0.00147
F32 0.00030 0.00012 0.00048

F16 moved by -0.00119 -0.01495 0.00000; energy -312470.189829
K1 -0.00025 0.00166 -0.00023
K2 -0.00023 -0.00374 -0.00093
K3 0.00017 0.00004 0.00038
K4 0.00097 0.00009 -0.00246
K5 -0.00344 -0.01559 0.00775
K6 -0.00005 0.00011 0.00095
Rb1 -0.00053 -0.00123 0.00079
Rb2 0.00041 0.00266 0.00003
Rb3 -0.00106 0.00284 -0.00234
Rb4 -0.00003 0.00007 0.00227
Rb5 0.00001 0.00019 0.00004
Rb6 0.00080 0.00181 0.00038
Tl1 0.00023 -0.00018 -0.00029
Tl2 -0.00026 0.00245 -0.00157
Tl3 -0.01017 -0.04430 -0.03338
Tl4 -0.00016 0.00024 -0.00003
Tl5 0.00193 0.00370 0.00343
Tl6 -0.00052 -0.00016 0.00193
Hg1 -0.00141 -0.00065 0.00035
Hg2 0.00443 -0.00603 0.00372
Hg3 -0.00010 -0.00043 0.00062
Hg4 0.00021 -0.00009 0.00006
Hg5 -0.00038 0.00060 -0.00011
Hg6 0.00039 0.00060 -0.00032
Hg7 -0.00007 0.00001 0.00034
Au1 -0.00033 -0.00002 0.00027
Au2 -0.00012 0.00049 0.00034
Au3 0.00006 0.00016 0.00030
Au4 0.00050 -0.00021 -0.00012
Au5 0.00006 0.00012 0.00037
Au6 0.00055 0.00019 0.00028
Au7 -0.00042 -0.00084 -0.00116
F1 0.00021 0.00044 -0.00100
F2 0.00005 -0.00143 0.00093
F3 0.00324 -0.00613 -0.00174
F4 -0.00743 0.00549 -0.00204
F5 -0.00002 0.00088 0.00059
F6 -0.00035 -0.00203 -0.00041
F7 -0.00012 0.00076 -0.00222
F8 0.00059 0.00045 0.00140
F9 0.00007 -0.00022 -0.00011
F10 -0.00017 -0.00089 0.00028
F11 -0.00018 -0.00023 -0.00027
F12 -0.00002 -0.00046 0.00002
F13 0.00013 -0.00003 -0.00058
F14 0.00018 -0.00019 -0.00081
F15 0.00503 0.00788 -0.00451
F16 0.02244 0.08173 0.02644
F17 -0.00022 -0.00032 0.00053
F18 0.00015 0.00004 -0.00047
F19 0.00242 0.00187 0.00337
F20 0.00074 -0.00669 -0.00411
F21 0.00014 -0.00030 -0.00058
F22 0.00010 -0.00068 -0.00032
F23 -0.00532 -0.00307 -0.00378
F24 -0.00145 -0.00126 0.00180
F25 -0.00041 0.00030 -0.00015
F26 -0.01235 -0.01712 0.00599
F27 0.00011 -0.00033 -0.00020
F28 -0.00029 -0.00170 0.00017
F29 0.00132 -0.00086 0.00180
F30 0.00016 -0.00026 -0.00020
F31 -0.00013 -0.00035 -0.00128
F32 0.00013 0.00025 -0.00024

F16 moved by 0.00262 0.00472 0.01400; energy -312470.189609
K1 -0.00022 -0.00057 0.00234
K2 -0.00285 0.00241 0.00625
K3 0.00032 0.00021 -0.00147
K4 -0.00119 0.00088 0.00215
K5 -0.00052 -0.00120 0.00633
K6 -0.00029 -0.00043 -0.00255
Rb1 0.00026 0.00186 -0.00384
Rb2 0.00019 -0.00189 -0.00019
Rb3 0.00144 -0.00088 0.00344
Rb4 0.00059 -0.00172 -0.00452
Rb5 -0.00017 0.00027 -0.00194
Rb6 -0.00085 -0.00234 0.00148
Tl1 -0.00019 0.00057 -0.00336
Tl2 -0.00048 0.00032 -0.00286
Tl3 0.00822 0.03505 0.04492
Tl4 -0.00037 0.00097 -0.00207
Tl5 0.00030 -0.00450 0.00160
Tl6 -0.00080 0.00006 -0.00681
Hg1 0.00349 0.00442 -0.00197
Hg2 0.00466 0.00456 0.03426
Hg3 -0.00024 -0.00076 -0.00311
Hg4 -0.00051 -0.00061 -0.00105
Hg5 0.00007 -0.00183 0.00210
Hg6 -0.00001 0.00026 0.00097
Hg7 -0.00019 0.00042 -0.00174
Au1 0.00036 0.00025 -0.00124
Au2 -0.00001 0.00040 0.00038
Au3 -0.00009 -0.00050 -0.00021
Au4 0.00039 -0.00047 0.00013
Au5 0.00014 0.00015 0.00019
Au6 -0.00024 0.00029 0.00001
Au7 0.00149 -0.00111 0.00219
F1 -0.00024 0.00010 0.00336
F2 -0.00043 0.00202 -0.00268
F3 -0.00396 0.00862 0.00050
F4 0.01547 -0.00234 0.00399
F5 -0.00079 -0.00008 -0.00045
F6 0.00025 0.00167 -0.00344
F7 0.00091 -0.00009 0.00625
F8 -0.00057 -0.00167 -0.00119
F9 -0.00021 -0.00015 0.00319
F10 -0.00025 0.00158 -0.00084
F11 -0.00053 -0.00029 0.00131
F12 0.00011 -0.00052 0.00137
F13 0.00035 -0.00067 0.00324
F14 0.00070 0.00063 0.00306
F15 -0.01283 -0.00502 0.01815
F16 -0.03118 -0.04894 -0.09748
F17 -0.00006 0.00016 -0.00113
F18 -0.00071 0.00005 0.00297
F19 0.00727 -0.00833 -0.00515
F20 -0.00151 0.00353 -0.00095
F21 0.00000 -0.00002 0.00072
F22 -0.00053 0.00130 0.00121
F23 0.00581 0.00590 -0.00174
F24 -0.00032 -0.00051 0.00030
F25 0.00174 -0.00129 0.00138
F26 0.00693 0.00963 -0.01467
F27 0.00054 -0.00187 0.00125
F28 0.00013 0.00088 0.00009
F29 0.00028 -0.00185 0.00115
F30 0.00001 0.00148 0.00287
F31 0.00031 0.00188 0.00201
F32 0.00058 -0.00026 0.00151

F16 moved by -0.00262 -0.00472 -0.01400; energy -312470.189608
K1 0.00009 0.00062 -0.00200
K2 0.00299 -0.00263 -0.00616
K3 0.00006 -0.00016 0.00181
K4 0.00136 -0.00084 -0.00267
K5 0.00081 0.00140 -0.00591
K6 0.00000 0.00004 0.00243
Rb1 -0.00097 -0.00158 0.00381
Rb2 0.00039 0.00195 -0.00004
Rb3 -0.00114 0.00126 -0.00356
Rb4 -0.00015 0.00120 0.00473
Rb5 0.00012 -0.00021 0.00129
Rb6 0.00111 0.00242 -0.00156
Tl1 0.00046 -0.00010 0.00299
Tl2 -0.00015 0.00000 0.00092
Tl3 -0.01003 -0.03919 -0.04925
Tl4 0.00001 -0.00035 0.00202
Tl5 0.00016 0.00330 -0.00199
Tl6 -0.00028 0.00040 0.00664
Hg1 -0.00380 -0.00356 0.00140
Hg2 -0.00256 -0.00489 -0.03084
Hg3 -0.00008 -0.00006 0.00264
Hg4 0.00062 0.00077 0.00115
Hg5 -0.00014 0.00071 -0.00122
Hg6 0.00033 0.00001 -0.00039
Hg7 0.00007 -0.00026 0.00151
Au1 -0.00070 -0.00031 0.00116
Au2 -0.00016 0.00046 0.00020
Au3 0.00007 0.00061 0.00074
Au4 0.00042 -0.00004 -0.00015
Au5 0.00016 0.00006 0.00054
Au6 0.00045 -0.00016 -0.00016
Au7 -0.00214 0.00111 -0.00205
F1 0.00047 0.00042 -0.00327
F2 0.00015 -0.00131 0.00246
F3 0.00399 -0.00877 -0.00019
F4 -0.01570 0.00257 -0.00424
F5 0.00053 0.00018 0.00083
F6 -0.00016 -0.00162 0.00296
F7 -0.00057 0.00063 -0.00627
F8 0.00064 0.00160 0.00143
F9 0.00031 -0.00012 -0.00291
F10 -0.00015 -0.00095 0.00087
F11 0.00030 -0.00036 -0.00163
F12 -0.00031 -0.00029 -0.00161
F13 0.00003 0.00033 -0.00257
F14 -0.00005 -0.00138 -0.00319
F15 0.01244 0.00484 -0.01820
F16 0.02999 0.05301 0.09775
F17 -0.00027 0.00004 0.00061
F18 0.00071 0.00010 -0.00235
F19 -0.00687 0.00792 0.00467
F20 0.00157 -0.00378 0.00080
F21 0.00051 0.00024 -0.00161
F22 0.00013 -0.00044 -0.00099
F23 -0.00579 -0.00542 0.00169
F24 0.00031 0.00052 0.00059
F25 -0.00161 0.00111 -0.00142
F26 -0.00690 -0.00939 0.01414
F27 -0.00026 0.00084 -0.00131
F28 -0.00031 -0.00095 0.00080
F29 0.00008 0.00110 -0.00053
F30 -0.00007 -0.00186 -0.00238
F31 -0.00037 -0.00133 -0.00174
F32 -0.00015 0.00063 -0.00125

F17 moved by 0.01500 0.00001 0.00000; energy -312470.190000
K1 0.00027 0.00042 0.00066
K2 0.00004 -0.00030 0.00019
K3 0.00012 0.00016 0.00057
K4 0.00403 0.00292 -0.00388
K5 0.00008 0.00010 0.00025
K6 -0.00011 -0.00033 0.00012
Rb1 -0.00036 0.00025 0.00019
Rb2 0.00023 -0.00006 -0.00014
Rb3 0.00390 -0.00017 0.00377
Rb4 0.00021 -0.00038 0.00034
Rb5 -0.00008 -0.00024 -0.00037
Rb6 0.00030 -0.00016 0.00059
Tl1 0.00026 0.00072 -0.00024
Tl2 -0.00028 0.00020 -0.00054
Tl3 -0.00065 0.00033 0.00038
Tl4 0.00431 -0.00007 -0.00380
Tl5 -0.00074 -0.00107 -0.00065
Tl6 -0.00018 0.00033 0.00059
Hg1 -0.00001 0.00338 0.00029
Hg2 0.00074 -0.00051 -0.00042
Hg3 0.00079 -0.00044 0.00061
Hg4 0.00024 -0.00078 0.00014
Hg5 -0.00070 0.00157 0.00115
Hg6 0.04633 0.01440 -0.02056
Hg7 -0.00015 -0.00035 0.00001
Au1 0.00032 -0.00043 0.00020
Au2 -0.00629 -0.00017 0.00471
Au3 0.00070 -0.00158 0.00079
Au4 0.00059 0.00026 -0.00119
Au5 -0.00220 0.00155 -0.00198
Au6 -0.00010 0.00017 -0.00052
Au7 -0.00047 -0.00022 -0.00016
F1 0.00015 0.00038 -0.00033
F2 0.00028 -0.00291 -0.00574
F3 -0.00008 -0.00033 0.00058
F4 0.00008 0.00012 -0.00025
F5 0.00030 0.00096 0.00103
F6 -0.00008 0.00025 0.00000
F7 0.00012 0.00031 -0.00047
F8 0.00836 -0.00691 0.00151
F9 -0.00172 0.00072 0.00322
F10 0.00194 0.00123 0.00126
F11 0.00046 -0.00042 -0.00038
F12 -0.00004 -0.00041 -0.00017
F13 0.00017 0.00012 0.00039
F14 0.00090 -0.00122 -0.00104
F15 -0.00037 -0.00023 0.00007
F16 -0.00019 -0.00008 -0.00059
F17 -0.06241 -0.01001 0.02285
F18 -0.00005 0.00057 0.00019
F19 -0.00102 0.00061 -0.00043
F20 0.00108 -0.00048 -0.00034
F21 0.00030 0.00014 -0.00054
F22 -0.00025 0.00055 0.00000
F23 -0.00039 0.00013 0.00034
F24 -0.00006 -0.00001 0.00031
F25 -0.00009 0.00101 0.00162
F26 0.00118 0.00005 -0.00122
F27 0.00012 -0.00299 -0.00312
F28 -0.00005 -0.00013 0.00004
F29 0.00019 -0.00043 0.00019
F30 -0.00022 -0.00049 0.00001
F31 0.00002 0.00022 -0.00009
F32 0.00022 0.00029 0.00000

F17 moved by -0.01500 -0.00001 0.00000; energy -312470.189944
K1 -0.00039 -0.00040 -0.00033
K2 0.00010 0.00009 -0.00009
K3 0.00025 -0.00012 -0.00021
K4 -0.00346 -0.00254 0.00305
K5 0.00018 0.00005 0.00017
K6 -0.00017 -0.00006 -0.00022
Rb1 -0.00034 0.00004 -0.00022
Rb2 0.00035 0.00011 -0.00008
Rb3 -0.00371 0.00061 -0.00414
Rb4 0.00023 -0.00016 -0.00014
Rb5 0.00003 0.00029 -0.00028
Rb6 -0.00003 0.00024 -0.00066
Tl1 0.00001 -0.00023 -0.00012
Tl2 -0.00035 0.00010 -0.00137
Tl3 0.00003 0.00012 -0.00036
Tl4 -0.00461 0.00073 0.00396
Tl5 0.00114 -0.00016 0.00019
Tl6 -0.00090 0.00014 -0.00075
Hg1 -0.00040 -0.00254 -0.00091
Hg2 -0.00011 0.00031 0.00092
Hg3 -0.00113 -0.00038 -0.00108
Hg4 -0.00010 0.00096 -0.00005
Hg5 0.00087 -0.00290 -0.00032
Hg6 -0.04963 -0.01554 0.02335
Hg7 0.00004 0.00051 -0.00022
Au1 -0.00068 0.00037 -0.00029
Au2 0.00624 0.00100 -0.00408
Au3 -0.00075 0.00170 -0.00026
Au4 0.00021 -0.00079 0.00117
Au5 0.00249 -0.00133 0.00271
Au6 0.00032 -0.00003 0.00037
Au7 -0.00020 0.00021 0.00020
F1 0.00008 0.00014 0.00042
F2 -0.00063 0.00364 0.00547
F3 0.00006 0.00031 -0.00025
F4 0.00006 0.00000 0.00004
F5 -0.00057 -0.00085 -0.00059
F6 0.00018 -0.00018 -0.00045
F7 0.00022 0.00024 0.00045
F8 -0.00849 0.00706 -0.00131
F9 0.00183 -0.00099 -0.00294
F10 -0.00237 -0.00065 -0.00126
F11 -0.00068 -0.00024 0.00005
F12 -0.00016 -0.00040 -0.00009
F13 0.00022 -0.00046 0.00028
F14 -0.00026 0.00048 0.00091
F15 -0.00038 -0.00013 0.00027
F16 -0.00035 -0.00017 -0.00075
F17 0.06541 0.01122 -0.02512
F18 0.00005 -0.00041 0.00042
F19 0.00134 -0.00095 0.00012
F20 -0.00096 0.00025 0.00026
F21 0.00021 0.00008 -0.00036
F22 -0.00016 0.00032 0.00022
F23 0.00028 0.00027 -0.00027
F24 0.00007 0.00003 0.00056
F25 0.00016 -0.00121 -0.00170
F26 -0.00115 0.00009 0.00042
F27 0.00018 0.00206 0.00306
F28 -0.00013 0.00006 0.00085
F29 0.00016 -0.00031 0.00040
F30 0.00016 0.00011 0.00047
F31 -0.00016 0.00021 0.00026
F32 0.00021 0.00007 0.00025

F17 moved by 0.00119 0.01495 0.00000; energy -312470.190206
K1 -0.00022 -0.00006 -0.00017
K2 -0.00004 -0.00093 0.00021
K3 0.00025 -0.00002 -0.00024
K4 0.00213 0.00314 -0.00214
K5 0.00016 -0.00013 0.00023
K6 -0.00014 -0.00029 0.00025
Rb1 -0.00036 0.00014 0.00028
Rb2 0.00031 0.00027 0.00010
Rb3 0.00092 0.00176 0.00140
Rb4 0.00022 -0.00036 0.00053
Rb5 0.00001 -0.00024 -0.00033
Rb6 0.00009 0.00043 0.00066
Tl1 0.00017 0.00057 -0.00022
Tl2 -0.00035 0.00027 -0.00079
Tl3 -0.00039 -0.00041 0.00147
Tl4 -0.00321 0.00094 -0.01081
Tl5 0.00091 -0.00115 -0.00127
Tl6 -0.00062 0.00040 0.00100
Hg1 0.00193 -0.00363 -0.00140
Hg2 0.00101 -0.00239 0.00004
Hg3 0.00049 -0.00064 0.00067
Hg4 -0.00052 -0.00295 -0.00091
Hg5 -0.00439 0.00948 -0.00055
Hg6 0.02650 0.01510 -0.01242
Hg7 -0.00022 -0.00067 0.00004
Au1 -0.00012 0.00010 0.00006
Au2 -0.00483 0.00042 0.00139
Au3 0.00106 0.00001 0.00005
Au4 0.00021 -0.00093 0.00085
Au5 -0.00157 0.00285 -0.00335
Au6 0.00012 0.00329 0.00001
Au7 0.00000 -0.00026 -0.00037
F1 0.00021 0.00037 -0.00026
F2 -0.00069 -0.00200 0.00306
F3 0.00002 0.00004 -0.00041
F4 -0.00004 0.00029 -0.00043
F5 -0.00006 0.00175 0.00106
F6 0.00000 -0.00049 0.00005
F7 0.00014 0.00033 -0.00053
F8 -0.00250 -0.00090 0.00248
F9 -0.00060 0.00018 0.00138
F10 -0.00083 -0.00082 0.00086
F11 -0.00014 0.00065 0.00034
F12 -0.00015 -0.00043 -0.00008
F13 0.00018 -0.00026 -0.00007
F14 0.00054 -0.00085 -0.00078
F15 -0.00028 0.00000 -0.00016
F16 -0.00028 0.00030 -0.00074
F17 -0.01590 -0.03193 0.01311
F18 -0.00009 0.00023 0.00010
F19 -0.00084 0.00208 -0.00086
F20 -0.00027 0.00041 0.00064
F21 0.00030 0.00011 -0.00055
F22 -0.00019 0.00043 -0.00005
F23 -0.00007 0.00090 0.00018
F24 0.00003 -0.00002 0.00042
F25 0.00274 0.00499 0.00481
F26 0.00054 0.00058 -0.00194
F27 -0.00124 0.00049 0.00402
F28 -0.00014 -0.00025 0.00040
F29 0.00021 -0.00038 0.00021
F30 -0.00005 -0.00064 0.00005
F31 -0.00012 0.00006 -0.00040
F32 0.00007 0.00078 -0.00025

F17 moved by -0.00119 -0.01495 0.00000; energy -312470.190200
K1 0.00010 0.00008 0.00050
K2 0.00018 0.00072 -0.00011
K3 0.00012 0.00007 0.00059
K4 -0.00171 -0.00293 0.00143
K5 0.00010 0.00028 0.00019
K6 -0.00014 -0.00010 -0.00036
Rb1 -0.00034 0.00016 -0.00030
Rb2 0.00026 -0.00023 -0.00032
Rb3 -0.00062 -0.00133 -0.00150
Rb4 0.00022 -0.00018 -0.00032
Rb5 -0.00006 0.00030 -0.00032
Rb6 0.00018 -0.00035 -0.00073
Tl1 0.00010 -0.00008 -0.00013
Tl2 -0.00028 0.00004 -0.00111
Tl3 -0.00023 0.00086 -0.00145
Tl4 0.00279 -0.00025 0.01072
Tl5 -0.00048 -0.00009 0.00081
Tl6 -0.00046 0.00007 -0.00117
Hg1 -0.00224 0.00443 0.00079
Hg2 -0.00036 0.00216 0.00048
Hg3 -0.00081 -0.00018 -0.00113
Hg4 0.00065 0.00308 0.00100
Hg5 0.00480 -0.01109 0.00126
Hg6 -0.02663 -0.01467 0.01323
Hg7 0.00011 0.00082 -0.00026
Au1 -0.00022 -0.00017 -0.00014
Au2 0.00462 0.00046 -0.00080
Au3 -0.00109 0.00008 0.00049
Au4 0.00060 0.00041 -0.00087
Au5 0.00186 -0.00265 0.00411
Au6 0.00006 -0.00327 -0.00016
Au7 -0.00068 0.00023 0.00040
F1 0.00003 0.00015 0.00035
F2 0.00039 0.00276 -0.00326
F3 -0.00004 -0.00006 0.00073
F4 0.00018 -0.00018 0.00021
F5 -0.00020 -0.00164 -0.00063
F6 0.00010 0.00056 -0.00050
F7 0.00020 0.00022 0.00050
F8 0.00257 0.00079 -0.00223
F9 0.00072 -0.00045 -0.00114
F10 0.00044 0.00146 -0.00081
F11 -0.00007 -0.00130 -0.00066
F12 -0.00005 -0.00038 -0.00018
F13 0.00021 -0.00008 0.00073
F14 0.00011 0.00010 0.00065
F15 -0.00047 -0.00036 0.00049
F16 -0.00026 -0.00055 -0.00061
F17 0.01534 0.03218 -0.01373
F18 0.00009 -0.00006 0.00051
F19 0.00118 -0.00238 0.00054
F20 0.00037 -0.00064 -0.00072
F21 0.00021 0.00011 -0.00036
F22 -0.00022 0.00044 0.00026
F23 -0.00004 -0.00049 -0.00012
F24 -0.00001 0.00005 0.00046
F25 -0.00256 -0.00494 -0.00477
F26 -0.00051 -0.00044 0.00114
F27 0.00145 -0.00148 -0.00403
F28 -0.00005 0.00018 0.00049
F29 0.00014 -0.00036 0.00037
F30 -0.00001 0.00026 0.00043
F31 -0.00002 0.00037 0.00057
F32 0.00037 -0.00041 0.00050

F17 moved by 0.00262 0.00472 0.01400; energy -312470.190176
K1 -0.00007 -0.00106 -0.00019
K2 0.00008 0.00031 0.00036
K3 0.00021 -0.00029 -0.00053
K4 0.00053 0.00115 0.00202
K5 0.00013 0.00001 -0.00002
K6 -0.00017 -0.00014 -0.00062
Rb1 -0.00034 0.00024 -0.00061
Rb2 0.00021 -0.00043 -0.00103
Rb3 0.00225 0.00071 0.00615
Rb4 0.00024 -0.00009 -0.00066
Rb5 -0.00010 -0.00038 -0.00089
Rb6 0.00044 0.00049 -0.00121
Tl1 0.00019 0.00029 -0.00146
Tl2 -0.00039 -0.00048 -0.00266
Tl3 -0.00046 0.00219 -0.00181
Tl4 0.00441 0.00000 -0.00134
Tl5 0.00038 -0.00305 0.00126
Tl6 -0.00075 0.00052 -0.00141
Hg1 0.00081 -0.00024 0.00172
Hg2 -0.00047 0.00112 0.00183
Hg3 -0.00044 0.00010 -0.00113
Hg4 -0.00075 -0.00055 0.00098
Hg5 0.00230 -0.00509 0.00353
Hg6 -0.01474 -0.00253 0.01461
Hg7 -0.00035 -0.00023 -0.00010
Au1 -0.00043 0.00025 -0.00063
Au2 0.00230 0.00183 0.00145
Au3 0.00045 -0.00039 0.00044
Au4 0.00011 -0.00082 0.00054
Au5 0.00134 -0.00157 0.00402
Au6 0.00089 0.00116 -0.00038
Au7 -0.00006 0.00012 0.00024
F1 -0.00001 0.00013 0.00060
F2 -0.00553 0.00609 0.00599
F3 0.00014 -0.00092 0.00177
F4 0.00018 -0.00040 0.00025
F5 -0.00001 -0.00068 -0.00093
F6 0.00054 0.00191 -0.00091
F7 0.00026 0.00008 0.00070
F8 0.00043 -0.00039 -0.00322
F9 -0.00219 0.00071 0.00434
F10 0.00053 0.00181 -0.00189
F11 0.00038 0.00056 -0.00055
F12 0.00006 -0.00024 0.00063
F13 0.00028 -0.00051 0.00040
F14 0.00003 -0.00038 0.00053
F15 -0.00056 -0.00060 0.00068
F16 -0.00050 -0.00070 -0.00126
F17 0.00770 -0.00090 -0.03854
F18 0.00011 -0.00022 0.00054
F19 0.00058 -0.00256 -0.00066
F20 -0.00045 0.00008 -0.00050
F21 0.00009 0.00027 0.00013
F22 -0.00021 0.00054 0.00064
F23 0.00022 0.00018 -0.00048
F24 -0.00001 0.00021 0.00094
F25 0.00112 0.00163 0.00053
F26 0.00076 -0.00156 0.00065
F27 -0.00188 0.00191 0.00312
F28 0.00001 0.00049 0.00146
F29 0.00001 -0.00019 0.00075
F30 0.00010 -0.00030 0.00073
F31 0.00000 0.00028 0.00092
F32 0.00004 0.00058 0.00017

F17 moved by -0.00262 -0.00472 -0.01400; energy -312470.190206
K1 -0.00006 0.00110 0.00052
K2 0.00006 -0.00052 -0.00027
K3 0.00016 0.00033 0.00089
K4 -0.00035 -0.00110 -0.00258
K5 0.00013 0.00014 0.00044
K6 -0.00011 -0.00025 0.00053
Rb1 -0.00036 0.00006 0.00059
Rb2 0.00036 0.00048 0.00082
Rb3 -0.00229 -0.00023 -0.00684
Rb4 0.00020 -0.00045 0.00088
Rb5 0.00005 0.00042 0.00024
Rb6 -0.00018 -0.00042 0.00114
Tl1 0.00008 0.00021 0.00111
Tl2 -0.00024 0.00079 0.00077
Tl3 -0.00016 -0.00177 0.00185
Tl4 -0.00452 0.00084 0.00171
Tl5 0.00006 0.00184 -0.00175
Tl6 -0.00033 -0.00005 0.00125
Hg1 -0.00117 0.00110 -0.00230
Hg2 0.00111 -0.00134 -0.00134
Hg3 0.00013 -0.00092 0.00068
Hg4 0.00088 0.00073 -0.00088
Hg5 -0.00231 0.00392 -0.00274
Hg6 0.01502 0.00277 -0.01417
Hg7 0.00023 0.00039 -0.00011
Au1 0.00010 -0.00034 0.00055
Au2 -0.00250 -0.00098 -0.00082
Au3 -0.00045 0.00047 0.00010
Au4 0.00070 0.00030 -0.00056
Au5 -0.00106 0.00174 -0.00327
Au6 -0.00069 -0.00102 0.00023
Au7 -0.00059 -0.00013 -0.00021
F1 0.00025 0.00039 -0.00051
F2 0.00543 -0.00545 -0.00641
F3 -0.00016 0.00092 -0.00148
F4 -0.00004 0.00051 -0.00046
F5 -0.00026 0.00077 0.00136
F6 -0.00045 -0.00187 0.00046
F7 0.00008 0.00047 -0.00074
F8 -0.00031 0.00029 0.00347
F9 0.00226 -0.00100 -0.00406
F10 -0.00094 -0.00120 0.00195
F11 -0.00059 -0.00120 0.00022
F12 -0.00027 -0.00058 -0.00089
F13 0.00010 0.00017 0.00025
F14 0.00061 -0.00038 -0.00067
F15 -0.00019 0.00025 -0.00035
F16 -0.00004 0.00045 -0.00007
F17 -0.00804 0.00093 0.03836
F18 -0.00011 0.00038 0.00007
F19 -0.00023 0.00225 0.00037
F20 0.00055 -0.00031 0.00043
F21 0.00042 -0.00005 -0.00104
F22 -0.00020 0.00033 -0.00043
F23 -0.00033 0.00022 0.00056
F24 0.00003 -0.00018 -0.00007
F25 -0.00100 -0.00177 -0.00058
F26 -0.00077 0.00173 -0.00144
F27 0.00206 -0.00282 -0.00309
F28 -0.00020 -0.00056 -0.00057
F29 0.00034 -0.00055 -0.00016
F30 -0.00016 -0.00009 -0.00025
F31 -0.00014 0.00016 -0.00076
F32 0.00039 -0.00020 0.00007

F18 moved by 0.01500 0.00001 0.00000; energy -312470.190081
K1 -0.00006 -0.00004 0.00032
K2 0.00003 -0.00013 0.00018
K3 0.00046 0.00099 -0.00015
K4 0.00006 0.00015 -0.00032
K5 0.00013 0.00002 0.00045
K6 0.00658 -0.00072 0.00458
Rb1 -0.00024 0.00003 -0.00004
Rb2 0.00005 0.00003 0.00020
Rb3 0.00017 0.00033 0.00001
Rb4 0.00099 0.00059 0.00099
Rb5 0.00609 0.00647 -0.00326
Rb6 0.00026 0.00011 0.00009
Tl1 -0.00021 -0.00007 -0.00006
Tl2 0.00051 0.00017 -0.00073
Tl3 -0.00094 0.00024 0.00078
Tl4 -0.00052 0.00043 -0.00071
Tl5 0.00014 -0.00130 0.00000
Tl6 -0.00255 0.00137 -0.00039
Hg1 0.00013 0.00108 -0.00015
Hg2 0.00033 -0.00002 0.00070
Hg3 0.00190 0.00291 -0.00035
Hg4 0.00073 -0.00028 0.00015
Hg5 -0.00008 -0.00061 0.00036
Hg6 0.00039 0.00076 0.00016
Hg7 0.01562 -0.00308 -0.02548
Au1 -0.00120 -0.00048 -0.00306
Au2 -0.00008 0.00082 -0.00080
Au3 0.00068 0.00088 -0.00110
Au4 0.00018 0.00060 -0.00075
Au5 0.00057 -0.00035 0.00108
Au6 0.00008 0.00041 -0.00032
Au7 -0.00204 -0.00054 0.00345
F1 -0.00029 0.00589 0.00144
F2 -0.00016 0.00039 -0.00024
F3 0.00017 -0.00008 -0.00024
F4 0.00002 0.00011 -0.00023
F5 -0.00039 0.00026 0.00044
F6 0.00005 0.00008 -0.00031
F7 0.00086 0.00012 0.00006
F8 -0.00019 -0.00064 0.00014
F9 0.00068 0.00108 0.00122
F10 -0.00009 0.00034 0.00017
F11 -0.00168 -0.00157 -0.00017
F12 -0.00076 0.00002 -0.00040
F13 0.01274 -0.00422 0.00142
F14 0.00036 -0.00058 0.00085
F15 -0.00011 -0.00053 -0.00048
F16 -0.00048 -0.00026 -0.00135
F17 -0.00022 0.00001 -0.00009
F18 -0.04966 -0.00561 0.02217
F19 0.00051 -0.00063 -0.00056
F20 -0.00004 -0.00004 -0.00015
F21 0.00098 -0.00059 -0.00033
F22 -0.00162 0.00090 -0.00057
F23 0.00010 0.00062 -0.00027
F24 0.00006 0.00014 0.00020
F25 0.00019 -0.00034 0.00023
F26 0.00002 0.00002 -0.00050
F27 0.00038 -0.00079 0.00006
F28 -0.00019 -0.00013 0.00023
F29 0.00019 -0.00033 0.00016
F30 0.00010 0.00001 0.00046
F31 0.00072 0.00065 0.00082
F32 0.00962 -0.00499 -0.00004

F18 moved by -0.01500 -0.00001 0.00000; energy -312470.190079
K1 -0.00006 0.00007 0.00002
K2 0.00012 -0.00008 -0.00008
K3 -0.00008 -0.00094 0.00051
K4 0.00011 -0.00009 -0.00023
K5 0.00013 0.00013 -0.00004
K6 -0.00638 0.00031 -0.00425
Rb1 -0.00046 0.00027 0.00002
Rb2 0.00052 0.00002 -0.00043
Rb3 0.00012 0.00008 -0.00015
Rb4 -0.00059 -0.00110 -0.00074
Rb5 -0.00643 -0.00685 0.00273
Rb6 0.00001 -0.00003 -0.00016
Tl1 0.00049 0.00057 -0.00030
Tl2 -0.00113 0.00013 -0.00118
Tl3 0.00031 0.00020 -0.00077
Tl4 0.00015 0.00019 0.00068
Tl5 0.00029 0.00006 -0.00047
Tl6 0.00150 -0.00095 0.00023
Hg1 -0.00049 -0.00024 -0.00046
Hg2 0.00030 -0.00020 -0.00020
Hg3 -0.00218 -0.00380 -0.00007
Hg4 -0.00060 0.00045 -0.00006
Hg5 0.00002 -0.00050 0.00049
Hg6 -0.00008 -0.00048 0.00041
Hg7 -0.01538 0.00304 0.02418
Au1 0.00088 0.00039 0.00305
Au2 -0.00008 0.00005 0.00136
Au3 -0.00069 -0.00075 0.00162
Au4 0.00063 -0.00112 0.00074
Au5 -0.00029 0.00056 -0.00037
Au6 0.00012 -0.00029 0.00018
Au7 0.00136 0.00051 -0.00340
F1 0.00045 -0.00536 -0.00134
F2 -0.00012 0.00030 0.00005
F3 -0.00019 0.00006 0.00056
F4 0.00013 0.00001 0.00001
F5 0.00012 -0.00016 0.00000
F6 0.00005 -0.00002 -0.00014
F7 -0.00052 0.00043 -0.00009
F8 0.00026 0.00057 0.00012
F9 -0.00058 -0.00138 -0.00097
F10 -0.00031 0.00029 -0.00012
F11 0.00146 0.00091 -0.00015
F12 0.00056 -0.00083 0.00014
F13 -0.01278 0.00406 -0.00074
F14 0.00030 -0.00016 -0.00099
F15 -0.00064 0.00017 0.00081
F16 -0.00006 0.00001 0.00001
F17 -0.00011 0.00018 -0.00041
F18 0.04947 0.00649 -0.02118
F19 -0.00016 0.00031 0.00025
F20 0.00015 -0.00019 0.00008
F21 -0.00047 0.00080 -0.00057
F22 0.00121 -0.00001 0.00075
F23 -0.00021 -0.00021 0.00034
F24 -0.00004 -0.00012 0.00067
F25 -0.00008 0.00017 -0.00028
F26 -0.00001 0.00013 -0.00029
F27 -0.00011 -0.00021 -0.00014
F28 0.00001 0.00006 0.00066
F29 0.00016 -0.00041 0.00043
F30 -0.00016 -0.00040 0.00002
F31 -0.00085 -0.00020 -0.00064
F32 -0.00903 0.00522 0.00025

F18 moved by 0.00119 0.01495 0.00000; energy -312470.190076
K1 -0.00005 -0.00008 0.00083
K2 0.00006 -0.00010 0.00020
K3 0.00116 -0.00312 -0.00081
K4 0.00008 -0.00019 0.00005
K5 0.00014 -0.00020 0.00053
K6 0.00141 0.00366 0.00159
Rb1 -0.00042 -0.00101 -0.00081
Rb2 0.00016 0.00016 0.00086
Rb3 0.00015 0.00013 0.00042
Rb4 -0.00004 0.00277 0.00077
Rb5 0.00668 0.00817 -0.00373
Rb6 0.00013 0.00043 0.00043
Tl1 -0.00007 -0.00205 -0.00061
Tl2 0.00055 -0.00274 0.00244
Tl3 -0.00022 0.00078 0.00004
Tl4 0.00097 -0.00131 -0.00228
Tl5 -0.00007 -0.00026 0.00061
Tl6 -0.00278 -0.00081 0.00004
Hg1 0.00053 -0.00037 -0.00150
Hg2 0.00037 -0.00015 0.00043
Hg3 -0.00551 0.02094 -0.01008
Hg4 -0.00088 0.00046 -0.00045
Hg5 0.00005 -0.00081 0.00089
Hg6 -0.00045 -0.00047 0.00074
Hg7 0.00328 0.00135 -0.00558
Au1 -0.00047 0.00119 -0.00185
Au2 0.00002 -0.00142 0.00350
Au3 0.00120 0.00090 -0.00103
Au4 0.00056 -0.00060 -0.00077
Au5 0.00125 0.00058 0.00079
Au6 0.00046 0.00030 -0.00033
Au7 -0.00009 -0.00012 -0.00193
F1 0.00959 0.01184 0.00717
F2 -0.00024 0.00064 -0.00087
F3 0.00005 -0.00040 -0.00001
F4 0.00015 -0.00003 -0.00004
F5 -0.00018 0.00022 0.00025
F6 0.00011 0.00014 -0.00085
F7 0.00095 0.00015 0.00086
F8 0.00001 0.00133 -0.00034
F9 -0.00007 0.00288 0.00286
F10 -0.00020 -0.00001 -0.00071
F11 -0.00018 0.00139 0.00480
F12 -0.00040 0.00156 -0.00117
F13 -0.00134 -0.00341 0.00106
F14 -0.00118 0.00151 0.00127
F15 -0.00049 -0.00007 0.00040
F16 -0.00027 -0.00010 -0.00076
F17 0.00032 0.00020 -0.00069
F18 -0.00958 -0.04961 0.00768
F19 0.00013 -0.00008 -0.00030
F20 -0.00003 -0.00025 -0.00049
F21 0.00077 0.00115 -0.00187
F22 -0.00048 0.00105 -0.00356
F23 -0.00004 0.00018 -0.00021
F24 0.00042 0.00072 -0.00024
F25 -0.00017 0.00098 -0.00063
F26 0.00001 0.00009 -0.00072
F27 -0.00038 0.00061 0.00077
F28 -0.00032 -0.00016 -0.00064
F29 -0.00018 0.00052 -0.00006
F30 0.00032 0.00133 0.00061
F31 -0.00035 -0.00058 -0.00035
F32 -0.00494 0.00030 0.00337

F18 moved by -0.00119 -0.01495 0.00000; energy -312470.190088
K1 -0.00007 0.00010 -0.00050
K2 0.00008 -0.00010 -0.00011
K3 -0.00081 0.00319 0.00118
K4 0.00010 0.00025 -0.00060
K5 0.00012 0.00035 -0.00012
K6 -0.00171 -0.00406 -0.00170
Rb1 -0.00028 0.00130 0.00077
Rb2 0.00042 -0.00012 -0.00108
Rb3 0.00013 0.00028 -0.00055
Rb4 0.00044 -0.00326 -0.00049
Rb5 -0.00731 -0.00867 0.00326
Rb6 0.00013 -0.00035 -0.00049
Tl1 0.00035 0.00254 0.00024
Tl2 -0.00118 0.00302 -0.00438
Tl3 -0.00040 -0.00033 -0.00002
Tl4 -0.00132 0.00193 0.00227
Tl5 0.00050 -0.00095 -0.00108
Tl6 0.00167 0.00132 -0.00018
Hg1 -0.00090 0.00118 0.00091
Hg2 0.00027 -0.00007 0.00007
Hg3 0.00476 -0.01963 0.00868
Hg4 0.00102 -0.00031 0.00056
Hg5 -0.00011 -0.00031 -0.00004
Hg6 0.00075 0.00073 -0.00015
Hg7 -0.00349 -0.00124 0.00553
Au1 0.00011 -0.00128 0.00173
Au2 -0.00019 0.00227 -0.00286
Au3 -0.00117 -0.00079 0.00151
Au4 0.00024 0.00005 0.00073
Au5 -0.00094 -0.00034 -0.00006
Au6 -0.00024 -0.00017 0.00017
Au7 -0.00056 0.00011 0.00190
F1 -0.00900 -0.01098 -0.00673
F2 -0.00003 0.00006 0.00067
F3 -0.00007 0.00038 0.00033
F4 0.00000 0.00014 -0.00018
F5 -0.00009 -0.00012 0.00018
F6 -0.00001 -0.00008 0.00039
F7 -0.00059 0.00038 -0.00087
F8 0.00007 -0.00137 0.00058
F9 0.00017 -0.00316 -0.00260
F10 -0.00020 0.00063 0.00075
F11 -0.00001 -0.00205 -0.00518
F12 0.00020 -0.00238 0.00093
F13 0.00179 0.00302 -0.00038
F14 0.00179 -0.00221 -0.00138
F15 -0.00027 -0.00030 -0.00006
F16 -0.00027 -0.00015 -0.00057
F17 -0.00065 0.00000 0.00018
F18 0.01033 0.04779 -0.00678
F19 0.00020 -0.00022 -0.00001
F20 0.00014 0.00002 0.00041
F21 -0.00028 -0.00091 0.00098
F22 0.00007 -0.00013 0.00377
F23 -0.00008 0.00021 0.00028
F24 -0.00041 -0.00069 0.00112
F25 0.00027 -0.00112 0.00056
F26 0.00001 0.00006 -0.00007
F27 0.00064 -0.00160 -0.00085
F28 0.00014 0.00010 0.00153
F29 0.00052 -0.00126 0.00066
F30 -0.00038 -0.00173 -0.00013
F31 0.00020 0.00101 0.00050
F32 0.00536 0.00015 -0.00315

F18 moved by 0.00262 0.00472 0.01400; energy -312470.190022
K1 0.00000 0.00025 -0.00093
K2 0.00019 -0.00031 -0.00098
K3 0.00005 -0.00015 0.00175
K4 0.00014 -0.00012 -0.00087
K5 0.00011 0.00006 -0.00074
K6 0.00256 0.00046 0.00463
Rb1 -0.00062 -0.00076 -0.00031
Rb2 0.00039 0.00081 -0.00123
Rb3 0.00004 0.00030 -0.00106
Rb4 0.00200 -0.00217 0.00031
Rb5 0.00409 0.00493 0.00084
Rb6 0.00010 -0.00012 -0.00163
Tl1 0.00033 0.00034 0.00080
Tl2 -0.00124 0.00428 -0.00217
Tl3 0.00019 -0.00169 -0.00409
Tl4 -0.00031 0.00015 0.00108
Tl5 0.00021 0.00027 -0.00189
Tl6 -0.00254 -0.00232 0.00603
Hg1 -0.00005 -0.00046 -0.00075
Hg2 0.00037 -0.00058 -0.00158
Hg3 0.00222 -0.01288 0.00976
Hg4 -0.00068 -0.00011 -0.00017
Hg5 0.00034 -0.00057 -0.00019
Hg6 0.00014 -0.00001 0.00027
Hg7 -0.01998 0.00614 0.04238
Au1 0.00131 0.00009 0.00295
Au2 -0.00024 0.00052 0.00070
Au3 0.00018 0.00010 0.00101
Au4 0.00056 -0.00217 0.00323
Au5 0.00000 0.00003 0.00082
Au6 0.00013 -0.00007 -0.00055
Au7 0.00050 0.00049 -0.00475
F1 0.00750 0.01460 -0.00095
F2 0.00002 -0.00031 0.00146
F3 -0.00009 0.00002 0.00171
F4 0.00008 0.00047 0.00073
F5 -0.00029 0.00051 0.00105
F6 -0.00005 -0.00053 0.00118
F7 0.00002 0.00189 -0.00213
F8 0.00024 0.00072 0.00043
F9 0.00008 -0.00056 -0.00164
F10 -0.00026 0.00010 0.00032
F11 0.00051 0.00203 0.00166
F12 -0.00049 -0.00129 -0.00120
F13 -0.00133 0.00087 -0.00512
F14 -0.00062 0.00038 -0.00237
F15 -0.00087 0.00103 0.00165
F16 0.00034 0.00053 0.00152
F17 -0.00013 -0.00007 -0.00005
F18 0.00855 -0.01100 -0.05712
F19 -0.00046 0.00081 0.00112
F20 0.00056 -0.00008 0.00085
F21 0.00092 -0.00150 -0.00081
F22 -0.00006 -0.00426 0.00392
F23 -0.00051 -0.00012 0.00122
F24 -0.00042 -0.00063 0.00118
F25 0.00009 0.00013 -0.00018
F26 -0.00010 0.00009 0.00097
F27 0.00000 -0.00033 -0.00043
F28 0.00017 -0.00028 0.00178
F29 0.00051 -0.00068 0.00055
F30 0.00013 -0.00104 -0.00119
F31 0.00021 0.00125 0.00258
F32 -0.00473 0.00262 -0.00533

F18 moved by -0.00262 -0.00472 -0.01400; energy -312470.190040
K1 -0.00012 -0.00023 0.00126
K2 -0.00005 0.00010 0.00107
K3 0.00032 0.00018 -0.00139
K4 0.00003 0.00017 0.00031
K5 0.00015 0.00009 0.00115
K6 -0.00242 -0.00087 -0.00440
Rb1 -0.00008 0.00104 0.00029
Rb2 0.00019 -0.00075 0.00101
Rb3 0.00024 0.00012 0.00091
Rb4 -0.00164 0.00172 0.00014
Rb5 -0.00413 -0.00486 -0.00143
Rb6 0.00016 0.00020 0.00155
Tl1 -0.00006 0.00014 -0.00114
Tl2 0.00061 -0.00395 0.00029
Tl3 -0.00079 0.00212 0.00408
Tl4 -0.00005 0.00046 -0.00113
Tl5 0.00022 -0.00152 0.00141
Tl6 0.00144 0.00279 -0.00614
Hg1 -0.00032 0.00131 0.00014
Hg2 0.00026 0.00036 0.00207
Hg3 -0.00247 0.01207 -0.01002
Hg4 0.00082 0.00028 0.00024
Hg5 -0.00041 -0.00054 0.00103
Hg6 0.00018 0.00028 0.00030
Hg7 0.02158 -0.00633 -0.04481
Au1 -0.00172 -0.00015 -0.00309
Au2 0.00007 0.00036 -0.00015
Au3 -0.00021 0.00002 -0.00049
Au4 0.00023 0.00172 -0.00332
Au5 0.00029 0.00017 -0.00009
Au6 0.00007 0.00020 0.00040
Au7 -0.00114 -0.00051 0.00485
F1 -0.00713 -0.01381 0.00102
F2 -0.00029 0.00101 -0.00164
F3 0.00007 -0.00004 -0.00137
F4 0.00006 -0.00035 -0.00094
F5 0.00003 -0.00042 -0.00062
F6 0.00015 0.00059 -0.00162
F7 0.00031 -0.00133 0.00208
F8 -0.00016 -0.00080 -0.00017
F9 0.00002 0.00031 0.00191
F10 -0.00014 0.00053 -0.00026
F11 -0.00074 -0.00275 -0.00202
F12 0.00028 0.00048 0.00092
F13 0.00181 -0.00123 0.00577
F14 0.00126 -0.00112 0.00222
F15 0.00011 -0.00137 -0.00130
F16 -0.00088 -0.00078 -0.00285
F17 -0.00020 0.00026 -0.00045
F18 -0.01081 0.01123 0.05917
F19 0.00080 -0.00112 -0.00143
F20 -0.00045 -0.00015 -0.00092
F21 -0.00040 0.00171 -0.00011
F22 -0.00034 0.00506 -0.00368
F23 0.00040 0.00053 -0.00115
F24 0.00043 0.00065 -0.00030
F25 0.00002 -0.00029 0.00014
F26 0.00012 0.00006 -0.00174
F27 0.00027 -0.00068 0.00036
F28 -0.00035 0.00021 -0.00089
F29 -0.00016 -0.00006 0.00004
F30 -0.00019 0.00066 0.00166
F31 -0.00036 -0.00081 -0.00239
F32 0.00519 -0.00227 0.00566

F19 moved by 0.01500 0.00001 0.00000; energy -312470.190048
K1 0.00022 -0.00013 -0.00005
K2 0.00074 -0.00062 -0.00019
K3 0.00017 -0.00004 0.00054
K4 0.00747 -0.00528 0.00525
K5 0.00016 0.00024 -0.00014
K6 -0.00014 -0.00022 0.00068
Rb1 -0.00030 -0.00008 0.00079
Rb2 0.00008 0.00037 -0.00008
Rb3 0.00304 0.00331 -0.00051
Rb4 0.00032 -0.00039 0.00075
Rb5 -0.00001 -0.00005 0.00003
Rb6 0.00144 0.00159 0.00104
Tl1 0.00018 0.00040 0.00030
Tl2 -0.00016 0.00073 0.00014
Tl3 -0.00607 -0.00195 -0.00173
Tl4 0.00000 0.00057 -0.00096
Tl5 -0.00057 -0.00020 -0.00153
Tl6 -0.00042 0.00015 0.00106
Hg1 -0.00100 -0.00250 -0.00258
Hg2 0.02822 -0.03008 -0.03236
Hg3 -0.00016 -0.00035 0.00012
Hg4 0.00068 -0.00136 -0.00237
Hg5 -0.00026 0.00108 -0.00103
Hg6 0.00034 0.00070 -0.00044
Hg7 -0.00023 -0.00036 0.00025
Au1 0.00008 -0.00035 0.00033
Au2 -0.00024 0.00041 0.00029
Au3 -0.00027 0.00082 0.00061
Au4 0.00059 -0.00029 -0.00013
Au5 0.00031 0.00010 0.00032
Au6 0.00000 -0.00060 -0.00033
Au7 -0.00066 0.00355 0.00432
F1 0.00022 0.00035 -0.00051
F2 -0.00053 -0.00221 0.00122
F3 -0.00027 0.00064 0.00129
F4 0.00248 0.00039 -0.00199
F5 0.00254 0.00251 0.00542
F6 -0.00002 0.00000 0.00073
F7 0.00017 0.00043 -0.00091
F8 0.00224 0.00001 0.00139
F9 0.00005 -0.00009 -0.00022
F10 0.00046 -0.00046 0.00014
F11 0.00106 -0.00052 -0.00116
F12 -0.00018 -0.00047 -0.00049
F13 0.00013 -0.00003 -0.00033
F14 0.00030 -0.00059 -0.00055
F15 -0.00070 0.00001 0.00030
F16 0.00863 -0.00305 0.00618
F17 -0.00135 -0.00082 0.00070
F18 0.00034 0.00002 -0.00041
F19 -0.05405 0.03664 0.01791
F20 0.00134 0.00057 0.00070
F21 0.00045 0.00006 -0.00084
F22 -0.00035 0.00028 -0.00037
F23 -0.00275 -0.00072 0.00165
F24 -0.00020 -0.00007 0.00037
F25 -0.00066 0.00014 0.00162
F26 0.00621 -0.00022 -0.00253
F27 -0.00015 0.00009 -0.00013
F28 -0.00002 -0.00130 -0.00020
F29 0.00037 -0.00042 0.00004
F30 -0.00005 -0.00058 -0.00027
F31 0.00067 0.00002 -0.00094
F32 0.00006 0.00033 -0.00021

F19 moved by -0.01500 -0.00001 0.00000; energy -312470.190041
K1 -0.00034 0.00016 0.00038
K2 -0.00032 0.00066 0.00024
K3 0.00020 0.00009 -0.00019
K4 -0.00694 0.00497 -0.00537
K5 0.00009 -0.00010 0.00056
K6 -0.00014 -0.00017 -0.00078
Rb1 -0.00040 0.00038 -0.00081
Rb2 0.00050 -0.00032 -0.00014
Rb3 -0.00287 -0.00309 0.00039
Rb4 0.00012 -0.00015 -0.00054
Rb5 -0.00004 0.00010 -0.00068
Rb6 -0.00113 -0.00155 -0.00115
Tl1 0.00009 0.00009 -0.00065
Tl2 -0.00047 -0.00042 -0.00204
Tl3 0.00540 0.00241 0.00183
Tl4 -0.00035 0.00004 0.00092
Tl5 0.00099 -0.00102 0.00106
Tl6 -0.00066 0.00032 -0.00121
Hg1 0.00062 0.00331 0.00202
Hg2 -0.02834 0.03150 0.03409
Hg3 -0.00016 -0.00046 -0.00059
Hg4 -0.00054 0.00153 0.00245
Hg5 0.00020 -0.00218 0.00188
Hg6 -0.00003 -0.00042 0.00101
Hg7 0.00011 0.00052 -0.00047
Au1 -0.00042 0.00027 -0.00041
Au2 0.00007 0.00045 0.00029
Au3 0.00025 -0.00071 -0.00009
Au4 0.00022 -0.00022 0.00011
Au5 -0.00001 0.00011 0.00040
Au6 0.00021 0.00074 0.00018
Au7 0.00002 -0.00357 -0.00430
F1 0.00002 0.00017 0.00060
F2 0.00025 0.00291 -0.00142
F3 0.00028 -0.00066 -0.00097
F4 -0.00234 -0.00028 0.00175
F5 -0.00277 -0.00240 -0.00494
F6 0.00012 0.00006 -0.00118
F7 0.00017 0.00012 0.00088
F8 -0.00215 -0.00006 -0.00113
F9 0.00006 -0.00018 0.00049
F10 -0.00085 0.00108 -0.00010
F11 -0.00128 -0.00013 0.00083
F12 -0.00002 -0.00035 0.00023
F13 0.00026 -0.00030 0.00099
F14 0.00034 -0.00016 0.00042
F15 -0.00004 -0.00037 0.00004
F16 -0.00928 0.00290 -0.00763
F17 0.00101 0.00102 -0.00122
F18 -0.00033 0.00014 0.00102
F19 0.05458 -0.03835 -0.01974
F20 -0.00122 -0.00079 -0.00076
F21 0.00007 0.00016 -0.00006
F22 -0.00006 0.00059 0.00058
F23 0.00264 0.00111 -0.00159
F24 0.00021 0.00010 0.00050
F25 0.00076 -0.00030 -0.00168
F26 -0.00612 0.00033 0.00170
F27 0.00042 -0.00109 0.00005
F28 -0.00016 0.00123 0.00109
F29 -0.00003 -0.00032 0.00054
F30 -0.00002 0.00019 0.00075
F31 -0.00081 0.00041 0.00110
F32 0.00037 0.00004 0.00046

F19 moved by 0.00119 0.01495 0.00000; energy -312470.189979
K1 -0.00027 -0.00191 0.00063
K2 0.00287 0.00614 0.00012
K3 0.00019 0.00004 -0.00018
K4 -0.00319 0.00594 -0.00278
K5 0.00045 -0.00073 0.00132
K6 -0.00015 -0.00007 -0.00112
Rb1 -0.00033 0.00031 -0.00021
Rb2 0.00024 -0.00124 -0.00092
Rb3 0.00020 0.00126 0.00129
Rb4 0.00014 0.00020 -0.00113
Rb5 -0.00005 0.00010 -0.00086
Rb6 0.00133 0.00072 -0.00124
Tl1 0.00004 -0.00005 -0.00063
Tl2 -0.00048 -0.00158 -0.00228
Tl3 -0.00165 0.00859 -0.00158
Tl4 -0.00013 0.00043 0.00114
Tl5 0.00122 -0.00515 0.00034
Tl6 -0.00070 0.00049 -0.00147
Hg1 -0.00003 0.00515 0.00000
Hg2 -0.02518 0.04286 0.03965
Hg3 -0.00005 -0.00036 -0.00064
Hg4 0.00051 0.00053 -0.00048
Hg5 0.00019 -0.00380 0.00330
Hg6 -0.00082 -0.00126 0.00279
Hg7 -0.00008 0.00065 -0.00041
Au1 -0.00036 0.00009 -0.00065
Au2 0.00013 0.00040 0.00033
Au3 0.00031 -0.00084 0.00001
Au4 -0.00004 -0.00023 0.00032
Au5 0.00002 0.00012 0.00060
Au6 -0.00005 0.00036 0.00016
Au7 -0.00149 -0.00267 -0.00313
F1 -0.00010 0.00001 0.00072
F2 -0.00142 0.00534 -0.00288
F3 0.00255 -0.00074 0.00374
F4 0.00019 -0.00197 -0.00067
F5 -0.00110 -0.00154 0.00076
F6 0.00029 0.00309 -0.00131
F7 0.00030 -0.00011 0.00103
F8 -0.00154 -0.00118 -0.00310
F9 0.00010 -0.00016 0.00037
F10 0.00055 0.00301 -0.00179
F11 -0.00070 -0.00033 0.00074
F12 0.00000 -0.00019 0.00026
F13 0.00030 -0.00047 0.00111
F14 0.00043 -0.00017 0.00057
F15 -0.00049 -0.00140 0.00010
F16 -0.00555 -0.00189 -0.00720
F17 0.00052 0.00219 -0.00361
F18 -0.00044 0.00018 0.00133
F19 0.03413 -0.06604 -0.02807
F20 0.00025 0.00113 -0.00021
F21 0.00010 0.00035 0.00012
F22 -0.00020 0.00089 0.00092
F23 -0.00057 0.00729 -0.00048
F24 0.00020 0.00072 0.00027
F25 0.00046 -0.00098 -0.00116
F26 -0.00106 -0.00287 0.00146
F27 0.00023 -0.00100 -0.00010
F28 0.00005 0.00197 0.00145
F29 -0.00010 0.00021 0.00020
F30 0.00001 0.00039 0.00081
F31 -0.00055 -0.00011 0.00175
F32 0.00037 -0.00001 0.00053

F19 moved by -0.00119 -0.01495 0.00000; energy -312470.189990
K1 0.00014 0.00194 -0.00030
K2 -0.00239 -0.00605 -0.00007
K3 0.00018 0.00000 0.00054
K4 0.00357 -0.00597 0.00241
K5 -0.00019 0.00089 -0.00090
K6 -0.00013 -0.00032 0.00102
Rb1 -0.00037 -0.00001 0.00018
Rb2 0.00034 0.00129 0.00071
Rb3 -0.00016 -0.00121 -0.00140
Rb4 0.00031 -0.00074 0.00134
Rb5 0.00000 -0.00004 0.00021
Rb6 -0.00101 -0.00076 0.00105
Tl1 0.00023 0.00054 0.00028
Tl2 -0.00015 0.00189 0.00039
Tl3 0.00100 -0.00818 0.00157
Tl4 -0.00023 0.00017 -0.00118
Tl5 -0.00078 0.00393 -0.00083
Tl6 -0.00038 -0.00002 0.00131
Hg1 -0.00035 -0.00434 -0.00062
Hg2 0.02387 -0.04141 -0.03724
Hg3 -0.00027 -0.00046 0.00017
Hg4 -0.00037 -0.00035 0.00059
Hg5 -0.00025 0.00271 -0.00248
Hg6 0.00114 0.00153 -0.00224
Hg7 -0.00004 -0.00050 0.00020
Au1 0.00001 -0.00017 0.00057
Au2 -0.00029 0.00047 0.00025
Au3 -0.00034 0.00095 0.00052
Au4 0.00084 -0.00028 -0.00034
Au5 0.00028 0.00010 0.00012
Au6 0.00026 -0.00023 -0.00032
Au7 0.00079 0.00267 0.00320
F1 0.00034 0.00051 -0.00063
F2 0.00117 -0.00467 0.00271
F3 -0.00258 0.00075 -0.00345
F4 -0.00006 0.00209 0.00047
F5 0.00082 0.00163 -0.00034
F6 -0.00020 -0.00306 0.00087
F7 0.00004 0.00065 -0.00105
F8 0.00162 0.00113 0.00337
F9 0.00000 -0.00011 -0.00010
F10 -0.00097 -0.00241 0.00186
F11 0.00049 -0.00032 -0.00107
F12 -0.00020 -0.00062 -0.00052
F13 0.00008 0.00013 -0.00046
F14 0.00022 -0.00058 -0.00070
F15 -0.00026 0.00104 0.00024
F16 0.00499 0.00160 0.00580
F17 -0.00084 -0.00200 0.00313
F18 0.00044 -0.00002 -0.00072
F19 -0.03205 0.06423 0.02591
F20 -0.00014 -0.00137 0.00014
F21 0.00042 -0.00013 -0.00102
F22 -0.00021 -0.00002 -0.00072
F23 0.00047 -0.00675 0.00052
F24 -0.00019 -0.00070 0.00060
F25 -0.00036 0.00082 0.00110
F26 0.00105 0.00306 -0.00225
F27 0.00004 0.00001 0.00002
F28 -0.00023 -0.00204 -0.00057
F29 0.00044 -0.00095 0.00038
F30 -0.00008 -0.00078 -0.00032
F31 0.00042 0.00056 -0.00159
F32 0.00006 0.00039 -0.00028

F19 moved by 0.00262 0.00472 0.01400; energy -312470.189994
K1 -0.00015 -0.00066 0.00117
K2 0.00247 0.00363 0.00390
K3 0.00025 0.00008 -0.00077
K4 0.00816 -0.00570 0.01004
K5 0.00002 0.00127 0.00074
K6 -0.00018 -0.00012 -0.00187
Rb1 -0.00011 0.00073 -0.00169
Rb2 0.00027 -0.00151 -0.00066
Rb3 -0.00041 -0.00144 0.00385
Rb4 0.00012 -0.00007 -0.00238
Rb5 -0.00011 0.00012 -0.00138
Rb6 0.00162 -0.00147 0.00098
Tl1 -0.00001 -0.00003 -0.00166
Tl2 -0.00047 -0.00128 -0.00320
Tl3 -0.00514 0.00406 -0.00423
Tl4 -0.00026 0.00090 -0.00115
Tl5 0.00062 -0.00255 0.00270
Tl6 -0.00079 0.00032 -0.00324
Hg1 -0.00065 0.00333 0.00046
Hg2 -0.02732 0.04278 0.04634
Hg3 -0.00011 -0.00044 -0.00158
Hg4 0.00040 -0.00085 -0.00087
Hg5 0.00003 -0.00198 0.00269
Hg6 0.00000 0.00007 0.00129
Hg7 -0.00003 0.00051 -0.00097
Au1 -0.00042 0.00007 -0.00101
Au2 0.00004 0.00046 0.00044
Au3 0.00020 -0.00067 -0.00009
Au4 -0.00004 -0.00015 0.00018
Au5 0.00004 0.00029 0.00038
Au6 0.00009 0.00047 0.00023
Au7 -0.00171 -0.00181 -0.00291
F1 -0.00014 -0.00001 0.00171
F2 -0.00110 0.00297 -0.00345
F3 0.00356 0.00168 0.00410
F4 -0.00166 -0.00145 0.00084
F5 -0.00015 0.00054 0.00031
F6 0.00035 0.00184 -0.00236
F7 0.00045 -0.00019 0.00267
F8 0.00061 -0.00085 -0.00109
F9 -0.00004 -0.00010 0.00158
F10 0.00037 0.00169 -0.00133
F11 -0.00091 -0.00001 0.00136
F12 0.00011 -0.00021 0.00084
F13 0.00037 -0.00057 0.00181
F14 0.00044 0.00016 0.00141
F15 0.00001 -0.00167 0.00206
F16 0.00085 -0.00451 -0.00570
F17 -0.00038 -0.00001 -0.00143
F18 -0.00047 0.00000 0.00190
F19 0.02080 -0.04248 -0.05520
F20 -0.00065 -0.00014 -0.00152
F21 -0.00005 0.00029 0.00052
F22 -0.00022 0.00106 0.00128
F23 0.00095 0.00163 -0.00280
F24 0.00006 0.00027 0.00056
F25 0.00032 -0.00024 0.00061
F26 -0.00033 -0.00022 -0.00208
F27 0.00029 -0.00117 0.00040
F28 0.00000 0.00231 0.00140
F29 -0.00006 -0.00027 0.00076
F30 0.00004 0.00078 0.00154
F31 -0.00031 0.00075 0.00256
F32 0.00047 -0.00011 0.00099

F19 moved by -0.00262 -0.00472 -0.01400; energy -312470.190000
K1 0.00002 0.00070 -0.00085
K2 -0.00229 -0.00381 -0.00384
K3 0.00012 -0.00004 0.00114
K4 -0.00771 0.00548 -0.01048
K5 0.00024 -0.00112 -0.00033
K6 -0.00010 -0.00027 0.00178
Rb1 -0.00059 -0.00044 0.00167
Rb2 0.00030 0.00157 0.00045
Rb3 0.00068 0.00183 -0.00400
Rb4 0.00032 -0.00047 0.00261
Rb5 0.00007 -0.00007 0.00073
Rb6 -0.00126 0.00138 -0.00126
Tl1 0.00028 0.00052 0.00131
Tl2 -0.00016 0.00160 0.00131
Tl3 0.00460 -0.00369 0.00423
Tl4 -0.00010 -0.00028 0.00112
Tl5 -0.00020 0.00131 -0.00317
Tl6 -0.00029 0.00016 0.00310
Hg1 0.00027 -0.00250 -0.00102
Hg2 0.02615 -0.04111 -0.04505
Hg3 -0.00020 -0.00038 0.00112
Hg4 -0.00026 0.00102 0.00097
Hg5 -0.00009 0.00086 -0.00184
Hg6 0.00031 0.00019 -0.00071
Hg7 -0.00009 -0.00035 0.00077
Au1 0.00007 -0.00015 0.00093
Au2 -0.00020 0.00040 0.00013
Au3 -0.00022 0.00079 0.00062
Au4 0.00083 -0.00036 -0.00020
Au5 0.00026 -0.00007 0.00035
Au6 0.00011 -0.00035 -0.00038
Au7 0.00100 0.00185 0.00299
F1 0.00038 0.00053 -0.00163
F2 0.00082 -0.00226 0.00327
F3 -0.00365 -0.00174 -0.00385
F4 0.00182 0.00158 -0.00105
F5 -0.00010 -0.00044 0.00012
F6 -0.00026 -0.00178 0.00192
F7 -0.00011 0.00074 -0.00271
F8 -0.00054 0.00080 0.00133
F9 0.00015 -0.00018 -0.00132
F10 -0.00076 -0.00107 0.00137
F11 0.00069 -0.00064 -0.00168
F12 -0.00031 -0.00060 -0.00110
F13 0.00002 0.00023 -0.00117
F14 0.00020 -0.00091 -0.00155
F15 -0.00077 0.00133 -0.00174
F16 -0.00139 0.00428 0.00441
F17 0.00005 0.00021 0.00091
F18 0.00047 0.00016 -0.00129
F19 -0.01898 0.04073 0.05417
F20 0.00075 -0.00010 0.00144
F21 0.00056 -0.00008 -0.00143
F22 -0.00018 -0.00020 -0.00108
F23 -0.00104 -0.00123 0.00285
F24 -0.00004 -0.00025 0.00032
F25 -0.00021 0.00008 -0.00066
F26 0.00033 0.00038 0.00134
F27 -0.00002 0.00017 -0.00048
F28 -0.00018 -0.00240 -0.00051
F29 0.00040 -0.00047 -0.00017
F30 -0.00010 -0.00116 -0.00106
F31 0.00017 -0.00031 -0.00241
F32 -0.00004 0.00049 -0.00075

F20 moved by 0.01500 0.00001 0.00000; energy -312470.189727
K1 0.00797 -0.00333 0.00581
K2 -0.00017 -0.00365 0.00033
K3 0.00025 0.00007 -0.00041
K4 0.00017 -0.00019 0.00052
K5 0.00376 -0.00048 -0.00189
K6 -0.00010 0.00007 -0.00074
Rb1 -0.00046 -0.00027 -0.00107
Rb2 0.00053 0.00014 0.00003
Rb3 -0.00008 -0.00043 0.00059
Rb4 0.00016 -0.00016 -0.00054
Rb5 -0.00011 0.00030 -0.00089
Rb6 -0.00004 0.00032 -0.00008
Tl1 0.00011 -0.00021 -0.00123
Tl2 -0.00054 0.00089 -0.00456
Tl3 0.00099 -0.00062 -0.00067
Tl4 -0.00027 0.00011 -0.00025
Tl5 0.07518 0.02030 0.04806
Tl6 -0.00040 -0.00006 -0.00168
Hg1 -0.00024 0.00075 0.00038
Hg2 0.00000 0.00052 0.00248
Hg3 -0.00014 -0.00053 -0.00109
Hg4 -0.00060 0.00100 0.00185
Hg5 -0.00146 0.00188 0.00587
Hg6 -0.00058 -0.00039 0.00086
Hg7 0.00009 0.00028 -0.00075
Au1 0.00038 0.00027 -0.00029
Au2 0.00040 0.00062 0.00059
Au3 0.00001 -0.00021 0.00033
Au4 0.00008 -0.00055 0.00004
Au5 0.00035 0.00030 0.00076
Au6 -0.00506 -0.00021 -0.00738
Au7 0.00217 0.00002 0.00182
F1 -0.00004 0.00022 0.00080
F2 0.00026 -0.00073 -0.00281
F3 0.00005 0.00002 0.00011
F4 -0.00058 0.00111 0.00101
F5 -0.00023 0.00050 -0.00267
F6 0.00765 0.00530 -0.00500
F7 0.00017 0.00023 0.00119
F8 -0.00020 0.00014 -0.00052
F9 0.00004 -0.00016 0.00087
F10 -0.00064 0.00056 -0.00063
F11 -0.00028 -0.00061 0.00019
F12 0.00012 -0.00034 0.00074
F13 0.00017 -0.00049 0.00107
F14 0.00064 0.00016 0.00065
F15 -0.00047 -0.00029 0.00049
F16 -0.00193 -0.00067 -0.00181
F17 0.00086 -0.00031 -0.00084
F18 -0.00010 0.00001 0.00089
F19 0.00145 -0.00006 -0.00118
F20 -0.09583 -0.02047 -0.04745
F21 -0.00026 -0.00011 0.00031
F22 0.00008 -0.00008 0.00069
F23 0.00602 0.00003 -0.00155
F24 0.00123 0.00010 0.00230
F25 0.00017 -0.00012 -0.00032
F26 -0.00044 0.00065 -0.00063
F27 0.00044 -0.00028 0.00022
F28 -0.00064 -0.00116 0.00245
F29 -0.00038 -0.00041 0.00219
F30 -0.00001 0.00066 0.00109
F31 -0.00016 0.00031 0.00057
F32 0.00048 -0.00019 0.00076

F20 moved by -0.01500 -0.00001 0.00000; energy -312470.189769
K1 -0.00891 0.00381 -0.00599
K2 0.00018 0.00332 -0.00024
K3 0.00012 -0.00002 0.00076
K4 0.00000 0.00024 -0.00107
K5 -0.00336 0.00058 0.00210
K6 -0.00018 -0.00046 0.00064
Rb1 -0.00024 0.00056 0.00104
Rb2 0.00006 -0.00009 -0.00025
Rb3 0.00037 0.00083 -0.00072
Rb4 0.00029 -0.00038 0.00075
Rb5 0.00006 -0.00025 0.00024
Rb6 0.00030 -0.00025 0.00001
Tl1 0.00016 0.00070 0.00086
Tl2 -0.00011 -0.00058 0.00267
Tl3 -0.00162 0.00103 0.00067
Tl4 -0.00008 0.00050 0.00021
Tl5 -0.06984 -0.01959 -0.04501
Tl6 -0.00068 0.00053 0.00152
Hg1 -0.00012 0.00007 -0.00099
Hg2 0.00070 -0.00075 -0.00196
Hg3 -0.00018 -0.00028 0.00062
Hg4 0.00073 -0.00082 -0.00175
Hg5 0.00136 -0.00301 -0.00504
Hg6 0.00089 0.00065 -0.00028
Hg7 -0.00020 -0.00012 0.00054
Au1 -0.00072 -0.00034 0.00020
Au2 -0.00056 0.00024 -0.00002
Au3 -0.00003 0.00031 0.00019
Au4 0.00074 0.00002 -0.00006
Au5 -0.00004 -0.00008 -0.00003
Au6 0.00520 0.00038 0.00717
Au7 -0.00282 -0.00007 -0.00172
F1 0.00028 0.00030 -0.00071
F2 -0.00052 0.00145 0.00262
F3 -0.00007 -0.00002 0.00020
F4 0.00073 -0.00100 -0.00122
F5 -0.00003 -0.00040 0.00310
F6 -0.00748 -0.00508 0.00442
F7 0.00017 0.00031 -0.00122
F8 0.00027 -0.00020 0.00076
F9 0.00006 -0.00011 -0.00060
F10 0.00021 0.00008 0.00066
F11 0.00007 -0.00005 -0.00052
F12 -0.00032 -0.00047 -0.00100
F13 0.00021 0.00016 -0.00041
F14 0.00001 -0.00091 -0.00077
F15 -0.00029 -0.00006 -0.00015
F16 0.00136 0.00049 0.00048
F17 -0.00118 0.00050 0.00034
F18 0.00010 0.00016 -0.00027
F19 -0.00111 -0.00025 0.00087
F20 0.09176 0.01784 0.04474
F21 0.00077 0.00033 -0.00121
F22 -0.00049 0.00095 -0.00048
F23 -0.00611 0.00032 0.00162
F24 -0.00123 -0.00009 -0.00146
F25 -0.00007 -0.00003 0.00027
F26 0.00047 -0.00050 -0.00017
F27 -0.00017 -0.00071 -0.00030
F28 0.00048 0.00110 -0.00157
F29 0.00074 -0.00034 -0.00158
F30 -0.00005 -0.00105 -0.00060
F31 0.00002 0.00013 -0.00041
F32 -0.00005 0.00056 -0.00051

F20 moved by 0.00119 0.01495 0.00000; energy -312470.190195
K1 -0.00621 0.00542 -0.00292
K2 -0.00151 -0.00053 0.00019
K3 0.00021 0.00006 0.00001
K4 0.00006 -0.00128 0.00026
K5 0.00158 0.00313 -0.00149
K6 -0.00016 -0.00028 -0.00037
Rb1 -0.00038 0.00028 -0.00095
Rb2 0.00017 -0.00050 0.00075
Rb3 0.00003 -0.00137 0.00027
Rb4 0.00027 -0.00050 -0.00046
Rb5 -0.00007 0.00008 -0.00048
Rb6 0.00006 -0.00122 0.00004
Tl1 0.00016 0.00030 -0.00079
Tl2 -0.00039 0.00118 -0.00073
Tl3 -0.00002 -0.00379 -0.00303
Tl4 0.00002 -0.00022 0.00002
Tl5 0.02690 0.01714 0.01881
Tl6 -0.00049 0.00008 -0.00111
Hg1 -0.00037 -0.00036 0.00085
Hg2 0.00233 -0.00159 0.00390
Hg3 -0.00017 -0.00041 -0.00077
Hg4 -0.00068 0.00075 0.00206
Hg5 0.00239 -0.00043 -0.00159
Hg6 -0.00001 -0.00046 -0.00033
Hg7 0.00021 0.00014 -0.00033
Au1 -0.00013 -0.00012 -0.00007
Au2 -0.00026 0.00022 0.00000
Au3 -0.00026 0.00010 0.00035
Au4 0.00017 0.00000 0.00012
Au5 0.00030 0.00007 0.00019
Au6 -0.00197 -0.00020 -0.00302
Au7 0.00037 0.00060 -0.00037
F1 0.00018 0.00029 0.00061
F2 -0.00093 0.00133 0.00044
F3 -0.00042 0.00119 0.00020
F4 0.00012 0.00107 0.00139
F5 0.00020 0.00068 -0.00294
F6 0.00626 0.00217 -0.00154
F7 0.00021 0.00028 0.00092
F8 -0.00003 0.00070 0.00000
F9 -0.00008 -0.00008 0.00077
F10 0.00145 0.00172 0.00314
F11 -0.00017 -0.00045 -0.00029
F12 -0.00003 -0.00049 0.00013
F13 0.00021 -0.00016 0.00067
F14 0.00036 -0.00016 0.00040
F15 -0.00086 -0.00006 0.00132
F16 -0.00342 0.00665 0.00136
F17 -0.00045 0.00062 -0.00021
F18 0.00007 -0.00007 0.00042
F19 0.00094 0.00105 -0.00078
F20 -0.02669 -0.03229 -0.01378
F21 0.00019 -0.00004 -0.00039
F22 -0.00024 0.00061 0.00010
F23 0.00077 -0.00155 -0.00188
F24 -0.00029 -0.00083 0.00025
F25 -0.00004 0.00035 -0.00061
F26 0.00014 0.00189 -0.00093
F27 0.00004 -0.00018 -0.00009
F28 -0.00051 0.00002 -0.00062
F29 0.00051 -0.00142 0.00120
F30 -0.00003 0.00003 0.00063
F31 0.00003 0.00098 0.00063
F32 0.00034 -0.00001 0.00046

F20 moved by -0.00119 -0.01495 0.00000; energy -312470.190192
K1 0.00599 -0.00544 0.00320
K2 0.00149 0.00003 -0.00013
K3 0.00016 -0.00001 0.00035
K4 0.00012 0.00134 -0.00083
K5 -0.00132 -0.00301 0.00190
K6 -0.00012 -0.00010 0.00027
Rb1 -0.00032 0.00001 0.00094
Rb2 0.00041 0.00056 -0.00097
Rb3 0.00025 0.00179 -0.00041
Rb4 0.00018 -0.00004 0.00068
Rb5 0.00002 -0.00002 -0.00017
Rb6 0.00020 0.00130 -0.00010
Tl1 0.00011 0.00019 0.00044
Tl2 -0.00024 -0.00086 -0.00118
Tl3 -0.00060 0.00426 0.00310
Tl4 -0.00038 0.00083 -0.00007
Tl5 -0.02591 -0.01853 -0.01891
Tl6 -0.00060 0.00039 0.00096
Hg1 0.00001 0.00119 -0.00147
Hg2 -0.00172 0.00138 -0.00344
Hg3 -0.00015 -0.00041 0.00031
Hg4 0.00083 -0.00060 -0.00199
Hg5 -0.00243 -0.00065 0.00241
Hg6 0.00032 0.00073 0.00088
Hg7 -0.00033 0.00002 0.00011
Au1 -0.00022 0.00004 -0.00001
Au2 0.00009 0.00065 0.00058
Au3 0.00024 0.00001 0.00017
Au4 0.00063 -0.00052 -0.00013
Au5 -0.00001 0.00014 0.00054
Au6 0.00220 0.00033 0.00290
Au7 -0.00105 -0.00062 0.00040
F1 0.00005 0.00023 -0.00053
F2 0.00064 -0.00063 -0.00063
F3 0.00041 -0.00122 0.00012
F4 0.00002 -0.00097 -0.00163
F5 -0.00048 -0.00058 0.00341
F6 -0.00604 -0.00208 0.00103
F7 0.00013 0.00027 -0.00096
F8 0.00011 -0.00077 0.00026
F9 0.00018 -0.00019 -0.00050
F10 -0.00183 -0.00101 -0.00300
F11 -0.00004 -0.00020 -0.00004
F12 -0.00017 -0.00032 -0.00039
F13 0.00018 -0.00017 -0.00002
F14 0.00029 -0.00059 -0.00053
F15 0.00012 -0.00028 -0.00100
F16 0.00296 -0.00705 -0.00278
F17 0.00012 -0.00043 -0.00029
F18 -0.00007 0.00023 0.00019
F19 -0.00062 -0.00137 0.00049
F20 0.02630 0.03257 0.01349
F21 0.00032 0.00026 -0.00052
F22 -0.00017 0.00026 0.00011
F23 -0.00089 0.00198 0.00195
F24 0.00031 0.00085 0.00063
F25 0.00015 -0.00052 0.00057
F26 -0.00012 -0.00176 0.00014
F27 0.00023 -0.00082 0.00002
F28 0.00032 -0.00009 0.00151
F29 -0.00016 0.00068 -0.00060
F30 -0.00003 -0.00041 -0.00015
F31 -0.00018 -0.00055 -0.00047
F32 0.00009 0.00039 -0.00022

F20 moved by 0.00262 0.00472 0.01400; energy -312470.189944
K1 0.00264 -0.00011 0.00510
K2 -0.00177 -0.00302 0.00340
K3 0.00034 0.00007 -0.00102
K4 0.00008 -0.00065 0.00118
K5 0.00291 -0.00024 -0.00081
K6 -0.00013 0.00033 -0.00147
Rb1 -0.00036 -0.00072 -0.00221
Rb2 0.00074 0.00134 -0.00089
Rb3 0.00017 -0.00042 0.00173
Rb4 0.00019 -0.00017 -0.00143
Rb5 -0.00021 0.00051 -0.00154
Rb6 -0.00010 0.00013 0.00037
Tl1 0.00015 -0.00068 -0.00303
Tl2 -0.00104 0.00237 -0.00648
Tl3 -0.00004 -0.00360 -0.00190
Tl4 0.00027 -0.00047 -0.00080
Tl5 0.06255 0.02213 0.05313
Tl6 -0.00043 -0.00056 -0.00363
Hg1 -0.00046 0.00031 0.00063
Hg2 0.00120 -0.00082 0.00660
Hg3 -0.00006 -0.00034 -0.00199
Hg4 -0.00025 0.00149 0.00144
Hg5 0.00146 -0.00150 0.00427
Hg6 -0.00020 -0.00079 0.00060
Hg7 0.00021 0.00069 -0.00129
Au1 0.00052 0.00023 -0.00069
Au2 -0.00014 0.00000 -0.00012
Au3 -0.00054 -0.00011 0.00024
Au4 0.00031 -0.00033 0.00053
Au5 0.00058 0.00008 0.00032
Au6 -0.00376 0.00001 -0.00576
Au7 0.00175 -0.00077 0.00209
F1 0.00010 0.00019 0.00191
F2 -0.00059 0.00021 -0.00353
F3 -0.00025 0.00039 0.00000
F4 -0.00007 0.00160 0.00103
F5 -0.00018 -0.00024 -0.00281
F6 0.00037 -0.00028 -0.00721
F7 0.00029 0.00028 0.00254
F8 -0.00018 0.00034 -0.00075
F9 -0.00029 0.00002 0.00261
F10 0.00103 0.00107 -0.00009
F11 -0.00004 -0.00067 0.00021
F12 0.00041 -0.00031 0.00176
F13 0.00023 -0.00067 0.00166
F14 0.00049 0.00092 0.00182
F15 -0.00062 0.00111 0.00158
F16 -0.00335 0.00593 -0.00205
F17 -0.00038 0.00086 -0.00096
F18 -0.00010 -0.00039 0.00147
F19 0.00129 0.00002 -0.00204
F20 -0.06715 -0.02310 -0.05270
F21 -0.00052 -0.00040 0.00109
F22 0.00008 -0.00045 0.00121
F23 0.00134 0.00024 -0.00525
F24 -0.00025 -0.00095 0.00280
F25 -0.00009 0.00020 -0.00062
F26 0.00015 0.00140 -0.00165
F27 0.00003 0.00000 0.00024
F28 0.00008 -0.00167 0.00213
F29 0.00079 -0.00118 0.00460
F30 0.00018 0.00143 0.00203
F31 0.00003 0.00035 0.00102
F32 0.00062 -0.00057 0.00138

F20 moved by -0.00262 -0.00472 -0.01400; energy -312470.189955
K1 -0.00296 0.00025 -0.00484
K2 0.00186 0.00272 -0.00335
K3 0.00003 -0.00003 0.00138
K4 0.00010 0.00070 -0.00173
K5 -0.00253 0.00031 0.00098
K6 -0.00016 -0.00072 0.00137
Rb1 -0.00033 0.00102 0.00220
Rb2 -0.00016 -0.00130 0.00066
Rb3 0.00012 0.00084 -0.00186
Rb4 0.00026 -0.00037 0.00164
Rb5 0.00016 -0.00046 0.00090
Rb6 0.00037 -0.00005 -0.00045
Tl1 0.00011 0.00117 0.00269
Tl2 0.00042 -0.00210 0.00460
Tl3 -0.00058 0.00407 0.00191
Tl4 -0.00063 0.00108 0.00077
Tl5 -0.05829 -0.02224 -0.05205
Tl6 -0.00065 0.00104 0.00348
Hg1 0.00010 0.00051 -0.00123
Hg2 -0.00055 0.00057 -0.00610
Hg3 -0.00025 -0.00048 0.00153
Hg4 0.00038 -0.00132 -0.00133
Hg5 -0.00155 0.00045 -0.00334
Hg6 0.00051 0.00106 -0.00003
Hg7 -0.00032 -0.00053 0.00108
Au1 -0.00087 -0.00030 0.00060
Au2 -0.00002 0.00087 0.00069
Au3 0.00051 0.00022 0.00028
Au4 0.00051 -0.00020 -0.00053
Au5 -0.00028 0.00014 0.00040
Au6 0.00397 0.00013 0.00557
Au7 -0.00239 0.00070 -0.00198
F1 0.00014 0.00033 -0.00182
F2 0.00033 0.00049 0.00332
F3 0.00024 -0.00041 0.00032
F4 0.00022 -0.00151 -0.00124
F5 -0.00008 0.00035 0.00323
F6 -0.00035 0.00032 0.00673
F7 0.00005 0.00026 -0.00258
F8 0.00025 -0.00040 0.00100
F9 0.00039 -0.00029 -0.00235
F10 -0.00142 -0.00039 0.00015
F11 -0.00017 0.00002 -0.00054
F12 -0.00062 -0.00050 -0.00203
F13 0.00016 0.00033 -0.00101
F14 0.00015 -0.00168 -0.00196
F15 -0.00013 -0.00148 -0.00124
F16 0.00284 -0.00621 0.00074
F17 0.00005 -0.00066 0.00045
F18 0.00010 0.00055 -0.00086
F19 -0.00095 -0.00033 0.00174
F20 0.06359 0.02177 0.05132
F21 0.00104 0.00062 -0.00200
F22 -0.00049 0.00133 -0.00100
F23 -0.00147 0.00017 0.00532
F24 0.00027 0.00099 -0.00192
F25 0.00020 -0.00036 0.00057
F26 -0.00014 -0.00125 0.00087
F27 0.00023 -0.00099 -0.00032
F28 -0.00026 0.00161 -0.00123
F29 -0.00046 0.00045 -0.00406
F30 -0.00024 -0.00183 -0.00155
F31 -0.00017 0.00008 -0.00086
F32 -0.00018 0.00094 -0.00113

F21 moved by 0.01500 0.00001 0.00000; energy -312470.189868
K1 -0.00090 -0.00052 0.00186
K2 0.00006 -0.00027 0.00044
K3 0.00273 0.00019 -0.00148
K4 0.00010 0.00007 0.00000
K5 0.00080 0.00000 0.00033
K6 0.00367 -0.00370 0.00017
Rb1 -0.00100 -0.00139 -0.00041
Rb2 0.00106 0.00025 -0.00070
Rb3 0.00004 0.00016 0.00001
Rb4 -0.00084 0.00007 -0.00046
Rb5 -0.00192 0.00012 -0.00116
Rb6 0.00017 0.00127 0.00065
Tl1 0.00086 0.00396 0.00127
Tl2 0.06048 0.01903 -0.03350
Tl3 0.00007 -0.00035 -0.00042
Tl4 -0.00018 0.00052 0.00092
Tl5 0.00049 -0.00046 0.00043
Tl6 0.00039 -0.00015 -0.00019
Hg1 -0.00023 0.00045 -0.00021
Hg2 0.00024 -0.00011 0.00073
Hg3 -0.00060 -0.00015 -0.00001
Hg4 0.00001 0.00016 0.00024
Hg5 -0.00005 -0.00089 0.00107
Hg6 0.00013 0.00003 0.00041
Hg7 0.00015 -0.00006 0.00007
Au1 -0.00024 -0.00009 0.00036
Au2 -0.00009 0.00051 0.00030
Au3 -0.00003 0.00009 0.00033
Au4 0.00041 -0.00033 0.00004
Au5 0.00011 0.00016 0.00030
Au6 0.00020 0.00005 -0.00001
Au7 -0.00033 0.00000 0.00002
F1 0.00028 0.00023 0.00053
F2 -0.00009 0.00049 -0.00122
F3 0.00072 0.00036 0.00011
F4 -0.00031 0.00049 -0.00017
F5 -0.00009 -0.00004 -0.00005
F6 0.00028 -0.00040 0.00004
F7 -0.00010 0.00013 0.00027
F8 0.00001 0.00003 -0.00001
F9 0.00056 -0.00146 -0.00137
F10 -0.00024 0.00038 -0.00018
F11 0.00019 -0.00055 -0.00036
F12 0.01174 0.00544 0.00895
F13 -0.00001 0.00066 -0.00012
F14 0.00077 -0.00340 -0.00219
F15 -0.00037 -0.00041 0.00060
F16 -0.00041 0.00000 -0.00096
F17 -0.00012 0.00014 -0.00045
F18 0.00074 0.00056 0.00072
F19 0.00036 -0.00033 -0.00046
F20 -0.00046 -0.00014 -0.00077
F21 -0.07739 -0.01830 0.03900
F22 0.01031 -0.00862 0.00020
F23 0.00023 0.00031 -0.00051
F24 0.00185 0.00005 0.00031
F25 0.00002 -0.00011 -0.00013
F26 -0.00024 0.00002 -0.00050
F27 -0.00014 -0.00042 0.00019
F28 -0.00343 -0.00432 -0.00974
F29 -0.00641 0.00804 -0.00389
F30 -0.00160 0.00091 0.00047
F31 -0.00072 0.00121 0.00092
F32 -0.00173 0.00048 -0.00061

F21 moved by -0.01500 -0.00001 0.00000; energy -312470.189839
K1 0.00078 0.00055 -0.00153
K2 0.00009 0.00006 -0.00034
K3 -0.00241 -0.00018 0.00177
K4 0.00007 -0.00002 -0.00054
K5 -0.00054 0.00015 0.00009
K6 -0.00392 0.00338 -0.00029
Rb1 0.00029 0.00169 0.00038
Rb2 -0.00037 -0.00016 0.00061
Rb3 0.00024 0.00025 -0.00014
Rb4 0.00129 -0.00063 0.00067
Rb5 0.00211 -0.00003 0.00037
Rb6 0.00009 -0.00120 -0.00072
Tl1 -0.00051 -0.00349 -0.00164
Tl2 -0.06569 -0.02066 0.03500
Tl3 -0.00068 0.00079 0.00044
Tl4 -0.00017 0.00009 -0.00095
Tl5 -0.00006 -0.00077 -0.00090
Tl6 -0.00146 0.00062 0.00002
Hg1 -0.00013 0.00038 -0.00040
Hg2 0.00040 -0.00011 -0.00022
Hg3 0.00028 -0.00067 -0.00046
Hg4 0.00013 0.00001 -0.00015
Hg5 -0.00001 -0.00022 -0.00022
Hg6 0.00018 0.00024 0.00016
Hg7 -0.00029 0.00023 -0.00030
Au1 -0.00010 0.00001 -0.00044
Au2 -0.00007 0.00035 0.00028
Au3 0.00000 0.00002 0.00020
Au4 0.00040 -0.00018 -0.00006
Au5 0.00019 0.00006 0.00043
Au6 0.00001 0.00008 -0.00014
Au7 -0.00033 -0.00002 0.00002
F1 -0.00004 0.00028 -0.00043
F2 -0.00018 0.00021 0.00102
F3 -0.00074 -0.00037 0.00021
F4 0.00045 -0.00038 -0.00004
F5 -0.00018 0.00014 0.00049
F6 -0.00019 0.00045 -0.00048
F7 0.00043 0.00041 -0.00029
F8 0.00006 -0.00009 0.00026
F9 -0.00048 0.00117 0.00164
F10 -0.00016 0.00024 0.00022
F11 -0.00039 -0.00010 0.00003
F12 -0.01213 -0.00641 -0.00942
F13 0.00038 -0.00099 0.00078
F14 -0.00012 0.00265 0.00206
F15 -0.00038 0.00005 -0.00027
F16 -0.00013 -0.00025 -0.00038
F17 -0.00021 0.00005 -0.00005
F18 -0.00071 -0.00038 -0.00011
F19 -0.00002 0.00002 0.00015
F20 0.00057 -0.00009 0.00069
F21 0.08208 0.02026 -0.04313
F22 -0.01084 0.00969 0.00002
F23 -0.00034 0.00010 0.00058
F24 -0.00171 0.00004 0.00049
F25 0.00008 -0.00005 0.00008
F26 0.00026 0.00013 -0.00029
F27 0.00041 -0.00058 -0.00026
F28 0.00335 0.00433 0.01074
F29 0.00688 -0.00884 0.00450
F30 0.00152 -0.00129 0.00001
F31 0.00056 -0.00079 -0.00078
F32 0.00216 -0.00015 0.00095

F21 moved by 0.00119 0.01495 0.00000; energy -312470.190158
K1 -0.00039 0.00046 0.00100
K2 0.00006 -0.00044 0.00032
K3 0.00045 0.00229 -0.00161
K4 0.00012 0.00002 -0.00041
K5 0.00079 -0.00010 0.00167
K6 -0.00153 0.00731 -0.00049
Rb1 -0.00044 -0.00203 0.00016
Rb2 -0.00047 0.00276 -0.00151
Rb3 0.00008 0.00025 -0.00041
Rb4 0.00004 -0.00241 0.00003
Rb5 -0.00111 0.00271 0.00033
Rb6 0.00045 -0.00012 -0.00091
Tl1 -0.00003 -0.00117 -0.00452
Tl2 0.02547 0.02196 -0.01608
Tl3 -0.00113 -0.00355 -0.00121
Tl4 0.00007 0.00030 -0.00138
Tl5 0.00041 -0.00025 0.00005
Tl6 -0.00138 -0.00402 -0.00069
Hg1 -0.00028 0.00059 -0.00037
Hg2 0.00034 -0.00037 0.00045
Hg3 0.00072 -0.00220 -0.00026
Hg4 0.00008 0.00021 0.00009
Hg5 -0.00004 -0.00039 0.00045
Hg6 0.00011 0.00008 0.00009
Hg7 0.00076 -0.00051 0.00216
Au1 -0.00031 -0.00032 0.00126
Au2 0.00003 0.00023 0.00038
Au3 -0.00007 0.00008 -0.00001
Au4 0.00044 -0.00036 0.00005
Au5 0.00019 0.00007 0.00051
Au6 0.00005 0.00004 0.00006
Au7 -0.00031 0.00002 0.00005
F1 -0.00059 0.00281 -0.00089
F2 -0.00011 0.00011 -0.00012
F3 0.00032 0.00052 0.00066
F4 -0.00053 0.00145 -0.00034
F5 -0.00010 0.00003 0.00014
F6 0.00015 -0.00061 0.00014
F7 0.00039 0.00242 -0.00011
F8 0.00004 -0.00003 0.00023
F9 -0.00060 -0.00115 0.00266
F10 -0.00026 0.00025 0.00006
F11 -0.00004 -0.00075 -0.00038
F12 0.00481 -0.00094 0.00351
F13 0.00100 0.00151 -0.00191
F14 0.00013 0.00453 0.00317
F15 0.00021 0.00177 -0.00056
F16 -0.00028 0.00030 -0.00097
F17 -0.00013 0.00010 -0.00010
F18 -0.00064 0.00119 -0.00162
F19 0.00013 0.00007 -0.00006
F20 -0.00021 -0.00025 -0.00056
F21 -0.02487 -0.03775 0.02282
F22 -0.00084 -0.00386 0.00159
F23 0.00003 0.00026 -0.00045
F24 0.00023 -0.00148 -0.00012
F25 0.00001 -0.00011 0.00001
F26 -0.00005 0.00029 0.00009
F27 0.00008 -0.00049 0.00050
F28 -0.00208 -0.00438 -0.00110
F29 -0.00010 0.00609 -0.00596
F30 0.00045 0.00270 0.00207
F31 0.00109 0.00361 0.00330
F32 -0.00079 0.00073 -0.00500

F21 moved by -0.00119 -0.01495 0.00000; energy -312470.190155
K1 0.00026 -0.00044 -0.00065
K2 0.00008 0.00022 -0.00022
K3 -0.00009 -0.00228 0.00190
K4 0.00006 0.00003 -0.00014
K5 -0.00053 0.00024 -0.00126
K6 0.00101 -0.00684 0.00022
Rb1 -0.00026 0.00231 -0.00019
Rb2 0.00106 -0.00268 0.00131
Rb3 0.00020 0.00017 0.00028
Rb4 0.00040 0.00188 0.00017
Rb5 0.00108 -0.00263 -0.00101
Rb6 -0.00018 0.00022 0.00084
Tl1 0.00037 0.00148 0.00417
Tl2 -0.02667 -0.02142 0.01456
Tl3 0.00050 0.00399 0.00120
Tl4 -0.00042 0.00030 0.00133
Tl5 0.00002 -0.00099 -0.00050
Tl6 0.00030 0.00447 0.00055
Hg1 -0.00008 0.00024 -0.00024
Hg2 0.00029 0.00015 0.00006
Hg3 -0.00103 0.00138 -0.00019
Hg4 0.00006 -0.00004 0.00000
Hg5 -0.00002 -0.00072 0.00041
Hg6 0.00020 0.00019 0.00048
Hg7 -0.00087 0.00068 -0.00237
Au1 -0.00003 0.00025 -0.00133
Au2 -0.00019 0.00063 0.00020
Au3 0.00005 0.00003 0.00054
Au4 0.00036 -0.00016 -0.00007
Au5 0.00011 0.00015 0.00022
Au6 0.00016 0.00009 -0.00021
Au7 -0.00035 -0.00004 -0.00001
F1 0.00082 -0.00226 0.00096
F2 -0.00016 0.00059 -0.00010
F3 -0.00033 -0.00056 -0.00034
F4 0.00067 -0.00133 0.00013
F5 -0.00017 0.00007 0.00029
F6 -0.00005 0.00067 -0.00061
F7 -0.00005 -0.00186 0.00008
F8 0.00003 -0.00003 0.00002
F9 0.00070 0.00089 -0.00237
F10 -0.00014 0.00037 -0.00002
F11 -0.00017 0.00009 0.00006
F12 -0.00499 0.00019 -0.00375
F13 -0.00060 -0.00184 0.00254
F14 0.00051 -0.00531 -0.00332
F15 -0.00097 -0.00213 0.00090
F16 -0.00026 -0.00055 -0.00037
F17 -0.00019 0.00010 -0.00041
F18 0.00063 -0.00105 0.00221
F19 0.00021 -0.00039 -0.00026
F20 0.00031 0.00002 0.00047
F21 0.02613 0.03710 -0.02392
F22 0.00047 0.00462 -0.00135
F23 -0.00014 0.00015 0.00051
F24 -0.00020 0.00154 0.00098
F25 0.00009 -0.00005 -0.00006
F26 0.00007 -0.00015 -0.00088
F27 0.00019 -0.00051 -0.00057
F28 0.00190 0.00427 0.00189
F29 0.00039 -0.00687 0.00666
F30 -0.00051 -0.00308 -0.00159
F31 -0.00121 -0.00315 -0.00309
F32 0.00122 -0.00039 0.00524

F21 moved by 0.00262 0.00472 0.01400; energy -312470.190236
K1 0.00041 0.00095 -0.00141
K2 0.00014 -0.00016 -0.00061
K3 -0.00111 -0.00179 -0.00297
K4 0.00012 -0.00006 -0.00103
K5 -0.00029 0.00110 -0.00020
K6 0.00000 0.00166 0.00307
Rb1 -0.00006 0.00010 0.00124
Rb2 0.00099 0.00107 0.00320
Rb3 0.00005 0.00006 -0.00136
Rb4 0.00014 -0.00130 0.00139
Rb5 0.00057 0.00145 0.00193
Rb6 0.00057 -0.00151 -0.00116
Tl1 0.00114 -0.00207 0.00210
Tl2 -0.01570 -0.00131 0.02071
Tl3 -0.00076 -0.00260 -0.00092
Tl4 0.00031 -0.00018 -0.00199
Tl5 0.00015 -0.00009 -0.00264
Tl6 -0.00058 -0.00115 0.00058
Hg1 -0.00019 0.00068 -0.00127
Hg2 0.00048 -0.00030 -0.00105
Hg3 -0.00001 -0.00039 0.00006
Hg4 0.00005 0.00012 -0.00049
Hg5 0.00010 0.00013 -0.00085
Hg6 0.00008 0.00000 -0.00036
Hg7 -0.00144 0.00171 -0.00168
Au1 0.00016 0.00023 -0.00008
Au2 0.00003 0.00023 0.00025
Au3 -0.00004 0.00004 0.00024
Au4 0.00033 -0.00001 -0.00009
Au5 0.00016 0.00006 0.00040
Au6 -0.00010 0.00001 -0.00013
Au7 -0.00025 0.00004 -0.00005
F1 0.00007 0.00061 -0.00071
F2 -0.00002 -0.00019 0.00180
F3 0.00001 0.00172 0.00066
F4 -0.00013 0.00057 -0.00011
F5 -0.00021 0.00024 0.00083
F6 -0.00003 -0.00133 0.00264
F7 0.00009 0.00097 -0.00122
F8 0.00013 0.00002 0.00068
F9 -0.00167 0.00161 0.00202
F10 -0.00028 0.00004 0.00071
F11 0.00010 -0.00083 0.00103
F12 0.00135 -0.00039 -0.00402
F13 0.00018 -0.00050 -0.00032
F14 0.00030 0.00076 0.00047
F15 0.00003 0.00067 -0.00053
F16 0.00004 0.00012 0.00027
F17 -0.00023 0.00002 0.00039
F18 0.00002 -0.00084 -0.00015
F19 -0.00018 0.00045 0.00069
F20 0.00061 -0.00016 0.00109
F21 0.01849 0.00427 -0.03537
F22 -0.00191 0.00173 -0.00286
F23 -0.00042 0.00003 0.00096
F24 0.00034 -0.00132 -0.00065
F25 0.00003 -0.00011 0.00026
F26 0.00002 0.00040 0.00055
F27 -0.00020 -0.00029 0.00127
F28 -0.00353 0.00060 0.00800
F29 0.00058 -0.00605 0.00015
F30 -0.00043 0.00179 -0.00013
F31 0.00032 0.00313 0.00059
F32 0.00110 -0.00437 0.00619

F21 moved by -0.00262 -0.00472 -0.01400; energy -312470.190246
K1 -0.00054 -0.00092 0.00175
K2 0.00000 -0.00005 0.00071
K3 0.00144 0.00179 0.00321
K4 0.00006 0.00011 0.00048
K5 0.00055 -0.00095 0.00063
K6 -0.00027 -0.00209 -0.00318
Rb1 -0.00064 0.00018 -0.00126
Rb2 -0.00017 -0.00092 -0.00304
Rb3 0.00024 0.00035 0.00122
Rb4 0.00030 0.00077 -0.00117
Rb5 -0.00060 -0.00139 -0.00261
Rb6 -0.00030 0.00158 0.00109
Tl1 -0.00090 0.00257 -0.00252
Tl2 0.01505 0.00152 -0.02293
Tl3 0.00014 0.00302 0.00094
Tl4 -0.00068 0.00080 0.00195
Tl5 0.00028 -0.00114 0.00217
Tl6 -0.00050 0.00163 -0.00076
Hg1 -0.00017 0.00015 0.00067
Hg2 0.00016 0.00008 0.00156
Hg3 -0.00031 -0.00043 -0.00055
Hg4 0.00009 0.00005 0.00058
Hg5 -0.00016 -0.00124 0.00171
Hg6 0.00024 0.00027 0.00094
Hg7 0.00134 -0.00156 0.00147
Au1 -0.00050 -0.00031 -0.00001
Au2 -0.00019 0.00063 0.00033
Au3 0.00002 0.00007 0.00028
Au4 0.00048 -0.00051 0.00007
Au5 0.00014 0.00016 0.00033
Au6 0.00031 0.00012 -0.00002
Au7 -0.00042 -0.00006 0.00008
F1 0.00017 -0.00010 0.00081
F2 -0.00025 0.00089 -0.00200
F3 -0.00003 -0.00171 -0.00034
F4 0.00027 -0.00045 -0.00011
F5 -0.00006 -0.00014 -0.00040
F6 0.00013 0.00138 -0.00307
F7 0.00025 -0.00043 0.00120
F8 -0.00006 -0.00008 -0.00043
F9 0.00181 -0.00191 -0.00177
F10 -0.00012 0.00058 -0.00066
F11 -0.00032 0.00019 -0.00136
F12 -0.00154 -0.00040 0.00388
F13 0.00021 0.00015 0.00099
F14 0.00034 -0.00148 -0.00057
F15 -0.00078 -0.00102 0.00086
F16 -0.00058 -0.00037 -0.00161
F17 -0.00010 0.00017 -0.00090
F18 -0.00002 0.00100 0.00078
F19 0.00052 -0.00077 -0.00100
F20 -0.00050 -0.00007 -0.00118
F21 -0.01813 -0.00402 0.03459
F22 0.00155 -0.00091 0.00305
F23 0.00031 0.00038 -0.00090
F24 -0.00030 0.00134 0.00150
F25 0.00008 -0.00005 -0.00031
F26 -0.00001 -0.00025 -0.00134
F27 0.00048 -0.00072 -0.00136
F28 0.00323 -0.00071 -0.00703
F29 -0.00027 0.00535 0.00038
F30 0.00038 -0.00220 0.00063
F31 -0.00047 -0.00267 -0.00043
F32 -0.00067 0.00482 -0.00603

F22 moved by 0.01500 0.00001 0.00000; energy -312470.190131
K1 0.00067 0.00046 -0.00076
K2 0.00003 0.00003 -0.00002
K3 0.00004 0.00023 0.00137
K4 0.00006 -0.00003 -0.00033
K5 -0.00001 0.00013 0.00005
K6 0.00219 -0.00046 -0.00046
Rb1 -0.00012 0.00105 -0.00006
Rb2 -0.00113 -0.00058 -0.00027
Rb3 0.00025 0.00018 0.00033
Rb4 0.00161 -0.00148 0.00001
Rb5 -0.00008 -0.00102 -0.00055
Rb6 0.00116 -0.00134 -0.00104
Tl1 -0.00034 0.00108 0.00041
Tl2 0.02885 -0.03426 0.00710
Tl3 -0.00216 0.00169 0.00065
Tl4 -0.00024 0.00018 -0.00003
Tl5 0.00000 -0.00082 -0.00019
Tl6 -0.00109 0.00077 -0.00008
Hg1 -0.00014 0.00038 -0.00027
Hg2 0.00040 -0.00002 0.00031
Hg3 0.00009 -0.00018 -0.00054
Hg4 0.00008 0.00009 0.00000
Hg5 -0.00006 -0.00047 0.00014
Hg6 0.00016 0.00014 0.00033
Hg7 0.00038 -0.00008 0.00009
Au1 -0.00022 -0.00001 -0.00033
Au2 -0.00010 0.00044 0.00025
Au3 0.00000 0.00004 0.00027
Au4 0.00042 -0.00025 0.00000
Au5 0.00016 0.00009 0.00036
Au6 0.00009 0.00009 -0.00013
Au7 -0.00036 -0.00003 0.00001
F1 -0.00051 0.00057 0.00001
F2 -0.00027 0.00038 0.00051
F3 0.00065 -0.00202 -0.00165
F4 0.00029 -0.00010 -0.00005
F5 -0.00015 0.00006 0.00025
F6 -0.00017 0.00064 -0.00105
F7 0.00106 -0.00003 0.00023
F8 0.00005 -0.00004 0.00008
F9 0.00045 0.00074 -0.00008
F10 -0.00010 0.00033 0.00003
F11 -0.00034 -0.00027 -0.00005
F12 -0.00581 -0.00181 -0.00471
F13 0.00144 -0.00048 0.00082
F14 0.00045 -0.00135 0.00024
F15 -0.00027 -0.00112 -0.00030
F16 -0.00026 -0.00043 -0.00092
F17 -0.00021 0.00012 -0.00026
F18 -0.00141 -0.00009 0.00079
F19 0.00002 -0.00014 -0.00016
F20 0.00034 -0.00017 0.00023
F21 0.01086 -0.00143 -0.00379
F22 -0.04274 0.04242 -0.00924
F23 -0.00022 0.00009 0.00021
F24 -0.00404 -0.00021 0.00182
F25 0.00006 -0.00006 -0.00002
F26 0.00048 0.00014 -0.00063
F27 0.00020 -0.00052 -0.00020
F28 0.00593 -0.00024 0.01149
F29 0.00010 -0.00068 0.00011
F30 0.00010 -0.00093 -0.00012
F31 0.00251 0.00040 0.00054
F32 0.00092 0.00025 -0.00076

F22 moved by -0.01500 -0.00001 0.00000; energy -312470.190139
K1 -0.00079 -0.00044 0.00110
K2 0.00011 -0.00025 0.00012
K3 0.00035 -0.00019 -0.00102
K4 0.00012 0.00008 -0.00022
K5 0.00026 0.00002 0.00037
K6 -0.00216 0.00024 0.00019
Rb1 -0.00058 -0.00077 0.00004
Rb2 0.00146 0.00057 0.00022
Rb3 0.00003 0.00023 -0.00047
Rb4 -0.00119 0.00103 0.00018
Rb5 -0.00006 0.00105 -0.00021
Rb6 -0.00087 0.00143 0.00099
Tl1 0.00060 -0.00059 -0.00077
Tl2 -0.02909 0.03292 -0.00862
Tl3 0.00154 -0.00127 -0.00064
Tl4 -0.00012 0.00043 -0.00001
Tl5 0.00043 -0.00041 -0.00028
Tl6 0.00001 -0.00032 -0.00008
Hg1 -0.00022 0.00045 -0.00034
Hg2 0.00024 -0.00020 0.00020
Hg3 -0.00041 -0.00063 0.00007
Hg4 0.00005 0.00008 0.00009
Hg5 0.00000 -0.00064 0.00071
Hg6 0.00015 0.00012 0.00024
Hg7 -0.00048 0.00024 -0.00031
Au1 -0.00013 -0.00006 0.00026
Au2 -0.00007 0.00042 0.00032
Au3 -0.00002 0.00007 0.00025
Au4 0.00039 -0.00026 -0.00002
Au5 0.00014 0.00013 0.00036
Au6 0.00012 0.00004 -0.00002
Au7 -0.00031 0.00001 0.00003
F1 0.00074 -0.00005 0.00008
F2 0.00000 0.00033 -0.00071
F3 -0.00065 0.00201 0.00198
F4 -0.00016 0.00022 -0.00017
F5 -0.00012 0.00004 0.00018
F6 0.00027 -0.00059 0.00061
F7 -0.00072 0.00058 -0.00025
F8 0.00003 -0.00002 0.00017
F9 -0.00035 -0.00102 0.00035
F10 -0.00030 0.00029 0.00002
F11 0.00013 -0.00038 -0.00028
F12 0.00561 0.00107 0.00450
F13 -0.00104 0.00016 -0.00018
F14 0.00020 0.00060 -0.00037
F15 -0.00048 0.00077 0.00063
F16 -0.00028 0.00018 -0.00042
F17 -0.00012 0.00007 -0.00025
F18 0.00141 0.00023 -0.00014
F19 0.00032 -0.00017 -0.00016
F20 -0.00023 -0.00006 -0.00031
F21 -0.01028 0.00158 0.00285
F22 0.04189 -0.04012 0.00909
F23 0.00011 0.00031 -0.00014
F24 0.00411 0.00026 -0.00098
F25 0.00004 -0.00010 -0.00003
F26 -0.00047 0.00001 -0.00016
F27 0.00007 -0.00048 0.00013
F28 -0.00614 0.00014 -0.01050
F29 0.00020 -0.00004 0.00046
F30 -0.00017 0.00055 0.00061
F31 -0.00266 0.00006 -0.00036
F32 -0.00049 0.00012 0.00100

F22 moved by 0.00119 0.01495 0.00000; energy -312470.189776
K1 -0.00008 -0.00029 0.00274
K2 0.00017 -0.00083 0.00008
K3 0.00132 0.00045 -0.00233
K4 0.00012 0.00012 -0.00060
K5 -0.00046 -0.00171 0.00140
K6 -0.00174 0.00251 0.00159
Rb1 -0.00035 -0.00372 0.00010
Rb2 0.00276 0.00525 -0.00127
Rb3 0.00019 0.00085 -0.00045
Rb4 -0.00053 0.00494 -0.00007
Rb5 0.00091 0.00495 0.00045
Rb6 -0.00172 0.00103 -0.00346
Tl1 -0.00116 -0.00309 -0.00201
Tl2 -0.03041 0.06817 -0.01183
Tl3 0.00123 -0.00346 -0.00280
Tl4 0.00009 -0.00005 -0.00159
Tl5 0.00023 -0.00081 0.00129
Tl6 -0.00031 -0.00364 0.00150
Hg1 -0.00022 0.00055 -0.00063
Hg2 0.00027 -0.00071 0.00007
Hg3 0.00021 -0.00198 0.00174
Hg4 0.00000 0.00027 -0.00009
Hg5 -0.00008 -0.00054 0.00088
Hg6 0.00008 0.00001 0.00019
Hg7 -0.00081 0.00096 0.00126
Au1 -0.00015 0.00018 0.00104
Au2 0.00007 0.00022 0.00039
Au3 0.00001 0.00011 0.00015
Au4 0.00043 -0.00022 -0.00002
Au5 0.00012 0.00006 0.00053
Au6 0.00019 0.00006 0.00004
Au7 -0.00040 -0.00013 0.00023
F1 0.00084 0.00235 -0.00206
F2 -0.00007 -0.00030 -0.00073
F3 -0.00197 0.00077 0.00320
F4 -0.00027 0.00146 -0.00001
F5 -0.00010 0.00008 0.00025
F6 0.00035 0.00000 -0.00183
F7 -0.00157 0.00289 -0.00132
F8 0.00006 0.00008 0.00025
F9 -0.00009 -0.00005 0.00217
F10 -0.00022 0.00017 -0.00023
F11 -0.00018 -0.00084 0.00028
F12 0.00413 0.01082 0.01293
F13 0.00005 0.00013 -0.00275
F14 -0.00008 0.00276 -0.00032
F15 -0.00047 0.00264 0.00120
F16 -0.00013 0.00096 -0.00015
F17 -0.00005 0.00008 -0.00016
F18 0.00034 0.00060 -0.00491
F19 0.00000 0.00031 0.00039
F20 -0.00044 0.00010 -0.00094
F21 -0.00798 -0.00349 0.00356
F22 0.03624 -0.09303 0.01451
F23 0.00026 0.00084 -0.00086
F24 0.00558 0.00683 -0.00621
F25 -0.00001 -0.00009 0.00006
F26 0.00002 0.00012 0.00061
F27 0.00004 -0.00036 0.00063
F28 -0.00543 -0.00688 -0.01005
F29 0.00004 -0.00005 0.00029
F30 0.00011 0.00281 0.00168
F31 0.00032 0.00020 0.00198
F32 0.00068 -0.00125 0.00004

F22 moved by -0.00119 -0.01495 0.00000; energy -312470.189746
K1 -0.00005 0.00031 -0.00240
K2 -0.00003 0.00062 0.00002
K3 -0.00096 -0.00043 0.00269
K4 0.00006 -0.00007 0.00005
K5 0.00072 0.00185 -0.00099
K6 0.00159 -0.00279 -0.00176
Rb1 -0.00036 0.00400 -0.00013
Rb2 -0.00224 -0.00519 0.00111
Rb3 0.00010 -0.00043 0.00032
Rb4 0.00069 -0.00479 0.00016
Rb5 -0.00100 -0.00491 -0.00115
Rb6 0.00199 -0.00091 0.00340
Tl1 0.00145 0.00356 0.00164
Tl2 0.03309 -0.07255 0.01113
Tl3 -0.00183 0.00392 0.00280
Tl4 -0.00044 0.00066 0.00154
Tl5 0.00019 -0.00043 -0.00175
Tl6 -0.00077 0.00410 -0.00162
Hg1 -0.00014 0.00028 0.00002
Hg2 0.00036 0.00050 0.00043
Hg3 -0.00053 0.00117 -0.00218
Hg4 0.00013 -0.00010 0.00018
Hg5 0.00002 -0.00057 -0.00002
Hg6 0.00023 0.00026 0.00039
Hg7 0.00070 -0.00078 -0.00150
Au1 -0.00019 -0.00025 -0.00112
Au2 -0.00023 0.00064 0.00019
Au3 -0.00003 0.00000 0.00038
Au4 0.00037 -0.00029 0.00000
Au5 0.00018 0.00015 0.00019
Au6 0.00002 0.00007 -0.00019
Au7 -0.00027 0.00011 -0.00019
F1 -0.00059 -0.00183 0.00213
F2 -0.00021 0.00100 0.00052
F3 0.00194 -0.00081 -0.00286
F4 0.00041 -0.00135 -0.00020
F5 -0.00017 0.00002 0.00018
F6 -0.00025 0.00007 0.00137
F7 0.00188 -0.00233 0.00128
F8 0.00001 -0.00014 0.00000
F9 0.00019 -0.00020 -0.00189
F10 -0.00018 0.00045 0.00027
F11 -0.00004 0.00019 -0.00060
F12 -0.00444 -0.01189 -0.01353
F13 0.00034 -0.00048 0.00339
F14 0.00072 -0.00348 0.00017
F15 -0.00030 -0.00299 -0.00084
F16 -0.00041 -0.00121 -0.00118
F17 -0.00027 0.00011 -0.00035
F18 -0.00034 -0.00048 0.00552
F19 0.00034 -0.00063 -0.00070
F20 0.00055 -0.00032 0.00086
F21 0.00859 0.00378 -0.00451
F22 -0.03950 0.09782 -0.01510
F23 -0.00037 -0.00044 0.00093
F24 -0.00570 -0.00690 0.00721
F25 0.00012 -0.00007 -0.00011
F26 0.00000 0.00002 -0.00140
F27 0.00023 -0.00064 -0.00070
F28 0.00529 0.00696 0.01104
F29 0.00021 -0.00054 0.00023
F30 -0.00017 -0.00320 -0.00121
F31 -0.00046 0.00021 -0.00181
F32 -0.00024 0.00161 0.00022

F22 moved by 0.00262 0.00472 0.01400; energy -312470.190270
K1 0.00014 0.00114 -0.00095
K2 0.00012 -0.00044 -0.00054
K3 0.00103 -0.00084 -0.00096
K4 0.00009 -0.00005 -0.00121
K5 0.00007 0.00026 0.00022
K6 0.00004 0.00118 0.00341
Rb1 -0.00032 -0.00057 0.00104
Rb2 0.00013 0.00119 0.00236
Rb3 0.00023 0.00037 -0.00145
Rb4 0.00035 0.00042 0.00264
Rb5 -0.00078 0.00082 0.00161
Rb6 -0.00161 -0.00262 -0.00363
Tl1 -0.00069 -0.00085 0.00073
Tl2 0.00126 0.00742 0.01252
Tl3 0.00034 -0.00341 -0.00017
Tl4 -0.00012 -0.00010 -0.00138
Tl5 0.00015 -0.00022 -0.00190
Tl6 -0.00046 -0.00010 0.00059
Hg1 -0.00010 0.00047 -0.00101
Hg2 0.00052 -0.00060 -0.00109
Hg3 -0.00018 0.00073 -0.00015
Hg4 0.00009 0.00002 -0.00050
Hg5 0.00004 0.00014 -0.00079
Hg6 0.00017 0.00021 -0.00026
Hg7 0.00032 0.00071 -0.00206
Au1 -0.00004 0.00013 -0.00056
Au2 -0.00004 0.00036 0.00017
Au3 -0.00006 0.00005 0.00032
Au4 0.00034 -0.00010 0.00002
Au5 0.00012 0.00005 0.00035
Au6 -0.00006 0.00008 -0.00018
Au7 -0.00028 -0.00001 -0.00020
F1 0.00006 0.00011 -0.00064
F2 0.00005 -0.00057 0.00185
F3 -0.00255 0.00295 0.00204
F4 0.00017 0.00092 -0.00024
F5 -0.00024 0.00032 0.00086
F6 -0.00016 -0.00088 0.00135
F7 -0.00009 0.00071 -0.00113
F8 0.00014 -0.00003 0.00070
F9 0.00031 0.00150 0.00094
F10 -0.00026 -0.00001 0.00062
F11 -0.00037 -0.00049 0.00099
F12 -0.00086 0.00810 0.00071
F13 0.00046 -0.00130 0.00050
F14 0.00032 0.00008 -0.00028
F15 -0.00007 0.00083 -0.00056
F16 0.00004 0.00055 0.00038
F17 -0.00024 -0.00004 0.00037
F18 -0.00071 -0.00314 0.00377
F19 -0.00035 0.00080 0.00101
F20 0.00049 -0.00010 0.00073
F21 -0.00073 0.00011 -0.00309
F22 -0.00295 -0.00905 -0.02257
F23 -0.00037 0.00022 0.00070
F24 -0.00010 -0.00167 -0.00132
F25 0.00009 -0.00010 0.00028
F26 0.00037 0.00059 0.00077
F27 0.00013 -0.00047 0.00053
F28 0.00486 -0.00546 0.00391
F29 0.00044 -0.00118 -0.00090
F30 -0.00020 0.00070 0.00023
F31 0.00057 0.00104 -0.00094
F32 0.00094 -0.00080 0.00143

F22 moved by -0.00262 -0.00472 -0.01400; energy -312470.190262
K1 -0.00027 -0.00111 0.00130
K2 0.00002 0.00022 0.00064
K3 -0.00066 0.00090 0.00131
K4 0.00009 0.00011 0.00065
K5 0.00018 -0.00013 0.00021
K6 -0.00033 -0.00156 -0.00351
Rb1 -0.00038 0.00086 -0.00107
Rb2 0.00042 -0.00113 -0.00256
Rb3 0.00006 0.00005 0.00131
Rb4 0.00011 -0.00100 -0.00243
Rb5 0.00054 -0.00084 -0.00258
Rb6 0.00186 0.00269 0.00355
Tl1 0.00096 0.00133 -0.00111
Tl2 -0.00220 -0.00654 -0.01450
Tl3 -0.00095 0.00383 0.00021
Tl4 -0.00024 0.00072 0.00134
Tl5 0.00028 -0.00101 0.00144
Tl6 -0.00062 0.00056 -0.00077
Hg1 -0.00026 0.00036 0.00040
Hg2 0.00012 0.00038 0.00159
Hg3 -0.00014 -0.00155 -0.00033
Hg4 0.00004 0.00015 0.00060
Hg5 -0.00010 -0.00124 0.00164
Hg6 0.00015 0.00006 0.00084
Hg7 -0.00044 -0.00055 0.00185
Au1 -0.00031 -0.00021 0.00048
Au2 -0.00013 0.00050 0.00041
Au3 0.00004 0.00006 0.00020
Au4 0.00046 -0.00042 -0.00004
Au5 0.00018 0.00016 0.00038
Au6 0.00027 0.00005 0.00003
Au7 -0.00039 -0.00001 0.00023
F1 0.00018 0.00041 0.00074
F2 -0.00032 0.00126 -0.00205
F3 0.00249 -0.00293 -0.00170
F4 -0.00003 -0.00080 0.00002
F5 -0.00003 -0.00022 -0.00043
F6 0.00025 0.00094 -0.00181
F7 0.00044 -0.00017 0.00111
F8 -0.00007 -0.00003 -0.00045
F9 -0.00021 -0.00179 -0.00066
F10 -0.00014 0.00063 -0.00058
F11 0.00017 -0.00016 -0.00132
F12 0.00073 -0.00907 -0.00089
F13 -0.00008 0.00097 0.00017
F14 0.00032 -0.00082 0.00017
F15 -0.00068 -0.00119 0.00089
F16 -0.00058 -0.00079 -0.00172
F17 -0.00009 0.00023 -0.00088
F18 0.00072 0.00334 -0.00319
F19 0.00069 -0.00111 -0.00131
F20 -0.00038 -0.00013 -0.00081
F21 0.00117 0.00011 0.00223
F22 0.00299 0.00970 0.02310
F23 0.00026 0.00018 -0.00064
F24 0.00015 0.00174 0.00215
F25 0.00002 -0.00006 -0.00033
F26 -0.00034 -0.00044 -0.00155
F27 0.00014 -0.00053 -0.00060
F28 -0.00495 0.00524 -0.00303
F29 -0.00009 0.00043 0.00149
F30 0.00013 -0.00108 0.00026
F31 -0.00070 -0.00062 0.00109
F32 -0.00052 0.00118 -0.00118

F23 moved by 0.01500 0.00001 0.00000; energy -312470.190110
K1 0.00130 -0.00148 0.00008
K2 0.00984 -0.00618 -0.00101
K3 0.00011 0.00002 0.00059
K4 0.00009 0.00074 -0.00113
K5 0.00591 -0.00081 0.00553
K6 -0.00016 -0.00034 0.00047
Rb1 -0.00038 0.00038 0.00131
Rb2 0.00029 0.00005 -0.00010
Rb3 0.00031 0.00036 -0.00073
Rb4 0.00028 -0.00033 0.00061
Rb5 0.00004 -0.00011 0.00006
Rb6 0.00028 0.00031 0.00004
Tl1 0.00021 0.00051 0.00042
Tl2 -0.00067 -0.00023 0.00138
Tl3 -0.00256 0.00014 -0.00018
Tl4 -0.00001 0.00034 0.00023
Tl5 0.00738 -0.00705 -0.00943
Tl6 -0.00061 0.00036 0.00111
Hg1 -0.00196 -0.00006 0.00123
Hg2 0.01086 0.00841 -0.00966
Hg3 -0.00017 -0.00031 0.00019
Hg4 0.00065 -0.00019 -0.00208
Hg5 -0.00061 -0.00035 -0.00102
Hg6 0.00049 0.00025 0.00018
Hg7 -0.00006 0.00001 0.00009
Au1 -0.00024 -0.00010 -0.00009
Au2 -0.00026 0.00043 0.00024
Au3 0.00008 0.00014 0.00029
Au4 0.00042 -0.00011 -0.00018
Au5 0.00009 -0.00009 0.00012
Au6 0.00130 -0.00006 0.00061
Au7 -0.00058 -0.00169 -0.00199
F1 0.00031 0.00028 -0.00052
F2 0.00014 0.00068 0.00174
F3 -0.00013 0.00009 0.00019
F4 0.00192 -0.00150 -0.00187
F5 0.00077 -0.00053 0.00406
F6 -0.00161 -0.00259 0.00124
F7 0.00020 0.00033 -0.00105
F8 0.00066 0.00084 0.00051
F9 0.00007 -0.00016 -0.00039
F10 0.00158 -0.00211 0.00043
F11 0.00001 -0.00025 -0.00029
F12 -0.00024 -0.00046 -0.00075
F13 0.00013 0.00010 -0.00024
F14 0.00006 -0.00067 -0.00054
F15 -0.00073 -0.00005 0.00007
F16 0.00666 0.00461 0.00260
F17 -0.00050 0.00011 0.00010
F18 0.00016 0.00009 -0.00022
F19 -0.00254 -0.00044 0.00152
F20 0.00610 0.00027 0.00023
F21 0.00055 0.00017 -0.00092
F22 -0.00037 0.00077 -0.00031
F23 -0.04628 0.00844 0.01172
F24 -0.00071 0.00056 -0.00114
F25 -0.00063 -0.00007 -0.00003
F26 0.00097 -0.00068 -0.00054
F27 -0.00005 -0.00037 -0.00046
F28 0.00054 0.00069 -0.00097
F29 0.00121 -0.00049 -0.00033
F30 0.00001 -0.00080 -0.00040
F31 -0.00001 -0.00007 -0.00043
F32 0.00011 0.00036 -0.00022

F23 moved by -0.01500 -0.00001 0.00000; energy -312470.190102
K1 -0.00128 0.00167 0.00018
K2 -0.00886 0.00534 0.00105
K3 0.00026 0.00002 -0.00023
K4 0.00009 -0.00068 0.00057
K5 -0.00587 0.00101 -0.00546
K6 -0.00012 -0.00005 -0.00057
Rb1 -0.00031 -0.00008 -0.00133
Rb2 0.00028 0.00000 -0.00012
Rb3 -0.00003 0.00005 0.00059
Rb4 0.00016 -0.00021 -0.00040
Rb5 -0.00009 0.00017 -0.00070
Rb6 0.00000 -0.00023 -0.00011
Tl1 0.00006 -0.00002 -0.00077
Tl2 0.00005 0.00053 -0.00327
Tl3 0.00190 0.00032 0.00023
Tl4 -0.00035 0.00027 -0.00027
Tl5 -0.00732 0.00638 0.00937
Tl6 -0.00046 0.00011 -0.00126
Hg1 0.00159 0.00088 -0.00182
Hg2 -0.01037 -0.00903 0.01043
Hg3 -0.00015 -0.00051 -0.00066
Hg4 -0.00050 0.00035 0.00215
Hg5 0.00055 -0.00077 0.00186
Hg6 -0.00018 0.00002 0.00039
Hg7 -0.00005 0.00015 -0.00030
Au1 -0.00010 0.00003 0.00001
Au2 0.00009 0.00043 0.00034
Au3 -0.00010 -0.00003 0.00024
Au4 0.00039 -0.00040 0.00016
Au5 0.00021 0.00030 0.00061
Au6 -0.00109 0.00018 -0.00079
Au7 -0.00007 0.00165 0.00206
F1 -0.00007 0.00024 0.00061
F2 -0.00041 0.00002 -0.00192
F3 0.00012 -0.00011 0.00013
F4 -0.00177 0.00160 0.00163
F5 -0.00102 0.00063 -0.00359
F6 0.00176 0.00263 -0.00171
F7 0.00014 0.00021 0.00101
F8 -0.00059 -0.00090 -0.00026
F9 0.00003 -0.00010 0.00065
F10 -0.00198 0.00271 -0.00038
F11 -0.00022 -0.00040 -0.00004
F12 0.00003 -0.00035 0.00049
F13 0.00025 -0.00043 0.00089
F14 0.00058 -0.00008 0.00040
F15 -0.00001 -0.00030 0.00026
F16 -0.00724 -0.00498 -0.00401
F17 0.00017 0.00009 -0.00061
F18 -0.00016 0.00007 0.00083
F19 0.00286 0.00017 -0.00183
F20 -0.00603 -0.00043 -0.00027
F21 -0.00003 0.00005 0.00002
F22 -0.00004 0.00011 0.00052
F23 0.04592 -0.00766 -0.01182
F24 0.00071 -0.00054 0.00202
F25 0.00073 -0.00010 -0.00002
F26 -0.00094 0.00081 -0.00024
F27 0.00032 -0.00063 0.00038
F28 -0.00072 -0.00075 0.00185
F29 -0.00086 -0.00025 0.00091
F30 -0.00008 0.00041 0.00088
F31 -0.00013 0.00051 0.00059
F32 0.00033 0.00001 0.00046

F23 moved by 0.00119 0.01495 0.00000; energy -312470.190124
K1 0.00102 0.00342 -0.00080
K2 -0.00664 0.00704 0.00078
K3 0.00015 0.00009 0.00032
K4 0.00045 -0.00142 0.00058
K5 0.00026 0.00397 -0.00027
K6 -0.00015 -0.00051 -0.00022
Rb1 -0.00029 0.00086 -0.00060
Rb2 0.00052 -0.00117 0.00071
Rb3 -0.00003 -0.00237 -0.00017
Rb4 0.00028 -0.00058 -0.00042
Rb5 -0.00005 -0.00004 -0.00026
Rb6 0.00030 -0.00185 -0.00065
Tl1 0.00022 0.00065 -0.00001
Tl2 -0.00076 -0.00015 0.00100
Tl3 -0.00060 -0.00308 -0.00395
Tl4 0.00011 -0.00047 0.00069
Tl5 -0.00161 0.00342 0.00099
Tl6 -0.00031 0.00012 -0.00055
Hg1 -0.00276 -0.00132 0.00643
Hg2 0.00354 0.00973 -0.00661
Hg3 -0.00038 -0.00035 -0.00081
Hg4 -0.00031 0.00156 0.00206
Hg5 0.00038 -0.00096 -0.00057
Hg6 -0.00024 -0.00121 0.00073
Hg7 0.00033 -0.00040 -0.00058
Au1 -0.00004 -0.00079 0.00045
Au2 0.00018 0.00034 0.00018
Au3 -0.00014 0.00047 0.00063
Au4 0.00028 -0.00035 -0.00005
Au5 0.00048 0.00015 0.00056
Au6 -0.00141 0.00017 0.00094
Au7 0.00125 0.00044 -0.00450
F1 0.00028 0.00029 0.00029
F2 0.00005 0.00186 0.00087
F3 -0.00019 0.00137 0.00060
F4 0.00005 0.00027 0.00134
F5 0.00101 -0.00078 -0.00203
F6 -0.00445 0.00890 0.00106
F7 0.00020 0.00022 0.00056
F8 0.00056 0.00292 -0.00063
F9 -0.00001 -0.00012 0.00010
F10 -0.00084 0.00306 0.00025
F11 -0.00041 -0.00073 -0.00034
F12 -0.00019 -0.00054 -0.00052
F13 0.00013 0.00021 0.00074
F14 0.00023 -0.00048 0.00010
F15 -0.00057 -0.00063 0.00152
F16 0.00524 0.00313 0.00366
F17 -0.00026 0.00080 -0.00046
F18 0.00043 0.00003 -0.00014
F19 -0.00093 0.00682 -0.00073
F20 0.00038 -0.00186 0.00062
F21 0.00038 0.00016 -0.00071
F22 -0.00033 0.00111 -0.00011
F23 0.00469 -0.04424 0.00107
F24 0.00011 -0.00002 -0.00143
F25 -0.00081 0.00021 -0.00113
F26 0.00009 0.00167 -0.00032
F27 0.00020 0.00013 -0.00052
F28 0.00033 0.00124 -0.00098
F29 0.00041 -0.00098 -0.00016
F30 -0.00014 -0.00060 0.00011
F31 0.00002 0.00122 0.00079
F32 0.00029 0.00004 0.00051

F23 moved by -0.00119 -0.01495 0.00000; energy -312470.190119
K1 -0.00086 -0.00302 0.00096
K2 0.00712 -0.00740 -0.00068
K3 0.00022 -0.00005 0.00003
K4 -0.00028 0.00147 -0.00113
K5 -0.00002 -0.00382 0.00068
K6 -0.00013 0.00012 0.00011
Rb1 -0.00041 -0.00058 0.00056
Rb2 0.00006 0.00123 -0.00091
Rb3 0.00032 0.00279 0.00003
Rb4 0.00017 0.00004 0.00063
Rb5 0.00000 0.00010 -0.00039
Rb6 -0.00004 0.00193 0.00060
Tl1 0.00005 -0.00016 -0.00036
Tl2 0.00014 0.00049 -0.00290
Tl3 -0.00001 0.00350 0.00400
Tl4 -0.00048 0.00109 -0.00074
Tl5 0.00151 -0.00408 -0.00103
Tl6 -0.00077 0.00035 0.00038
Hg1 0.00242 0.00216 -0.00710
Hg2 -0.00354 -0.01090 0.00809
Hg3 0.00006 -0.00047 0.00033
Hg4 0.00045 -0.00141 -0.00196
Hg5 -0.00046 -0.00014 0.00142
Hg6 0.00056 0.00149 -0.00016
Hg7 -0.00044 0.00055 0.00035
Au1 -0.00031 0.00070 -0.00052
Au2 -0.00035 0.00052 0.00040
Au3 0.00012 -0.00036 -0.00011
Au4 0.00053 -0.00016 0.00002
Au5 -0.00019 0.00007 0.00017
Au6 0.00164 -0.00004 -0.00103
Au7 -0.00192 -0.00043 0.00456
F1 -0.00004 0.00023 -0.00020
F2 -0.00032 -0.00117 -0.00106
F3 0.00016 -0.00138 -0.00029
F4 0.00008 -0.00014 -0.00156
F5 -0.00130 0.00089 0.00245
F6 0.00441 -0.00854 -0.00163
F7 0.00014 0.00033 -0.00058
F8 -0.00050 -0.00302 0.00089
F9 0.00011 -0.00015 0.00018
F10 0.00048 -0.00250 -0.00021
F11 0.00019 0.00008 0.00002
F12 -0.00001 -0.00027 0.00026
F13 0.00026 -0.00055 -0.00008
F14 0.00041 -0.00027 -0.00023
F15 -0.00017 0.00030 -0.00119
F16 -0.00593 -0.00340 -0.00513
F17 -0.00007 -0.00061 -0.00004
F18 -0.00043 0.00013 0.00076
F19 0.00133 -0.00733 0.00038
F20 -0.00030 0.00159 -0.00073
F21 0.00013 0.00006 -0.00019
F22 -0.00008 -0.00024 0.00032
F23 -0.00407 0.04482 -0.00193
F24 -0.00011 0.00001 0.00232
F25 0.00093 -0.00037 0.00109
F26 -0.00008 -0.00152 -0.00048
F27 0.00008 -0.00114 0.00046
F28 -0.00051 -0.00130 0.00185
F29 -0.00006 0.00022 0.00076
F30 0.00007 0.00022 0.00038
F31 -0.00016 -0.00078 -0.00063
F32 0.00015 0.00033 -0.00026

F23 moved by 0.00262 0.00472 0.01400; energy -312470.190166
K1 0.00178 0.00307 0.00242
K2 0.00097 -0.00032 0.00346
K3 0.00031 0.00012 -0.00090
K4 0.00030 -0.00045 0.00110
K5 0.00195 0.00097 0.00459
K6 -0.00014 0.00009 -0.00127
Rb1 0.00018 -0.00043 -0.00269
Rb2 0.00020 0.00077 -0.00041
Rb3 0.00007 -0.00035 0.00148
Rb4 0.00020 -0.00042 -0.00143
Rb5 -0.00018 0.00044 -0.00136
Rb6 0.00013 -0.00069 0.00026
Tl1 -0.00006 -0.00036 -0.00264
Tl2 0.00037 0.00228 -0.00421
Tl3 -0.00119 -0.00439 -0.00160
Tl4 -0.00013 -0.00017 -0.00089
Tl5 -0.00844 0.01010 0.01932
Tl6 -0.00044 -0.00048 -0.00338
Hg1 -0.00017 0.00060 -0.00016
Hg2 -0.00343 -0.00775 0.01569
Hg3 -0.00032 -0.00052 -0.00188
Hg4 -0.00023 0.00095 0.00067
Hg5 0.00022 -0.00147 0.00207
Hg6 -0.00058 -0.00042 0.00091
Hg7 -0.00005 0.00016 -0.00102
Au1 -0.00012 -0.00041 -0.00044
Au2 0.00035 0.00035 0.00034
Au3 -0.00007 0.00008 0.00026
Au4 0.00011 -0.00034 0.00009
Au5 0.00040 0.00025 0.00064
Au6 -0.00045 0.00100 0.00193
Au7 -0.00088 0.00151 0.00101
F1 -0.00009 0.00026 0.00165
F2 -0.00050 0.00084 -0.00228
F3 -0.00024 0.00083 0.00003
F4 -0.00075 0.00137 0.00069
F5 -0.00056 -0.00017 -0.00188
F6 0.00075 -0.00152 -0.00409
F7 0.00029 0.00030 0.00250
F8 -0.00035 -0.00023 -0.00074
F9 -0.00014 -0.00013 0.00217
F10 -0.00151 0.00395 -0.00070
F11 -0.00021 -0.00066 0.00036
F12 0.00024 -0.00040 0.00150
F13 0.00030 -0.00050 0.00157
F14 0.00049 0.00076 0.00172
F15 0.00025 0.00162 0.00204
F16 0.00401 0.00508 -0.00194
F17 0.00004 0.00044 -0.00088
F18 -0.00012 -0.00014 0.00139
F19 0.00091 0.00146 -0.00298
F20 -0.00041 -0.00229 -0.00424
F21 -0.00017 -0.00027 0.00056
F22 -0.00010 -0.00015 0.00090
F23 0.00606 -0.01239 -0.03758
F24 -0.00126 -0.00230 0.00297
F25 0.00017 -0.00015 -0.00041
F26 0.00030 0.00148 -0.00187
F27 0.00038 -0.00036 0.00049
F28 -0.00024 -0.00060 0.00044
F29 0.00101 -0.00139 0.00254
F30 0.00016 0.00117 0.00185
F31 0.00014 0.00078 0.00106
F32 0.00048 -0.00033 0.00116

F23 moved by -0.00262 -0.00472 -0.01400; energy -312470.190166
K1 -0.00191 -0.00306 -0.00212
K2 -0.00090 0.00015 -0.00338
K3 0.00006 -0.00007 0.00126
K4 -0.00012 0.00050 -0.00165
K5 -0.00209 -0.00073 -0.00468
K6 -0.00014 -0.00048 0.00117
Rb1 -0.00089 0.00073 0.00268
Rb2 0.00038 -0.00073 0.00018
Rb3 0.00021 0.00076 -0.00161
Rb4 0.00025 -0.00011 0.00164
Rb5 0.00013 -0.00039 0.00072
Rb6 0.00014 0.00077 -0.00034
Tl1 0.00033 0.00085 0.00230
Tl2 -0.00100 -0.00200 0.00231
Tl3 0.00059 0.00486 0.00159
Tl4 -0.00023 0.00078 0.00086
Tl5 0.00818 -0.01072 -0.01947
Tl6 -0.00063 0.00095 0.00323
Hg1 -0.00021 0.00021 -0.00039
Hg2 0.00401 0.00743 -0.01533
Hg3 0.00000 -0.00030 0.00141
Hg4 0.00037 -0.00077 -0.00056
Hg5 -0.00028 0.00035 -0.00120
Hg6 0.00089 0.00068 -0.00032
Hg7 -0.00006 0.00000 0.00081
Au1 -0.00023 0.00034 0.00036
Au2 -0.00051 0.00051 0.00024
Au3 0.00006 0.00003 0.00026
Au4 0.00070 -0.00018 -0.00011
Au5 -0.00010 -0.00003 0.00008
Au6 0.00069 -0.00083 -0.00199
Au7 0.00019 -0.00156 -0.00096
F1 0.00033 0.00026 -0.00157
F2 0.00022 -0.00014 0.00207
F3 0.00022 -0.00086 0.00029
F4 0.00090 -0.00127 -0.00089
F5 0.00030 0.00027 0.00230
F6 -0.00062 0.00152 0.00366
F7 0.00005 0.00024 -0.00254
F8 0.00043 0.00019 0.00099
F9 0.00024 -0.00014 -0.00191
F10 0.00112 -0.00332 0.00075
F11 -0.00001 0.00000 -0.00069
F12 -0.00044 -0.00041 -0.00177
F13 0.00009 0.00017 -0.00092
F14 0.00015 -0.00152 -0.00185
F15 -0.00102 -0.00200 -0.00171
F16 -0.00463 -0.00538 0.00065
F17 -0.00037 -0.00024 0.00037
F18 0.00013 0.00030 -0.00079
F19 -0.00058 -0.00173 0.00270
F20 0.00052 0.00204 0.00415
F21 0.00068 0.00049 -0.00146
F22 -0.00031 0.00103 -0.00069
F23 -0.00488 0.01224 0.03777
F24 0.00128 0.00235 -0.00210
F25 -0.00007 -0.00001 0.00035
F26 -0.00029 -0.00133 0.00109
F27 -0.00011 -0.00064 -0.00057
F28 0.00006 0.00054 0.00047
F29 -0.00069 0.00066 -0.00197
F30 -0.00022 -0.00156 -0.00138
F31 -0.00029 -0.00034 -0.00090
F32 -0.00005 0.00070 -0.00092

F24 moved by 0.01500 0.00001 0.00000; energy -312470.189824
K1 0.00621 0.00156 0.00564
K2 0.00000 0.00004 -0.00013
K3 -0.00071 0.00020 0.00131
K4 0.00006 -0.00007 -0.00033
K5 0.00363 0.00175 -0.00226
K6 -0.00079 -0.00099 0.00032
Rb1 0.00170 0.00098 -0.00012
Rb2 0.00188 -0.00179 -0.00109
Rb3 0.00032 0.00040 0.00019
Rb4 0.00070 -0.00084 -0.00007
Rb5 0.00082 -0.00022 -0.00005
Rb6 0.00030 -0.00124 -0.00062
Tl1 -0.00213 -0.00013 -0.00148
Tl2 0.05359 0.02657 -0.03373
Tl3 -0.00161 -0.00036 -0.00030
Tl4 -0.00014 0.00033 0.00010
Tl5 -0.00040 -0.00107 0.00212
Tl6 -0.00087 -0.00007 0.00011
Hg1 -0.00025 0.00028 -0.00008
Hg2 0.00047 -0.00048 0.00098
Hg3 0.00005 -0.00072 -0.00008
Hg4 0.00009 0.00006 0.00016
Hg5 -0.00023 -0.00035 -0.00004
Hg6 0.00023 0.00017 0.00038
Hg7 -0.00006 -0.00013 0.00045
Au1 -0.00022 -0.00006 0.00016
Au2 -0.00011 0.00041 0.00029
Au3 -0.00002 0.00007 0.00024
Au4 0.00045 -0.00026 -0.00004
Au5 0.00016 0.00009 0.00038
Au6 0.00016 0.00010 0.00000
Au7 -0.00039 -0.00015 0.00015
F1 0.00012 0.00032 -0.00040
F2 -0.00025 0.00064 0.00085
F3 -0.00071 -0.00054 0.00014
F4 0.00057 -0.00037 0.00020
F5 -0.00007 0.00003 0.00014
F6 0.00048 -0.00061 -0.00513
F7 0.00034 0.00034 -0.00011
F8 0.00006 0.00000 0.00006
F9 -0.00036 -0.00088 0.00102
F10 0.00009 0.00019 -0.00022
F11 -0.00006 -0.00018 -0.00057
F12 -0.00598 -0.00262 -0.00985
F13 0.00020 0.00009 -0.00001
F14 -0.00008 0.00072 0.00040
F15 -0.00015 0.00111 0.00064
F16 0.00004 0.00131 -0.00155
F17 -0.00023 0.00012 -0.00027
F18 0.00005 0.00049 -0.00030
F19 -0.00003 0.00006 -0.00013
F20 0.00128 -0.00051 -0.00040
F21 0.00198 0.00018 -0.00045
F22 -0.00430 0.00643 -0.00129
F23 -0.00076 0.00037 -0.00126
F24 -0.08418 -0.02933 0.03753
F25 0.00001 -0.00002 -0.00007
F26 0.00041 0.00027 -0.00039
F27 0.00020 -0.00050 -0.00030
F28 0.00773 0.00824 0.00775
F29 0.01731 -0.00919 0.00075
F30 0.00239 -0.00008 0.00061
F31 0.00091 -0.00061 0.00046
F32 0.00014 0.00052 -0.00042

F24 moved by -0.01500 -0.00001 0.00000; energy -312470.189837
K1 -0.00623 -0.00148 -0.00502
K2 0.00016 -0.00026 0.00023
K3 0.00108 -0.00016 -0.00096
K4 0.00012 0.00013 -0.00022
K5 -0.00383 -0.00191 0.00295
K6 0.00051 0.00060 -0.00042
Rb1 -0.00237 -0.00074 0.00006
Rb2 -0.00152 0.00212 0.00090
Rb3 -0.00004 0.00001 -0.00033
Rb4 -0.00026 0.00030 0.00029
Rb5 -0.00088 0.00028 -0.00060
Rb6 -0.00003 0.00132 0.00055
Tl1 0.00238 0.00063 0.00116
Tl2 -0.05112 -0.02405 0.02910
Tl3 0.00100 0.00081 0.00033
Tl4 -0.00022 0.00028 -0.00013
Tl5 0.00082 -0.00017 -0.00259
Tl6 -0.00020 0.00054 -0.00027
Hg1 -0.00011 0.00055 -0.00053
Hg2 0.00016 0.00026 -0.00048
Hg3 -0.00037 -0.00010 -0.00039
Hg4 0.00005 0.00010 -0.00006
Hg5 0.00017 -0.00076 0.00090
Hg6 0.00009 0.00010 0.00020
Hg7 -0.00005 0.00030 -0.00067
Au1 -0.00012 -0.00002 -0.00024
Au2 -0.00005 0.00045 0.00029
Au3 0.00000 0.00004 0.00029
Au4 0.00036 -0.00026 0.00002
Au5 0.00014 0.00012 0.00034
Au6 0.00005 0.00003 -0.00015
Au7 -0.00027 0.00013 -0.00011
F1 0.00012 0.00020 0.00050
F2 -0.00002 0.00005 -0.00106
F3 0.00069 0.00053 0.00018
F4 -0.00044 0.00049 -0.00042
F5 -0.00020 0.00007 0.00029
F6 -0.00035 0.00068 0.00469
F7 0.00000 0.00021 0.00008
F8 0.00002 -0.00006 0.00019
F9 0.00046 0.00062 -0.00077
F10 -0.00049 0.00043 0.00027
F11 -0.00015 -0.00047 0.00024
F12 0.00567 0.00175 0.00956
F13 0.00018 -0.00043 0.00067
F14 0.00073 -0.00148 -0.00054
F15 -0.00059 -0.00148 -0.00032
F16 -0.00059 -0.00159 0.00022
F17 -0.00010 0.00007 -0.00024
F18 -0.00005 -0.00033 0.00091
F19 0.00038 -0.00037 -0.00017
F20 -0.00118 0.00029 0.00034
F21 -0.00158 0.00003 -0.00041
F22 0.00386 -0.00554 0.00150
F23 0.00067 0.00004 0.00131
F24 0.08152 0.02727 -0.03465
F25 0.00009 -0.00014 0.00002
F26 -0.00039 -0.00012 -0.00040
F27 0.00007 -0.00050 0.00023
F28 -0.00785 -0.00817 -0.00672
F29 -0.01664 0.00826 -0.00019
F30 -0.00247 -0.00032 -0.00013
F31 -0.00106 0.00106 -0.00030
F32 0.00029 -0.00015 0.00067

F24 moved by 0.00119 0.01495 0.00000; energy -312470.190120
K1 0.00208 0.00434 0.00205
K2 0.00044 -0.00082 0.00113
K3 -0.00041 0.00055 0.00090
K4 0.00008 -0.00022 -0.00049
K5 0.00196 0.00376 -0.00095
K6 -0.00069 -0.00153 0.00101
Rb1 0.00178 -0.00156 -0.00249
Rb2 -0.00424 0.00696 -0.00003
Rb3 0.00018 -0.00018 -0.00089
Rb4 0.00051 -0.00249 0.00039
Rb5 0.00081 0.00006 0.00118
Rb6 0.00009 -0.00242 -0.00113
Tl1 -0.00111 0.00106 -0.00202
Tl2 0.03072 0.03091 -0.02237
Tl3 -0.00046 -0.00529 -0.00009
Tl4 -0.00015 0.00034 -0.00016
Tl5 0.00021 0.00110 0.00004
Tl6 -0.00029 -0.00089 -0.00109
Hg1 -0.00029 0.00024 -0.00008
Hg2 0.00033 -0.00091 0.00131
Hg3 -0.00020 -0.00105 -0.00048
Hg4 0.00007 0.00008 0.00024
Hg5 -0.00011 -0.00008 -0.00018
Hg6 0.00023 0.00020 0.00010
Hg7 -0.00005 -0.00019 0.00060
Au1 -0.00021 -0.00016 0.00034
Au2 -0.00010 0.00038 0.00032
Au3 -0.00008 0.00008 0.00019
Au4 0.00043 -0.00024 -0.00004
Au5 0.00017 0.00013 0.00031
Au6 0.00010 0.00004 0.00004
Au7 -0.00032 0.00003 -0.00008
F1 0.00021 0.00132 0.00081
F2 -0.00007 -0.00010 0.00108
F3 -0.00063 0.00246 0.00065
F4 -0.00103 0.00203 -0.00063
F5 -0.00010 0.00011 -0.00009
F6 -0.00053 -0.00215 0.00181
F7 -0.00057 0.00138 0.00059
F8 0.00005 0.00005 0.00029
F9 -0.00035 -0.00103 0.00136
F10 -0.00018 0.00007 0.00033
F11 -0.00007 -0.00024 -0.00053
F12 -0.00290 -0.00553 -0.00585
F13 0.00016 0.00037 -0.00025
F14 0.00035 0.00043 0.00041
F15 0.00118 0.00271 0.00005
F16 -0.00021 0.00127 -0.00171
F17 -0.00019 0.00007 -0.00003
F18 0.00013 0.00080 -0.00069
F19 0.00007 0.00058 -0.00010
F20 0.00024 -0.00099 -0.00084
F21 0.00038 -0.00141 -0.00135
F22 -0.00076 0.00783 -0.00413
F23 0.00043 0.00016 -0.00263
F24 -0.03514 -0.04183 0.02402
F25 0.00002 -0.00002 -0.00005
F26 0.00021 0.00104 -0.00020
F27 0.00022 -0.00053 -0.00016
F28 0.00564 0.00325 0.00547
F29 0.00082 -0.00805 0.00333
F30 0.00097 0.00024 0.00157
F31 0.00013 0.00312 0.00046
F32 0.00006 0.00046 -0.00058

F24 moved by -0.00119 -0.01495 0.00000; energy -312470.190119
K1 -0.00221 -0.00435 -0.00173
K2 -0.00030 0.00061 -0.00105
K3 0.00079 -0.00050 -0.00055
K4 0.00010 0.00028 -0.00006
K5 -0.00194 -0.00375 0.00152
K6 0.00041 0.00115 -0.00111
Rb1 -0.00246 0.00173 0.00243
Rb2 0.00448 -0.00656 -0.00016
Rb3 0.00011 0.00060 0.00075
Rb4 -0.00006 0.00195 -0.00017
Rb5 -0.00086 0.00001 -0.00183
Rb6 0.00018 0.00250 0.00106
Tl1 0.00138 -0.00060 0.00166
Tl2 -0.02994 -0.03037 0.01948
Tl3 -0.00015 0.00575 0.00009
Tl4 -0.00021 0.00027 0.00011
Tl5 0.00022 -0.00235 -0.00049
Tl6 -0.00080 0.00135 0.00094
Hg1 -0.00007 0.00059 -0.00054
Hg2 0.00031 0.00069 -0.00082
Hg3 -0.00011 0.00023 0.00001
Hg4 0.00007 0.00009 -0.00015
Hg5 0.00005 -0.00103 0.00104
Hg6 0.00009 0.00007 0.00047
Hg7 -0.00007 0.00036 -0.00082
Au1 -0.00014 0.00008 -0.00042
Au2 -0.00006 0.00048 0.00026
Au3 0.00006 0.00003 0.00033
Au4 0.00037 -0.00027 0.00002
Au5 0.00012 0.00008 0.00041
Au6 0.00011 0.00010 -0.00019
Au7 -0.00034 -0.00005 0.00012
F1 0.00003 -0.00081 -0.00074
F2 -0.00020 0.00079 -0.00129
F3 0.00061 -0.00248 -0.00033
F4 0.00119 -0.00193 0.00043
F5 -0.00017 -0.00001 0.00053
F6 0.00065 0.00220 -0.00231
F7 0.00092 -0.00083 -0.00063
F8 0.00002 -0.00012 -0.00004
F9 0.00045 0.00077 -0.00108
F10 -0.00022 0.00055 -0.00029
F11 -0.00014 -0.00041 0.00020
F12 0.00267 0.00469 0.00566
F13 0.00022 -0.00071 0.00090
F14 0.00029 -0.00116 -0.00053
F15 -0.00195 -0.00309 0.00029
F16 -0.00032 -0.00152 0.00039
F17 -0.00014 0.00013 -0.00047
F18 -0.00013 -0.00065 0.00130
F19 0.00027 -0.00089 -0.00020
F20 -0.00014 0.00077 0.00076
F21 0.00008 0.00160 0.00048
F22 0.00036 -0.00688 0.00428
F23 -0.00055 0.00026 0.00271
F24 0.03436 0.04152 -0.02233
F25 0.00009 -0.00014 0.00000
F26 -0.00019 -0.00089 -0.00058
F27 0.00005 -0.00047 0.00009
F28 -0.00574 -0.00331 -0.00453
F29 -0.00053 0.00736 -0.00273
F30 -0.00103 -0.00061 -0.00109
F31 -0.00027 -0.00269 -0.00030
F32 0.00037 -0.00009 0.00083

F24 moved by 0.00262 0.00472 0.01400; energy -312470.190172
K1 0.00394 0.00169 0.01039
K2 -0.00022 0.00092 -0.00023
K3 0.00079 0.00049 -0.00136
K4 0.00005 -0.00014 -0.00064
K5 0.00026 0.00109 0.00306
K6 0.00009 0.00012 0.00006
Rb1 0.00054 -0.00132 0.00160
Rb2 0.00024 0.00054 0.00248
Rb3 0.00031 -0.00058 -0.00065
Rb4 0.00002 -0.00049 0.00042
Rb5 -0.00068 0.00143 -0.00127
Rb6 0.00001 -0.00097 0.00035
Tl1 -0.00243 -0.00137 -0.00189
Tl2 -0.01155 -0.00315 0.02136
Tl3 -0.00035 -0.00069 0.00163
Tl4 0.00001 0.00001 -0.00199
Tl5 0.00076 0.00033 -0.00490
Tl6 -0.00046 -0.00192 -0.00222
Hg1 -0.00012 0.00068 -0.00093
Hg2 0.00076 0.00056 -0.00065
Hg3 -0.00007 -0.00079 -0.00136
Hg4 0.00016 0.00011 -0.00037
Hg5 0.00009 0.00009 -0.00152
Hg6 0.00009 0.00008 -0.00035
Hg7 -0.00003 0.00042 -0.00086
Au1 0.00005 -0.00023 -0.00023
Au2 -0.00002 0.00019 0.00021
Au3 -0.00021 0.00003 0.00012
Au4 0.00032 -0.00010 -0.00001
Au5 0.00025 0.00008 0.00028
Au6 -0.00035 0.00004 -0.00013
Au7 -0.00015 0.00028 -0.00023
F1 -0.00003 0.00065 0.00098
F2 0.00035 0.00124 0.00218
F3 -0.00023 0.00082 -0.00027
F4 -0.00019 0.00035 -0.00115
F5 -0.00024 0.00015 0.00070
F6 -0.00329 0.00031 0.00625
F7 -0.00011 0.00106 0.00048
F8 0.00007 -0.00014 0.00052
F9 -0.00029 -0.00031 0.00317
F10 -0.00041 0.00033 0.00096
F11 -0.00018 -0.00061 0.00059
F12 -0.00183 -0.00194 0.01094
F13 0.00026 -0.00042 0.00083
F14 0.00022 0.00182 0.00164
F15 0.00029 0.00043 -0.00101
F16 -0.00029 -0.00075 -0.00084
F17 -0.00030 0.00008 0.00035
F18 -0.00017 -0.00025 0.00090
F19 0.00005 -0.00004 0.00004
F20 0.00207 -0.00078 0.00180
F21 0.00048 -0.00086 -0.00162
F22 0.00032 -0.00277 -0.00124
F23 -0.00149 -0.00143 0.00236
F24 0.01002 0.00158 -0.04347
F25 0.00010 -0.00014 0.00024
F26 0.00004 0.00032 -0.00059
F27 0.00020 -0.00052 0.00074
F28 0.00239 0.00112 -0.00397
F29 -0.00173 0.00029 -0.00464
F30 0.00155 0.00268 0.00261
F31 -0.00015 0.00088 -0.00052
F32 0.00044 -0.00051 0.00084

F24 moved by -0.00262 -0.00472 -0.01400; energy -312470.190158
K1 -0.00354 -0.00155 -0.00910
K2 0.00036 -0.00112 0.00034
K3 -0.00042 -0.00045 0.00171
K4 0.00013 0.00019 0.00010
K5 0.00002 -0.00093 -0.00264
K6 -0.00037 -0.00050 -0.00018
Rb1 -0.00122 0.00153 -0.00168
Rb2 0.00036 -0.00050 -0.00270
Rb3 -0.00002 0.00099 0.00052
Rb4 0.00042 -0.00004 -0.00022
Rb5 0.00062 -0.00138 0.00061
Rb6 0.00025 0.00105 -0.00041
Tl1 0.00272 0.00185 0.00149
Tl2 0.01089 0.00350 -0.02298
Tl3 -0.00027 0.00114 -0.00159
Tl4 -0.00037 0.00060 0.00194
Tl5 -0.00033 -0.00155 0.00441
Tl6 -0.00062 0.00240 0.00205
Hg1 -0.00023 0.00015 0.00032
Hg2 -0.00011 -0.00077 0.00116
Hg3 -0.00025 -0.00002 0.00088
Hg4 -0.00003 0.00006 0.00047
Hg5 -0.00016 -0.00120 0.00235
Hg6 0.00022 0.00018 0.00092
Hg7 -0.00008 -0.00026 0.00063
Au1 -0.00039 0.00015 0.00015
Au2 -0.00014 0.00068 0.00037
Au3 0.00018 0.00008 0.00041
Au4 0.00048 -0.00042 -0.00001
Au5 0.00005 0.00014 0.00044
Au6 0.00056 0.00009 -0.00002
Au7 -0.00051 -0.00030 0.00027
F1 0.00026 -0.00014 -0.00088
F2 -0.00061 -0.00051 -0.00236
F3 0.00021 -0.00085 0.00057
F4 0.00033 -0.00024 0.00093
F5 -0.00003 -0.00005 -0.00027
F6 0.00332 -0.00023 -0.00662
F7 0.00045 -0.00052 -0.00049
F8 0.00001 0.00008 -0.00027
F9 0.00040 0.00004 -0.00290
F10 0.00001 0.00030 -0.00091
F11 -0.00003 -0.00005 -0.00092
F12 0.00177 0.00122 -0.01140
F13 0.00013 0.00008 -0.00016
F14 0.00043 -0.00257 -0.00176
F15 -0.00104 -0.00078 0.00135
F16 -0.00025 0.00050 -0.00051
F17 -0.00003 0.00011 -0.00085
F18 0.00017 0.00041 -0.00027
F19 0.00029 -0.00027 -0.00036
F20 -0.00193 0.00053 -0.00187
F21 0.00002 0.00108 0.00074
F22 -0.00072 0.00358 0.00149
F23 0.00136 0.00182 -0.00229
F24 -0.01057 -0.00170 0.04341
F25 0.00001 -0.00002 -0.00029
F26 -0.00002 -0.00017 -0.00021
F27 0.00007 -0.00048 -0.00081
F28 -0.00255 -0.00121 0.00473
F29 0.00197 -0.00098 0.00524
F30 -0.00164 -0.00307 -0.00213
F31 0.00001 -0.00046 0.00068
F32 -0.00001 0.00088 -0.00059

F25 moved by 0.01500 0.00001 0.00000; energy -312470.190161
K1 0.00005 0.00010 0.00021
K2 0.00019 -0.00027 0.00065
K3 -0.00034 0.00026 0.00085
K4 0.00203 -0.00029 -0.00109
K5 0.00008 0.00018 0.00004
K6 -0.00015 -0.00010 -0.00015
Rb1 -0.00034 0.00009 -0.00013
Rb2 0.00027 0.00005 -0.00017
Rb3 0.00006 0.00000 -0.00026
Rb4 0.00023 -0.00026 -0.00007
Rb5 0.00018 0.00023 -0.00039
Rb6 0.00021 -0.00002 0.00004
Tl1 0.00014 0.00008 -0.00020
Tl2 -0.00031 0.00023 -0.00101
Tl3 -0.00058 -0.00024 -0.00039
Tl4 0.00489 -0.01072 0.00690
Tl5 -0.00045 -0.00046 -0.00021
Tl6 -0.00052 -0.00016 -0.00053
Hg1 -0.00317 0.00162 -0.00195
Hg2 0.00160 -0.00124 -0.00052
Hg3 0.00002 -0.00048 -0.00062
Hg4 0.01117 0.02471 0.00280
Hg5 -0.00019 -0.00066 0.00056
Hg6 -0.00069 -0.00184 -0.00027
Hg7 -0.00130 -0.00041 -0.00011
Au1 -0.00036 0.00113 0.00030
Au2 -0.00041 -0.00021 0.00056
Au3 -0.00020 0.00034 0.00069
Au4 -0.00083 -0.00237 -0.00030
Au5 0.00039 0.00123 0.00036
Au6 0.00056 -0.00121 0.00011
Au7 0.00097 -0.00054 0.00083
F1 0.00021 0.00028 0.00035
F2 -0.00032 0.00032 -0.00044
F3 -0.00002 0.00006 0.00023
F4 0.00021 0.00004 -0.00008
F5 0.00870 0.00383 -0.00776
F6 0.00003 -0.00014 0.00014
F7 0.00020 0.00031 0.00017
F8 0.00131 0.00052 0.00068
F9 -0.00010 0.00063 -0.00013
F10 0.00024 -0.00006 -0.00011
F11 0.00621 0.00121 0.00246
F12 -0.00004 -0.00041 -0.00017
F13 0.00015 -0.00035 0.00046
F14 0.00027 -0.00025 0.00012
F15 -0.00048 -0.00018 0.00038
F16 0.00049 0.00027 0.00084
F17 -0.00028 0.00276 0.00000
F18 0.00014 -0.00014 0.00039
F19 -0.00054 0.00030 0.00010
F20 0.00018 -0.00022 -0.00018
F21 0.00023 0.00007 -0.00046
F22 -0.00020 0.00037 0.00017
F23 -0.00073 -0.00061 0.00056
F24 -0.00003 -0.00002 0.00050
F25 -0.04041 -0.02655 0.00199
F26 0.00035 0.00023 -0.00077
F27 0.01051 0.00940 -0.00737
F28 -0.00009 -0.00005 0.00046
F29 0.00019 -0.00038 0.00035
F30 -0.00004 0.00007 0.00027
F31 -0.00005 0.00023 0.00017
F32 0.00051 -0.00022 0.00013

F25 moved by -0.01500 -0.00001 0.00000; energy -312470.190130
K1 -0.00018 -0.00008 0.00012
K2 -0.00004 0.00006 -0.00055
K3 0.00071 -0.00022 -0.00051
K4 -0.00182 0.00031 0.00047
K5 0.00018 -0.00003 0.00039
K6 -0.00013 -0.00029 0.00005
Rb1 -0.00036 0.00020 0.00011
Rb2 0.00030 0.00000 -0.00004
Rb3 0.00022 0.00041 0.00012
Rb4 0.00021 -0.00028 0.00029
Rb5 -0.00022 -0.00018 -0.00026
Rb6 0.00006 0.00010 -0.00010
Tl1 0.00013 0.00041 -0.00015
Tl2 -0.00032 0.00007 -0.00089
Tl3 -0.00003 0.00069 0.00042
Tl4 -0.00549 0.01164 -0.00707
Tl5 0.00089 -0.00077 -0.00027
Tl6 -0.00056 0.00064 0.00039
Hg1 0.00240 -0.00076 0.00135
Hg2 -0.00099 0.00107 0.00099
Hg3 -0.00035 -0.00033 0.00016
Hg4 -0.01103 -0.02384 -0.00272
Hg5 0.00014 -0.00044 0.00028
Hg6 0.00100 0.00215 0.00085
Hg7 0.00118 0.00054 -0.00013
Au1 0.00001 -0.00123 -0.00038
Au2 0.00029 0.00103 -0.00001
Au3 0.00017 -0.00024 -0.00018
Au4 0.00165 0.00189 0.00028
Au5 -0.00009 -0.00104 0.00037
Au6 -0.00035 0.00135 -0.00027
Au7 -0.00167 0.00057 -0.00081
F1 0.00003 0.00023 -0.00027
F2 0.00005 0.00037 0.00025
F3 0.00000 -0.00008 0.00008
F4 -0.00007 0.00007 -0.00014
F5 -0.00887 -0.00361 0.00801
F6 0.00007 0.00020 -0.00060
F7 0.00014 0.00024 -0.00020
F8 -0.00124 -0.00062 -0.00045
F9 0.00020 -0.00091 0.00041
F10 -0.00065 0.00069 0.00016
F11 -0.00628 -0.00178 -0.00268
F12 -0.00017 -0.00040 -0.00009
F13 0.00024 0.00002 0.00019
F14 0.00038 -0.00050 -0.00025
F15 -0.00027 -0.00018 -0.00006
F16 -0.00104 -0.00053 -0.00221
F17 -0.00003 -0.00257 -0.00052
F18 -0.00014 0.00032 0.00022
F19 0.00089 -0.00063 -0.00042
F20 -0.00007 0.00000 0.00010
F21 0.00029 0.00015 -0.00045
F22 -0.00021 0.00050 0.00004
F23 0.00063 0.00104 -0.00050
F24 0.00005 0.00004 0.00037
F25 0.04116 0.02547 -0.00192
F26 -0.00034 -0.00009 -0.00002
F27 -0.01053 -0.01076 0.00760
F28 -0.00010 -0.00002 0.00043
F29 0.00015 -0.00036 0.00024
F30 -0.00002 -0.00046 0.00022
F31 -0.00009 0.00020 0.00000
F32 -0.00008 0.00060 0.00012

F25 moved by 0.00119 0.01495 0.00000; energy -312470.189679
K1 -0.00015 -0.00025 0.00008
K2 0.00027 -0.00010 0.00100
K3 0.00000 0.00061 0.00067
K4 0.00050 0.00243 0.00008
K5 0.00014 -0.00004 0.00039
K6 -0.00008 -0.00018 -0.00006
Rb1 -0.00034 0.00010 0.00011
Rb2 0.00029 -0.00001 -0.00010
Rb3 -0.00015 0.00018 -0.00071
Rb4 0.00017 -0.00025 0.00017
Rb5 -0.00004 0.00002 -0.00055
Rb6 0.00013 0.00016 -0.00023
Tl1 0.00002 0.00024 0.00021
Tl2 -0.00029 0.00012 -0.00079
Tl3 -0.00031 0.00082 0.00027
Tl4 -0.00352 0.04567 -0.01924
Tl5 0.00079 -0.00102 -0.00025
Tl6 -0.00027 0.00039 -0.00018
Hg1 -0.00398 0.00427 -0.00191
Hg2 -0.00056 0.00098 0.00079
Hg3 0.00025 0.00062 -0.00083
Hg4 0.02307 0.05577 0.00436
Hg5 0.00077 0.00024 0.00005
Hg6 -0.00072 -0.00166 -0.00020
Hg7 -0.00020 -0.00042 -0.00100
Au1 -0.00204 0.00464 0.00287
Au2 0.00296 -0.00520 -0.00324
Au3 -0.00133 0.00109 -0.00040
Au4 -0.00339 -0.00713 0.00053
Au5 -0.00064 -0.00463 0.00060
Au6 -0.00045 -0.00165 0.00050
Au7 -0.00200 0.00096 -0.00035
F1 0.00007 0.00000 0.00002
F2 -0.00022 0.00061 0.00002
F3 0.00004 -0.00014 0.00023
F4 0.00006 -0.00008 -0.00030
F5 0.00917 -0.00108 -0.00948
F6 0.00013 0.00041 -0.00068
F7 0.00015 0.00025 -0.00006
F8 0.00014 -0.00079 0.00042
F9 -0.00077 -0.00186 0.00126
F10 -0.00059 0.00095 0.00024
F11 0.00327 -0.00045 0.00148
F12 -0.00011 -0.00046 -0.00031
F13 0.00015 -0.00027 0.00054
F14 0.00050 -0.00005 0.00020
F15 -0.00030 -0.00019 0.00002
F16 -0.00043 -0.00045 -0.00166
F17 0.00091 0.00511 -0.00030
F18 -0.00024 0.00112 0.00022
F19 0.00034 -0.00104 -0.00002
F20 0.00002 0.00031 0.00011
F21 0.00023 0.00008 -0.00047
F22 -0.00019 0.00041 0.00009
F23 -0.00010 0.00041 -0.00009
F24 0.00006 0.00007 0.00034
F25 -0.03028 -0.10256 0.02936
F26 -0.00021 -0.00044 -0.00005
F27 0.00911 0.00318 -0.00500
F28 -0.00009 0.00001 0.00047
F29 0.00017 -0.00031 0.00019
F30 -0.00016 0.00033 0.00029
F31 -0.00008 0.00017 0.00008
F32 0.00037 0.00008 0.00022

F25 moved by -0.00119 -0.01495 0.00000; energy -312470.189667
K1 0.00003 0.00028 0.00026
K2 -0.00012 -0.00010 -0.00091
K3 0.00037 -0.00058 -0.00030
K4 -0.00025 -0.00247 -0.00077
K5 0.00012 0.00019 0.00002
K6 -0.00020 -0.00020 -0.00005
Rb1 -0.00036 0.00019 -0.00015
Rb2 0.00028 0.00005 -0.00012
Rb3 0.00043 0.00022 0.00058
Rb4 0.00027 -0.00028 0.00003
Rb5 -0.00001 0.00004 -0.00008
Rb6 0.00013 -0.00009 0.00015
Tl1 0.00025 0.00024 -0.00057
Tl2 -0.00033 0.00018 -0.00111
Tl3 -0.00031 -0.00038 -0.00029
Tl4 0.00366 -0.04815 0.02185
Tl5 -0.00038 -0.00021 -0.00021
Tl6 -0.00082 0.00006 -0.00003
Hg1 0.00345 -0.00344 0.00127
Hg2 0.00118 -0.00117 -0.00034
Hg3 -0.00057 -0.00142 0.00037
Hg4 -0.02073 -0.05091 -0.00403
Hg5 -0.00085 -0.00136 0.00082
Hg6 0.00103 0.00186 0.00080
Hg7 0.00008 0.00063 0.00080
Au1 0.00163 -0.00458 -0.00288
Au2 -0.00308 0.00598 0.00384
Au3 0.00136 -0.00098 0.00095
Au4 0.00413 0.00645 -0.00061
Au5 0.00100 0.00487 0.00015
Au6 0.00067 0.00179 -0.00066
Au7 0.00129 -0.00093 0.00038
F1 0.00015 0.00052 0.00008
F2 -0.00005 0.00012 -0.00023
F3 -0.00006 0.00013 0.00009
F4 0.00008 0.00019 0.00009
F5 -0.00927 0.00097 0.00969
F6 -0.00003 -0.00035 0.00023
F7 0.00020 0.00029 0.00006
F8 -0.00009 0.00077 -0.00018
F9 0.00087 0.00160 -0.00098
F10 0.00020 -0.00034 -0.00021
F11 -0.00349 -0.00030 -0.00180
F12 -0.00010 -0.00035 0.00005
F13 0.00025 -0.00011 0.00014
F14 0.00016 -0.00070 -0.00033
F15 -0.00045 -0.00017 0.00033
F16 -0.00009 0.00020 0.00034
F17 -0.00127 -0.00507 -0.00028
F18 0.00024 -0.00098 0.00038
F19 0.00001 0.00072 -0.00026
F20 0.00009 -0.00055 -0.00019
F21 0.00029 0.00015 -0.00043
F22 -0.00022 0.00045 0.00012
F23 -0.00002 -0.00003 0.00017
F24 -0.00005 -0.00004 0.00053
F25 0.02797 0.10130 -0.03201
F26 0.00022 0.00059 -0.00073
F27 -0.00908 -0.00407 0.00500
F28 -0.00009 -0.00007 0.00042
F29 0.00018 -0.00043 0.00040
F30 0.00009 -0.00068 0.00020
F31 -0.00006 0.00027 0.00010
F32 0.00006 0.00028 0.00001

F25 moved by 0.00262 0.00472 0.01400; energy -312470.190236
K1 -0.00004 0.00004 0.00014
K2 0.00021 0.00070 -0.00053
K3 0.00039 0.00020 -0.00007
K4 0.00090 -0.00017 0.00053
K5 0.00012 0.00036 -0.00013
K6 -0.00015 -0.00020 -0.00042
Rb1 -0.00034 0.00023 -0.00044
Rb2 0.00029 -0.00018 -0.00040
Rb3 -0.00022 -0.00070 -0.00061
Rb4 0.00024 -0.00026 -0.00038
Rb5 -0.00023 -0.00023 -0.00110
Rb6 0.00012 -0.00032 -0.00077
Tl1 0.00022 0.00027 -0.00068
Tl2 -0.00033 0.00001 -0.00172
Tl3 -0.00022 0.00027 -0.00177
Tl4 0.00455 -0.02109 0.02099
Tl5 0.00016 -0.00029 0.00049
Tl6 -0.00057 0.00010 -0.00081
Hg1 -0.00188 0.00098 0.00251
Hg2 -0.00046 0.00092 -0.00023
Hg3 0.00024 -0.00055 -0.00087
Hg4 0.01235 0.03088 0.00640
Hg5 0.00016 -0.00207 0.00140
Hg6 -0.00094 -0.00171 0.00212
Hg7 -0.00029 -0.00074 0.00017
Au1 -0.00128 0.00221 0.00073
Au2 -0.00159 0.00113 0.00105
Au3 -0.00040 0.00062 0.00051
Au4 -0.00037 -0.00259 -0.00061
Au5 0.00011 0.00107 0.00042
Au6 0.00050 -0.00101 0.00015
Au7 0.00015 0.00057 0.00059
F1 0.00022 0.00026 0.00058
F2 -0.00018 0.00202 -0.00068
F3 -0.00003 0.00016 0.00060
F4 0.00022 -0.00012 0.00038
F5 -0.00358 -0.00565 -0.00085
F6 0.00012 0.00030 -0.00039
F7 0.00023 0.00020 0.00050
F8 -0.00097 0.00074 -0.00102
F9 0.00058 -0.00150 -0.00033
F10 -0.00002 0.00090 -0.00051
F11 0.00510 0.00066 -0.00007
F12 0.00000 -0.00038 0.00018
F13 0.00029 -0.00043 0.00055
F14 0.00036 -0.00040 0.00004
F15 -0.00056 -0.00039 0.00070
F16 0.00010 -0.00008 0.00056
F17 0.00169 0.00640 -0.00142
F18 0.00018 -0.00020 0.00028
F19 0.00164 -0.00153 0.00065
F20 -0.00021 -0.00053 -0.00037
F21 0.00015 0.00013 -0.00017
F22 -0.00019 0.00050 0.00039
F23 -0.00017 -0.00089 0.00005
F24 -0.00003 0.00000 0.00069
F25 -0.01369 -0.00742 -0.02786
F26 -0.00056 -0.00014 0.00085
F27 -0.00194 -0.00172 -0.00270
F28 -0.00005 0.00021 0.00077
F29 0.00010 -0.00039 0.00059
F30 -0.00005 -0.00016 0.00045
F31 -0.00004 0.00043 0.00064
F32 -0.00010 0.00067 0.00026

F25 moved by -0.00262 -0.00472 -0.01400; energy -312470.190203
K1 -0.00009 -0.00001 0.00019
K2 -0.00007 -0.00092 0.00063
K3 -0.00002 -0.00015 0.00043
K4 -0.00061 0.00007 -0.00133
K5 0.00014 -0.00021 0.00054
K6 -0.00013 -0.00019 0.00032
Rb1 -0.00036 0.00007 0.00043
Rb2 0.00029 0.00023 0.00019
Rb3 0.00052 0.00113 0.00048
Rb4 0.00020 -0.00028 0.00059
Rb5 0.00018 0.00027 0.00044
Rb6 0.00015 0.00041 0.00071
Tl1 0.00006 0.00022 0.00032
Tl2 -0.00030 0.00030 -0.00018
Tl3 -0.00040 0.00017 0.00181
Tl4 -0.00491 0.02129 -0.02107
Tl5 0.00026 -0.00094 -0.00098
Tl6 -0.00051 0.00038 0.00066
Hg1 0.00157 -0.00015 -0.00314
Hg2 0.00114 -0.00117 0.00074
Hg3 -0.00056 -0.00027 0.00041
Hg4 -0.01202 -0.03031 -0.00667
Hg5 -0.00022 0.00099 -0.00056
Hg6 0.00128 0.00200 -0.00158
Hg7 0.00017 0.00088 -0.00039
Au1 0.00093 -0.00229 -0.00080
Au2 0.00145 -0.00028 -0.00049
Au3 0.00037 -0.00052 0.00002
Au4 0.00120 0.00211 0.00057
Au5 0.00019 -0.00086 0.00030
Au6 -0.00029 0.00114 -0.00031
Au7 -0.00081 -0.00060 -0.00056
F1 0.00002 0.00026 -0.00050
F2 -0.00009 -0.00134 0.00049
F3 0.00001 -0.00018 -0.00028
F4 -0.00008 0.00023 -0.00060
F5 0.00333 0.00578 0.00137
F6 -0.00002 -0.00025 -0.00005
F7 0.00011 0.00035 -0.00054
F8 0.00104 -0.00081 0.00129
F9 -0.00048 0.00119 0.00065
F10 -0.00038 -0.00029 0.00057
F11 -0.00520 -0.00127 -0.00023
F12 -0.00020 -0.00043 -0.00044
F13 0.00009 0.00010 0.00010
F14 0.00029 -0.00035 -0.00018
F15 -0.00019 0.00003 -0.00037
F16 -0.00064 -0.00017 -0.00190
F17 -0.00206 -0.00633 0.00092
F18 -0.00018 0.00037 0.00033
F19 -0.00133 0.00124 -0.00099
F20 0.00032 0.00030 0.00030
F21 0.00037 0.00009 -0.00074
F22 -0.00022 0.00037 -0.00018
F23 0.00006 0.00130 0.00003
F24 0.00004 0.00002 0.00018
F25 0.01324 0.00747 0.02845
F26 0.00059 0.00030 -0.00165
F27 0.00227 0.00076 0.00258
F28 -0.00013 -0.00028 0.00012
F29 0.00024 -0.00035 -0.00001
F30 -0.00001 -0.00024 0.00003
F31 -0.00011 0.00001 -0.00048
F32 0.00053 -0.00028 -0.00001

F26 moved by 0.01500 0.00001 0.00000; energy -312470.189996
K1 -0.00037 -0.00018 0.00019
K2 0.00129 0.00282 0.00021
K3 0.00019 0.00001 0.00022
K4 0.00226 0.00015 -0.00108
K5 0.00001 -0.00072 0.00048
K6 0.00006 -0.00011 -0.00008
Rb1 -0.00046 0.00012 -0.00002
Rb2 0.00080 0.00086 0.00027
Rb3 0.01043 -0.00786 0.00391
Rb4 -0.00025 -0.00011 0.00079
Rb5 -0.00004 0.00006 -0.00024
Rb6 0.01321 0.00651 0.00965
Tl1 0.00016 0.00013 0.00001
Tl2 -0.00052 -0.00056 -0.00168
Tl3 0.02368 0.01249 -0.02371
Tl4 -0.00030 0.00010 0.00052
Tl5 0.00040 -0.00037 -0.00080
Tl6 -0.00047 0.00019 0.00037
Hg1 0.00026 0.00053 -0.00042
Hg2 -0.00305 -0.00010 -0.00221
Hg3 -0.00018 -0.00040 -0.00003
Hg4 -0.00024 0.00061 0.00075
Hg5 0.00005 -0.00124 0.00111
Hg6 0.00022 0.00013 -0.00004
Hg7 -0.00003 0.00010 -0.00005
Au1 -0.00019 0.00003 0.00007
Au2 -0.00003 0.00044 0.00028
Au3 0.00003 0.00004 0.00026
Au4 0.00040 -0.00031 0.00003
Au5 0.00011 0.00008 0.00039
Au6 0.00009 0.00008 -0.00011
Au7 -0.00021 -0.00004 0.00006
F1 0.00012 0.00028 -0.00012
F2 0.00175 0.00203 -0.00133
F3 0.01102 -0.00640 -0.00591
F4 -0.00472 -0.00204 0.00379
F5 -0.00041 -0.00107 -0.00132
F6 -0.00007 -0.00078 -0.00005
F7 -0.00003 0.00039 -0.00057
F8 -0.00117 0.00008 0.00039
F9 0.00009 -0.00014 -0.00011
F10 -0.00107 0.00026 0.00025
F11 -0.00022 -0.00036 -0.00022
F12 -0.00009 -0.00037 -0.00017
F13 0.00016 -0.00017 0.00013
F14 0.00033 -0.00037 -0.00028
F15 -0.00055 -0.00002 -0.00061
F16 0.00265 0.01188 0.00215
F17 0.00100 0.00053 0.00021
F18 0.00001 0.00008 0.00018
F19 0.00630 -0.00168 -0.00112
F20 -0.00040 0.00005 0.00015
F21 0.00001 0.00007 -0.00038
F22 0.00027 0.00041 0.00040
F23 0.00090 0.00021 0.00017
F24 0.00041 0.00018 0.00034
F25 0.00040 -0.00032 -0.00062
F26 -0.06062 -0.01548 0.01484
F27 0.00021 -0.00054 -0.00003
F28 -0.00045 0.00160 0.00143
F29 -0.00007 -0.00006 0.00025
F30 -0.00007 -0.00021 0.00014
F31 -0.00319 -0.00156 -0.00116
F32 0.00021 0.00019 0.00007

F26 moved by -0.01500 -0.00001 0.00000; energy -312470.189995
K1 0.00024 0.00022 0.00015
K2 -0.00120 -0.00299 -0.00009
K3 0.00018 0.00004 0.00013
K4 -0.00223 -0.00014 0.00075
K5 0.00026 0.00088 -0.00007
K6 -0.00034 -0.00028 -0.00003
Rb1 -0.00024 0.00018 -0.00002
Rb2 -0.00021 -0.00082 -0.00049
Rb3 -0.00963 0.00777 -0.00375
Rb4 0.00071 -0.00043 -0.00058
Rb5 -0.00001 -0.00001 -0.00041
Rb6 -0.01375 -0.00687 -0.01038
Tl1 0.00011 0.00036 -0.00038
Tl2 -0.00011 0.00089 -0.00021
Tl3 -0.02427 -0.01165 0.02286
Tl4 -0.00006 0.00051 -0.00057
Tl5 0.00003 -0.00085 0.00034
Tl6 -0.00061 0.00028 -0.00055
Hg1 -0.00061 0.00030 -0.00018
Hg2 0.00373 -0.00016 0.00272
Hg3 -0.00014 -0.00042 -0.00044
Hg4 0.00038 -0.00045 -0.00066
Hg5 -0.00012 0.00014 -0.00027
Hg6 0.00010 0.00013 0.00061
Hg7 -0.00009 0.00006 -0.00017
Au1 -0.00015 -0.00011 -0.00016
Au2 -0.00013 0.00043 0.00030
Au3 -0.00005 0.00007 0.00027
Au4 0.00040 -0.00021 -0.00005
Au5 0.00019 0.00014 0.00034
Au6 0.00012 0.00005 -0.00004
Au7 -0.00045 0.00002 -0.00003
F1 0.00011 0.00024 0.00022
F2 -0.00201 -0.00135 0.00114
F3 -0.01100 0.00638 0.00610
F4 0.00497 0.00213 -0.00401
F5 0.00015 0.00116 0.00174
F6 0.00016 0.00083 -0.00041
F7 0.00037 0.00015 0.00056
F8 0.00124 -0.00014 -0.00015
F9 0.00002 -0.00013 0.00038
F10 0.00067 0.00036 -0.00020
F11 0.00001 -0.00029 -0.00011
F12 -0.00011 -0.00044 -0.00009
F13 0.00022 -0.00016 0.00053
F14 0.00031 -0.00037 0.00015
F15 -0.00021 -0.00032 0.00093
F16 -0.00327 -0.01205 -0.00353
F17 -0.00133 -0.00034 -0.00070
F18 -0.00001 0.00008 0.00043
F19 -0.00603 0.00143 0.00085
F20 0.00051 -0.00028 -0.00023
F21 0.00051 0.00015 -0.00053
F22 -0.00068 0.00046 -0.00020
F23 -0.00101 0.00019 -0.00010
F24 -0.00040 -0.00016 0.00054
F25 -0.00029 0.00017 0.00058
F26 0.06102 0.01609 -0.01452
F27 0.00005 -0.00046 -0.00004
F28 0.00028 -0.00168 -0.00055
F29 0.00041 -0.00069 0.00034
F30 0.00001 -0.00018 0.00034
F31 0.00307 0.00204 0.00139
F32 0.00022 0.00019 0.00018

F26 moved by 0.00119 0.01495 0.00000; energy -312470.190063
K1 -0.00014 -0.00185 0.00007
K2 0.00238 -0.00087 -0.00184
K3 0.00018 -0.00004 0.00024
K4 0.00033 0.00325 0.00006
K5 -0.00030 -0.00210 0.00093
K6 -0.00003 0.00008 -0.00016
Rb1 -0.00017 -0.00044 0.00128
Rb2 0.00096 -0.00124 -0.00194
Rb3 -0.00505 0.00567 -0.00199
Rb4 -0.00012 0.00048 0.00046
Rb5 -0.00003 0.00001 -0.00040
Rb6 0.00692 0.00566 0.00444
Tl1 0.00011 -0.00008 0.00020
Tl2 -0.00044 -0.00179 -0.00196
Tl3 0.01286 0.02849 -0.02547
Tl4 -0.00018 0.00054 0.00062
Tl5 0.00026 -0.00391 -0.00041
Tl6 -0.00054 0.00036 0.00087
Hg1 0.00014 0.00189 -0.00055
Hg2 -0.00328 0.00031 -0.00481
Hg3 -0.00008 -0.00031 0.00013
Hg4 0.00045 -0.00004 -0.00087
Hg5 -0.00020 -0.00269 0.00274
Hg6 -0.00014 -0.00041 0.00183
Hg7 -0.00012 0.00011 -0.00013
Au1 -0.00011 0.00004 -0.00009
Au2 -0.00003 0.00046 0.00029
Au3 0.00011 -0.00007 0.00032
Au4 0.00037 -0.00040 0.00012
Au5 0.00011 0.00007 0.00054
Au6 0.00006 0.00010 -0.00013
Au7 -0.00024 -0.00019 0.00025
F1 0.00007 0.00011 -0.00040
F2 -0.00012 0.00363 -0.00237
F3 0.00305 -0.00708 0.00245
F4 -0.00637 0.00408 -0.00714
F5 -0.00064 -0.00009 0.00247
F6 0.00005 0.00225 -0.00069
F7 0.00019 0.00012 -0.00125
F8 -0.00049 -0.00083 -0.00176
F9 0.00014 -0.00012 -0.00030
F10 -0.00014 0.00239 -0.00155
F11 -0.00014 -0.00039 -0.00004
F12 -0.00008 -0.00013 -0.00017
F13 0.00017 -0.00024 0.00021
F14 0.00032 -0.00046 -0.00040
F15 -0.00048 -0.00123 -0.00095
F16 0.01148 0.01709 0.00217
F17 -0.00009 0.00064 -0.00214
F18 -0.00005 0.00010 0.00032
F19 0.00040 -0.00323 0.00048
F20 0.00059 0.00168 0.00069
F21 0.00018 0.00033 -0.00016
F22 -0.00011 0.00048 0.00065
F23 -0.00072 0.00186 0.00113
F24 0.00024 0.00098 0.00033
F25 0.00024 -0.00063 -0.00016
F26 -0.02090 -0.05036 0.03217
F27 0.00013 -0.00074 -0.00015
F28 0.00042 0.00161 0.00197
F29 -0.00013 0.00086 -0.00013
F30 0.00005 -0.00023 -0.00010
F31 -0.00149 -0.00365 0.00005
F32 0.00021 0.00021 0.00009

F26 moved by -0.00119 -0.01495 0.00000; energy -312470.190068
K1 0.00001 0.00187 0.00027
K2 -0.00230 0.00087 0.00196
K3 0.00019 0.00008 0.00012
K4 -0.00017 -0.00321 -0.00060
K5 0.00056 0.00225 -0.00050
K6 -0.00025 -0.00047 0.00005
Rb1 -0.00053 0.00074 -0.00130
Rb2 -0.00039 0.00128 0.00174
Rb3 0.00559 -0.00538 0.00199
Rb4 0.00057 -0.00101 -0.00027
Rb5 -0.00002 0.00004 -0.00025
Rb6 -0.00681 -0.00557 -0.00462
Tl1 0.00016 0.00057 -0.00055
Tl2 -0.00019 0.00209 0.00006
Tl3 -0.01301 -0.02799 0.02445
Tl4 -0.00018 0.00007 -0.00067
Tl5 0.00016 0.00269 -0.00008
Tl6 -0.00054 0.00012 -0.00104
Hg1 -0.00050 -0.00105 -0.00006
Hg2 0.00390 -0.00049 0.00529
Hg3 -0.00024 -0.00051 -0.00061
Hg4 -0.00031 0.00021 0.00097
Hg5 0.00014 0.00159 -0.00191
Hg6 0.00046 0.00068 -0.00126
Hg7 0.00001 0.00006 -0.00009
Au1 -0.00023 -0.00011 0.00000
Au2 -0.00014 0.00040 0.00028
Au3 -0.00013 0.00018 0.00021
Au4 0.00043 -0.00011 -0.00014
Au5 0.00019 0.00015 0.00018
Au6 0.00015 0.00003 -0.00003
Au7 -0.00043 0.00017 -0.00021
F1 0.00017 0.00041 0.00050
F2 -0.00017 -0.00295 0.00219
F3 -0.00313 0.00713 -0.00211
F4 0.00647 -0.00396 0.00683
F5 0.00037 0.00017 -0.00204
F6 0.00005 -0.00219 0.00025
F7 0.00015 0.00042 0.00123
F8 0.00056 0.00077 0.00199
F9 -0.00004 -0.00015 0.00057
F10 -0.00025 -0.00178 0.00161
F11 -0.00007 -0.00027 -0.00029
F12 -0.00012 -0.00068 -0.00009
F13 0.00022 -0.00009 0.00045
F14 0.00033 -0.00029 0.00027
F15 -0.00028 0.00084 0.00127
F16 -0.01166 -0.01688 -0.00357
F17 -0.00023 -0.00044 0.00164
F18 0.00005 0.00006 0.00030
F19 -0.00003 0.00290 -0.00081
F20 -0.00048 -0.00191 -0.00076
F21 0.00033 -0.00011 -0.00074
F22 -0.00030 0.00040 -0.00044
F23 0.00061 -0.00145 -0.00105
F24 -0.00022 -0.00095 0.00053
F25 -0.00013 0.00047 0.00011
F26 0.02018 0.04978 -0.03185
F27 0.00014 -0.00026 0.00008
F28 -0.00061 -0.00167 -0.00109
F29 0.00047 -0.00161 0.00071
F30 -0.00012 -0.00016 0.00058
F31 0.00137 0.00413 0.00015
F32 0.00022 0.00016 0.00016

F26 moved by 0.00262 0.00472 0.01400; energy -312470.189954
K1 -0.00020 -0.00046 0.00153
K2 0.00159 -0.00238 0.00386
K3 0.00029 -0.00001 -0.00079
K4 0.00045 0.00072 0.00257
K5 0.00030 0.00043 0.00125
K6 -0.00050 -0.00031 -0.00246
Rb1 -0.00058 0.00099 -0.00155
Rb2 0.00084 -0.00280 -0.00021
Rb3 0.00160 -0.00082 0.00421
Rb4 0.00059 0.00033 -0.00245
Rb5 -0.00012 -0.00004 -0.00143
Rb6 0.01571 0.00734 0.01409
Tl1 0.00010 -0.00001 -0.00144
Tl2 -0.00056 -0.00176 -0.00246
Tl3 -0.01860 -0.01319 0.05093
Tl4 -0.00023 0.00056 -0.00200
Tl5 0.00018 -0.00035 0.00117
Tl6 -0.00064 0.00037 -0.00352
Hg1 -0.00139 -0.00095 -0.00252
Hg2 -0.00073 -0.00299 0.00073
Hg3 -0.00031 -0.00035 -0.00190
Hg4 0.00081 -0.00109 -0.00178
Hg5 0.00023 0.00032 0.00048
Hg6 0.00014 0.00178 -0.00117
Hg7 -0.00011 0.00012 -0.00122
Au1 0.00000 -0.00019 -0.00085
Au2 -0.00016 0.00044 0.00041
Au3 -0.00015 0.00006 0.00002
Au4 0.00042 -0.00019 -0.00001
Au5 0.00017 0.00023 0.00007
Au6 0.00011 0.00025 -0.00003
Au7 -0.00027 -0.00042 -0.00021
F1 0.00002 -0.00010 0.00191
F2 0.00021 -0.00048 -0.00192
F3 -0.00629 0.00472 0.00067
F4 0.00679 -0.00839 0.00201
F5 -0.00110 0.00290 0.00358
F6 0.00002 0.00022 -0.00218
F7 0.00034 -0.00063 0.00326
F8 0.00180 -0.00120 0.00409
F9 -0.00011 0.00007 0.00174
F10 -0.00042 -0.00078 0.00026
F11 -0.00013 -0.00012 0.00064
F12 0.00012 -0.00017 0.00075
F13 0.00022 -0.00054 0.00202
F14 0.00036 0.00005 0.00138
F15 0.00043 -0.00078 -0.00037
F16 0.00119 0.00129 -0.01136
F17 -0.00074 -0.00105 0.00087
F18 -0.00011 -0.00021 0.00177
F19 -0.00081 0.00053 -0.00209
F20 -0.00006 -0.00001 -0.00084
F21 0.00009 0.00064 0.00046
F22 -0.00032 0.00140 0.00120
F23 -0.00026 0.00081 -0.00109
F24 0.00014 0.00052 0.00014
F25 -0.00019 0.00006 0.00104
F26 -0.00195 0.01034 -0.07383
F27 0.00038 -0.00072 0.00075
F28 0.00024 0.00191 0.00068
F29 -0.00015 -0.00028 0.00045
F30 -0.00003 0.00049 0.00141
F31 0.00095 0.00400 0.00812
F32 0.00041 -0.00004 0.00116

F26 moved by -0.00262 -0.00472 -0.01400; energy -312470.189953
K1 0.00008 0.00049 -0.00120
K2 -0.00146 0.00222 -0.00372
K3 0.00008 0.00006 0.00115
K4 -0.00044 -0.00072 -0.00287
K5 -0.00004 -0.00027 -0.00084
K6 0.00022 -0.00008 0.00236
Rb1 -0.00012 -0.00069 0.00152
Rb2 -0.00027 0.00286 -0.00002
Rb3 -0.00130 0.00121 -0.00436
Rb4 -0.00014 -0.00087 0.00265
Rb5 0.00007 0.00009 0.00078
Rb6 -0.01634 -0.00763 -0.01457
Tl1 0.00017 0.00050 0.00108
Tl2 -0.00007 0.00208 0.00056
Tl3 0.01935 0.01506 -0.05274
Tl4 -0.00013 0.00005 0.00195
Tl5 0.00026 -0.00089 -0.00162
Tl6 -0.00044 0.00010 0.00336
Hg1 0.00102 0.00176 0.00188
Hg2 0.00135 0.00275 -0.00018
Hg3 -0.00001 -0.00047 0.00143
Hg4 -0.00067 0.00125 0.00186
Hg5 -0.00029 -0.00144 0.00039
Hg6 0.00017 -0.00149 0.00174
Hg7 -0.00001 0.00004 0.00100
Au1 -0.00035 0.00011 0.00076
Au2 0.00000 0.00043 0.00017
Au3 0.00013 0.00005 0.00050
Au4 0.00038 -0.00032 -0.00001
Au5 0.00013 -0.00002 0.00065
Au6 0.00011 -0.00012 -0.00012
Au7 -0.00040 0.00039 0.00024
F1 0.00022 0.00062 -0.00182
F2 -0.00047 0.00119 0.00171
F3 0.00633 -0.00478 -0.00032
F4 -0.00674 0.00859 -0.00220
F5 0.00081 -0.00276 -0.00311
F6 0.00007 -0.00015 0.00173
F7 0.00000 0.00118 -0.00328
F8 -0.00170 0.00111 -0.00379
F9 0.00021 -0.00034 -0.00146
F10 0.00002 0.00140 -0.00022
F11 -0.00008 -0.00053 -0.00096
F12 -0.00032 -0.00064 -0.00101
F13 0.00017 0.00020 -0.00136
F14 0.00028 -0.00080 -0.00151
F15 -0.00125 0.00037 0.00075
F16 -0.00177 -0.00160 0.00997
F17 0.00040 0.00124 -0.00138
F18 0.00011 0.00037 -0.00115
F19 0.00117 -0.00086 0.00175
F20 0.00016 -0.00023 0.00076
F21 0.00042 -0.00042 -0.00136
F22 -0.00008 -0.00053 -0.00099
F23 0.00015 -0.00041 0.00115
F24 -0.00013 -0.00050 0.00073
F25 0.00029 -0.00022 -0.00109
F26 0.00183 -0.01112 0.07506
F27 -0.00011 -0.00029 -0.00082
F28 -0.00042 -0.00197 0.00021
F29 0.00050 -0.00046 0.00014
F30 -0.00003 -0.00087 -0.00092
F31 -0.00110 -0.00361 -0.00809
F32 0.00002 0.00042 -0.00091

F27 moved by 0.01500 0.00001 0.00000; energy -312470.189907
K1 0.00006 0.00010 0.00029
K2 0.00006 -0.00004 0.00005
K3 0.00323 -0.00257 -0.00668
K4 -0.00090 0.00000 0.00026
K5 0.00009 0.00010 -0.00001
K6 -0.00010 0.00002 -0.00007
Rb1 -0.00039 0.00009 -0.00011
Rb2 0.00028 0.00000 -0.00019
Rb3 0.00061 -0.00011 -0.00038
Rb4 0.00021 -0.00018 -0.00007
Rb5 -0.00047 -0.00036 -0.00049
Rb6 0.00014 -0.00003 -0.00008
Tl1 0.00074 0.00044 -0.00109
Tl2 -0.00029 0.00010 -0.00038
Tl3 -0.00030 0.00023 -0.00051
Tl4 0.04671 -0.01598 0.00023
Tl5 -0.00046 -0.00070 -0.00019
Tl6 -0.00034 -0.00046 -0.00087
Hg1 -0.00038 0.00067 -0.00259
Hg2 0.00169 0.00025 -0.00167
Hg3 -0.00012 -0.00021 -0.00072
Hg4 -0.00190 -0.00144 0.00031
Hg5 -0.00081 -0.00143 0.00105
Hg6 0.00121 -0.00206 0.00071
Hg7 0.00000 0.00192 0.00024
Au1 -0.00011 -0.00011 -0.00024
Au2 -0.00182 0.00885 0.00228
Au3 0.00033 -0.00045 0.00131
Au4 -0.00016 -0.00001 -0.00041
Au5 0.00071 -0.00038 0.00109
Au6 0.00082 -0.00053 -0.00043
Au7 0.00061 0.00033 0.00073
F1 -0.00002 0.00024 0.00027
F2 -0.00017 0.00078 -0.00065
F3 -0.00002 -0.00002 0.00028
F4 0.00012 0.00002 0.00001
F5 0.00089 -0.00015 -0.00077
F6 0.00000 -0.00014 0.00020
F7 0.00012 0.00029 0.00010
F8 0.00481 0.00548 0.00988
F9 0.00356 -0.00027 0.00621
F10 0.00076 0.00041 -0.00019
F11 0.00594 -0.00652 -0.00110
F12 0.00062 -0.00025 -0.00078
F13 0.00024 -0.00046 0.00057
F14 0.00037 -0.00060 -0.00006
F15 -0.00044 -0.00029 0.00038
F16 -0.00017 -0.00011 -0.00026
F17 -0.00021 -0.00124 -0.00192
F18 0.00025 -0.00045 0.00029
F19 -0.00012 -0.00004 0.00003
F20 0.00036 -0.00024 -0.00016
F21 -0.00002 0.00008 -0.00075
F22 -0.00014 0.00033 0.00012
F23 -0.00024 0.00027 0.00031
F24 0.00007 0.00009 0.00047
F25 0.01070 0.00838 -0.00719
F26 0.00009 0.00006 -0.00014
F27 -0.07514 0.00833 0.00221
F28 -0.00008 0.00000 0.00044
F29 -0.00006 -0.00022 0.00040
F30 -0.00049 0.00065 -0.00010
F31 -0.00006 0.00022 0.00019
F32 -0.00048 -0.00058 0.00035

F27 moved by -0.01500 -0.00001 0.00000; energy -312470.189903
K1 -0.00018 -0.00007 0.00004
K2 0.00008 -0.00017 0.00005
K3 -0.00284 0.00265 0.00719
K4 0.00108 0.00005 -0.00080
K5 0.00017 0.00004 0.00042
K6 -0.00018 -0.00041 -0.00003
Rb1 -0.00031 0.00021 0.00008
Rb2 0.00030 0.00005 -0.00003
Rb3 -0.00032 0.00052 0.00024
Rb4 0.00023 -0.00036 0.00027
Rb5 0.00042 0.00041 -0.00016
Rb6 0.00013 0.00011 0.00001
Tl1 -0.00046 0.00005 0.00073
Tl2 -0.00034 0.00020 -0.00152
Tl3 -0.00032 0.00020 0.00052
Tl4 -0.04238 0.01516 0.00000
Tl5 0.00088 -0.00054 -0.00028
Tl6 -0.00074 0.00092 0.00071
Hg1 -0.00020 0.00027 0.00183
Hg2 -0.00102 -0.00047 0.00216
Hg3 -0.00020 -0.00061 0.00024
Hg4 0.00201 0.00157 -0.00020
Hg5 0.00073 0.00030 -0.00020
Hg6 -0.00090 0.00224 -0.00020
Hg7 -0.00014 -0.00176 -0.00046
Au1 -0.00023 0.00003 0.00015
Au2 0.00161 -0.00783 -0.00164
Au3 -0.00033 0.00053 -0.00076
Au4 0.00097 -0.00050 0.00039
Au5 -0.00039 0.00060 -0.00037
Au6 -0.00060 0.00064 0.00027
Au7 -0.00124 -0.00034 -0.00067
F1 0.00026 0.00028 -0.00017
F2 -0.00011 -0.00007 0.00044
F3 0.00000 0.00000 0.00004
F4 0.00002 0.00010 -0.00022
F5 -0.00112 0.00025 0.00118
F6 0.00010 0.00020 -0.00064
F7 0.00022 0.00026 -0.00013
F8 -0.00470 -0.00554 -0.00980
F9 -0.00344 0.00002 -0.00573
F10 -0.00113 0.00021 0.00026
F11 -0.00621 0.00600 0.00080
F12 -0.00081 -0.00056 0.00051
F13 0.00014 0.00012 0.00009
F14 0.00027 -0.00015 -0.00007
F15 -0.00031 -0.00007 -0.00004
F16 -0.00036 -0.00014 -0.00107
F17 -0.00014 0.00146 0.00139
F18 -0.00025 0.00061 0.00032
F19 0.00045 -0.00027 -0.00033
F20 -0.00025 0.00000 0.00008
F21 0.00053 0.00014 -0.00015
F22 -0.00027 0.00054 0.00009
F23 0.00012 0.00012 -0.00023
F24 -0.00006 -0.00006 0.00041
F25 -0.01034 -0.00819 0.00684
F26 -0.00007 0.00009 -0.00065
F27 0.07063 -0.00852 -0.00231
F28 -0.00010 -0.00007 0.00045
F29 0.00040 -0.00052 0.00019
F30 0.00042 -0.00103 0.00058
F31 -0.00008 0.00022 -0.00003
F32 0.00092 0.00093 -0.00010

F27 moved by 0.00119 0.01495 0.00000; energy -312470.190097
K1 -0.00019 -0.00013 0.00002
K2 0.00013 -0.00031 0.00028
K3 -0.00131 0.00219 0.00430
K4 0.00028 0.00097 -0.00033
K5 0.00015 -0.00007 0.00036
K6 -0.00010 -0.00056 -0.00002
Rb1 -0.00038 0.00027 0.00030
Rb2 0.00030 0.00002 -0.00009
Rb3 -0.00005 0.00078 -0.00045
Rb4 0.00021 -0.00043 0.00041
Rb5 -0.00020 -0.00028 -0.00071
Rb6 0.00012 0.00022 0.00003
Tl1 0.00024 0.00079 0.00011
Tl2 -0.00032 0.00016 -0.00124
Tl3 -0.00021 0.00063 0.00089
Tl4 -0.01093 0.01039 -0.00138
Tl5 0.00120 -0.00052 -0.00055
Tl6 -0.00007 -0.00008 0.00092
Hg1 0.00427 0.02018 -0.01025
Hg2 -0.00243 -0.00107 0.00351
Hg3 -0.00007 -0.00090 0.00070
Hg4 0.00051 -0.00336 -0.00013
Hg5 0.00021 -0.00071 -0.00024
Hg6 0.00277 0.01728 0.00374
Hg7 0.00012 -0.00283 -0.00012
Au1 -0.00043 -0.00010 0.00019
Au2 0.00114 0.00086 0.00026
Au3 0.00014 -0.00163 0.00135
Au4 -0.00012 -0.00098 -0.00002
Au5 -0.00042 0.00362 0.00029
Au6 0.00043 0.00003 -0.00048
Au7 -0.00172 0.00100 -0.00086
F1 -0.00004 0.00039 -0.00069
F2 -0.00009 0.00005 0.00054
F3 0.00002 -0.00013 0.00007
F4 -0.00004 0.00007 -0.00035
F5 -0.00121 0.00050 0.00062
F6 0.00009 0.00029 -0.00081
F7 0.00005 0.00035 -0.00065
F8 -0.00025 -0.00708 -0.00010
F9 0.00116 -0.00246 0.00068
F10 0.00033 0.00109 0.00206
F11 -0.00486 0.00338 0.00136
F12 -0.00046 -0.00055 0.00034
F13 0.00024 0.00025 0.00033
F14 0.00066 -0.00085 -0.00076
F15 -0.00025 -0.00015 -0.00016
F16 -0.00066 -0.00026 -0.00198
F17 -0.00265 0.00119 0.00219
F18 -0.00027 0.00117 0.00017
F19 0.00074 -0.00070 -0.00078
F20 0.00029 0.00018 0.00034
F21 0.00032 0.00010 -0.00027
F22 -0.00022 0.00057 0.00009
F23 0.00006 0.00084 -0.00004
F24 0.00001 -0.00001 0.00042
F25 0.01100 0.00339 -0.00478
F26 -0.00002 -0.00017 -0.00052
F27 0.00307 -0.04805 0.00127
F28 -0.00010 -0.00005 0.00049
F29 0.00019 -0.00044 0.00024
F30 -0.00010 -0.00083 -0.00024
F31 -0.00008 0.00021 -0.00010
F32 -0.00020 0.00237 0.00022

F27 moved by -0.00119 -0.01495 0.00000; energy -312470.190097
K1 0.00006 0.00015 0.00032
K2 0.00001 0.00010 -0.00018
K3 0.00168 -0.00220 -0.00396
K4 -0.00011 -0.00092 -0.00023
K5 0.00011 0.00021 0.00007
K6 -0.00018 0.00017 -0.00008
Rb1 -0.00032 0.00002 -0.00032
Rb2 0.00028 0.00004 -0.00012
Rb3 0.00033 -0.00037 0.00031
Rb4 0.00024 -0.00010 -0.00020
Rb5 0.00015 0.00035 0.00006
Rb6 0.00015 -0.00014 -0.00010
Tl1 0.00003 -0.00031 -0.00044
Tl2 -0.00030 0.00015 -0.00063
Tl3 -0.00041 -0.00018 -0.00085
Tl4 0.01076 -0.00963 0.00134
Tl5 -0.00077 -0.00072 0.00008
Tl6 -0.00101 0.00053 -0.00110
Hg1 -0.00507 -0.01826 0.00846
Hg2 0.00304 0.00087 -0.00299
Hg3 -0.00025 0.00009 -0.00118
Hg4 -0.00038 0.00354 0.00022
Hg5 -0.00027 -0.00039 0.00109
Hg6 -0.00286 -0.01823 -0.00387
Hg7 -0.00023 0.00298 -0.00011
Au1 0.00008 0.00003 -0.00028
Au2 -0.00132 -0.00011 0.00030
Au3 -0.00017 0.00172 -0.00084
Au4 0.00094 0.00047 0.00001
Au5 0.00075 -0.00352 0.00047
Au6 -0.00024 0.00012 0.00034
Au7 0.00105 -0.00095 0.00088
F1 0.00028 0.00013 0.00079
F2 -0.00018 0.00065 -0.00074
F3 -0.00004 0.00011 0.00024
F4 0.00018 0.00005 0.00013
F5 0.00095 -0.00040 -0.00017
F6 0.00001 -0.00022 0.00035
F7 0.00029 0.00020 0.00063
F8 0.00034 0.00702 0.00040
F9 -0.00115 0.00219 -0.00047
F10 -0.00074 -0.00046 -0.00201
F11 0.00456 -0.00402 -0.00162
F12 0.00026 -0.00026 -0.00062
F13 0.00015 -0.00058 0.00033
F14 -0.00002 0.00011 0.00064
F15 -0.00050 -0.00021 0.00048
F16 0.00012 0.00001 0.00061
F17 0.00239 -0.00097 -0.00274
F18 0.00027 -0.00101 0.00045
F19 -0.00039 0.00038 0.00046
F20 -0.00019 -0.00041 -0.00042
F21 0.00019 0.00011 -0.00065
F22 -0.00019 0.00030 0.00011
F23 -0.00017 -0.00043 0.00009
F24 0.00000 0.00004 0.00044
F25 -0.01076 -0.00357 0.00463
F26 0.00004 0.00031 -0.00027
F27 -0.00216 0.04718 0.00068
F28 -0.00009 -0.00002 0.00039
F29 0.00015 -0.00030 0.00034
F30 0.00004 0.00047 0.00072
F31 -0.00006 0.00022 0.00026
F32 0.00062 -0.00200 0.00006

F27 moved by 0.00262 0.00472 0.01400; energy -312470.189936
K1 0.00003 0.00005 -0.00043
K2 0.00010 -0.00001 -0.00034
K3 -0.00685 0.00577 0.02025
K4 -0.00038 0.00027 -0.00054
K5 0.00007 0.00025 -0.00062
K6 -0.00014 -0.00095 -0.00019
Rb1 -0.00033 0.00077 -0.00042
Rb2 0.00024 -0.00025 -0.00078
Rb3 0.00037 -0.00001 -0.00122
Rb4 0.00026 -0.00046 0.00005
Rb5 -0.00045 -0.00169 -0.00070
Rb6 0.00016 -0.00015 -0.00057
Tl1 0.00007 0.00175 -0.00217
Tl2 -0.00038 -0.00053 -0.00396
Tl3 -0.00025 0.00030 -0.00138
Tl4 -0.00410 0.00121 0.00916
Tl5 -0.00014 -0.00092 -0.00109
Tl6 -0.00049 0.00250 0.00100
Hg1 0.00122 -0.01089 0.01308
Hg2 0.00076 -0.00050 -0.00081
Hg3 -0.00016 -0.00033 0.00061
Hg4 -0.00009 -0.00024 0.00139
Hg5 -0.00027 -0.00195 0.00043
Hg6 0.00385 0.01059 0.00757
Hg7 0.00068 -0.00245 0.00194
Au1 -0.00053 -0.00028 0.00045
Au2 -0.00043 0.00409 0.00059
Au3 0.00018 -0.00092 0.00168
Au4 0.00028 -0.00056 -0.00017
Au5 0.00003 0.00103 0.00067
Au6 0.00072 -0.00049 -0.00032
Au7 0.00066 0.00152 0.00102
F1 0.00009 0.00029 -0.00065
F2 -0.00024 0.00088 0.00018
F3 -0.00002 0.00005 0.00062
F4 0.00022 -0.00011 0.00031
F5 0.00049 -0.00028 -0.00013
F6 -0.00002 -0.00009 0.00065
F7 0.00011 0.00000 -0.00046
F8 0.00860 0.00391 0.01164
F9 0.00981 -0.00185 0.00677
F10 0.00050 0.00069 0.00055
F11 -0.00059 0.00114 -0.00346
F12 -0.00098 -0.00042 0.00251
F13 0.00027 0.00040 -0.00018
F14 0.00043 -0.00159 -0.00111
F15 -0.00058 -0.00054 0.00065
F16 -0.00007 -0.00004 0.00017
F17 -0.00378 0.00419 0.00251
F18 0.00004 0.00110 -0.00041
F19 0.00022 -0.00035 0.00016
F20 0.00042 -0.00011 0.00032
F21 0.00045 0.00059 0.00068
F22 -0.00036 0.00110 0.00049
F23 -0.00044 -0.00001 0.00080
F24 -0.00023 -0.00008 0.00130
F25 -0.00197 -0.00190 -0.00247
F26 0.00002 -0.00011 0.00042
F27 -0.00716 -0.01405 -0.06875
F28 -0.00001 0.00027 0.00122
F29 0.00014 -0.00057 0.00106
F30 0.00029 -0.00349 0.00073
F31 -0.00001 0.00051 0.00049
F32 -0.00036 0.00410 -0.00081

F27 moved by -0.00262 -0.00472 -0.01400; energy -312470.189924
K1 -0.00016 -0.00002 0.00075
K2 0.00005 -0.00020 0.00043
K3 0.00661 -0.00538 -0.01857
K4 0.00057 -0.00023 -0.00002
K5 0.00019 -0.00010 0.00103
K6 -0.00014 0.00055 0.00009
Rb1 -0.00037 -0.00046 0.00040
Rb2 0.00034 0.00030 0.00056
Rb3 -0.00009 0.00042 0.00109
Rb4 0.00018 -0.00008 0.00016
Rb5 0.00039 0.00173 0.00005
Rb6 0.00010 0.00023 0.00050
Tl1 0.00020 -0.00124 0.00179
Tl2 -0.00025 0.00082 0.00202
Tl3 -0.00037 0.00014 0.00140
Tl4 0.00354 -0.00053 -0.00911
Tl5 0.00057 -0.00031 0.00061
Tl6 -0.00059 -0.00201 -0.00114
Hg1 -0.00177 0.01220 -0.01390
Hg2 -0.00010 0.00030 0.00128
Hg3 -0.00016 -0.00049 -0.00106
Hg4 0.00023 0.00043 -0.00130
Hg5 0.00020 0.00085 0.00042
Hg6 -0.00381 -0.01121 -0.00735
Hg7 -0.00077 0.00259 -0.00213
Au1 0.00018 0.00021 -0.00052
Au2 0.00026 -0.00328 -0.00002
Au3 -0.00020 0.00103 -0.00117
Au4 0.00053 0.00005 0.00015
Au5 0.00027 -0.00081 0.00006
Au6 -0.00052 0.00063 0.00017
Au7 -0.00134 -0.00157 -0.00099
F1 0.00015 0.00023 0.00074
F2 -0.00003 -0.00019 -0.00037
F3 0.00000 -0.00006 -0.00030
F4 -0.00008 0.00023 -0.00053
F5 -0.00076 0.00039 0.00057
F6 0.00012 0.00014 -0.00109
F7 0.00023 0.00054 0.00043
F8 -0.00890 -0.00397 -0.01188
F9 -0.00946 0.00155 -0.00623
F10 -0.00089 -0.00008 -0.00048
F11 0.00038 -0.00183 0.00311
F12 0.00075 -0.00039 -0.00273
F13 0.00012 -0.00073 0.00083
F14 0.00022 0.00083 0.00096
F15 -0.00017 0.00018 -0.00031
F16 -0.00047 -0.00021 -0.00150
F17 0.00359 -0.00409 -0.00315
F18 -0.00004 -0.00093 0.00101
F19 0.00011 0.00005 -0.00045
F20 -0.00031 -0.00012 -0.00039
F21 0.00007 -0.00036 -0.00157
F22 -0.00005 -0.00022 -0.00027
F23 0.00032 0.00042 -0.00073
F24 0.00024 0.00010 -0.00042
F25 0.00199 0.00169 0.00248
F26 0.00000 0.00026 -0.00121
F27 0.00876 0.01328 0.06814
F28 -0.00018 -0.00033 -0.00032
F29 0.00021 -0.00018 -0.00046
F30 -0.00036 0.00307 -0.00025
F31 -0.00013 -0.00007 -0.00032
F32 0.00079 -0.00368 0.00105

F28 moved by 0.01500 0.00001 0.00000; energy -312470.190095
K1 0.00614 0.00675 -0.00605
K2 0.00027 -0.00041 0.00010
K3 0.00035 0.00004 -0.00006
K4 0.00020 -0.00004 -0.00043
K5 -0.00122 0.00136 0.00038
K6 0.00080 -0.00027 0.00064
Rb1 -0.00018 -0.00056 -0.00015
Rb2 0.01100 0.00188 -0.00232
Rb3 -0.00065 0.00009 -0.00057
Rb4 -0.00041 0.00004 0.00040
Rb5 -0.00065 0.00000 -0.00049
Rb6 0.00266 -0.00537 -0.00166
Tl1 -0.00022 0.00035 -0.00020
Tl2 0.02396 0.01858 0.03463
Tl3 -0.00072 -0.00208 -0.00060
Tl4 -0.00018 0.00027 -0.00023
Tl5 -0.00028 0.00022 -0.00117
Tl6 -0.00050 0.00001 -0.00010
Hg1 -0.00019 0.00039 -0.00038
Hg2 0.00018 -0.00031 0.00018
Hg3 -0.00016 -0.00033 -0.00034
Hg4 0.00007 0.00007 0.00000
Hg5 0.00027 -0.00047 0.00038
Hg6 0.00014 0.00015 0.00010
Hg7 0.00003 0.00010 -0.00028
Au1 -0.00016 -0.00004 -0.00007
Au2 -0.00007 0.00042 0.00029
Au3 -0.00002 0.00006 0.00026
Au4 0.00040 -0.00026 0.00001
Au5 0.00014 0.00011 0.00036
Au6 0.00008 0.00006 -0.00011
Au7 -0.00030 0.00002 -0.00007
F1 0.00004 0.00029 0.00011
F2 -0.00096 0.00000 -0.00059
F3 0.00104 0.00083 0.00034
F4 -0.00051 0.00048 -0.00007
F5 -0.00016 0.00011 0.00027
F6 0.00204 -0.00103 0.00123
F7 0.00017 0.00050 -0.00029
F8 0.00006 0.00000 0.00028
F9 0.00006 -0.00009 0.00037
F10 -0.00029 0.00015 0.00049
F11 -0.00013 -0.00035 -0.00004
F12 -0.00117 -0.00047 -0.00061
F13 0.00026 -0.00022 0.00035
F14 0.00037 -0.00031 0.00001
F15 0.00001 0.00023 -0.00012
F16 -0.00018 0.00006 -0.00051
F17 -0.00013 0.00005 -0.00013
F18 -0.00010 -0.00014 0.00068
F19 0.00024 -0.00002 -0.00012
F20 -0.00051 -0.00049 0.00037
F21 -0.00319 -0.00164 -0.00284
F22 0.00587 -0.00542 0.00614
F23 0.00058 0.00057 -0.00037
F24 0.00780 0.00505 -0.00012
F25 0.00006 -0.00008 0.00002
F26 -0.00036 0.00062 -0.00015
F27 0.00015 -0.00051 0.00006
F28 -0.04775 -0.02164 -0.02490
F29 -0.00473 -0.00096 -0.00276
F30 -0.00003 0.00012 0.00044
F31 0.00044 0.00345 -0.00011
F32 0.00023 0.00013 0.00014

F28 moved by -0.01500 -0.00001 0.00000; energy -312470.190105
K1 -0.00630 -0.00690 0.00658
K2 -0.00012 0.00020 0.00000
K3 0.00001 0.00000 0.00041
K4 -0.00002 0.00010 -0.00012
K5 0.00149 -0.00118 0.00004
K6 -0.00107 -0.00011 -0.00075
Rb1 -0.00053 0.00085 0.00012
Rb2 -0.00921 -0.00170 0.00189
Rb3 0.00093 0.00032 0.00042
Rb4 0.00085 -0.00059 -0.00018
Rb5 0.00060 0.00005 -0.00016
Rb6 -0.00234 0.00541 0.00159
Tl1 0.00050 0.00013 -0.00017
Tl2 -0.02433 -0.01862 -0.03719
Tl3 0.00012 0.00248 0.00062
Tl4 -0.00018 0.00034 0.00018
Tl5 0.00071 -0.00143 0.00067
Tl6 -0.00058 0.00046 -0.00006
Hg1 -0.00016 0.00044 -0.00023
Hg2 0.00045 0.00010 0.00032
Hg3 -0.00016 -0.00048 -0.00013
Hg4 0.00006 0.00010 0.00009
Hg5 -0.00033 -0.00064 0.00047
Hg6 0.00018 0.00012 0.00047
Hg7 -0.00014 0.00007 0.00006
Au1 -0.00018 -0.00003 -0.00001
Au2 -0.00009 0.00044 0.00029
Au3 0.00000 0.00005 0.00027
Au4 0.00040 -0.00025 -0.00003
Au5 0.00016 0.00010 0.00037
Au6 0.00013 0.00007 -0.00004
Au7 -0.00036 -0.00004 0.00010
F1 0.00019 0.00023 -0.00002
F2 0.00070 0.00070 0.00038
F3 -0.00105 -0.00080 -0.00001
F4 0.00065 -0.00036 -0.00015
F5 -0.00011 -0.00001 0.00017
F6 -0.00194 0.00106 -0.00163
F7 0.00016 0.00005 0.00026
F8 0.00001 -0.00006 -0.00003
F9 0.00004 -0.00018 -0.00009
F10 -0.00012 0.00047 -0.00044
F11 -0.00008 -0.00031 -0.00028
F12 0.00098 -0.00035 0.00033
F13 0.00013 -0.00012 0.00031
F14 0.00028 -0.00043 -0.00014
F15 -0.00076 -0.00058 0.00045
F16 -0.00036 -0.00031 -0.00083
F17 -0.00020 0.00014 -0.00038
F18 0.00010 0.00030 -0.00007
F19 0.00011 -0.00029 -0.00020
F20 0.00061 0.00026 -0.00045
F21 0.00359 0.00182 0.00196
F22 -0.00621 0.00629 -0.00605
F23 -0.00069 -0.00017 0.00044
F24 -0.00778 -0.00513 0.00093
F25 0.00005 -0.00008 -0.00007
F26 0.00036 -0.00047 -0.00063
F27 0.00012 -0.00049 -0.00013
F28 0.04615 0.02200 0.02664
F29 0.00500 0.00033 0.00336
F30 -0.00004 -0.00050 0.00005
F31 -0.00060 -0.00299 0.00026
F32 0.00021 0.00024 0.00011

F28 moved by 0.00119 0.01495 0.00000; energy -312470.189859
K1 0.00660 0.01195 -0.00882
K2 0.00007 -0.00183 0.00001
K3 0.00016 0.00012 -0.00063
K4 0.00004 -0.00017 -0.00172
K5 0.00108 -0.00183 0.00170
K6 -0.00011 0.00000 0.00241
Rb1 -0.00083 -0.00234 -0.00036
Rb2 0.00060 0.00418 0.00040
Rb3 0.00023 0.00079 -0.00163
Rb4 0.00023 -0.00089 0.00144
Rb5 0.00007 0.00071 -0.00054
Rb6 -0.00338 0.01768 0.00480
Tl1 0.00083 -0.00090 -0.00263
Tl2 0.02034 0.03842 0.04638
Tl3 -0.00200 -0.00640 -0.00002
Tl4 -0.00011 0.00022 -0.00103
Tl5 0.00040 0.00025 0.00097
Tl6 -0.00058 -0.00110 -0.00022
Hg1 -0.00027 0.00032 -0.00066
Hg2 0.00072 -0.00178 -0.00037
Hg3 -0.00002 -0.00071 -0.00031
Hg4 0.00012 -0.00010 -0.00021
Hg5 -0.00019 0.00060 -0.00051
Hg6 0.00025 0.00036 -0.00023
Hg7 -0.00015 0.00026 -0.00016
Au1 -0.00014 -0.00003 0.00004
Au2 -0.00005 0.00037 0.00031
Au3 -0.00005 0.00006 0.00019
Au4 0.00042 -0.00017 -0.00006
Au5 0.00014 0.00011 0.00035
Au6 0.00014 0.00007 0.00003
Au7 -0.00036 -0.00017 -0.00005
F1 0.00006 0.00073 -0.00009
F2 -0.00052 -0.00225 0.00273
F3 -0.00187 0.00094 -0.00009
F4 0.00018 0.00301 -0.00071
F5 -0.00014 0.00040 0.00057
F6 0.00080 -0.00149 -0.00061
F7 0.00000 0.00132 -0.00070
F8 0.00021 -0.00001 0.00075
F9 -0.00013 -0.00029 0.00161
F10 -0.00011 -0.00031 0.00042
F11 -0.00015 -0.00037 0.00012
F12 -0.00134 -0.00204 -0.00127
F13 0.00025 -0.00019 -0.00003
F14 0.00034 0.00095 0.00056
F15 0.00029 0.00207 -0.00065
F16 -0.00001 0.00155 -0.00028
F17 -0.00026 -0.00011 0.00041
F18 -0.00010 -0.00007 0.00014
F19 -0.00110 0.00198 0.00191
F20 -0.00112 0.00001 -0.00160
F21 -0.00433 -0.00400 0.00223
F22 0.00010 -0.00698 -0.00275
F23 0.00070 0.00145 -0.00115
F24 0.00876 0.00305 -0.00078
F25 0.00004 -0.00004 0.00023
F26 0.00163 0.00163 0.00089
F27 0.00017 -0.00052 0.00029
F28 -0.02483 -0.07746 -0.04656
F29 -0.00538 0.01423 0.00517
F30 0.00025 0.00105 0.00126
F31 0.00306 0.00406 -0.00129
F32 0.00034 -0.00024 0.00037

F28 moved by -0.00119 -0.01495 0.00000; energy -312470.189859
K1 -0.00709 -0.01227 0.00974
K2 0.00007 0.00161 0.00007
K3 0.00021 -0.00008 0.00097
K4 0.00013 0.00023 0.00116
K5 -0.00083 0.00196 -0.00129
K6 -0.00017 -0.00037 -0.00250
Rb1 0.00014 0.00262 0.00035
Rb2 -0.00008 -0.00412 -0.00060
Rb3 0.00006 -0.00036 0.00148
Rb4 0.00021 0.00036 -0.00122
Rb5 -0.00013 -0.00066 -0.00013
Rb6 0.00332 -0.01637 -0.00442
Tl1 -0.00057 0.00137 0.00228
Tl2 -0.02172 -0.03840 -0.05022
Tl3 0.00134 0.00680 0.00005
Tl4 -0.00025 0.00039 0.00097
Tl5 0.00003 -0.00149 -0.00142
Tl6 -0.00050 0.00157 0.00006
Hg1 -0.00009 0.00051 0.00004
Hg2 -0.00007 0.00155 0.00086
Hg3 -0.00029 -0.00011 -0.00016
Hg4 0.00002 0.00027 0.00030
Hg5 0.00013 -0.00171 0.00136
Hg6 0.00006 -0.00009 0.00080
Hg7 0.00003 -0.00009 -0.00007
Au1 -0.00020 -0.00004 -0.00013
Au2 -0.00011 0.00050 0.00027
Au3 0.00003 0.00005 0.00034
Au4 0.00039 -0.00035 0.00004
Au5 0.00016 0.00011 0.00037
Au6 0.00007 0.00006 -0.00018
Au7 -0.00031 0.00015 0.00009
F1 0.00018 -0.00022 0.00018
F2 0.00025 0.00293 -0.00294
F3 0.00182 -0.00098 0.00039
F4 -0.00002 -0.00287 0.00049
F5 -0.00013 -0.00030 -0.00013
F6 -0.00071 0.00156 0.00013
F7 0.00034 -0.00077 0.00066
F8 -0.00013 -0.00006 -0.00050
F9 0.00023 0.00003 -0.00133
F10 -0.00029 0.00092 -0.00038
F11 -0.00006 -0.00028 -0.00044
F12 0.00118 0.00127 0.00107
F13 0.00014 -0.00015 0.00069
F14 0.00031 -0.00169 -0.00069
F15 -0.00104 -0.00241 0.00097
F16 -0.00053 -0.00179 -0.00105
F17 -0.00007 0.00031 -0.00091
F18 0.00010 0.00022 0.00048
F19 0.00141 -0.00226 -0.00218
F20 0.00122 -0.00023 0.00152
F21 0.00482 0.00424 -0.00308
F22 -0.00048 0.00776 0.00299
F23 -0.00082 -0.00104 0.00122
F24 -0.00882 -0.00302 0.00165
F25 0.00007 -0.00012 -0.00027
F26 -0.00158 -0.00147 -0.00166
F27 0.00010 -0.00048 -0.00036
F28 0.02606 0.07707 0.04844
F29 0.00582 -0.01528 -0.00477
F30 -0.00031 -0.00142 -0.00077
F31 -0.00314 -0.00358 0.00142
F32 0.00010 0.00061 -0.00011

F28 moved by 0.00262 0.00472 0.01400; energy -312470.189386
K1 -0.00033 -0.00036 0.00588
K2 -0.00004 -0.00040 0.00016
K3 0.00017 -0.00041 -0.00207
K4 -0.00001 -0.00071 -0.00178
K5 0.00001 0.00023 0.00315
K6 0.00061 0.00257 -0.00052
Rb1 -0.00076 -0.00243 -0.00003
Rb2 -0.00327 0.00185 0.00492
Rb3 0.00026 -0.00045 -0.00158
Rb4 -0.00039 0.00088 0.00086
Rb5 -0.00016 0.00072 -0.00239
Rb6 -0.00100 0.00733 0.00397
Tl1 0.00084 -0.00241 -0.00305
Tl2 0.04241 0.05341 0.10403
Tl3 -0.00160 -0.00403 0.00298
Tl4 0.00005 -0.00009 -0.00225
Tl5 -0.00059 0.00097 -0.00293
Tl6 -0.00058 -0.00108 -0.00215
Hg1 -0.00020 0.00041 -0.00112
Hg2 0.00096 -0.00082 -0.00059
Hg3 -0.00012 -0.00031 -0.00158
Hg4 0.00017 -0.00004 -0.00050
Hg5 -0.00011 0.00176 -0.00379
Hg6 0.00025 0.00023 -0.00082
Hg7 -0.00021 0.00072 -0.00172
Au1 0.00010 -0.00014 -0.00066
Au2 -0.00007 0.00020 0.00015
Au3 -0.00024 0.00003 0.00015
Au4 0.00035 0.00008 -0.00014
Au5 0.00024 0.00007 0.00021
Au6 -0.00030 0.00006 -0.00012
Au7 -0.00021 0.00005 -0.00024
F1 -0.00007 0.00008 0.00104
F2 -0.00121 -0.00096 0.00810
F3 -0.00158 0.00093 -0.00131
F4 0.00036 0.00218 -0.00134
F5 -0.00023 0.00044 0.00085
F6 0.00022 -0.00174 0.00090
F7 0.00022 0.00077 0.00032
F8 0.00024 -0.00002 0.00101
F9 -0.00039 0.00042 0.00302
F10 0.00018 -0.00041 0.00155
F11 -0.00018 -0.00052 0.00085
F12 -0.00217 -0.00112 -0.00275
F13 0.00022 -0.00093 0.00149
F14 0.00041 0.00156 0.00173
F15 0.00027 0.00135 -0.00120
F16 -0.00009 0.00068 -0.00098
F17 -0.00057 0.00001 0.00106
F18 -0.00025 -0.00099 0.00201
F19 -0.00082 0.00153 0.00123
F20 0.00147 -0.00129 0.00124
F21 -0.01108 -0.00204 0.00943
F22 0.01094 -0.01327 0.00524
F23 -0.00103 -0.00057 0.00024
F24 0.01059 0.00583 -0.00694
F25 0.00006 -0.00004 0.00038
F26 0.00139 0.00201 -0.00036
F27 0.00014 -0.00046 0.00083
F28 -0.03717 -0.06796 -0.12177
F29 -0.00811 0.01496 -0.00360
F30 0.00031 0.00206 0.00194
F31 0.00093 0.00075 -0.00282
F32 0.00077 -0.00101 0.00218

F28 moved by -0.00262 -0.00472 -0.01400; energy -312470.189317
K1 0.00013 0.00027 -0.00548
K2 0.00018 0.00019 -0.00006
K3 0.00021 0.00046 0.00243
K4 0.00019 0.00075 0.00123
K5 0.00025 -0.00010 -0.00273
K6 -0.00090 -0.00296 0.00039
Rb1 0.00006 0.00273 0.00001
Rb2 0.00379 -0.00180 -0.00512
Rb3 0.00001 0.00086 0.00145
Rb4 0.00084 -0.00142 -0.00066
Rb5 0.00010 -0.00066 0.00175
Rb6 0.00116 -0.00686 -0.00399
Tl1 -0.00058 0.00290 0.00270
Tl2 -0.04717 -0.05811 -0.11462
Tl3 0.00098 0.00450 -0.00294
Tl4 -0.00040 0.00071 0.00221
Tl5 0.00101 -0.00219 0.00248
Tl6 -0.00050 0.00155 0.00199
Hg1 -0.00016 0.00042 0.00051
Hg2 -0.00032 0.00060 0.00111
Hg3 -0.00020 -0.00051 0.00111
Hg4 -0.00003 0.00021 0.00059
Hg5 0.00005 -0.00286 0.00462
Hg6 0.00007 0.00004 0.00139
Hg7 0.00009 -0.00056 0.00151
Au1 -0.00044 0.00006 0.00058
Au2 -0.00009 0.00066 0.00043
Au3 0.00022 0.00008 0.00038
Au4 0.00045 -0.00059 0.00012
Au5 0.00006 0.00015 0.00051
Au6 0.00051 0.00007 -0.00003
Au7 -0.00046 -0.00007 0.00028
F1 0.00031 0.00044 -0.00095
F2 0.00090 0.00166 -0.00821
F3 0.00156 -0.00097 0.00161
F4 -0.00021 -0.00207 0.00112
F5 -0.00004 -0.00034 -0.00041
F6 -0.00011 0.00180 -0.00137
F7 0.00012 -0.00023 -0.00034
F8 -0.00016 -0.00004 -0.00076
F9 0.00049 -0.00069 -0.00275
F10 -0.00058 0.00103 -0.00150
F11 -0.00003 -0.00013 -0.00118
F12 0.00216 0.00040 0.00278
F13 0.00016 0.00059 -0.00083
F14 0.00024 -0.00230 -0.00186
F15 -0.00103 -0.00172 0.00154
F16 -0.00045 -0.00093 -0.00036
F17 0.00024 0.00018 -0.00157
F18 0.00025 0.00116 -0.00140
F19 0.00116 -0.00184 -0.00154
F20 -0.00137 0.00105 -0.00133
F21 0.01193 0.00235 -0.01056
F22 -0.01159 0.01451 -0.00507
F23 0.00093 0.00098 -0.00017
F24 -0.01078 -0.00589 0.00799
F25 0.00005 -0.00012 -0.00043
F26 -0.00137 -0.00185 -0.00044
F27 0.00013 -0.00054 -0.00091
F28 0.04112 0.07252 0.13081
F29 0.00867 -0.01598 0.00437
F30 -0.00037 -0.00244 -0.00146
F31 -0.00109 -0.00037 0.00297
F32 -0.00034 0.00139 -0.00194

F29 moved by 0.01500 0.00001 0.00000; energy -312470.190018
K1 0.00041 0.00009 0.00327
K2 0.00040 -0.00018 0.00037
K3 0.00111 -0.00026 -0.00086
K4 0.00009 0.00011 -0.00007
K5 0.00481 -0.00185 0.00396
K6 0.00004 0.00055 -0.00057
Rb1 0.00550 0.00348 0.00161
Rb2 -0.00107 -0.00176 -0.00015
Rb3 0.00008 0.00029 0.00021
Rb4 -0.00016 0.00024 -0.00009
Rb5 -0.00067 0.00004 -0.00103
Rb6 -0.00002 0.00103 0.00048
Tl1 0.00207 0.00038 0.00302
Tl2 0.03496 -0.03544 0.01487
Tl3 0.00084 0.00258 0.00017
Tl4 -0.00032 0.00045 0.00111
Tl5 -0.00009 -0.00121 -0.00055
Tl6 0.00059 0.00069 -0.00027
Hg1 -0.00010 0.00044 -0.00034
Hg2 0.00006 0.00018 -0.00008
Hg3 -0.00079 0.00021 -0.00020
Hg4 0.00001 0.00010 0.00005
Hg5 0.00004 -0.00097 0.00097
Hg6 0.00015 0.00009 0.00043
Hg7 -0.00011 0.00029 -0.00057
Au1 -0.00016 0.00005 -0.00027
Au2 -0.00014 0.00057 0.00027
Au3 -0.00001 0.00006 0.00036
Au4 0.00038 -0.00027 -0.00001
Au5 0.00013 0.00020 0.00029
Au6 0.00016 0.00007 -0.00017
Au7 -0.00031 -0.00002 0.00004
F1 0.00018 0.00053 0.00125
F2 -0.00019 0.00037 -0.00111
F3 0.00035 -0.00046 0.00009
F4 -0.00106 0.00021 -0.00054
F5 -0.00016 0.00001 0.00015
F6 0.00090 0.00067 -0.00054
F7 -0.00046 -0.00001 0.00019
F8 0.00002 -0.00003 0.00001
F9 0.00009 0.00164 -0.00397
F10 -0.00021 0.00044 -0.00011
F11 -0.00009 -0.00040 0.00010
F12 0.00642 0.00070 0.00820
F13 0.00013 -0.00049 0.00066
F14 0.00047 -0.00405 -0.00161
F15 0.00036 -0.00170 -0.00003
F16 -0.00050 -0.00128 -0.00014
F17 -0.00015 0.00013 -0.00045
F18 0.00001 -0.00027 0.00078
F19 0.00037 -0.00045 -0.00034
F20 -0.00051 0.00027 0.00060
F21 -0.00641 0.00038 0.00116
F22 -0.00023 0.00032 0.00043
F23 0.00099 0.00035 0.00071
F24 0.01682 -0.00061 -0.00446
F25 0.00007 -0.00009 -0.00010
F26 -0.00023 -0.00021 -0.00061
F27 -0.00010 -0.00046 -0.00004
F28 -0.00492 -0.00530 -0.00587
F29 -0.05783 0.04009 -0.02211
F30 -0.00183 -0.00005 0.00078
F31 -0.00048 -0.00035 -0.00003
F32 0.00027 -0.00004 0.00067

F29 moved by -0.01500 -0.00001 0.00000; energy -312470.190010
K1 -0.00059 -0.00006 -0.00290
K2 -0.00026 -0.00003 -0.00026
K3 -0.00074 0.00030 0.00120
K4 0.00008 -0.00005 -0.00048
K5 -0.00406 0.00184 -0.00314
K6 -0.00032 -0.00092 0.00046
Rb1 -0.00645 -0.00350 -0.00179
Rb2 0.00167 0.00179 -0.00007
Rb3 0.00021 0.00012 -0.00034
Rb4 0.00060 -0.00077 0.00030
Rb5 0.00062 0.00001 0.00037
Rb6 0.00028 -0.00095 -0.00054
Tl1 -0.00162 0.00009 -0.00347
Tl2 -0.03652 0.03798 -0.01776
Tl3 -0.00143 -0.00213 -0.00014
Tl4 -0.00004 0.00016 -0.00114
Tl5 0.00052 -0.00003 0.00007
Tl6 -0.00166 -0.00022 0.00010
Hg1 -0.00025 0.00039 -0.00027
Hg2 0.00058 -0.00039 0.00059
Hg3 0.00046 -0.00102 -0.00027
Hg4 0.00013 0.00007 0.00005
Hg5 -0.00010 -0.00015 -0.00011
Hg6 0.00017 0.00018 0.00015
Hg7 -0.00001 -0.00012 0.00034
Au1 -0.00018 -0.00013 0.00018
Au2 -0.00002 0.00029 0.00031
Au3 -0.00001 0.00005 0.00016
Au4 0.00043 -0.00025 -0.00001
Au5 0.00017 0.00002 0.00043
Au6 0.00005 0.00006 0.00002
Au7 -0.00036 0.00000 0.00000
F1 0.00006 -0.00001 -0.00115
F2 -0.00008 0.00033 0.00090
F3 -0.00036 0.00044 0.00022
F4 0.00120 -0.00007 0.00032
F5 -0.00012 0.00008 0.00028
F6 -0.00080 -0.00060 0.00009
F7 0.00079 0.00056 -0.00021
F8 0.00005 -0.00003 0.00024
F9 0.00001 -0.00189 0.00419
F10 -0.00019 0.00019 0.00016
F11 -0.00012 -0.00025 -0.00042
F12 -0.00663 -0.00152 -0.00853
F13 0.00025 0.00015 0.00001
F14 0.00018 0.00327 0.00147
F15 -0.00112 0.00132 0.00036
F16 -0.00005 0.00101 -0.00120
F17 -0.00018 0.00006 -0.00006
F18 -0.00001 0.00043 -0.00017
F19 -0.00003 0.00013 0.00003
F20 0.00060 -0.00050 -0.00069
F21 0.00687 -0.00019 -0.00203
F22 -0.00013 0.00049 -0.00021
F23 -0.00108 0.00005 -0.00062
F24 -0.01711 0.00075 0.00539
F25 0.00003 -0.00007 0.00005
F26 0.00025 0.00035 -0.00019
F27 0.00037 -0.00054 -0.00003
F28 0.00480 0.00515 0.00676
F29 0.05898 -0.04249 0.02346
F30 0.00174 -0.00032 -0.00027
F31 0.00034 0.00078 0.00019
F32 0.00016 0.00041 -0.00041

F29 moved by 0.00119 0.01495 0.00000; energy -312470.189837
K1 0.00054 0.00310 -0.00168
K2 -0.00029 -0.00056 0.00187
K3 -0.00020 0.00100 0.00150
K4 0.00004 -0.00027 -0.00038
K5 0.00122 0.00329 0.00062
K6 -0.00007 -0.00274 0.00071
Rb1 0.00256 0.00460 0.00018
Rb2 -0.00204 -0.00207 -0.00114
Rb3 0.00022 -0.00026 -0.00054
Rb4 0.00027 -0.00224 -0.00008
Rb5 -0.00009 -0.00042 0.00103
Rb6 0.00036 -0.00288 -0.00080
Tl1 0.00282 0.00428 -0.00337
Tl2 -0.03675 0.06330 -0.02562
Tl3 0.00135 -0.00686 0.00144
Tl4 -0.00019 0.00041 -0.00003
Tl5 0.00045 0.00059 -0.00073
Tl6 -0.00010 -0.00097 -0.00255
Hg1 -0.00026 0.00027 -0.00003
Hg2 0.00066 -0.00033 0.00125
Hg3 -0.00035 -0.00107 -0.00088
Hg4 0.00008 0.00009 0.00029
Hg5 -0.00010 -0.00009 -0.00035
Hg6 0.00021 0.00020 0.00013
Hg7 0.00020 -0.00045 0.00074
Au1 -0.00022 -0.00025 0.00032
Au2 -0.00011 0.00038 0.00032
Au3 -0.00014 0.00007 0.00016
Au4 0.00042 -0.00025 -0.00003
Au5 0.00021 0.00015 0.00025
Au6 0.00004 0.00004 0.00002
Au7 -0.00030 0.00009 -0.00007
F1 0.00010 0.00152 0.00156
F2 -0.00020 0.00019 0.00134
F3 -0.00061 0.00200 0.00032
F4 -0.00063 0.00444 -0.00173
F5 -0.00012 0.00009 -0.00021
F6 -0.00011 -0.00101 0.00130
F7 -0.00043 0.00184 0.00206
F8 0.00003 0.00000 0.00021
F9 0.00004 -0.00132 0.00152
F10 -0.00017 0.00016 0.00036
F11 -0.00008 -0.00019 -0.00065
F12 -0.00564 -0.00297 -0.00608
F13 0.00023 0.00058 0.00003
F14 0.00078 -0.00047 0.00026
F15 -0.00020 0.00193 -0.00037
F16 -0.00097 0.00033 -0.00225
F17 -0.00022 0.00010 -0.00006
F18 0.00004 0.00094 -0.00030
F19 0.00014 0.00041 -0.00025
F20 -0.00003 -0.00113 -0.00051
F21 0.00821 0.00600 -0.01004
F22 -0.00051 0.00065 -0.00076
F23 -0.00009 -0.00037 -0.00079
F24 -0.00734 -0.00710 0.00474
F25 0.00004 -0.00002 -0.00007
F26 0.00030 0.00126 -0.00077
F27 0.00027 -0.00057 -0.00025
F28 -0.00115 0.01453 0.01174
F29 0.03840 -0.08577 0.02509
F30 -0.00090 -0.00018 0.00246
F31 0.00053 0.00316 0.00083
F32 -0.00012 0.00092 -0.00128

F29 moved by -0.00119 -0.01495 0.00000; energy -312470.189856
K1 -0.00068 -0.00304 0.00205
K2 0.00044 0.00033 -0.00179
K3 0.00057 -0.00095 -0.00115
K4 0.00014 0.00033 -0.00018
K5 -0.00098 -0.00317 -0.00021
K6 -0.00020 0.00235 -0.00081
Rb1 -0.00358 -0.00462 -0.00037
Rb2 0.00260 0.00215 0.00092
Rb3 0.00007 0.00068 0.00040
Rb4 0.00017 0.00171 0.00030
Rb5 0.00004 0.00048 -0.00168
Rb6 -0.00008 0.00295 0.00072
Tl1 -0.00259 -0.00384 0.00301
Tl2 0.03316 -0.05993 0.02186
Tl3 -0.00200 0.00734 -0.00145
Tl4 -0.00017 0.00020 -0.00003
Tl5 -0.00002 -0.00182 0.00028
Tl6 -0.00099 0.00142 0.00242
Hg1 -0.00010 0.00056 -0.00058
Hg2 -0.00002 0.00011 -0.00075
Hg3 0.00004 0.00024 0.00041
Hg4 0.00006 0.00008 -0.00020
Hg5 0.00004 -0.00102 0.00120
Hg6 0.00010 0.00007 0.00044
Hg7 -0.00032 0.00061 -0.00095
Au1 -0.00012 0.00018 -0.00039
Au2 -0.00005 0.00048 0.00026
Au3 0.00011 0.00004 0.00036
Au4 0.00039 -0.00026 0.00001
Au5 0.00009 0.00006 0.00048
Au6 0.00017 0.00009 -0.00017
Au7 -0.00036 -0.00011 0.00011
F1 0.00013 -0.00101 -0.00149
F2 -0.00007 0.00050 -0.00153
F3 0.00059 -0.00202 0.00000
F4 0.00077 -0.00437 0.00154
F5 -0.00015 0.00001 0.00064
F6 0.00021 0.00106 -0.00176
F7 0.00078 -0.00130 -0.00212
F8 0.00004 -0.00006 0.00004
F9 0.00007 0.00103 -0.00121
F10 -0.00023 0.00045 -0.00031
F11 -0.00013 -0.00047 0.00033
F12 0.00539 0.00215 0.00580
F13 0.00016 -0.00091 0.00062
F14 -0.00014 -0.00023 -0.00037
F15 -0.00054 -0.00229 0.00071
F16 0.00045 -0.00057 0.00093
F17 -0.00011 0.00010 -0.00044
F18 -0.00004 -0.00078 0.00090
F19 0.00020 -0.00071 -0.00005
F20 0.00013 0.00090 0.00041
F21 -0.00756 -0.00567 0.00895
F22 0.00014 0.00011 0.00097
F23 -0.00002 0.00079 0.00085
F24 0.00735 0.00703 -0.00382
F25 0.00006 -0.00014 0.00002
F26 -0.00028 -0.00112 0.00000
F27 0.00000 -0.00042 0.00018
F28 0.00092 -0.01425 -0.01057
F29 -0.03476 0.08203 -0.02262
F30 0.00084 -0.00018 -0.00198
F31 -0.00066 -0.00273 -0.00067
F32 0.00055 -0.00054 0.00152

F29 moved by 0.00262 0.00472 0.01400; energy -312470.190254
K1 0.00326 -0.00174 -0.00336
K2 0.00044 0.00115 -0.00119
K3 0.00045 0.00064 -0.00132
K4 0.00009 0.00003 -0.00075
K5 0.00306 0.00039 0.00430
K6 -0.00019 -0.00001 0.00035
Rb1 0.00473 0.00414 0.00512
Rb2 -0.00141 -0.00218 0.00141
Rb3 0.00013 -0.00003 -0.00061
Rb4 0.00009 -0.00087 0.00069
Rb5 -0.00008 0.00114 -0.00061
Rb6 0.00029 -0.00068 0.00004
Tl1 -0.00096 0.00025 0.00061
Tl2 0.01288 -0.01207 0.01912
Tl3 -0.00039 0.00090 0.00166
Tl4 0.00000 0.00013 -0.00187
Tl5 -0.00079 -0.00110 -0.00396
Tl6 -0.00035 -0.00245 -0.00225
Hg1 -0.00014 0.00072 -0.00094
Hg2 0.00035 0.00036 -0.00136
Hg3 -0.00005 -0.00098 -0.00133
Hg4 0.00022 0.00002 -0.00048
Hg5 0.00023 -0.00010 -0.00093
Hg6 0.00008 0.00016 -0.00028
Hg7 -0.00010 0.00034 -0.00062
Au1 0.00004 -0.00020 -0.00016
Au2 -0.00002 0.00021 0.00024
Au3 -0.00020 0.00002 0.00009
Au4 0.00034 -0.00014 0.00002
Au5 0.00024 0.00011 0.00031
Au6 -0.00033 0.00007 -0.00021
Au7 -0.00014 0.00012 -0.00009
F1 -0.00007 0.00086 0.00105
F2 0.00002 0.00047 0.00149
F3 -0.00008 0.00048 -0.00003
F4 -0.00041 -0.00053 -0.00141
F5 -0.00024 0.00015 0.00096
F6 0.00010 0.00027 0.00180
F7 -0.00021 0.00129 0.00020
F8 0.00010 -0.00019 0.00052
F9 0.00006 -0.00052 0.00312
F10 -0.00031 0.00031 0.00074
F11 -0.00015 -0.00052 0.00045
F12 0.00197 -0.00193 0.00258
F13 0.00021 -0.00027 0.00061
F14 0.00075 0.00215 0.00169
F15 0.00051 -0.00047 -0.00147
F16 -0.00002 -0.00162 0.00015
F17 -0.00028 0.00004 0.00028
F18 -0.00011 -0.00003 0.00058
F19 -0.00004 -0.00009 0.00032
F20 0.00171 0.00033 0.00369
F21 -0.00218 -0.00362 -0.00066
F22 -0.00047 0.00054 -0.00129
F23 -0.00049 -0.00035 0.00237
F24 0.00073 0.00049 -0.00495
F25 0.00010 -0.00017 0.00028
F26 0.00002 0.00001 -0.00025
F27 0.00024 -0.00057 0.00065
F28 -0.00405 0.00866 -0.00213
F29 -0.01848 0.00356 -0.02664
F30 -0.00100 0.00283 0.00364
F31 -0.00008 0.00061 -0.00068
F32 0.00041 -0.00041 0.00071

F29 moved by -0.00262 -0.00472 -0.01400; energy -312470.190244
K1 -0.00335 0.00176 0.00371
K2 -0.00030 -0.00134 0.00128
K3 -0.00008 -0.00061 0.00167
K4 0.00008 0.00002 0.00021
K5 -0.00252 -0.00036 -0.00369
K6 -0.00009 -0.00036 -0.00046
Rb1 -0.00570 -0.00414 -0.00524
Rb2 0.00199 0.00224 -0.00160
Rb3 0.00015 0.00044 0.00048
Rb4 0.00036 0.00034 -0.00048
Rb5 0.00003 -0.00108 -0.00005
Rb6 -0.00003 0.00077 -0.00010
Tl1 0.00131 0.00019 -0.00108
Tl2 -0.01332 0.01228 -0.02063
Tl3 -0.00022 -0.00045 -0.00162
Tl4 -0.00036 0.00048 0.00182
Tl5 0.00121 -0.00014 0.00347
Tl6 -0.00074 0.00294 0.00208
Hg1 -0.00021 0.00011 0.00033
Hg2 0.00028 -0.00057 0.00186
Hg3 -0.00026 0.00017 0.00085
Hg4 -0.00009 0.00015 0.00058
Hg5 -0.00028 -0.00102 0.00178
Hg6 0.00023 0.00011 0.00086
Hg7 -0.00002 -0.00018 0.00040
Au1 -0.00038 0.00012 0.00007
Au2 -0.00014 0.00065 0.00033
Au3 0.00018 0.00009 0.00044
Au4 0.00047 -0.00038 -0.00004
Au5 0.00006 0.00011 0.00042
Au6 0.00053 0.00006 0.00006
Au7 -0.00053 -0.00014 0.00013
F1 0.00031 -0.00035 -0.00096
F2 -0.00029 0.00024 -0.00169
F3 0.00006 -0.00050 0.00035
F4 0.00056 0.00065 0.00119
F5 -0.00003 -0.00005 -0.00053
F6 0.00001 -0.00020 -0.00225
F7 0.00055 -0.00075 -0.00022
F8 -0.00002 0.00013 -0.00027
F9 0.00004 0.00026 -0.00283
F10 -0.00009 0.00032 -0.00069
F11 -0.00006 -0.00013 -0.00077
F12 -0.00215 0.00115 -0.00280
F13 0.00017 -0.00007 0.00006
F14 -0.00011 -0.00289 -0.00181
F15 -0.00127 0.00011 0.00180
F16 -0.00052 0.00136 -0.00149
F17 -0.00005 0.00016 -0.00078
F18 0.00011 0.00019 0.00004
F19 0.00038 -0.00023 -0.00063
F20 -0.00159 -0.00055 -0.00374
F21 0.00265 0.00381 -0.00017
F22 0.00007 0.00032 0.00151
F23 0.00038 0.00075 -0.00229
F24 -0.00059 -0.00045 0.00576
F25 0.00000 0.00000 -0.00032
F26 -0.00001 0.00013 -0.00054
F27 0.00003 -0.00043 -0.00073
F28 0.00377 -0.00861 0.00290
F29 0.01847 -0.00390 0.02690
F30 0.00096 -0.00325 -0.00323
F31 -0.00006 -0.00018 0.00084
F32 0.00003 0.00078 -0.00045

F30 moved by 0.01500 0.00001 0.00000; energy -312470.190154
K1 -0.00013 0.00005 -0.00010
K2 0.00010 -0.00002 0.00009
K3 0.00201 -0.00004 0.00042
K4 0.00009 0.00001 -0.00035
K5 0.00028 0.00054 -0.00109
K6 0.00007 -0.00050 0.00011
Rb1 0.00189 0.00145 -0.00115
Rb2 0.00037 -0.00083 -0.00057
Rb3 0.00014 0.00014 -0.00022
Rb4 -0.00016 -0.00032 0.00020
Rb5 -0.00046 -0.00070 0.00019
Rb6 0.00012 -0.00020 -0.00006
Tl1 0.01998 0.00533 0.01153
Tl2 -0.00027 0.00165 0.00185
Tl3 0.00046 0.00009 -0.00007
Tl4 -0.00052 0.00074 0.00162
Tl5 0.00019 -0.00065 -0.00069
Tl6 0.00793 -0.02128 -0.00774
Hg1 -0.00020 0.00061 -0.00057
Hg2 0.00034 0.00003 0.00006
Hg3 -0.00184 -0.00067 -0.00081
Hg4 0.00003 0.00015 -0.00001
Hg5 -0.00004 -0.00069 0.00022
Hg6 0.00008 0.00013 -0.00008
Hg7 -0.00011 0.00029 -0.00039
Au1 -0.00015 0.00004 -0.00015
Au2 -0.00021 0.00053 0.00010
Au3 0.00008 0.00030 0.00169
Au4 0.00041 -0.00027 -0.00013
Au5 0.00053 0.00010 -0.00063
Au6 0.00016 -0.00004 -0.00024
Au7 -0.00033 0.00008 0.00007
F1 0.00101 0.00344 0.00146
F2 -0.00012 0.00040 0.00006
F3 0.00004 0.00011 0.00022
F4 -0.00081 0.00064 -0.00079
F5 -0.00015 0.00005 0.00027
F6 0.00002 -0.00001 0.00025
F7 -0.00153 -0.00093 0.00051
F8 0.00007 0.00001 0.00018
F9 0.00208 0.00177 -0.00321
F10 -0.00010 0.00039 0.00017
F11 0.00005 -0.00077 0.00021
F12 0.00625 -0.00427 -0.00394
F13 0.00071 0.00032 0.00046
F14 0.00339 -0.00438 -0.00170
F15 -0.00004 -0.00094 0.00048
F16 -0.00034 -0.00031 -0.00054
F17 -0.00035 0.00009 -0.00007
F18 0.00013 0.00042 0.00033
F19 0.00015 -0.00011 -0.00008
F20 0.00008 -0.00012 0.00019
F21 -0.00130 0.00072 -0.00081
F22 -0.00007 0.00058 -0.00014
F23 -0.00001 0.00009 0.00027
F24 0.00245 0.00083 0.00144
F25 0.00004 -0.00020 0.00000
F26 -0.00003 0.00016 -0.00041
F27 -0.00032 -0.00053 0.00041
F28 -0.00008 0.00025 0.00072
F29 -0.00161 -0.00111 -0.00018
F30 -0.04012 0.01745 0.00084
F31 -0.00016 0.00047 0.00013
F32 -0.00018 -0.00047 0.00016

F30 moved by -0.01500 -0.00001 0.00000; energy -312470.190157
K1 0.00001 -0.00003 0.00041
K2 0.00004 -0.00019 -0.00001
K3 -0.00162 0.00002 -0.00002
K4 0.00009 0.00005 -0.00021
K5 -0.00001 -0.00038 0.00147
K6 -0.00036 0.00011 -0.00020
Rb1 -0.00275 -0.00121 0.00133
Rb2 0.00022 0.00086 0.00034
Rb3 0.00015 0.00027 0.00007
Rb4 0.00062 -0.00022 0.00002
Rb5 0.00042 0.00074 -0.00082
Rb6 0.00015 0.00028 -0.00002
Tl1 -0.01830 -0.00434 -0.01108
Tl2 -0.00042 -0.00136 -0.00376
Tl3 -0.00108 0.00036 0.00008
Tl4 0.00017 -0.00012 -0.00163
Tl5 0.00024 -0.00057 0.00019
Tl6 -0.00928 0.02177 0.00766
Hg1 -0.00016 0.00022 -0.00004
Hg2 0.00030 -0.00025 0.00042
Hg3 0.00153 -0.00011 0.00040
Hg4 0.00010 0.00002 0.00010
Hg5 -0.00003 -0.00043 0.00062
Hg6 0.00023 0.00014 0.00065
Hg7 -0.00001 -0.00013 0.00019
Au1 -0.00019 -0.00012 0.00007
Au2 0.00005 0.00033 0.00049
Au3 -0.00012 -0.00019 -0.00120
Au4 0.00038 -0.00024 0.00012
Au5 -0.00022 0.00013 0.00133
Au6 0.00005 0.00018 0.00009
Au7 -0.00033 -0.00010 -0.00003
F1 -0.00079 -0.00299 -0.00138
F2 -0.00015 0.00030 -0.00025
F3 -0.00006 -0.00013 0.00011
F4 0.00096 -0.00054 0.00059
F5 -0.00012 0.00004 0.00017
F6 0.00007 0.00006 -0.00068
F7 0.00185 0.00154 -0.00057
F8 0.00000 -0.00007 0.00007
F9 -0.00195 -0.00200 0.00343
F10 -0.00030 0.00024 -0.00011
F11 -0.00026 0.00012 -0.00053
F12 -0.00644 0.00357 0.00370
F13 -0.00035 -0.00061 0.00018
F14 -0.00264 0.00352 0.00155
F15 -0.00073 0.00056 -0.00014
F16 -0.00019 0.00006 -0.00077
F17 0.00002 0.00010 -0.00043
F18 -0.00013 -0.00026 0.00026
F19 0.00018 -0.00020 -0.00021
F20 0.00004 -0.00011 -0.00025
F21 0.00181 -0.00049 -0.00012
F22 -0.00034 0.00032 0.00035
F23 -0.00010 0.00031 -0.00019
F24 -0.00241 -0.00078 -0.00053
F25 0.00007 0.00004 -0.00005
F26 0.00005 -0.00001 -0.00037
F27 0.00058 -0.00047 -0.00048
F28 -0.00010 -0.00031 0.00018
F29 0.00196 0.00035 0.00076
F30 0.03898 -0.01836 -0.00145
F31 0.00002 -0.00003 0.00003
F32 0.00061 0.00085 0.00007

F30 moved by 0.00119 0.01495 0.00000; energy -312470.189738
K1 0.00000 0.00002 -0.00183
K2 0.00017 0.00001 -0.00090
K3 -0.00352 0.01293 -0.00445
K4 0.00011 0.00004 -0.00068
K5 0.00008 0.00087 -0.00254
K6 -0.00048 -0.00273 0.00081
Rb1 0.00137 0.00573 -0.00395
Rb2 0.00028 -0.00147 -0.00148
Rb3 0.00011 0.00021 -0.00093
Rb4 0.00104 -0.00112 0.00096
Rb5 0.00026 -0.00316 0.00126
Rb6 0.00015 -0.00060 -0.00081
Tl1 -0.00101 0.00441 0.00214
Tl2 -0.00026 -0.00679 -0.00922
Tl3 0.00036 0.00055 -0.00051
Tl4 -0.00211 0.00207 0.00643
Tl5 0.00023 -0.00008 -0.00276
Tl6 -0.00884 0.06216 0.02659
Hg1 -0.00009 -0.00055 0.00111
Hg2 -0.00001 -0.00068 -0.00138
Hg3 -0.00085 0.00002 0.00190
Hg4 0.00065 -0.00112 -0.00020
Hg5 -0.00012 -0.00032 -0.00105
Hg6 0.00077 0.00150 0.00066
Hg7 0.00040 -0.00264 0.00330
Au1 -0.00010 -0.00090 0.00138
Au2 -0.00088 0.00062 0.00061
Au3 -0.00226 0.00044 -0.00241
Au4 -0.00002 -0.00004 0.00033
Au5 0.00110 0.00195 -0.00091
Au6 -0.00046 0.00028 0.00040
Au7 0.00072 0.00030 -0.00025
F1 0.00019 0.00118 -0.00035
F2 0.00002 0.00008 0.00134
F3 -0.00008 0.00042 0.00063
F4 0.00040 -0.00051 0.00035
F5 -0.00009 0.00023 0.00065
F6 -0.00019 -0.00046 0.00196
F7 -0.00263 0.00766 -0.00629
F8 0.00019 -0.00092 0.00047
F9 0.00495 0.00093 -0.00749
F10 -0.00041 0.00018 0.00092
F11 -0.00032 0.00233 -0.00287
F12 -0.00269 0.00587 0.00302
F13 -0.00118 0.00299 -0.00246
F14 -0.00022 -0.00485 -0.00310
F15 -0.00116 -0.00198 0.00094
F16 0.00012 -0.00011 0.00103
F17 -0.00047 -0.00033 -0.00015
F18 0.00021 0.00162 -0.00115
F19 -0.00022 0.00046 0.00075
F20 0.00091 0.00004 0.00150
F21 0.00124 0.00296 0.00052
F22 -0.00093 0.00350 0.00014
F23 -0.00066 -0.00016 0.00174
F24 0.00031 0.00049 0.00342
F25 0.00032 0.00039 -0.00019
F26 -0.00001 0.00005 0.00034
F27 0.00093 -0.00122 -0.00342
F28 0.00022 0.00119 0.00240
F29 0.00017 -0.00046 0.00347
F30 0.01417 -0.09920 -0.00676
F31 -0.00005 0.00139 -0.00043
F32 0.00016 0.00440 -0.00256

F30 moved by -0.00119 -0.01495 0.00000; energy -312470.189668
K1 -0.00013 0.00001 0.00218
K2 -0.00003 -0.00022 0.00100
K3 0.00365 -0.01182 0.00411
K4 0.00007 0.00001 0.00014
K5 0.00018 -0.00072 0.00298
K6 0.00019 0.00234 -0.00091
Rb1 -0.00213 -0.00546 0.00405
Rb2 0.00030 0.00153 0.00127
Rb3 0.00017 0.00020 0.00080
Rb4 -0.00061 0.00058 -0.00075
Rb5 -0.00031 0.00322 -0.00192
Rb6 0.00011 0.00068 0.00074
Tl1 0.00144 -0.00384 -0.00243
Tl2 -0.00033 0.00713 0.00728
Tl3 -0.00098 -0.00012 0.00053
Tl4 0.00176 -0.00145 -0.00651
Tl5 0.00019 -0.00115 0.00231
Tl6 0.00907 -0.06710 -0.02903
Hg1 -0.00027 0.00138 -0.00171
Hg2 0.00065 0.00047 0.00190
Hg3 0.00054 -0.00086 -0.00240
Hg4 -0.00052 0.00129 0.00030
Hg5 0.00006 -0.00080 0.00191
Hg6 -0.00046 -0.00123 -0.00009
Hg7 -0.00051 0.00279 -0.00352
Au1 -0.00026 0.00084 -0.00150
Au2 0.00073 0.00024 -0.00002
Au3 0.00226 -0.00036 0.00290
Au4 0.00082 -0.00048 -0.00035
Au5 -0.00079 -0.00176 0.00161
Au6 0.00067 -0.00015 -0.00056
Au7 -0.00139 -0.00033 0.00028
F1 -0.00001 -0.00071 0.00046
F2 -0.00030 0.00063 -0.00155
F3 0.00006 -0.00044 -0.00032
F4 -0.00028 0.00064 -0.00058
F5 -0.00018 -0.00013 -0.00022
F6 0.00029 0.00052 -0.00242
F7 0.00305 -0.00732 0.00659
F8 -0.00011 0.00086 -0.00022
F9 -0.00480 -0.00122 0.00778
F10 0.00002 0.00044 -0.00088
F11 0.00010 -0.00298 0.00252
F12 0.00235 -0.00669 -0.00325
F13 0.00153 -0.00326 0.00317
F14 0.00089 0.00416 0.00299
F15 0.00042 0.00164 -0.00061
F16 -0.00067 -0.00015 -0.00238
F17 0.00015 0.00053 -0.00036
F18 -0.00022 -0.00146 0.00177
F19 0.00056 -0.00078 -0.00106
F20 -0.00080 -0.00027 -0.00159
F21 -0.00071 -0.00274 -0.00139
F22 0.00052 -0.00264 0.00007
F23 0.00055 0.00057 -0.00168
F24 -0.00031 -0.00048 -0.00256
F25 -0.00021 -0.00056 0.00014
F26 0.00003 0.00010 -0.00114
F27 -0.00066 0.00021 0.00334
F28 -0.00040 -0.00127 -0.00152
F29 0.00018 -0.00032 -0.00289
F30 -0.01540 0.10329 0.00979
F31 -0.00009 -0.00096 0.00061
F32 0.00029 -0.00401 0.00281

F30 moved by 0.00262 0.00472 0.01400; energy -312470.190137
K1 0.00002 -0.00016 -0.00233
K2 0.00021 -0.00010 -0.00167
K3 0.00078 -0.00451 0.00644
K4 0.00016 0.00008 -0.00119
K5 0.00010 0.00052 -0.00323
K6 -0.00022 -0.00131 0.00175
Rb1 -0.00322 0.00200 0.00377
Rb2 0.00026 -0.00142 -0.00151
Rb3 0.00005 0.00035 -0.00145
Rb4 0.00044 0.00010 0.00148
Rb5 0.00023 -0.00224 0.00218
Rb6 0.00026 -0.00023 -0.00122
Tl1 0.00828 0.00399 0.01300
Tl2 -0.00010 -0.00808 -0.00502
Tl3 -0.00028 0.00159 -0.00326
Tl4 -0.00026 0.00158 0.00296
Tl5 0.00011 -0.00029 -0.00364
Tl6 -0.00465 0.03743 0.02525
Hg1 -0.00034 0.00037 -0.00051
Hg2 0.00010 -0.00059 -0.00250
Hg3 -0.00063 0.00021 0.00381
Hg4 0.00053 -0.00061 -0.00063
Hg5 -0.00002 -0.00012 -0.00145
Hg6 0.00016 0.00070 -0.00067
Hg7 -0.00007 -0.00088 0.00247
Au1 0.00006 -0.00066 0.00154
Au2 -0.00052 0.00024 0.00018
Au3 -0.00174 0.00055 -0.00110
Au4 -0.00002 0.00015 0.00040
Au5 0.00060 0.00168 0.00016
Au6 -0.00043 0.00022 0.00030
Au7 0.00063 0.00037 -0.00015
F1 -0.00064 -0.00021 -0.00290
F2 0.00007 -0.00013 0.00185
F3 0.00012 0.00000 0.00099
F4 0.00103 -0.00115 0.00167
F5 -0.00012 0.00024 0.00111
F6 -0.00025 -0.00059 0.00262
F7 0.00054 -0.00449 -0.00418
F8 0.00027 -0.00034 0.00076
F9 -0.00035 -0.00077 -0.00670
F10 -0.00040 0.00006 0.00104
F11 0.00022 0.00055 -0.00091
F12 0.00098 0.00505 -0.00164
F13 -0.00116 0.00261 -0.00285
F14 0.00103 -0.00507 -0.00497
F15 -0.00174 -0.00233 0.00175
F16 0.00046 0.00021 0.00227
F17 -0.00050 -0.00020 0.00039
F18 0.00030 0.00095 -0.00172
F19 -0.00043 0.00061 0.00133
F20 0.00112 0.00024 0.00202
F21 0.00055 0.00280 -0.00120
F22 -0.00075 0.00281 -0.00034
F23 -0.00084 -0.00001 0.00236
F24 0.00081 0.00150 0.00343
F25 0.00016 0.00009 0.00012
F26 -0.00010 -0.00023 0.00112
F27 0.00000 -0.00115 -0.00034
F28 0.00019 0.00134 0.00246
F29 0.00040 0.00156 0.00392
F30 -0.00073 -0.03636 -0.03578
F31 -0.00016 0.00038 0.00006
F32 -0.00055 0.00120 -0.00190

F30 moved by -0.00262 -0.00472 -0.01400; energy -312470.190088
K1 -0.00015 0.00018 0.00266
K2 -0.00007 -0.00011 0.00177
K3 -0.00039 0.00458 -0.00603
K4 0.00002 -0.00003 0.00064
K5 0.00015 -0.00037 0.00365
K6 -0.00006 0.00091 -0.00185
Rb1 0.00236 -0.00178 -0.00360
Rb2 0.00032 0.00147 0.00129
Rb3 0.00024 0.00006 0.00131
Rb4 0.00002 -0.00065 -0.00127
Rb5 -0.00028 0.00230 -0.00283
Rb6 0.00000 0.00031 0.00116
Tl1 -0.00730 -0.00328 -0.01303
Tl2 -0.00050 0.00833 0.00313
Tl3 -0.00034 -0.00114 0.00330
Tl4 -0.00010 -0.00097 -0.00303
Tl5 0.00031 -0.00094 0.00317
Tl6 0.00410 -0.03895 -0.02558
Hg1 -0.00002 0.00046 -0.00010
Hg2 0.00054 0.00038 0.00301
Hg3 0.00031 -0.00104 -0.00432
Hg4 -0.00039 0.00078 0.00072
Hg5 -0.00004 -0.00101 0.00230
Hg6 0.00015 -0.00044 0.00125
Hg7 -0.00005 0.00106 -0.00271
Au1 -0.00041 0.00060 -0.00165
Au2 0.00037 0.00062 0.00041
Au3 0.00172 -0.00047 0.00156
Au4 0.00081 -0.00067 -0.00043
Au5 -0.00028 -0.00147 0.00051
Au6 0.00064 -0.00009 -0.00045
Au7 -0.00130 -0.00040 0.00019
F1 0.00089 0.00074 0.00301
F2 -0.00034 0.00084 -0.00205
F3 -0.00014 -0.00001 -0.00067
F4 -0.00089 0.00126 -0.00189
F5 -0.00015 -0.00014 -0.00067
F6 0.00035 0.00065 -0.00307
F7 -0.00022 0.00509 0.00413
F8 -0.00019 0.00028 -0.00051
F9 0.00041 0.00048 0.00701
F10 0.00000 0.00057 -0.00099
F11 -0.00043 -0.00121 0.00060
F12 -0.00117 -0.00585 0.00133
F13 0.00152 -0.00290 0.00353
F14 -0.00043 0.00435 0.00486
F15 0.00099 0.00197 -0.00142
F16 -0.00100 -0.00047 -0.00362
F17 0.00018 0.00040 -0.00089
F18 -0.00030 -0.00079 0.00234
F19 0.00077 -0.00093 -0.00165
F20 -0.00100 -0.00047 -0.00210
F21 -0.00002 -0.00257 0.00029
F22 0.00034 -0.00193 0.00054
F23 0.00072 0.00041 -0.00229
F24 -0.00080 -0.00147 -0.00255
F25 -0.00005 -0.00025 -0.00017
F26 0.00011 0.00038 -0.00191
F27 0.00026 0.00016 0.00027
F28 -0.00037 -0.00139 -0.00156
F29 -0.00004 -0.00226 -0.00326
F30 -0.00037 0.03774 0.03597
F31 0.00002 0.00006 0.00009
F32 0.00098 -0.00085 0.00216

F31 moved by 0.01500 0.00001 0.00000; energy -312470.190063
K1 -0.00036 -0.00035 0.00032
K2 0.00028 -0.00016 -0.00006
K3 0.00018 -0.00018 0.00004
K4 0.00031 0.00020 0.00001
K5 0.00028 -0.00044 -0.00009
K6 0.00270 0.00063 0.00221
Rb1 -0.00103 0.00085 0.00005
Rb2 0.00471 -0.00374 0.00134
Rb3 -0.00034 0.00062 -0.00098
Rb4 0.00035 0.00028 0.00104
Rb5 0.00006 0.00020 -0.00011
Rb6 0.00578 0.00177 -0.00550
Tl1 0.00032 -0.00016 0.00007
Tl2 -0.00181 -0.00267 -0.00167
Tl3 0.02269 0.01804 0.01574
Tl4 -0.00019 0.00029 -0.00005
Tl5 0.00031 -0.00057 -0.00060
Tl6 -0.00002 0.00059 -0.00003
Hg1 -0.00018 0.00039 -0.00045
Hg2 0.00002 -0.00010 -0.00022
Hg3 -0.00053 -0.00023 -0.00005
Hg4 0.00007 0.00005 -0.00004
Hg5 0.00010 -0.00073 0.00077
Hg6 0.00015 0.00020 0.00018
Hg7 -0.00027 0.00021 -0.00069
Au1 -0.00012 0.00002 -0.00010
Au2 -0.00008 0.00045 0.00030
Au3 -0.00002 0.00006 0.00030
Au4 0.00039 -0.00026 0.00000
Au5 0.00013 0.00013 0.00035
Au6 0.00011 0.00007 -0.00010
Au7 -0.00030 -0.00001 0.00000
F1 0.00093 -0.00032 0.00041
F2 -0.00003 0.00110 -0.00117
F3 0.02104 -0.00404 0.01474
F4 -0.00469 -0.00263 -0.00249
F5 -0.00018 0.00010 0.00034
F6 0.00012 -0.00028 0.00039
F7 -0.00227 0.00031 -0.00066
F8 0.00001 -0.00003 0.00031
F9 0.00003 -0.00003 0.00000
F10 -0.00040 0.00025 0.00009
F11 -0.00009 -0.00031 -0.00005
F12 0.00007 -0.00023 -0.00011
F13 -0.00056 -0.00045 0.00017
F14 0.00016 -0.00011 -0.00055
F15 0.00253 0.00410 -0.00085
F16 -0.00049 -0.00004 -0.00031
F17 -0.00007 0.00004 -0.00018
F18 0.00078 -0.00026 0.00057
F19 0.00091 -0.00069 -0.00036
F20 -0.00004 0.00000 0.00005
F21 -0.00038 0.00132 -0.00031
F22 0.00237 0.00061 0.00024
F23 0.00000 0.00029 0.00022
F24 0.00099 0.00014 0.00013
F25 0.00007 -0.00010 0.00001
F26 -0.00311 -0.00110 0.00165
F27 0.00014 -0.00051 0.00003
F28 0.00044 0.00303 0.00040
F29 -0.00024 0.00026 0.00015
F30 -0.00012 -0.00016 0.00015
F31 -0.05175 -0.01595 -0.02604
F32 0.00015 0.00037 0.00105

F31 moved by -0.01500 -0.00001 0.00000; energy -312470.190067
K1 0.00024 0.00039 0.00001
K2 -0.00014 -0.00004 0.00017
K3 0.00019 0.00022 0.00032
K4 -0.00014 -0.00015 -0.00056
K5 -0.00002 0.00060 0.00050
K6 -0.00303 -0.00106 -0.00246
Rb1 0.00032 -0.00057 -0.00008
Rb2 -0.00410 0.00365 -0.00153
Rb3 0.00065 -0.00021 0.00084
Rb4 0.00036 -0.00076 -0.00096
Rb5 -0.00010 -0.00014 -0.00054
Rb6 -0.00600 -0.00177 0.00589
Tl1 -0.00005 0.00065 -0.00043
Tl2 0.00117 0.00302 -0.00023
Tl3 -0.02335 -0.01697 -0.01513
Tl4 -0.00017 0.00032 0.00001
Tl5 0.00012 -0.00066 0.00013
Tl6 -0.00107 -0.00012 -0.00016
Hg1 -0.00018 0.00044 -0.00016
Hg2 0.00063 -0.00012 0.00073
Hg3 0.00022 -0.00059 -0.00041
Hg4 0.00006 0.00012 0.00014
Hg5 -0.00016 -0.00038 0.00007
Hg6 0.00016 0.00007 0.00040
Hg7 0.00016 -0.00004 0.00048
Au1 -0.00022 -0.00009 0.00002
Au2 -0.00009 0.00042 0.00028
Au3 -0.00001 0.00005 0.00023
Au4 0.00042 -0.00026 -0.00002
Au5 0.00017 0.00008 0.00038
Au6 0.00010 0.00006 -0.00005
Au7 -0.00037 -0.00002 0.00004
F1 -0.00067 0.00086 -0.00034
F2 -0.00024 -0.00041 0.00099
F3 -0.02060 0.00403 -0.01394
F4 0.00495 0.00273 0.00229
F5 -0.00009 0.00000 0.00009
F6 -0.00003 0.00034 -0.00085
F7 0.00261 0.00017 0.00073
F8 0.00006 -0.00003 -0.00006
F9 0.00007 -0.00024 0.00028
F10 0.00000 0.00037 -0.00005
F11 -0.00013 -0.00035 -0.00028
F12 -0.00027 -0.00059 -0.00015
F13 0.00094 0.00012 0.00049
F14 0.00048 -0.00064 0.00042
F15 -0.00328 -0.00443 0.00118
F16 -0.00006 -0.00023 -0.00106
F17 -0.00026 0.00016 -0.00033
F18 -0.00078 0.00042 0.00003
F19 -0.00058 0.00040 0.00006
F20 0.00014 -0.00023 -0.00013
F21 0.00091 -0.00109 -0.00059
F22 -0.00280 0.00023 -0.00003
F23 -0.00011 0.00011 -0.00016
F24 -0.00098 -0.00011 0.00075
F25 0.00003 -0.00006 -0.00006
F26 0.00315 0.00126 -0.00250
F27 0.00013 -0.00049 -0.00011
F28 -0.00061 -0.00312 0.00050
F29 0.00058 -0.00100 0.00044
F30 0.00006 -0.00023 0.00033
F31 0.05132 0.01603 0.02493
F32 0.00029 0.00000 -0.00081

F31 moved by 0.00119 0.01495 0.00000; energy -312470.189901
K1 -0.00015 -0.00123 0.00131
K2 0.00041 -0.00130 -0.00207
K3 0.00025 -0.00052 -0.00059
K4 0.00047 0.00051 -0.00077
K5 0.00001 -0.00307 0.00038
K6 -0.00008 0.00294 -0.00065
Rb1 0.00007 -0.00224 0.00210
Rb2 -0.00075 0.00710 -0.00005
Rb3 -0.00016 0.00155 -0.00001
Rb4 0.00061 0.00407 0.00086
Rb5 0.00029 -0.00030 -0.00198
Rb6 -0.00027 0.00474 0.00102
Tl1 0.00002 -0.00193 -0.00045
Tl2 -0.00244 -0.00658 -0.00275
Tl3 0.01919 0.05019 0.02990
Tl4 -0.00014 0.00019 -0.00068
Tl5 0.00002 -0.00173 0.00078
Tl6 -0.00017 0.00031 0.00323
Hg1 -0.00018 0.00050 -0.00084
Hg2 -0.00006 -0.00063 -0.00146
Hg3 -0.00022 0.00029 -0.00021
Hg4 0.00018 -0.00012 -0.00047
Hg5 0.00003 -0.00064 0.00084
Hg6 0.00011 0.00029 0.00014
Hg7 -0.00029 0.00049 -0.00143
Au1 -0.00009 0.00014 -0.00073
Au2 -0.00005 0.00045 0.00023
Au3 0.00011 0.00006 0.00045
Au4 0.00040 -0.00022 0.00001
Au5 0.00003 0.00005 0.00051
Au6 0.00015 0.00013 -0.00014
Au7 -0.00036 -0.00021 0.00008
F1 -0.00021 -0.00091 -0.00031
F2 -0.00006 0.00020 -0.00097
F3 0.00659 -0.01384 0.00055
F4 -0.01104 0.01081 0.00395
F5 -0.00020 0.00026 0.00115
F6 -0.00007 0.00126 -0.00294
F7 0.00027 0.00608 -0.01139
F8 0.00018 -0.00013 0.00048
F9 0.00004 0.00042 0.00059
F10 -0.00025 0.00020 -0.00021
F11 -0.00016 -0.00036 0.00038
F12 0.00042 0.00079 0.00074
F13 -0.00017 -0.00145 0.00140
F14 0.00071 0.00024 -0.00027
F15 0.00502 0.00488 -0.00168
F16 0.00061 0.00037 0.00069
F17 -0.00015 -0.00006 -0.00013
F18 0.00049 -0.00078 0.00164
F19 0.00003 -0.00052 0.00054
F20 0.00014 0.00065 -0.00016
F21 0.00119 0.00350 0.00134
F22 0.00017 0.00045 0.00097
F23 -0.00034 0.00123 0.00036
F24 -0.00074 0.00298 0.00028
F25 0.00007 -0.00014 0.00022
F26 -0.00204 -0.00379 0.00544
F27 0.00014 -0.00051 0.00028
F28 0.00313 0.00375 -0.00074
F29 -0.00043 0.00266 -0.00020
F30 0.00021 0.00096 -0.00004
F31 -0.02096 -0.07234 -0.03027
F32 0.00046 -0.00003 0.00172

F31 moved by -0.00119 -0.01495 0.00000; energy -312470.189909
K1 0.00002 0.00125 -0.00099
K2 -0.00027 0.00110 0.00215
K3 0.00012 0.00056 0.00095
K4 -0.00030 -0.00045 0.00023
K5 0.00025 0.00323 0.00002
K6 -0.00021 -0.00335 0.00049
Rb1 -0.00077 0.00255 -0.00210
Rb2 0.00165 -0.00773 -0.00002
Rb3 0.00045 -0.00116 -0.00012
Rb4 -0.00012 -0.00459 -0.00069
Rb5 -0.00034 0.00034 0.00134
Rb6 0.00057 -0.00467 -0.00112
Tl1 0.00025 0.00243 0.00011
Tl2 0.00184 0.00690 0.00089
Tl3 -0.01816 -0.04717 -0.02709
Tl4 -0.00022 0.00042 0.00065
Tl5 0.00041 0.00051 -0.00127
Tl6 -0.00091 0.00019 -0.00341
Hg1 -0.00018 0.00033 0.00024
Hg2 0.00070 0.00042 0.00197
Hg3 -0.00011 -0.00110 -0.00027
Hg4 -0.00004 0.00029 0.00056
Hg5 -0.00008 -0.00047 0.00001
Hg6 0.00020 -0.00002 0.00044
Hg7 0.00018 -0.00033 0.00120
Au1 -0.00025 -0.00021 0.00064
Au2 -0.00012 0.00041 0.00035
Au3 -0.00013 0.00005 0.00008
Au4 0.00040 -0.00029 -0.00003
Au5 0.00027 0.00016 0.00022
Au6 0.00005 0.00000 -0.00001
Au7 -0.00030 0.00019 -0.00004
F1 0.00044 0.00141 0.00043
F2 -0.00021 0.00051 0.00076
F3 -0.00669 0.01371 -0.00035
F4 0.01093 -0.01050 -0.00408
F5 -0.00007 -0.00016 -0.00072
F6 0.00016 -0.00120 0.00253
F7 0.00008 -0.00544 0.01117
F8 -0.00011 0.00006 -0.00024
F9 0.00006 -0.00069 -0.00034
F10 -0.00015 0.00043 0.00026
F11 -0.00006 -0.00029 -0.00071
F12 -0.00063 -0.00160 -0.00101
F13 0.00056 0.00111 -0.00071
F14 -0.00006 -0.00101 0.00014
F15 -0.00565 -0.00516 0.00197
F16 -0.00116 -0.00070 -0.00210
F17 -0.00018 0.00026 -0.00038
F18 -0.00049 0.00094 -0.00101
F19 0.00031 0.00020 -0.00086
F20 -0.00003 -0.00089 0.00009
F21 -0.00069 -0.00330 -0.00228
F22 -0.00058 0.00046 -0.00078
F23 0.00023 -0.00083 -0.00028
F24 0.00077 -0.00298 0.00059
F25 0.00004 -0.00003 -0.00027
F26 0.00204 0.00389 -0.00620
F27 0.00013 -0.00049 -0.00035
F28 -0.00337 -0.00387 0.00166
F29 0.00077 -0.00342 0.00078
F30 -0.00028 -0.00136 0.00051
F31 0.01905 0.07080 0.02785
F32 -0.00003 0.00041 -0.00147

F31 moved by 0.00262 0.00472 0.01400; energy -312470.189734
K1 -0.00013 -0.00033 0.00059
K2 0.00060 -0.00206 -0.00232
K3 0.00019 -0.00058 -0.00052
K4 0.00072 0.00043 -0.00236
K5 0.00002 -0.00218 0.00048
K6 0.00282 0.00237 0.00691
Rb1 -0.00067 -0.00019 0.00286
Rb2 0.00252 -0.00008 0.00394
Rb3 -0.00069 0.00218 -0.00263
Rb4 0.00154 0.00275 0.00270
Rb5 0.00053 -0.00120 -0.00183
Rb6 -0.00619 0.00222 0.00844
Tl1 0.00038 -0.00057 0.00037
Tl2 -0.00220 -0.00509 0.00187
Tl3 0.02633 0.04805 0.04489
Tl4 -0.00027 0.00038 -0.00112
Tl5 0.00005 -0.00085 -0.00133
Tl6 -0.00043 0.00269 -0.00358
Hg1 -0.00024 0.00038 -0.00144
Hg2 0.00026 -0.00171 -0.00298
Hg3 -0.00063 0.00055 -0.00196
Hg4 0.00040 -0.00056 -0.00101
Hg5 0.00010 0.00039 -0.00083
Hg6 0.00027 0.00075 -0.00069
Hg7 -0.00033 0.00037 -0.00253
Au1 0.00009 -0.00014 -0.00171
Au2 -0.00013 0.00044 0.00024
Au3 -0.00015 -0.00006 0.00017
Au4 0.00032 -0.00009 -0.00004
Au5 0.00022 0.00017 0.00011
Au6 -0.00012 0.00019 -0.00017
Au7 -0.00019 -0.00020 -0.00019
F1 0.00042 -0.00200 0.00198
F2 0.00019 -0.00139 0.00141
F3 0.01922 -0.01017 0.00444
F4 -0.01119 0.01043 -0.00035
F5 -0.00035 0.00078 0.00199
F6 -0.00011 -0.00033 -0.00059
F7 -0.00043 -0.00713 0.00307
F8 0.00041 -0.00036 0.00153
F9 0.00001 0.00052 0.00059
F10 -0.00044 -0.00039 0.00080
F11 -0.00016 -0.00015 0.00073
F12 0.00025 0.00055 0.00000
F13 -0.00068 -0.00160 0.00397
F14 0.00014 -0.00067 0.00050
F15 0.00428 0.00477 -0.00329
F16 0.00092 0.00123 0.00106
F17 -0.00031 -0.00040 0.00081
F18 0.00094 -0.00068 0.00326
F19 -0.00072 0.00128 0.00214
F20 0.00052 0.00062 0.00063
F21 0.00125 0.00427 -0.00048
F22 0.00071 0.00220 -0.00126
F23 -0.00061 0.00124 0.00099
F24 0.00026 0.00131 -0.00043
F25 0.00014 -0.00012 0.00061
F26 -0.00233 -0.00129 0.01017
F27 0.00024 -0.00068 0.00052
F28 0.00085 0.00039 -0.00237
F29 -0.00018 0.00139 -0.00086
F30 0.00008 -0.00031 0.00028
F31 -0.03877 -0.05201 -0.07899
F32 0.00044 0.00041 0.00279

F31 moved by -0.00262 -0.00472 -0.01400; energy -312470.189742
K1 0.00001 0.00035 -0.00025
K2 -0.00045 0.00184 0.00241
K3 0.00018 0.00063 0.00088
K4 -0.00053 -0.00037 0.00181
K5 0.00024 0.00232 -0.00006
K6 -0.00361 -0.00301 -0.00804
Rb1 -0.00003 0.00050 -0.00289
Rb2 -0.00195 0.00014 -0.00418
Rb3 0.00096 -0.00176 0.00250
Rb4 -0.00105 -0.00329 -0.00254
Rb5 -0.00059 0.00127 0.00118
Rb6 0.00622 -0.00218 -0.00838
Tl1 -0.00011 0.00107 -0.00073
Tl2 0.00159 0.00540 -0.00384
Tl3 -0.02458 -0.04327 -0.04187
Tl4 -0.00009 0.00023 0.00108
Tl5 0.00037 -0.00039 0.00088
Tl6 -0.00066 -0.00223 0.00338
Hg1 -0.00012 0.00045 0.00083
Hg2 0.00038 0.00149 0.00350
Hg3 0.00031 -0.00138 0.00149
Hg4 -0.00026 0.00073 0.00110
Hg5 -0.00016 -0.00150 0.00169
Hg6 0.00004 -0.00048 0.00126
Hg7 0.00022 -0.00022 0.00234
Au1 -0.00044 0.00006 0.00164
Au2 -0.00003 0.00042 0.00034
Au3 0.00012 0.00017 0.00035
Au4 0.00048 -0.00042 0.00002
Au5 0.00008 0.00005 0.00061
Au6 0.00033 -0.00005 0.00002
Au7 -0.00048 0.00018 0.00023
F1 -0.00019 0.00254 -0.00189
F2 -0.00046 0.00210 -0.00162
F3 -0.01883 0.00989 -0.00412
F4 0.01109 -0.01019 0.00007
F5 0.00008 -0.00068 -0.00156
F6 0.00020 0.00040 0.00011
F7 0.00079 0.00767 -0.00298
F8 -0.00033 0.00030 -0.00128
F9 0.00009 -0.00079 -0.00031
F10 0.00004 0.00102 -0.00076
F11 -0.00005 -0.00050 -0.00106
F12 -0.00046 -0.00136 -0.00026
F13 0.00108 0.00128 -0.00333
F14 0.00050 -0.00008 -0.00062
F15 -0.00500 -0.00508 0.00362
F16 -0.00147 -0.00156 -0.00251
F17 -0.00002 0.00060 -0.00132
F18 -0.00097 0.00086 -0.00268
F19 0.00106 -0.00160 -0.00246
F20 -0.00042 -0.00085 -0.00071
F21 -0.00074 -0.00410 -0.00041
F22 -0.00114 -0.00133 0.00150
F23 0.00050 -0.00084 -0.00093
F24 -0.00026 -0.00126 0.00131
F25 -0.00003 -0.00004 -0.00066
F26 0.00227 0.00138 -0.01075
F27 0.00003 -0.00032 -0.00059
F28 -0.00101 -0.00042 0.00328
F29 0.00053 -0.00213 0.00146
F30 -0.00014 -0.00008 0.00020
F31 0.03687 0.04857 0.07704
F32 -0.00001 -0.00004 -0.00258

F32 moved by 0.01500 0.00001 0.00000; energy -312470.189976
K1 -0.00004 0.00006 -0.00019
K2 0.00009 -0.00015 -0.00010
K3 0.00603 0.00999 -0.00004
K4 0.00005 0.00007 -0.00033
K5 0.00011 0.00015 -0.00014
K6 0.00275 -0.00168 -0.00152
Rb1 -0.00038 0.00034 0.00007
Rb2 0.00027 -0.00001 -0.00075
Rb3 0.00013 0.00022 -0.00027
Rb4 -0.00029 -0.00071 0.00001
Rb5 0.00562 -0.00192 0.00309
Rb6 0.00015 -0.00008 -0.00028
Tl1 0.00054 0.00137 -0.00053
Tl2 0.00001 0.00053 -0.00161
Tl3 -0.00030 0.00001 -0.00050
Tl4 -0.00092 0.00174 0.00229
Tl5 0.00032 -0.00055 -0.00078
Tl6 0.00059 -0.00150 0.00088
Hg1 0.00105 0.00001 -0.00041
Hg2 0.00040 -0.00017 -0.00032
Hg3 -0.00094 0.00157 -0.00029
Hg4 -0.00100 0.00079 -0.00068
Hg5 0.00025 0.00009 -0.00002
Hg6 0.00081 0.00027 0.00030
Hg7 0.03598 -0.03421 0.03960
Au1 -0.00249 -0.00451 0.00231
Au2 -0.00033 0.00066 0.00027
Au3 -0.00053 -0.00008 0.00064
Au4 -0.00331 0.00314 -0.00168
Au5 -0.00010 -0.00014 0.00024
Au6 -0.00006 -0.00078 0.00084
Au7 0.00017 -0.00051 0.00145
F1 0.00005 0.00001 -0.00031
F2 -0.00017 0.00025 0.00006
F3 -0.00002 0.00010 0.00035
F4 0.00008 0.00006 0.00002
F5 0.00034 -0.00046 -0.00016
F6 -0.00004 -0.00021 0.00043
F7 -0.00007 0.00058 -0.00026
F8 0.00008 -0.00006 0.00031
F9 0.00079 -0.00396 -0.00087
F10 0.00006 0.00028 0.00009
F11 0.00446 0.00337 0.00387
F12 0.00090 -0.00134 -0.00002
F13 0.00369 0.00931 0.00253
F14 0.00035 -0.00080 -0.00070
F15 -0.00043 -0.00024 0.00032
F16 -0.00018 -0.00005 -0.00032
F17 -0.00016 -0.00005 -0.00039
F18 0.00926 -0.00575 -0.00472
F19 0.00002 0.00001 0.00009
F20 0.00032 -0.00001 0.00030
F21 -0.00169 -0.00073 0.00111
F22 0.00051 0.00084 0.00063
F23 -0.00017 0.00028 0.00031
F24 -0.00006 -0.00014 0.00074
F25 0.00035 0.00005 -0.00046
F26 0.00001 0.00007 -0.00018
F27 -0.00057 -0.00085 -0.00039
F28 -0.00008 0.00008 0.00099
F29 0.00022 -0.00071 0.00060
F30 -0.00043 -0.00022 -0.00050
F31 -0.00014 0.00047 0.00025
F32 -0.06191 0.02587 -0.04527

F32 moved by -0.01500 -0.00001 0.00000; energy -312470.189989
K1 -0.00009 -0.00003 0.00052
K2 0.00005 -0.00006 0.00020
K3 -0.00565 -0.01022 0.00043
K4 0.00013 -0.00002 -0.00021
K5 0.00015 0.00000 0.00055
K6 -0.00302 0.00132 0.00145
Rb1 -0.00032 -0.00004 -0.00009
Rb2 0.00032 0.00006 0.00053
Rb3 0.00015 0.00019 0.00014
Rb4 0.00074 0.00016 0.00019
Rb5 -0.00493 0.00183 -0.00340
Rb6 0.00012 0.00015 0.00021
Tl1 -0.00025 -0.00088 0.00017
Tl2 -0.00068 -0.00023 -0.00029
Tl3 -0.00032 0.00044 0.00052
Tl4 0.00058 -0.00112 -0.00232
Tl5 0.00011 -0.00068 0.00031
Tl6 -0.00166 0.00196 -0.00104
Hg1 -0.00143 0.00082 -0.00022
Hg2 0.00024 -0.00004 0.00082
Hg3 0.00061 -0.00241 -0.00018
Hg4 0.00114 -0.00062 0.00078
Hg5 -0.00031 -0.00119 0.00087
Hg6 -0.00049 -0.00001 0.00027
Hg7 -0.03752 0.03626 -0.04211
Au1 0.00212 0.00435 -0.00239
Au2 0.00017 0.00020 0.00031
Au3 0.00049 0.00019 -0.00011
Au4 0.00413 -0.00365 0.00166
Au5 0.00040 0.00035 0.00048
Au6 0.00027 0.00091 -0.00098
Au7 -0.00085 0.00048 -0.00141
F1 0.00020 0.00051 0.00041
F2 -0.00010 0.00045 -0.00026
F3 0.00000 -0.00011 -0.00003
F4 0.00007 0.00005 -0.00024
F5 -0.00061 0.00055 0.00059
F6 0.00013 0.00027 -0.00088
F7 0.00040 -0.00003 0.00024
F8 0.00000 0.00000 -0.00006
F9 -0.00071 0.00365 0.00114
F10 -0.00045 0.00034 -0.00005
F11 -0.00473 -0.00410 -0.00426
F12 -0.00108 0.00051 -0.00023
F13 -0.00331 -0.00948 -0.00178
F14 0.00029 0.00005 0.00057
F15 -0.00033 -0.00012 0.00001
F16 -0.00036 -0.00020 -0.00102
F17 -0.00017 0.00025 -0.00012
F18 -0.00938 0.00606 0.00541
F19 0.00032 -0.00032 -0.00040
F20 -0.00021 -0.00022 -0.00038
F21 0.00219 0.00098 -0.00208
F22 -0.00090 0.00003 -0.00040
F23 0.00005 0.00012 -0.00024
F24 0.00008 0.00016 0.00013
F25 -0.00024 -0.00021 0.00041
F26 0.00001 0.00008 -0.00061
F27 0.00083 -0.00014 0.00033
F28 -0.00010 -0.00015 -0.00010
F29 0.00012 -0.00003 -0.00002
F30 0.00036 -0.00016 0.00098
F31 -0.00001 -0.00003 -0.00009
F32 0.06321 -0.02711 0.04735

F32 moved by 0.00119 0.01495 0.00000; energy -312470.189969
K1 -0.00010 -0.00003 0.00095
K2 0.00004 -0.00005 0.00036
K3 0.00794 0.01609 -0.00078
K4 0.00008 -0.00011 -0.00030
K5 0.00018 -0.00013 0.00092
K6 -0.00079 0.00498 0.00317
Rb1 -0.00035 -0.00075 0.00015
Rb2 0.00039 0.00043 0.00065
Rb3 0.00018 0.00008 0.00020
Rb4 0.00010 -0.00003 -0.00054
Rb5 0.00100 0.00292 0.00033
Rb6 0.00012 0.00028 0.00025
Tl1 0.00047 -0.00190 0.00079
Tl2 -0.00142 0.00020 0.00338
Tl3 -0.00039 0.00014 0.00034
Tl4 0.00239 -0.00279 -0.00421
Tl5 0.00010 -0.00068 0.00087
Tl6 -0.00019 -0.00377 -0.00189
Hg1 -0.00076 0.00127 -0.00345
Hg2 0.00058 0.00018 0.00046
Hg3 0.00013 -0.00161 -0.00094
Hg4 0.00024 0.00225 -0.00065
Hg5 -0.00007 -0.00109 0.00114
Hg6 -0.00025 -0.00115 -0.00037
Hg7 -0.03475 0.03435 -0.03694
Au1 0.00302 0.00206 -0.00079
Au2 0.00037 -0.00021 0.00023
Au3 0.00020 0.00193 -0.00056
Au4 0.00144 -0.00330 0.00162
Au5 -0.00001 -0.00035 0.00029
Au6 -0.00033 0.00026 0.00025
Au7 -0.00091 0.00062 -0.00087
F1 0.00000 0.00067 0.00065
F2 -0.00022 0.00067 -0.00079
F3 0.00003 -0.00023 0.00000
F4 -0.00003 0.00022 -0.00031
F5 -0.00001 -0.00032 -0.00002
F6 0.00015 0.00032 -0.00118
F7 0.00016 0.00094 0.00065
F8 0.00003 0.00072 0.00017
F9 -0.00347 0.00453 0.00215
F10 0.00012 0.00050 -0.00023
F11 0.00133 -0.00345 0.00354
F12 0.00076 0.00008 -0.00256
F13 0.00562 0.00635 0.00293
F14 0.00038 0.00107 0.00097
F15 -0.00026 0.00020 0.00000
F16 -0.00036 -0.00018 -0.00108
F17 -0.00005 0.00067 -0.00006
F18 -0.00434 0.00007 0.00331
F19 0.00030 -0.00036 -0.00041
F20 -0.00030 -0.00028 -0.00069
F21 0.00042 0.00059 -0.00546
F22 -0.00009 -0.00096 -0.00044
F23 0.00011 0.00005 -0.00047
F24 0.00034 0.00025 -0.00043
F25 -0.00033 -0.00014 0.00055
F26 0.00001 0.00010 -0.00063
F27 -0.00067 0.00170 0.00346
F28 -0.00014 -0.00044 -0.00064
F29 -0.00005 0.00035 -0.00053
F30 -0.00072 0.00403 -0.00002
F31 0.00011 0.00001 0.00038
F32 0.02254 -0.06774 0.03314

F32 moved by -0.00119 -0.01495 0.00000; energy -312470.189937
K1 -0.00003 0.00005 -0.00062
K2 0.00010 -0.00016 -0.00026
K3 -0.00829 -0.01750 0.00126
K4 0.00010 0.00016 -0.00025
K5 0.00008 0.00028 -0.00050
K6 0.00047 -0.00528 -0.00307
Rb1 -0.00034 0.00105 -0.00018
Rb2 0.00019 -0.00039 -0.00086
Rb3 0.00010 0.00034 -0.00034
Rb4 0.00034 -0.00050 0.00075
Rb5 -0.00108 -0.00290 -0.00099
Rb6 0.00014 -0.00020 -0.00032
Tl1 -0.00021 0.00240 -0.00117
Tl2 0.00079 0.00008 -0.00530
Tl3 -0.00023 0.00030 -0.00032
Tl4 -0.00278 0.00342 0.00421
Tl5 0.00032 -0.00055 -0.00134
Tl6 -0.00089 0.00426 0.00174
Hg1 0.00042 -0.00046 0.00287
Hg2 0.00006 -0.00040 0.00004
Hg3 -0.00046 0.00081 0.00047
Hg4 -0.00010 -0.00209 0.00075
Hg5 0.00001 -0.00001 -0.00029
Hg6 0.00057 0.00144 0.00095
Hg7 0.03344 -0.03405 0.03562
Au1 -0.00326 -0.00206 0.00062
Au2 -0.00054 0.00108 0.00035
Au3 -0.00022 -0.00178 0.00108
Au4 -0.00068 0.00281 -0.00168
Au5 0.00031 0.00057 0.00044
Au6 0.00053 -0.00013 -0.00041
Au7 0.00024 -0.00064 0.00091
F1 0.00024 -0.00016 -0.00055
F2 -0.00005 0.00004 0.00059
F3 -0.00005 0.00021 0.00032
F4 0.00018 -0.00011 0.00009
F5 -0.00026 0.00042 0.00045
F6 -0.00005 -0.00026 0.00074
F7 0.00018 -0.00040 -0.00068
F8 0.00005 -0.00079 0.00007
F9 0.00363 -0.00486 -0.00188
F10 -0.00051 0.00012 0.00028
F11 -0.00156 0.00283 -0.00387
F12 -0.00098 -0.00087 0.00234
F13 -0.00504 -0.00649 -0.00215
F14 0.00026 -0.00183 -0.00111
F15 -0.00049 -0.00056 0.00033
F16 -0.00018 -0.00007 -0.00026
F17 -0.00027 -0.00048 -0.00045
F18 0.00435 0.00004 -0.00268
F19 0.00004 0.00004 0.00010
F20 0.00041 0.00005 0.00061
F21 0.00010 -0.00034 0.00458
F22 -0.00033 0.00184 0.00064
F23 -0.00022 0.00035 0.00054
F24 -0.00033 -0.00022 0.00130
F25 0.00044 -0.00002 -0.00060
F26 0.00001 0.00005 -0.00016
F27 0.00095 -0.00272 -0.00357
F28 -0.00004 0.00038 0.00153
F29 0.00039 -0.00109 0.00112
F30 0.00067 -0.00447 0.00052
F31 -0.00025 0.00043 -0.00022
F32 -0.02039 0.06911 -0.03214

F32 moved by 0.00262 0.00472 0.01400; energy -312470.190026
K1 0.00007 0.00021 -0.00099
K2 0.00014 -0.00026 -0.00069
K3 0.00354 0.00869 0.00230
K4 0.00008 0.00001 -0.00083
K5 0.00005 0.00023 -0.00069
K6 -0.00044 -0.00020 0.00323
Rb1 -0.00037 0.00032 0.00013
Rb2 -0.00007 0.00026 -0.00163
Rb3 0.00011 0.00038 -0.00092
Rb4 0.00029 -0.00173 -0.00015
Rb5 0.00254 0.00039 0.00296
Rb6 0.00028 -0.00029 -0.00121
Tl1 0.00025 0.00203 0.00082
Tl2 0.00204 0.00352 -0.00477
Tl3 -0.00059 -0.00121 -0.00224
Tl4 0.00022 -0.00016 0.00167
Tl5 -0.00016 -0.00097 -0.00199
Tl6 -0.00001 -0.00246 0.00362
Hg1 -0.00027 0.00015 -0.00142
Hg2 0.00056 -0.00017 -0.00129
Hg3 -0.00038 -0.00150 0.00232
Hg4 -0.00037 0.00040 -0.00055
Hg5 0.00011 0.00037 -0.00054
Hg6 0.00052 0.00021 -0.00013
Hg7 0.03523 -0.03147 0.04336
Au1 -0.00366 -0.00298 0.00619
Au2 -0.00028 0.00039 0.00036
Au3 -0.00007 0.00021 0.00047
Au4 -0.00163 0.00294 -0.00309
Au5 0.00010 0.00028 0.00044
Au6 0.00015 -0.00057 0.00019
Au7 -0.00063 -0.00038 0.00290
F1 0.00018 0.00204 -0.00211
F2 -0.00010 -0.00002 0.00081
F3 0.00010 0.00021 0.00094
F4 0.00002 0.00033 0.00040
F5 -0.00002 0.00013 0.00074
F6 -0.00014 -0.00069 0.00179
F7 0.00008 0.00143 -0.00151
F8 0.00013 0.00022 0.00048
F9 0.00003 -0.00151 -0.00279
F10 0.00006 -0.00011 0.00036
F11 0.00357 0.00202 0.00179
F12 -0.00023 -0.00211 -0.00042
F13 0.00545 0.00981 -0.00257
F14 0.00013 -0.00110 -0.00171
F15 -0.00045 0.00006 0.00057
F16 0.00001 0.00019 0.00048
F17 -0.00025 -0.00008 -0.00003
F18 -0.00010 0.00225 -0.00602
F19 -0.00012 0.00021 0.00060
F20 0.00058 0.00012 0.00086
F21 -0.00071 -0.00465 0.00610
F22 -0.00089 0.00003 0.00148
F23 -0.00034 0.00056 0.00089
F24 -0.00041 -0.00056 0.00123
F25 -0.00002 0.00002 0.00019
F26 -0.00004 0.00005 0.00062
F27 -0.00002 0.00019 0.00003
F28 -0.00009 0.00008 0.00217
F29 0.00062 -0.00155 0.00102
F30 -0.00027 -0.00137 -0.00115
F31 0.00085 0.00162 0.00226
F32 -0.04493 0.01564 -0.05534

F32 moved by -0.00262 -0.00472 -0.01400; energy -312470.190057
K1 -0.00019 -0.00018 0.00131
K2 0.00001 0.00005 0.00078
K3 -0.00318 -0.00868 -0.00183
K4 0.00009 0.00005 0.00028
K5 0.00021 -0.00008 0.00110
K6 0.00003 0.00014 -0.00279
Rb1 -0.00032 -0.00003 -0.00015
Rb2 0.00064 -0.00021 0.00140
Rb3 0.00018 0.00003 0.00077
Rb4 0.00016 0.00118 0.00036
Rb5 -0.00243 -0.00037 -0.00356
Rb6 -0.00002 0.00036 0.00112
Tl1 0.00002 -0.00153 -0.00116
Tl2 -0.00264 -0.00318 0.00286
Tl3 -0.00003 0.00163 0.00224
Tl4 -0.00058 0.00077 -0.00173
Tl5 0.00058 -0.00025 0.00151
Tl6 -0.00107 0.00290 -0.00375
Hg1 -0.00009 0.00068 0.00081
Hg2 0.00007 -0.00005 0.00179
Hg3 0.00006 0.00068 -0.00277
Hg4 0.00051 -0.00024 0.00064
Hg5 -0.00017 -0.00148 0.00138
Hg6 -0.00021 0.00006 0.00070
Hg7 -0.03673 0.03315 -0.04436
Au1 0.00334 0.00295 -0.00623
Au2 0.00012 0.00047 0.00022
Au3 0.00004 -0.00011 0.00006
Au4 0.00242 -0.00342 0.00310
Au5 0.00020 -0.00006 0.00028
Au6 0.00006 0.00070 -0.00035
Au7 -0.00001 0.00035 -0.00291
F1 0.00004 -0.00150 0.00217
F2 -0.00017 0.00072 -0.00100
F3 -0.00011 -0.00023 -0.00062
F4 0.00013 -0.00021 -0.00062
F5 -0.00026 -0.00003 -0.00030
F6 0.00024 0.00075 -0.00223
F7 0.00026 -0.00087 0.00147
F8 -0.00006 -0.00029 -0.00022
F9 0.00005 0.00127 0.00305
F10 -0.00046 0.00073 -0.00031
F11 -0.00385 -0.00271 -0.00214
F12 0.00003 0.00129 0.00014
F13 -0.00497 -0.01001 0.00318
F14 0.00051 0.00035 0.00157
F15 -0.00030 -0.00041 -0.00023
F16 -0.00055 -0.00044 -0.00181
F17 -0.00008 0.00028 -0.00047
F18 0.00012 -0.00212 0.00660
F19 0.00046 -0.00052 -0.00090
F20 -0.00047 -0.00035 -0.00093
F21 0.00121 0.00478 -0.00690
F22 0.00047 0.00083 -0.00126
F23 0.00022 -0.00015 -0.00081
F24 0.00042 0.00058 -0.00036
F25 0.00013 -0.00018 -0.00024
F26 0.00006 0.00009 -0.00140
F27 0.00029 -0.00121 -0.00010
F28 -0.00009 -0.00015 -0.00127
F29 -0.00027 0.00080 -0.00043
F30 0.00020 0.00099 0.00162
F31 -0.00097 -0.00117 -0.00207
F32 0.04668 -0.01712 0.05566
```

The force constants are Φ(iα, jβ) = −ΔF(jβ)/Δu(iα), with the forces at rest taken off. In the first cell the force on K1 changes by -0.04741 eV/Å along its shift, so its spring that way is 0.04741/0.015 = 3.161 eV/Å² from this one sense. The two senses are averaged, and symmetry supplies the other atoms.

An exact Φ is symmetric, and each row sums to zero over the atoms, since moving the whole crystal costs nothing. The raw one is asymmetric by 0.00026 eV/Å² in root mean square and 0.014 at most, and its sums miss zero by up to 0.0041. Both faults were taken out. That repair, weighted by the masses and applied to a mode's eigenvector, measures the mode's noise, which is taken as no less than the root-mean-square asymmetry divided by the mode's mean mass, weighted by the squared displacements. For the lowest mode its size is 1.68e-05 eV/Å²/amu, which is worth 521.47 × √1.68e-05 = 2.1 cm⁻¹. A mode whose frequency is under its own noise can't be told from zero.

Each site's own block of Φ gives the springs that hold it when all other atoms stand still, and the frequencies at which it would rattle alone:

| Site | Atoms | Principal springs (eV/Å²) | Lone frequencies (cm⁻¹) |
| --- | --- | --- | --- |
| K1 | 1 | 2.47 3.14 4.02 | 131 148 167 |
| K2 | 1 | 1.68 3.55 4.91 | 108 157 185 |
| K3 | 1 | 1.88 3.49 4.91 | 114 156 185 |
| K4 | 1 | 1.97 3.25 4.43 | 117 150 175 |
| K5 | 1 | 1.71 2.63 3.89 | 109 135 165 |
| K6 | 1 | 2.35 2.48 3.50 | 128 131 156 |
| Rb1 | 1 | 2.20 2.74 2.90 | 84 93 96 |
| Rb2 | 1 | 1.83 2.67 3.30 | 76 92 102 |
| Rb3 | 1 | 2.12 3.32 3.97 | 82 103 112 |
| Rb4 | 1 | 2.10 3.25 3.76 | 82 102 109 |
| Rb5 | 1 | 1.28 2.78 4.27 | 64 94 117 |
| Rb6 | 1 | 1.67 3.03 6.02 | 73 98 138 |
| Tl1 | 1 | 2.03 2.66 4.38 | 52 59 76 |
| Tl2 | 1 | 15.71 17.26 22.87 | 145 152 174 |
| Tl3 | 1 | 12.58 18.58 22.82 | 129 157 174 |
| Tl4 | 1 | 3.51 8.26 14.99 | 68 105 141 |
| Tl5 | 1 | 6.52 9.13 17.97 | 93 110 155 |
| Tl6 | 1 | 6.20 9.10 17.52 | 91 110 153 |
| Hg1 | 1 | 2.75 5.48 14.52 | 61 86 140 |
| Hg2 | 1 | 2.99 5.93 16.00 | 64 90 147 |
| Hg3 | 1 | 3.09 7.67 13.32 | 65 102 134 |
| Hg4 | 1 | 2.36 7.06 18.42 | 57 98 158 |
| Hg5 | 1 | 2.26 6.68 14.88 | 55 95 142 |
| Hg6 | 1 | 3.33 8.55 13.15 | 67 108 133 |
| Hg7 | 1 | 5.20 7.76 15.89 | 84 103 147 |
| Au1 | 1 | 1.52 4.22 11.51 | 46 76 126 |
| Au2 | 1 | 2.45 8.67 12.99 | 58 109 134 |
| Au3 | 1 | 2.80 7.08 12.23 | 62 99 130 |
| Au4 | 1 | 2.78 7.05 11.15 | 62 99 124 |
| Au5 | 1 | 3.22 5.53 11.77 | 67 87 127 |
| Au6 | 1 | 2.00 7.96 12.89 | 53 105 133 |
| Au7 | 1 | 2.07 8.78 10.75 | 53 110 122 |
| F1 | 1 | 2.56 3.11 7.90 | 191 211 336 |
| F2 | 1 | 1.71 2.64 6.72 | 157 194 310 |
| F3 | 1 | 1.60 3.32 10.90 | 151 218 395 |
| F4 | 1 | 1.18 3.65 10.59 | 130 229 389 |
| F5 | 1 | 1.90 2.49 8.89 | 165 189 357 |
| F6 | 1 | 1.62 2.54 8.31 | 152 191 345 |
| F7 | 1 | 1.61 3.70 9.67 | 152 230 372 |
| F8 | 1 | 1.39 5.90 6.67 | 141 291 309 |
| F9 | 1 | 1.78 2.13 6.71 | 160 175 310 |
| F10 | 1 | 1.84 3.42 4.86 | 162 221 264 |
| F11 | 1 | 1.31 2.10 3.25 | 137 173 216 |
| F12 | 1 | 1.60 2.49 10.29 | 151 189 384 |
| F13 | 1 | 2.01 3.20 5.02 | 169 214 268 |
| F14 | 1 | 1.76 3.15 5.45 | 159 212 279 |
| F15 | 1 | 1.08 2.91 8.86 | 124 204 356 |
| F16 | 1 | 3.01 4.18 8.05 | 208 245 339 |
| F17 | 1 | 1.71 2.20 5.74 | 156 178 287 |
| F18 | 1 | 2.33 3.13 5.62 | 183 212 284 |
| F19 | 1 | 1.48 2.37 7.83 | 146 184 335 |
| F20 | 1 | 1.08 1.75 8.41 | 124 158 347 |
| F21 | 1 | 1.29 2.00 7.89 | 136 169 336 |
| F22 | 1 | 1.36 1.65 8.28 | 139 154 344 |
| F23 | 1 | 2.01 3.00 3.93 | 170 207 237 |
| F24 | 1 | 1.67 2.25 8.25 | 155 179 344 |
| F25 | 1 | 1.47 2.59 8.05 | 145 193 340 |
| F26 | 1 | 2.06 3.70 7.76 | 172 230 333 |
| F27 | 1 | 3.05 4.83 5.13 | 209 263 271 |
| F28 | 1 | 2.35 3.14 10.37 | 183 212 385 |
| F29 | 1 | 1.31 2.03 8.60 | 137 170 351 |
| F30 | 1 | 2.25 2.39 7.25 | 180 185 322 |
| F31 | 1 | 2.21 3.13 7.44 | 178 212 326 |
| F32 | 1 | 1.01 2.85 9.24 | 120 202 364 |

### The modes

Dividing Φ by the square roots of the two masses gives the dynamical matrix, whose eigenvalues are the squared frequencies. Three are the crystal's rigid translations, which leaves 189 optical modes. The matrix was first split by the point group's representations, so that each mode has a label however close two frequencies lie. By symmetry the optical modes are 189A, allowed in both Raman and infrared spectra.

For the highest mode the eigenvalue is 0.7235 eV/Å²/amu, and 521.47 × √0.7235 = 443.6 cm⁻¹. The number of atoms that take part is the inverse of the sum of the squares of their shares of the kinetic energy.

| Mode | cm⁻¹ | THz | Symmetry | Allowed in | Atoms taking part | Kinetic energy and motion |
| --- | --- | --- | --- | --- | --- | --- |
| 1 | 19.1 | 0.57 | A | Raman and infrared | 16.1 | Tl 26%, F 20%, Au 19% |
| 2 | 20.4 | 0.61 | A | Raman and infrared | 21.3 | Hg 27%, Tl 26%, Au 25% |
| 3 | 22.6 | 0.68 | A | Raman and infrared | 14.5 | Au 37%, Hg 22%, Tl 21% |
| 4 | 23.7 | 0.71 | A | Raman and infrared | 19.9 | Tl 29%, Au 26%, Hg 19% |
| 5 | 23.9 | 0.72 | A | Raman and infrared | 13.6 | Tl 35%, Au 20%, Hg 18% |
| 6 | 26.1 | 0.78 | A | Raman and infrared | 12.2 | Hg 31%, Au 27%, Tl 24% |
| 7 | 28.4 | 0.85 | A | Raman and infrared | 19.1 | Hg 33%, Au 28%, Tl 18% |
| 8 | 31.2 | 0.94 | A | Raman and infrared | 21.7 | Tl 24%, Au 21%, Rb 20% |
| 9 | 32.6 | 0.98 | A | Raman and infrared | 17.5 | Tl 34%, Au 21%, Hg 15% |
| 10 | 33.6 | 1.01 | A | Raman and infrared | 21.4 | Hg 27%, Tl 23%, Au 21% |
| 11 | 33.9 | 1.02 | A | Raman and infrared | 12.0 | Au 41%, Hg 26%, Tl 18% |
| 12 | 35.0 | 1.05 | A | Raman and infrared | 13.2 | Au 51%, Hg 27% |
| 13 | 38.3 | 1.15 | A | Raman and infrared | 12.3 | Tl 35%, Hg 23%, Au 18% |
| 14 | 39.5 | 1.18 | A | Raman and infrared | 16.9 | Hg 37%, Tl 23%, Au 18% |
| 15 | 40.7 | 1.22 | A | Raman and infrared | 11.6 | Tl 31%, Hg 30% |
| 16 | 41.5 | 1.24 | A | Raman and infrared | 16.8 | Hg 30%, Au 24%, Tl 18% |
| 17 | 42.6 | 1.28 | A | Raman and infrared | 12.9 | Tl 37%, Hg 28%, Au 20% |
| 18 | 43.5 | 1.30 | A | Raman and infrared | 18.8 | Hg 36%, Tl 26% |
| 19 | 43.5 | 1.30 | A | Raman and infrared | 21.1 | Hg 28%, Tl 25%, Au 20% |
| 20 | 44.0 | 1.32 | A | Raman and infrared | 24.8 | Tl 27%, Rb 19%, Hg 18% |
| 21 | 46.2 | 1.39 | A | Raman and infrared | 16.4 | Hg 39%, Au 20%, Tl 17% |
| 22 | 47.7 | 1.43 | A | Raman and infrared | 17.9 | Hg 35%, Tl 20%, Rb 18% |
| 23 | 48.3 | 1.45 | A | Raman and infrared | 20.1 | Tl 32%, Rb 19%, Hg 19% |
| 24 | 49.8 | 1.49 | A | Raman and infrared | 20.3 | Au 32%, Hg 29%, Tl 16% |
| 25 | 50.7 | 1.52 | A | Raman and infrared | 21.4 | Au 34%, Tl 21%, Hg 18% |
| 26 | 51.6 | 1.55 | A | Raman and infrared | 17.4 | Au 33%, Hg 25%, Tl 21% |
| 27 | 52.7 | 1.58 | A | Raman and infrared | 26.3 | Tl 29%, Hg 24%, Au 21% |
| 28 | 54.0 | 1.62 | A | Raman and infrared | 18.2 | Tl 40%, Hg 19% |
| 29 | 56.2 | 1.68 | A | Raman and infrared | 20.3 | Hg 34%, Tl 25% |
| 30 | 57.1 | 1.71 | A | Raman and infrared | 19.3 | Tl 30%, Hg 22%, Au 19% |
| 31 | 58.4 | 1.75 | A | Raman and infrared | 18.5 | Hg 37%, Au 23%, Rb 16% |
| 32 | 59.0 | 1.77 | A | Raman and infrared | 16.2 | Tl 34%, Rb 24% |
| 33 | 60.2 | 1.80 | A | Raman and infrared | 18.3 | Hg 39%, Tl 20% |
| 34 | 61.2 | 1.83 | A | Raman and infrared | 21.7 | Hg 28%, Au 24%, Tl 21% |
| 35 | 63.0 | 1.89 | A | Raman and infrared | 18.0 | Au 29%, Hg 24%, Rb 19% |
| 36 | 63.1 | 1.89 | A | Raman and infrared | 21.7 | Au 29%, Tl 24%, Hg 20% |
| 37 | 64.2 | 1.92 | A | Raman and infrared | 16.1 | Rb 37%, Hg 19%, Tl 16% |
| 38 | 64.9 | 1.94 | A | Raman and infrared | 20.2 | Rb 28%, Tl 18%, Au 18% |
| 39 | 66.3 | 1.99 | A | Raman and infrared | 25.2 | Rb 24%, Au 20%, Hg 19% |
| 40 | 67.7 | 2.03 | A | Raman and infrared | 18.0 | Hg 26%, Au 25%, Rb 19% |
| 41 | 68.1 | 2.04 | A | Raman and infrared | 20.6 | Rb 22%, Hg 22%, Au 22% |
| 42 | 69.4 | 2.08 | A | Raman and infrared | 16.9 | Rb 35%, F 20%, Au 16% |
| 43 | 71.2 | 2.13 | A | Raman and infrared | 23.1 | Hg 27%, Au 25%, Rb 17% |
| 44 | 73.0 | 2.19 | A | Raman and infrared | 20.9 | Tl 28%, Hg 20%, Au 18% |
| 45 | 74.0 | 2.22 | A | Raman and infrared | 15.4 | Hg 38%, Au 18%, Tl 17% |
| 46 | 75.2 | 2.25 | A | Raman and infrared | 14.0 | Rb 39%, F 19%, Hg 17% |
| 47 | 76.5 | 2.29 | A | Raman and infrared | 28.3 | Rb 27%, Hg 21%, F 16% |
| 48 | 78.2 | 2.34 | A | Raman and infrared | 27.2 | Rb 27%, F 19%, K 16% |
| 49 | 79.9 | 2.40 | A | Raman and infrared | 14.5 | Rb 33%, F 19%, Tl 17% |
| 50 | 81.3 | 2.44 | A | Raman and infrared | 21.4 | Hg 38%, F 18% |
| 51 | 82.1 | 2.46 | A | Raman and infrared | 28.4 | Rb 25%, F 20%, Hg 17% |
| 52 | 82.7 | 2.48 | A | Raman and infrared | 20.7 | Rb 30%, F 24%, K 18% |
| 53 | 84.0 | 2.52 | A | Raman and infrared | 24.8 | Rb 27%, Tl 18%, F 18% |
| 54 | 86.0 | 2.58 | A | Raman and infrared | 23.4 | Rb 36%, F 20%, Hg 19% |
| 55 | 86.7 | 2.60 | A | Raman and infrared | 19.5 | Rb 42%, F 15% |
| 56 | 87.3 | 2.62 | A | Raman and infrared | 19.2 | Hg 43%, F 16%, Rb 15% |
| 57 | 89.8 | 2.69 | A | Raman and infrared | 19.2 | Au 21%, Rb 21%, Tl 19% |
| 58 | 90.3 | 2.71 | A | Raman and infrared | 14.9 | Rb 29%, F 28%, K 26% |
| 59 | 90.8 | 2.72 | A | Raman and infrared | 24.8 | F 34%, Rb 24% |
| 60 | 93.0 | 2.79 | A | Raman and infrared | 15.4 | Rb 29%, F 19%, Au 19% |
| 61 | 94.0 | 2.82 | A | Raman and infrared | 10.1 | Rb 41%, F 27%, K 19% |
| 62 | 94.7 | 2.84 | A | Raman and infrared | 18.8 | Rb 39%, Hg 20%, F 18% |
| 63 | 94.9 | 2.84 | A | Raman and infrared | 23.2 | Au 28%, F 22%, Rb 16% |
| 64 | 97.2 | 2.91 | A | Raman and infrared | 25.6 | F 26%, Rb 24%, K 23% |
| 65 | 100.2 | 3.01 | A | Raman and infrared | 24.8 | Au 28%, F 27%, Rb 19% |
| 66 | 100.8 | 3.02 | A | Raman and infrared | 24.3 | F 37%, Rb 18% |
| 67 | 102.7 | 3.08 | A | Raman and infrared | 23.9 | F 37%, Rb 22% |
| 68 | 103.8 | 3.11 | A | Raman and infrared | 28.2 | F 33%, Rb 25% |
| 69 | 104.5 | 3.13 | A | Raman and infrared | 34.0 | F 35%, K 16%, Rb 16% |
| 70 | 106.3 | 3.19 | A | Raman and infrared | 21.3 | Rb 24%, F 19%, K 16% |
| 71 | 106.7 | 3.20 | A | Raman and infrared | 18.8 | F 34%, K 24%, Rb 19% |
| 72 | 107.3 | 3.22 | A | Raman and infrared | 22.7 | Au 25%, F 19%, Rb 18% |
| 73 | 108.5 | 3.25 | A | Raman and infrared | 21.0 | F 40%, Rb 30% |
| 74 | 109.5 | 3.28 | A | Raman and infrared | 18.5 | Au 44%, F 18% |
| 75 | 110.0 | 3.30 | A | Raman and infrared | 30.2 | F 31%, Au 21%, Hg 15% |
| 76 | 111.3 | 3.34 | A | Raman and infrared | 25.4 | F 39%, Rb 21% |
| 77 | 113.1 | 3.39 | A | Raman and infrared | 20.8 | K 30%, F 26%, Rb 18% |
| 78 | 113.9 | 3.41 | A | Raman and infrared | 26.9 | F 43%, K 19% |
| 79 | 116.0 | 3.48 | A | Raman and infrared | 29.5 | F 40%, K 29% |
| 80 | 116.9 | 3.50 | A | Raman and infrared | 31.3 | F 38%, Au 20%, K 19% |
| 81 | 118.3 | 3.55 | A | Raman and infrared | 29.4 | F 38%, Hg 17%, Au 16% |
| 82 | 120.4 | 3.61 | A | Raman and infrared | 23.5 | K 32%, F 31% |
| 83 | 121.0 | 3.63 | A | Raman and infrared | 24.3 | F 34%, K 26% |
| 84 | 122.9 | 3.68 | A | Raman and infrared | 24.1 | F 51%, K 20% |
| 85 | 124.6 | 3.74 | A | Raman and infrared | 30.2 | F 44%, K 24%, Rb 16% |
| 86 | 126.8 | 3.80 | A | Raman and infrared | 27.6 | F 39%, K 27%, Rb 17% |
| 87 | 127.1 | 3.81 | A | Raman and infrared | 28.5 | F 37%, K 17% |
| 88 | 128.6 | 3.86 | A | Raman and infrared | 22.0 | F 48%, K 26% |
| 89 | 129.8 | 3.89 | A | Raman and infrared | 26.6 | F 56%, Au 15% |
| 90 | 131.9 | 3.96 | A | Raman and infrared | 18.8 | F 60%, K 16% |
| 91 | 132.5 | 3.97 | A | Raman and infrared | 17.8 | F 59%, K 23% |
| 92 | 134.5 | 4.03 | A | Raman and infrared | 19.8 | F 58%, K 21% |
| 93 | 136.1 | 4.08 | A | Raman and infrared | 11.6 | F 45%, K 32% |
| 94 | 138.0 | 4.14 | A | Raman and infrared | 20.8 | F 55%, Au 19% |
| 95 | 138.6 | 4.15 | A | Raman and infrared | 20.5 | F 52%, K 28% |
| 96 | 140.8 | 4.22 | A | Raman and infrared | 24.2 | F 46%, K 17%, Au 16% |
| 97 | 142.3 | 4.27 | A | Raman and infrared | 21.3 | F 56%, K 16% |
| 98 | 143.7 | 4.31 | A | Raman and infrared | 26.7 | F 61%, K 19% |
| 99 | 144.8 | 4.34 | A | Raman and infrared | 20.0 | F 50%, K 24% |
| 100 | 146.9 | 4.40 | A | Raman and infrared | 24.8 | F 55%, K 21% |
| 101 | 147.9 | 4.44 | A | Raman and infrared | 29.4 | F 55%, K 18% |
| 102 | 148.5 | 4.45 | A | Raman and infrared | 15.8 | F 37%, Au 29%, Hg 18% |
| 103 | 149.7 | 4.49 | A | Raman and infrared | 25.8 | F 52%, K 22% |
| 104 | 152.6 | 4.57 | A | Raman and infrared | 33.2 | F 50%, Au 18% |
| 105 | 152.8 | 4.58 | A | Raman and infrared | 26.9 | F 50%, K 20% |
| 106 | 154.0 | 4.62 | A | Raman and infrared | 25.8 | F 54%, Au 21% |
| 107 | 155.6 | 4.66 | A | Raman and infrared | 27.5 | F 63%, K 17% |
| 108 | 156.0 | 4.68 | A | Raman and infrared | 28.1 | F 57% |
| 109 | 158.7 | 4.76 | A | Raman and infrared | 26.9 | F 55%, K 25% |
| 110 | 159.6 | 4.78 | A | Raman and infrared | 22.8 | F 59% |
| 111 | 161.5 | 4.84 | A | Raman and infrared | 12.2 | F 67%, K 21% |
| 112 | 162.4 | 4.87 | A | Raman and infrared | 14.3 | F 63%, K 18% |
| 113 | 164.7 | 4.94 | A | Raman and infrared | 13.0 | F 66% |
| 114 | 166.3 | 4.99 | A | Raman and infrared | 24.8 | F 53%, K 24% |
| 115 | 167.1 | 5.01 | A | Raman and infrared | 24.9 | F 58%, Au 19% |
| 116 | 170.0 | 5.10 | A | Raman and infrared | 27.4 | F 41%, Au 29%, K 15% |
| 117 | 170.2 | 5.10 | A | Raman and infrared | 9.3 | F 53%, Au 27% |
| 118 | 172.3 | 5.17 | A | Raman and infrared | 16.4 | F 79% |
| 119 | 173.6 | 5.20 | A | Raman and infrared | 12.3 | Au 60%, F 23% |
| 120 | 174.2 | 5.22 | A | Raman and infrared | 24.6 | F 71% |
| 121 | 177.0 | 5.31 | A | Raman and infrared | 13.7 | F 75% |
| 122 | 178.2 | 5.34 | A | Raman and infrared | 13.6 | F 78% |
| 123 | 179.5 | 5.38 | A | Raman and infrared | 25.9 | F 62%, K 24% |
| 124 | 180.9 | 5.42 | A | Raman and infrared | 15.6 | F 73%, K 20% |
| 125 | 184.8 | 5.54 | A | Raman and infrared | 12.8 | F 82% |
| 126 | 186.2 | 5.58 | A | Raman and infrared | 8.9 | F 66%, K 25% |
| 127 | 186.5 | 5.59 | A | Raman and infrared | 16.2 | F 78% |
| 128 | 189.7 | 5.69 | A | Raman and infrared | 17.7 | F 80% |
| 129 | 191.0 | 5.72 | A | Raman and infrared | 19.0 | F 72%, K 20% |
| 130 | 194.1 | 5.82 | A | Raman and infrared | 11.1 | F 79% |
| 131 | 196.6 | 5.89 | A | Raman and infrared | 19.2 | F 82% |
| 132 | 198.0 | 5.94 | A | Raman and infrared | 16.5 | F 84% |
| 133 | 200.3 | 6.00 | A | Raman and infrared | 15.9 | F 74%, K 18% |
| 134 | 202.7 | 6.08 | A | Raman and infrared | 11.8 | F 87% |
| 135 | 203.7 | 6.11 | A | Raman and infrared | 19.3 | F 83% |
| 136 | 205.2 | 6.15 | A | Raman and infrared | 8.4 | F 87% |
| 137 | 206.3 | 6.18 | A | Raman and infrared | 11.5 | F 87% |
| 138 | 209.8 | 6.29 | A | Raman and infrared | 17.2 | F 89% |
| 139 | 213.5 | 6.40 | A | Raman and infrared | 12.0 | F 87% |
| 140 | 216.8 | 6.50 | A | Raman and infrared | 10.0 | F 79% |
| 141 | 219.1 | 6.57 | A | Raman and infrared | 7.1 | F 94% |
| 142 | 220.2 | 6.60 | A | Raman and infrared | 9.5 | F 85% |
| 143 | 223.0 | 6.68 | A | Raman and infrared | 8.4 | F 92% |
| 144 | 224.8 | 6.74 | A | Raman and infrared | 6.0 | F 87%; stretches Hg–F |
| 145 | 227.9 | 6.83 | A | Raman and infrared | 11.8 | F 84% |
| 146 | 230.1 | 6.90 | A | Raman and infrared | 12.5 | F 86% |
| 147 | 232.3 | 6.96 | A | Raman and infrared | 8.6 | F 85% |
| 148 | 232.7 | 6.98 | A | Raman and infrared | 11.3 | F 89% |
| 149 | 236.3 | 7.08 | A | Raman and infrared | 9.6 | F 87% |
| 150 | 240.1 | 7.20 | A | Raman and infrared | 6.7 | F 90% |
| 151 | 241.1 | 7.23 | A | Raman and infrared | 5.9 | F 93% |
| 152 | 244.3 | 7.32 | A | Raman and infrared | 10.0 | F 88% |
| 153 | 245.5 | 7.36 | A | Raman and infrared | 14.5 | F 87% |
| 154 | 249.6 | 7.48 | A | Raman and infrared | 6.9 | F 90%; stretches Tl–F |
| 155 | 254.7 | 7.64 | A | Raman and infrared | 6.6 | F 90% |
| 156 | 258.5 | 7.75 | A | Raman and infrared | 12.1 | F 89% |
| 157 | 259.7 | 7.79 | A | Raman and infrared | 6.1 | F 88% |
| 158 | 268.3 | 8.04 | A | Raman and infrared | 3.6 | F 91%; stretches Hg–F |
| 159 | 276.1 | 8.28 | A | Raman and infrared | 5.6 | F 91% |
| 160 | 279.5 | 8.38 | A | Raman and infrared | 3.0 | F 93% |
| 161 | 282.1 | 8.46 | A | Raman and infrared | 2.6 | F 90% |
| 162 | 289.2 | 8.67 | A | Raman and infrared | 8.4 | F 96% |
| 163 | 291.0 | 8.73 | A | Raman and infrared | 3.6 | F 91%; stretches Hg–F |
| 164 | 293.2 | 8.79 | A | Raman and infrared | 5.9 | F 95%; stretches Hg–F and Tl–F |
| 165 | 294.1 | 8.82 | A | Raman and infrared | 10.6 | F 96% |
| 166 | 303.0 | 9.08 | A | Raman and infrared | 6.1 | F 97%; stretches Tl–F |
| 167 | 310.5 | 9.31 | A | Raman and infrared | 4.8 | F 96%; stretches Tl–F |
| 168 | 312.5 | 9.37 | A | Raman and infrared | 9.6 | F 96%; stretches Tl–F |
| 169 | 317.9 | 9.53 | A | Raman and infrared | 4.7 | F 92%; stretches Hg–F |
| 170 | 324.4 | 9.72 | A | Raman and infrared | 7.6 | F 95%; stretches Tl–F |
| 171 | 327.1 | 9.81 | A | Raman and infrared | 3.6 | F 92%; stretches Hg–F |
| 172 | 334.3 | 10.02 | A | Raman and infrared | 5.0 | F 94%; stretches Hg–F |
| 173 | 338.1 | 10.14 | A | Raman and infrared | 7.2 | F 94%; stretches Tl–F |
| 174 | 342.6 | 10.27 | A | Raman and infrared | 9.0 | F 93%; stretches Tl–F and Hg–F |
| 175 | 346.5 | 10.39 | A | Raman and infrared | 6.1 | F 93%; stretches Tl–F |
| 176 | 353.0 | 10.58 | A | Raman and infrared | 11.9 | F 93%; stretches Tl–F and Hg–F |
| 177 | 354.5 | 10.63 | A | Raman and infrared | 6.8 | F 91%; stretches Tl–F |
| 178 | 356.6 | 10.69 | A | Raman and infrared | 8.6 | F 92%; stretches Hg–F and Tl–F |
| 179 | 366.1 | 10.98 | A | Raman and infrared | 8.0 | F 93%; stretches Tl–F and Hg–F |
| 180 | 368.7 | 11.05 | A | Raman and infrared | 5.7 | F 90%; stretches Tl–F |
| 181 | 379.0 | 11.36 | A | Raman and infrared | 10.6 | F 90%; stretches Tl–F and Hg–F |
| 182 | 381.6 | 11.44 | A | Raman and infrared | 13.7 | F 90%; stretches Tl–F |
| 183 | 388.0 | 11.63 | A | Raman and infrared | 3.6 | F 92%; stretches Hg–F |
| 184 | 389.7 | 11.68 | A | Raman and infrared | 6.1 | F 91%; stretches Hg–F and Tl–F |
| 185 | 411.2 | 12.33 | A | Raman and infrared | 7.2 | F 91%; stretches Tl–F |
| 186 | 418.1 | 12.53 | A | Raman and infrared | 5.5 | F 88%; stretches Tl–F |
| 187 | 426.2 | 12.78 | A | Raman and infrared | 6.3 | F 88%; stretches Tl–F |
| 188 | 438.7 | 13.15 | A | Raman and infrared | 5.7 | F 99%; stretches Tl–F |
| 189 | 443.6 | 13.30 | A | Raman and infrared | 5.8 | F 99%; stretches Tl–F |

The eigenvectors of the lowest and highest modes follow, weighted by mass and of unit length, with one partner of any degenerate set:

| Atom | 19 cm⁻¹ (A) | 20 cm⁻¹ (A) | 23 cm⁻¹ (A) | 439 cm⁻¹ (A) | 444 cm⁻¹ (A) |
| --- | --- | --- | --- | --- | --- |
| K1 | 0.006 -0.024 -0.072 | -0.054 0.014 0.070 | -0.022 0.022 0.047 | 0.000 -0.002 0.023 | 0.000 0.002 -0.001 |
| K2 | 0.010 0.002 0.015 | -0.106 -0.026 -0.095 | -0.065 0.007 -0.052 | -0.002 0.001 0.005 | -0.013 0.010 0.022 |
| K3 | -0.058 -0.043 -0.020 | 0.066 0.002 0.003 | -0.040 -0.072 -0.019 | 0.013 -0.001 -0.027 | -0.002 0.000 0.002 |
| K4 | 0.023 -0.009 -0.001 | -0.013 0.043 -0.035 | -0.001 0.063 -0.017 | -0.002 -0.002 0.001 | -0.007 -0.005 0.015 |
| K5 | -0.041 -0.066 0.009 | -0.012 -0.009 -0.009 | -0.051 0.032 0.007 | 0.000 -0.012 0.024 | 0.008 0.027 -0.007 |
| K6 | -0.088 -0.130 -0.027 | 0.053 -0.046 -0.028 | -0.038 -0.085 -0.005 | 0.002 0.017 -0.012 | -0.011 -0.012 -0.021 |
| Rb1 | -0.103 -0.065 -0.009 | 0.018 -0.038 -0.095 | -0.140 -0.080 -0.054 | -0.003 -0.009 -0.003 | -0.008 0.016 -0.018 |
| Rb2 | -0.226 -0.073 -0.021 | 0.073 -0.025 -0.004 | -0.019 0.008 0.033 | 0.001 0.006 0.008 | 0.002 -0.016 -0.002 |
| Rb3 | 0.005 -0.042 -0.037 | -0.090 0.034 0.044 | 0.015 0.110 0.015 | 0.001 -0.002 0.002 | 0.006 -0.010 0.012 |
| Rb4 | -0.035 -0.078 -0.038 | 0.109 -0.039 0.032 | -0.043 -0.094 0.014 | -0.003 0.009 -0.004 | 0.007 -0.007 -0.011 |
| Rb5 | -0.049 -0.061 -0.107 | 0.076 -0.032 0.030 | -0.074 -0.098 0.000 | -0.004 0.007 -0.012 | 0.000 -0.002 0.000 |
| Rb6 | -0.108 0.116 -0.019 | -0.027 -0.140 -0.040 | -0.044 -0.096 0.018 | 0.004 0.019 0.011 | 0.034 -0.014 0.006 |
| Tl1 | -0.207 -0.003 0.095 | 0.101 -0.017 -0.008 | -0.177 -0.177 0.027 | 0.004 -0.006 -0.006 | 0.000 0.002 -0.002 |
| Tl2 | -0.339 -0.139 -0.098 | 0.130 -0.098 0.053 | -0.081 -0.151 0.021 | 0.007 0.008 0.045 | -0.005 0.002 -0.014 |
| Tl3 | -0.068 -0.091 -0.074 | -0.092 -0.046 -0.109 | -0.162 0.025 -0.135 | 0.006 -0.011 0.011 | 0.006 -0.028 0.017 |
| Tl4 | 0.016 0.035 -0.001 | 0.247 0.186 -0.054 | 0.056 0.044 -0.079 | 0.001 -0.001 -0.004 | 0.001 0.000 -0.003 |
| Tl5 | 0.066 -0.020 -0.023 | -0.188 0.048 0.008 | 0.049 0.099 0.076 | 0.001 0.000 0.001 | 0.004 0.000 0.009 |
| Tl6 | 0.156 -0.010 0.105 | 0.235 -0.063 0.014 | -0.060 -0.179 0.051 | 0.000 -0.006 -0.019 | -0.003 0.006 -0.047 |
| Hg1 | -0.007 -0.001 0.013 | 0.015 0.001 0.036 | 0.056 0.088 -0.083 | 0.000 0.000 -0.001 | 0.002 0.001 0.000 |
| Hg2 | 0.011 -0.059 -0.012 | -0.247 0.012 -0.077 | -0.164 0.144 -0.104 | 0.002 0.000 0.005 | 0.005 0.008 0.034 |
| Hg3 | 0.295 0.219 0.050 | 0.167 0.021 0.050 | -0.078 -0.163 0.000 | 0.000 0.000 -0.005 | 0.000 0.000 -0.004 |
| Hg4 | 0.011 0.079 0.075 | 0.014 0.106 -0.174 | 0.072 0.055 -0.114 | 0.000 0.000 0.000 | -0.003 0.004 0.005 |
| Hg5 | -0.006 -0.049 -0.038 | -0.208 0.144 0.152 | 0.197 0.159 0.036 | 0.000 0.002 -0.003 | 0.000 -0.002 0.003 |
| Hg6 | 0.115 -0.028 -0.059 | 0.105 0.057 0.127 | 0.017 0.103 0.107 | 0.000 0.000 -0.001 | 0.000 -0.001 0.001 |
| Hg7 | 0.076 0.064 -0.031 | -0.087 -0.022 -0.051 | -0.013 -0.066 0.002 | -0.002 0.003 -0.005 | 0.000 0.001 -0.004 |
| Au1 | 0.206 0.127 0.161 | 0.012 -0.154 0.030 | -0.081 -0.037 -0.118 | 0.001 0.000 -0.002 | 0.001 -0.001 -0.003 |
| Au2 | 0.082 0.070 -0.063 | 0.092 0.065 0.106 | 0.053 0.012 0.159 | 0.000 0.000 0.000 | 0.000 0.000 0.000 |
| Au3 | 0.116 0.067 -0.016 | 0.059 -0.060 -0.089 | 0.035 -0.004 0.062 | 0.000 0.000 0.001 | 0.001 0.001 0.001 |
| Au4 | 0.072 0.082 0.010 | -0.142 0.126 0.092 | 0.126 -0.002 -0.044 | 0.000 0.000 0.000 | 0.000 0.000 0.000 |
| Au5 | 0.123 0.052 0.117 | 0.100 -0.099 0.043 | 0.009 0.051 0.066 | 0.000 0.000 0.000 | -0.001 0.000 0.002 |
| Au6 | -0.028 0.015 0.117 | -0.186 -0.005 0.040 | 0.193 0.219 -0.056 | 0.000 0.000 0.000 | 0.000 0.000 0.000 |
| Au7 | -0.062 0.000 -0.087 | -0.275 0.042 -0.103 | 0.406 0.058 0.168 | 0.000 0.000 0.000 | 0.000 -0.001 0.000 |
| F1 | 0.069 -0.062 0.030 | 0.073 -0.033 -0.011 | -0.019 -0.066 0.000 | 0.003 -0.001 0.016 | -0.016 -0.007 0.009 |
| F2 | 0.003 -0.028 -0.014 | -0.044 0.014 0.020 | 0.020 0.039 0.008 | -0.002 -0.008 0.014 | -0.002 0.005 -0.012 |
| F3 | -0.056 -0.063 -0.031 | -0.013 -0.002 0.006 | -0.013 0.037 -0.034 | -0.100 0.074 -0.016 | -0.425 0.349 -0.056 |
| F4 | -0.003 0.008 0.007 | -0.050 -0.062 -0.048 | -0.068 -0.032 -0.021 | 0.052 -0.027 0.002 | 0.358 -0.198 0.063 |
| F5 | -0.019 0.007 0.018 | -0.011 0.039 -0.057 | 0.033 0.039 -0.040 | 0.000 0.002 -0.001 | 0.006 -0.006 -0.027 |
| F6 | 0.000 -0.014 -0.011 | -0.031 0.022 0.017 | 0.001 0.038 0.019 | 0.003 0.003 -0.005 | 0.002 0.005 -0.014 |
| F7 | 0.062 0.104 0.049 | 0.052 -0.008 0.011 | -0.030 -0.042 0.017 | 0.001 -0.008 0.048 | 0.026 -0.037 0.167 |
| F8 | 0.025 -0.006 -0.017 | -0.032 -0.002 0.042 | -0.012 0.025 0.020 | 0.001 0.000 0.002 | -0.002 0.000 -0.004 |
| F9 | -0.036 -0.047 0.011 | 0.038 -0.001 -0.001 | -0.014 -0.051 -0.004 | -0.008 0.003 0.015 | -0.001 0.003 0.012 |
| F10 | 0.007 -0.014 -0.004 | -0.047 0.003 0.033 | 0.038 0.048 0.016 | -0.001 -0.002 0.002 | 0.002 0.003 -0.004 |
| F11 | -0.004 0.010 -0.009 | -0.018 -0.011 0.011 | 0.002 -0.013 -0.037 | 0.000 -0.002 0.004 | -0.001 -0.002 0.002 |
| F12 | -0.077 -0.083 -0.028 | 0.040 -0.005 0.005 | -0.022 -0.044 0.004 | 0.182 0.134 0.352 | -0.030 -0.021 -0.054 |
| F13 | -0.073 -0.033 0.042 | 0.036 -0.022 0.007 | -0.016 -0.042 -0.016 | -0.001 -0.004 0.008 | 0.004 -0.004 0.016 |
| F14 | 0.070 -0.002 0.033 | 0.077 -0.018 0.044 | -0.021 -0.061 0.020 | 0.000 0.015 0.015 | 0.007 0.001 0.009 |
| F15 | 0.044 -0.064 0.032 | -0.005 -0.014 0.004 | -0.062 0.023 -0.034 | -0.037 -0.031 0.024 | -0.233 -0.190 0.169 |
| F16 | -0.006 -0.046 0.002 | -0.060 -0.004 -0.028 | -0.042 0.009 -0.025 | -0.020 -0.041 -0.051 | -0.103 -0.200 -0.255 |
| F17 | 0.028 0.005 -0.014 | 0.014 0.039 0.012 | 0.005 0.031 0.021 | -0.001 -0.001 0.001 | 0.001 0.001 -0.004 |
| F18 | -0.048 0.019 -0.045 | 0.030 -0.017 0.013 | -0.032 -0.045 -0.014 | -0.001 -0.005 0.009 | -0.006 0.001 0.014 |
| F19 | 0.007 -0.016 -0.001 | -0.055 0.002 -0.006 | -0.023 0.026 -0.005 | -0.002 0.003 -0.001 | 0.015 -0.023 -0.030 |
| F20 | 0.006 -0.003 0.000 | -0.026 -0.012 -0.024 | 0.006 0.035 0.034 | -0.009 -0.001 -0.004 | -0.020 -0.006 -0.015 |
| F21 | -0.090 -0.084 -0.035 | 0.027 -0.017 -0.004 | -0.018 -0.051 0.013 | -0.244 -0.089 0.163 | 0.043 0.015 -0.029 |
| F22 | -0.119 -0.067 -0.103 | 0.056 -0.014 0.043 | -0.019 -0.041 0.004 | 0.161 -0.293 0.060 | -0.030 0.056 -0.015 |
| F23 | -0.004 -0.013 -0.010 | -0.051 0.008 0.003 | -0.031 0.019 -0.018 | 0.005 0.001 -0.001 | 0.016 0.002 -0.011 |
| F24 | -0.098 -0.026 -0.021 | 0.031 -0.014 0.018 | -0.028 -0.008 0.025 | 0.269 0.139 -0.198 | -0.055 -0.029 0.039 |
| F25 | -0.014 0.031 0.028 | -0.002 0.040 -0.041 | 0.036 0.008 -0.032 | 0.001 0.000 0.002 | -0.001 -0.005 0.002 |
| F26 | -0.012 -0.036 -0.021 | -0.034 -0.010 -0.028 | -0.017 0.002 -0.028 | 0.031 0.034 -0.058 | 0.125 0.149 -0.256 |
| F27 | -0.003 -0.007 -0.008 | 0.049 0.018 -0.001 | 0.030 0.041 -0.013 | -0.003 0.001 0.009 | 0.000 0.000 0.001 |
| F28 | -0.133 0.061 -0.074 | 0.056 -0.074 0.033 | -0.002 -0.045 -0.001 | -0.161 -0.277 -0.430 | 0.032 0.054 0.084 |
| F29 | -0.095 0.013 0.088 | 0.029 -0.058 -0.048 | -0.049 -0.065 -0.002 | -0.221 0.294 -0.118 | 0.052 -0.071 0.031 |
| F30 | -0.046 -0.010 -0.004 | 0.042 -0.015 -0.017 | -0.037 -0.049 -0.005 | -0.005 0.036 0.018 | 0.000 0.011 0.003 |
| F31 | -0.056 0.004 -0.039 | -0.001 -0.041 -0.018 | -0.040 -0.033 -0.002 | 0.028 0.031 0.024 | 0.153 0.207 0.192 |
| F32 | -0.042 -0.033 -0.001 | 0.046 0.006 -0.058 | -0.037 -0.046 0.012 | 0.006 -0.012 0.015 | 0.006 -0.005 0.008 |

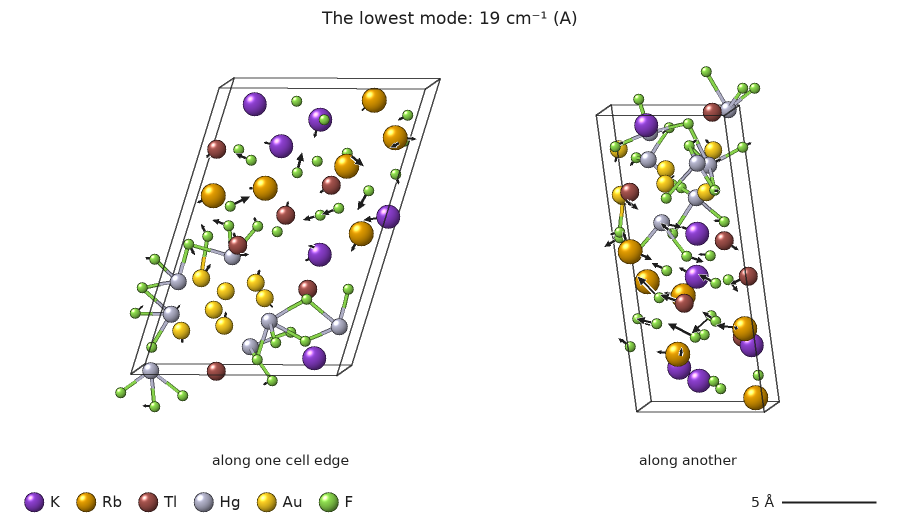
The lowest mode of ordering F1-27 (P1), at 19 cm⁻¹ (A). Its kinetic energy and motion: Tl 26%, F 20%, Au 19%. The arrows give the atoms' displacements, much enlarged and seen along two edges of the cell. Those under 15% of the largest are left out.

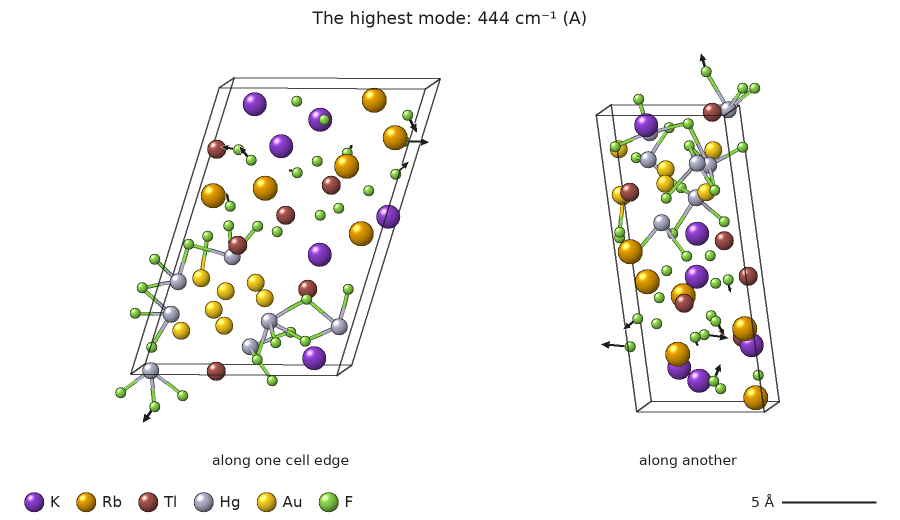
The highest mode of ordering F1-27 (P1), at 444 cm⁻¹ (A). Its kinetic energy and motion: F 99%; stretches Tl–F. The arrows give the atoms' displacements, much enlarged and seen along two edges of the cell. Those under 15% of the largest are left out.

### Convergence and error bars

To test the settings, a mode was frozen in, by 0.03 Å for the atom that moves most, in both senses. The table has its normal coordinate Q in Å √amu, and the returned forces projected on it, in eV/(Å √amu). The frequency is 521.47 times the root of (F₋ − F₊)/2Q.

| Mode | k-mesh | Cutoff (eV) | Q | F₊ | F₋ | cm⁻¹ |
| --- | --- | --- | --- | --- | --- | --- |
| 19 cm⁻¹ (A) | 5×4×3 | 500 | 0.76220 | -0.001001 | 0.001048 | 19.12 |
| 19 cm⁻¹ (A) | 8×5×4 | 500 | 0.76220 | -0.001032 | 0.001040 | 19.22 |
| 19 cm⁻¹ (A) | 5×4×3 | 650 | 0.76220 | -0.001025 | 0.001037 | 19.18 |
| 444 cm⁻¹ (A) | 5×4×3 | 500 | 0.23657 | -0.178637 | 0.164136 | 443.86 |
| 444 cm⁻¹ (A) | 8×5×4 | 500 | 0.23657 | -0.178716 | 0.164060 | 443.86 |
| 444 cm⁻¹ (A) | 5×4×3 | 650 | 0.23657 | -0.178428 | 0.164503 | 443.96 |

So the mode at 19 cm⁻¹ (A) moves by 0.10 for the finer mesh, 0.06 for the higher cutoff, 0.07 for freezing the mode in place of single atoms and 0.12 for the noise in the force constants, which add in quadrature to ±0.2 cm⁻¹.

So the mode at 444 cm⁻¹ (A) moves by 0.00 for the finer mesh, 0.10 for the higher cutoff, 0.29 for freezing the mode in place of single atoms and 0.02 for the noise in the force constants, which add in quadrature to ±0.4 cm⁻¹.

The error bars are numerical, and rounded up. They leave out the functional's own error, which is usually the larger, and all effects of temperature.

### Against the learned potential

The search kept no frequencies for this cell, so they can't be compared.

```
Our DFT code, r²SCAN+rVV10, a relaxation of the cell and the atoms: 64 atoms (P1 at rest), 5×4×3 k-points, 500 eV, 36 s on one NVIDIA H100 GPU
Our DFT code, r²SCAN+rVV10, the forces and stress at rest: 64 atoms (P1 at rest), 5×4×3 k-points, 500 eV, 9 s on one NVIDIA H100 GPU
Our DFT code, r²SCAN+rVV10, the forces of a displaced cell: 64 atoms (P1 at rest), 5×4×3 k-points, 500 eV, 9 s (median of 384 runs) on one NVIDIA H100 GPU
Our DFT code, r²SCAN+rVV10, the forces of a frozen mode: 64 atoms (P1 at rest), 5×4×3 k-points, 500 eV, 9 s (median of 4 runs) on one NVIDIA H100 GPU
Our DFT code, r²SCAN+rVV10, the forces of a frozen mode: 64 atoms (P1 at rest), 8×5×4 k-points, 500 eV, 18 s (median of 4 runs) on one NVIDIA H100 GPU
Our DFT code, r²SCAN+rVV10, the forces of a frozen mode: 64 atoms (P1 at rest), 5×4×3 k-points, 650 eV, 12 s (median of 4 runs) on one NVIDIA H100 GPU
```

### Limits

Only Γ was calculated, so these modes say nothing of distortions that enlarge the cell. They are harmonic, at 0 K.
